# Simulated properties of Li4Fe2SnBr14, polymorph F1 (part 1 of 2)

The nominal charges in Li4Fe2SnBr14 are Li +1, Fe +3, Sn +4 and Br -1. A structure search gave the polymorphs and their orderings their names. “The learned potential” is the interatomic potential of that search. PET-MAD and PET-OMat are open learned potentials, and are named wherever they're used. Our DFT code, like VASP, is a plane-wave DFT code. r²SCAN+EpsX is a hybrid whose share of exact exchange is set by the crystal's calculated ε∞. These logs supplement a report on the compound, whose other calculations supply the inputs that aren't derived here.

S1, one ordering of polymorph F1, as relaxed in r²SCAN+rVV10 with no U, in fractional coordinates:
P-1; a 6.525, b 7.298, c 11.808, α 91.4, β 106.0, γ 90.0
Li 2i 0.643 0.788 0.786
Li 2i 0.075 0.647 0.647
Fe 2i 0.791 0.082 0.081
Sn 1h 0.500 0.500 0.500
Br 2i 0.425 0.230 0.998
Br 2i 0.029 0.622 0.864
Br 2i 0.860 0.101 0.869
Br 2i 0.444 0.468 0.711
Br 2i 0.265 0.969 0.725
Br 2i 0.860 0.325 0.570
Br 2i 0.699 0.813 0.569
Li has 6 Br at 2.67–2.74 Å; Fe has 6 Br at 2.45–2.69 Å; Sn has 6 Br at 2.61–2.63 Å.
By those neighbours, the Li polyhedra share edges with one another and form chains; the Fe polyhedra share edges with one another and form chains; no two Sn share an anion. All the bonds between cations and anions together form sheets.

F1-1, one ordering of polymorph F1, as relaxed in r²SCAN+rVV10 with no U, in fractional coordinates:
P-1; a 6.524, b 7.293, c 11.806, α 88.6, β 74.0, γ 90.0
Li 2i 0.574 0.146 0.353
Li 2i 0.144 0.288 0.213
Fe 2i 0.291 0.583 0.919
Sn 1b 0.000 0.000 0.500
Br 2i 0.199 0.313 0.431
Br 2i 0.361 0.601 0.131
Br 2i 0.235 0.531 0.725
Br 2i 0.639 0.176 0.570
Br 2i 0.055 0.032 0.711
Br 2i 0.471 0.879 0.864
Br 2i 0.075 0.270 0.998
Li has 6 Br at 2.67–2.74 Å; Fe has 6 Br at 2.44–2.69 Å; Sn has 6 Br at 2.61–2.63 Å.
By those neighbours, the Li polyhedra share edges with one another and form chains; the Fe polyhedra share edges with one another and form chains; no two Sn share an anion. All the bonds between cations and anions together form sheets.

A calculation below may use another cell or other axes, or relax the structure again.

## Magnetism of Li4Fe2SnBr14, polymorph F1

These runs look for the magnetic ground state. They fix a Hubbard U, try several fillings of the open shells, and go on to compare spin orders where there are any to compare.

Starting structure, polymorph F1 (state S1), as r²SCAN+rVV10 relaxed it
atoms  volume (Å³ an atom)
21     25.727

Our DFT code, linear response in r²SCAN+U, polymorph F1, in a first state, with U in = Fe 4.0 eV, cell repeated 1×1×1
Crystal: 21 atoms, lattice volume = 540.269 Å³
Fe (atom 4 and its equivalents): n₀ = 5.9430, χ₀ = -0.3021 eV⁻¹, χ = -0.1355 eV⁻¹, U = 4.068 eV

Our DFT code, linear response in r²SCAN+U, polymorph F1, in the lowest state of the search below, with U in = Fe 4.07 eV, cell repeated 1×1×1
Crystal: 21 atoms, lattice volume = 540.269 Å³
Fe (atom 4 and its equivalents): n₀ = 5.9414, χ₀ = -0.3009 eV⁻¹, χ = -0.1355 eV⁻¹, U = 4.059 eV

U by element, polymorph F1. The U used comes from the state before the last search, as the mean over that element's sites, and the last column is how far it moves when recalculated in that search's lowest state
element  U used (eV)  from             change (eV)
Fe       4.07         linear response  -0.01

Occupation-matrix control in r²SCAN+U, polymorph F1, Fe with 5 electrons: 5 of 5 starts converged (the shell has 1 high-spin filling), and the lowest 5 are listed
start                        above lowest (eV an ion)  gap (eV)  moments (μB)
↑ z2 xz yz x2-y2 xy, ↓ none  0.0000                    1.81      Fe +4.01,+4.01 Br |m| 0.00 to 0.17
↑ z2 xz yz xy, ↓ yz          0.5930                    0.00      Fe +3.41,+3.41 Br |m| 0.01 to 0.13
↑ z2 xz yz xy, ↓ xy          0.6070                    0.01      Fe +3.40,+3.40 Br |m| 0.01 to 0.13
↑ xz yz xy, ↓ xz xy          2.0153                    0.81      Fe +0.86,+0.86
↑ xz yz xy, ↓ yz xy          2.0222                    0.70      Fe +0.86,+0.86

Our DFT code, U-ramping in r²SCAN+U, polymorph F1 (some columns)
ramp step   1: up U = 0.0000 eV  F+E_penalty+E_count = -54954.26921011 eV  (n_scf = 20, accepted)
ramp step   2: up U = 0.2500 eV  F+E_penalty+E_count = -54954.07500754 eV  (n_scf = 12, accepted)
ramp step   3: up U = 0.5000 eV  F+E_penalty+E_count = -54953.88303678 eV  (n_scf = 11, accepted)
ramp step   4: up U = 1.0000 eV  F+E_penalty+E_count = -54953.50580446 eV  (n_scf = 12, accepted)
ramp step   5: up U = 1.5000 eV  F+E_penalty+E_count = -54953.13746825 eV  (n_scf = 12, accepted)
ramp step   6: up U = 2.2500 eV  F+E_penalty+E_count = -54952.60124875 eV  (n_scf = 12, accepted)
ramp step   7: up U = 3.0000 eV  F+E_penalty+E_count = -54952.08360482 eV  (n_scf = 13, accepted)
ramp step   8: up U = 3.7500 eV  F+E_penalty+E_count = -54951.58305494 eV  (n_scf = 14, accepted)
ramp step   9: up U = 4.0700 eV  F+E_penalty+E_count = -54951.37427417 eV  (n_scf = 13, accepted)

The routes to the ground state at that U, polymorph F1. Each is named for its start, which the run is free to leave. The fillings tried have the nominal charge's count of electrons, or one within an electron of it. Where none of them beat the state that the search began with, an element's lowest filling is that state's
route                          E (eV)        gap (eV)  moments (μB)
lowest of all                  -54951.37427  1.812     Fe +4.01,+4.01 Br |m| 0.00 to 0.17
each element's lowest filling  -54951.37427  1.812     Fe +4.01,+4.01 Br |m| 0.00 to 0.17
Our code's search              -54951.37427  1.812     Fe +4.01,+4.01 Br |m| 0.00 to 0.17
U-ramping                      -54951.37427  1.812     Fe +4.01,+4.01 Br |m| 0.00 to 0.17

The state that goes on, after relaxation of the cell and atoms in r²SCAN+U+D4, polymorph F1
state      atoms  volume (Å³ an atom)  space group  E (eV)        gap (eV)  moments (μB)
filling 1  21     26.332               P-1          -54953.22503  1.784     Fe +4.02,+4.02 Br |m| 0.00 to 0.17

The primitive cell to which the supercells and wavevectors below refer, and its spins, polymorph F1
a =   6.5592  -0.0034   0.0022  (Å; length 6.559)
b =  -0.0040   7.3810  -0.0283  (Å; length 7.381)
c =   3.2877  -0.3113  11.4242  (Å; length 11.892)
element  fractional position   moment (μB)
Fe       0.7893 0.9233 0.9224  +4.02
Fe       0.2118 0.0769 0.0769  +4.02

Collinear spin orders in r²SCAN+U, polymorph F1: the lowest 14 of 20, each against parallel spins in its own supercell (rows of the matrix on the primitive cell)
supercell    spins     above parallel (meV a primitive cell)  gap (eV)
100/020/001  uddu      -2.463                                 1.81
100/011/002  uudd      -2.389                                 1.83
102/011/003  uuuddd    -0.407                                 1.82
101/011/002  uudd      0.236                                  1.85
100/011/003  uududd    0.331                                  1.81
101/010/002  uudd      0.408                                  1.83
101/010/003  uududd    0.609                                  1.81
100/011/003  uuuddd    0.680                                  1.81
101/011/002  uddu      0.845                                  1.84
100/013/004  uuuddddu  1.687                                  1.81
101/010/002  uddu      1.801                                  1.82
100/013/004  uududdud  2.249                                  1.82
102/011/003  ududdu    2.361                                  1.83
101/010/003  uuuddu    2.405                                  1.82

The order that is called the lowest from here on, polymorph F1
uddu in 100/020/001

Heisenberg fit, E = −Σ J s·s′ over pairs of unit spins within 10.5 Å, polymorph F1: 20 orders, rms energy 2.859 meV, rms miss of an order that is left out 0.392 meV
pair   distance (Å)  pairs a cell  J (meV)         error (meV)
Fe–Fe  3.88–3.88     2             1.632           0.052
Fe–Fe  6.56–6.56     2             -0.301          0.035
Fe–Fe  7.32–7.32     2             -0.325          0.041
Fe–Fe  7.38–7.38     2             -0.155          0.036
Fe–Fe  9.24–9.25     2             -0.094          0.034
Fe–Fe  9.76–9.76     1             not determined
Fe–Fe  9.87–9.88     4             -0.007          0.018
Fe–Fe  10.05–10.05   2             not determined

Our DFT code, HSE06, polymorph F1, the lowest order, run in supercell 100/020/001
Crystal: 42 atoms, lattice volume = 1105.963 Å³
Magnetization: 0.0000 μB (156.0000 up, 156.0000 down)
Absolute magnetization: 20.1772 μB (∫|ρ↑−ρ↓|, with the PAW one-centre terms)
E sigma→0 (E₀):  -109636.891932 eV

Our DFT code, HSE06, polymorph F1, a rival (uu in 100/010/001), run in supercell 100/020/001
Crystal: 42 atoms, lattice volume = 1105.963 Å³
Magnetization: 20.0000 μB (166.0000 up, 146.0000 down)
Absolute magnetization: 20.2540 μB (∫|ρ↑−ρ↓|, with the PAW one-centre terms)
E sigma→0 (E₀):  -109636.885571 eV

Classical Monte Carlo on the fitted couplings, without anisotropy, polymorph F1. Those that aren't determined keep the damped fit's own values. The order parameter m is the root of the spins' share in their strongest wavevector, and the other columns are the largest cell's. χ is from the net moment's mean square with nothing subtracted, so in a cell with a net moment it grows with the cell
T (K)  m, 384 spins  m, 1200 spins  m, 3584 spins  C (k_B a spin)  χ (μB/T a spin)  net moment / saturation  wavevector
1.88   0.836         0.835          0.841          1.21            0.268            0.006                    0 0.5 0.5
2.32   0.803         0.795          0.824          1.00            0.287            0.007                    0 0.5 0.5
3.08   0.703         0.730          0.744          1.27            0.287            0.008                    0 0.5 0.5
4.08   0.602         0.637          0.633          1.24            0.299            0.009                    0 0.5 0.5
5.05   0.541         0.527          0.546          1.11            0.323            0.010                    0 0.5 0.5
6.7    0.402         0.307          0.227          1.67            0.32             0.012                    0 0.5 0.375
8.89   0.263         0.171          0.109          0.88            0.338            0.014                    0 0.5 0.375
11     0.216         0.136          0.086          0.66            0.319            0.015                    0 0.5 0.25
14.6   0.185         0.113          0.071          0.37            0.251            0.016                    0 0.5 0.375

Peaks in that Monte Carlo, polymorph F1
spins  peak of m's variance (K)  maximum of smoothed C (K)  its height (k_B a spin)
384    3.4                       7.19                       1.41
1200   4.91                      6.24                       1.63
3584   5.89                      6.7                        1.63
peak of m's variance for 8 sets of couplings drawn from the fit's errors, each cooled through half as many temperatures, 384 spins (K): 6.57, 2.65, 2.19, 5.37, 6.63, 7.46, 6.82, 0.92
their standard deviation (K): 2.52
m at the lowest temperature (0.395 K), from the smallest cell to the largest: 0.968, 0.971, 0.971
the largest cell's strongest wavevector at the 41 temperatures below the peak: 0 0.5 0.5 at 41
its highest m there: 0.971

The lowest order after its own relaxation in r²SCAN+U+D4, polymorph F1. A supercell has its own k-mesh, so this energy doesn't compare with the primitive cell's
state         atoms  volume (Å³ an atom)  space group  E (eV)         gap (eV)  moments (μB)
lowest order  42     26.332               P-1          -109906.45515  1.833     Fe +4.02,-4.02,-4.02,+4.02 Br |m| 0.00 to 0.17



Our DFT code, the lowest of the runs with spin–orbit coupling, polymorph F1. Fully relativistic potentials give this energy a zero of its own.
r²SCAN+U gives a shell that isn't half full too little orbital moment, in an f shell by several times, so its orbital and total moments here are unreliable
Magnetization: |M| = 0.0000 μB,  M = (+0.0000, -0.0000, +0.0000) μB
E sigma→0 (E₀):  -109781.424104 eV
--- Hubbard shell moments (per corrected site; Tr N in electrons; μ in μ_B) ---
  shell 0 (Fe): Tr N=5.9394  μ_S=(+3.4491, +1.7900, -1.0971)  μ_L=(+0.0648, +0.0335, -0.0207)  μ=(+3.5139, +1.8235, -1.1178)
  shell 1 (Fe): Tr N=5.9393  μ_S=(-3.4492, -1.7900, +1.0971)  μ_L=(-0.0647, -0.0335, +0.0207)  μ=(-3.5139, -1.8235, +1.1178)
  shell 2 (Fe): Tr N=5.9394  μ_S=(-3.4491, -1.7900, +1.0971)  μ_L=(-0.0648, -0.0335, +0.0207)  μ=(-3.5139, -1.8235, +1.1178)
  shell 3 (Fe): Tr N=5.9393  μ_S=(+3.4492, +1.7900, -1.0971)  μ_L=(+0.0647, +0.0335, -0.0207)  μ=(+3.5139, +1.8235, -1.1178)

Classical Monte Carlo on the fitted couplings, with an anisotropy of 0.0000, 0.6676, 0.7982 meV a spin (the principal values over the cell's 4 spins), polymorph F1. Those that aren't determined keep the damped fit's own values. The order parameter m is the root of the spins' share in their strongest wavevector, and the other columns are the largest cell's. χ is from the net moment's mean square with nothing subtracted, so in a cell with a net moment it grows with the cell
T (K)  m, 384 spins  m, 1200 spins  m, 3584 spins  C (k_B a spin)  χ (μB/T a spin)  net moment / saturation  wavevector
2.94   0.661         0.932          0.796          1.08            0.191            0.006                    0 0.5 0.375
3.92   0.643         0.907          0.774          1.01            0.18             0.007                    0 0.5 0.375
5      0.621         0.875          0.746          1.21            0.203            0.008                    0 0.5 0.375
6.48   0.584         0.821          0.701          1.22            0.207            0.009                    0 0.5 0.375
8.63   0.489         0.451          0.576          2.65            0.256            0.012                    0 0.5 0.375
10.7   0.269         0.180          0.123          1.43            0.301            0.014                    0 0.5 0.375
14.2   0.188         0.121          0.076          0.51            0.267            0.016                    0 0.5 0.375
19     0.171         0.104          0.065          0.30            0.199            0.016                    0.125 0.5 0.25
23.5   0.162         0.099          0.061          0.18            0.165            0.016                    0.062 0.5 0.625

Peaks in that Monte Carlo, polymorph F1
spins  peak of m's variance (K)  maximum of smoothed C (K)  its height (k_B a spin)
384    9.64                      9.27                       2.35
1200   9.62                      9.27                       2.43
3584   9.64                      9.27                       2.76
peak of m's variance for 8 sets of couplings drawn from the fit's errors, each cooled through half as many temperatures, 384 spins (K): 10.69, 8.57, 9.45, 9.74, 9.83, 11.09, 10.55, 9.6
their standard deviation (K): 0.81
m at the lowest temperature (0.395 K), from the smallest cell to the largest: 0.701, 0.992, 0.846
the largest cell's strongest wavevector at the 47 temperatures below the peak: 0 0.5 0.375 at 47
its highest m there: 0.846

Our DFT code, high-frequency dielectric tensor by linear response in HSE06, polymorph F1, and the hybrid's share of exact exchange
  4.085   -0.049   -0.005
 -0.049    3.591    0.253
 -0.005    0.253    3.758
3 / trace = 3 / 11.435 = 0.262
Our DFT code warned that the k-mesh looks too coarse for this response.

On the structure relaxed in r2SCAN+EpsX+D4, polymorph F1 (42 atoms, P-1, 25.776 Å³ an atom). The gaps are between the points of a coarse k-mesh, and so are upper limits
method and order                E (eV)         gap (eV)  net moment (μB)  moments (μB)
r2SCAN+EpsX+D4, lowest order    -109891.53865  3.865     0.0              Fe +4.12,-4.12,-4.12,+4.12 Br |m| 0.00 to 0.16
r2SCAN+EpsX+D4, parallel spins  -109891.53366  3.796     20.0             Fe +4.12,+4.12,+4.12,+4.12 Br |m| 0.00 to 0.16
HSE06+D4, lowest order          -109645.59708  2.596     0.0              Fe +4.03,-4.03,-4.03,+4.03 Br |m| 0.00 to 0.17

The lowest order's own cell after that relaxation, and its moments over 0.3 μB, polymorph F1
a =  -6.5077  -0.0018   0.0018  (Å; length 6.508)
b =   3.2528   0.3179 -11.3606  (Å; length 11.821)
c =  -0.0039 -14.6463   0.0690  (Å; length 14.646)
element  fractional position   moment (μB)
Fe       0.2892 0.0794 0.0393  +4.12
Fe       0.7103 0.9211 0.4605  -4.12
Fe       0.2892 0.0794 0.5393  -4.12
Fe       0.7103 0.9211 0.9605  +4.12

### Limits

An order is the lowest only among the collinear ones that were tried, and on the one state of the open shells that they started from. Any temperature is for classical spins with fitted couplings. For an open f shell that isn't half filled, those leave out the shell's large anisotropy, and the temperature is no prediction.

## The Hubbard U of Li4Fe2SnBr14, polymorph F1

Semilocal functionals spread the electrons of a partly filled d or f shell too far, because each electron partly repels itself. DFT+U adds a penalty on fractional occupations of that shell, and its strength U has to come from somewhere. Here it is calculated in two ways, in VASP 6.6.1 with r²SCAN.

The structure is state S1 of polymorph F1. These are its lattice vectors in Å, and its atoms with their fractional coordinates:

```
   6.5249    0.0002   -0.0023
   0.0001    7.2979   -0.0068
  -3.2622   -0.2732   11.3474
1 Li 0.8569 0.2119 0.2136
2 Li 0.4274 0.3533 0.3528
3 Li 0.5726 0.6467 0.6472
4 Li 0.1431 0.7881 0.7864
5 Fe 0.7096 0.9180 0.9187
6 Fe 0.2904 0.0820 0.0813
7 Br 0.4272 0.7699 0.0020
8 Br 0.1648 0.3782 0.1355
9 Br 0.9911 0.8989 0.1308
10 Br 0.7334 0.5320 0.2890
11 Br 0.5399 0.0311 0.2747
12 Br 0.2902 0.6754 0.4298
13 Br 0.1299 0.1868 0.4307
14 Br 0.8701 0.8132 0.5693
15 Br 0.7098 0.3246 0.5702
16 Br 0.4601 0.9689 0.7253
17 Br 0.2666 0.4681 0.7110
18 Br 0.0089 0.1011 0.8692
19 Br 0.8352 0.6218 0.8645
20 Br 0.5728 0.2301 0.9980
21 Sn 0.0000 0.5000 0.5000
```

### The U that matches a hybrid functional

A hybrid functional removes part of the same self-interaction error as a U does, with no parameter for each element. So one way to fix U is to ask at which value r²SCAN+U leaves the same moment on the open shell as HSE06 does. That moment measures how far the shell's electrons are shared with its neighbours. All these runs have the cell of 21 atoms, a 2×2×1 k-mesh and a cutoff of 500 eV, so that they can be compared directly. The U has Dudarev's form, in which it stands for U − J. Every run starts from the orbitals at U = 4 eV, directly or through its neighbours in U, and is restarted if it doesn't settle, sometimes from free atoms. The inputs shown are excerpts, and the cycles shown are the last start's last. HSE06 has PRECFOCK = Fast. In the tables of moments, ion 5 is Fe, ion 6 is Fe.

#### r²SCAN+U at U = 0 eV

```
DAV:  10    -0.281607358229E+03    0.41228E-04   -0.30232E-05  1515   0.716E-02    0.656E-03
DAV:  11    -0.281607349708E+03    0.85202E-05   -0.12667E-05  1170   0.553E-02
   1 F= -.28160735E+03 E0= -.28160735E+03  d E =-.128086E-84  mag=    10.0000

 magnetization (x)
# of ion       s       p       d       f       tot
    5        0.017   0.015   3.865  -0.000   3.896
    6        0.017   0.015   3.865  -0.000   3.896
```

| Spin | Highest filled level (eV) | Lowest empty level (eV) |
| --- | --- | --- |
| 1 | 0.1464 | 2.5049 |
| 2 | 0.0543 | 1.4638 |

The gap is 1.4638 − (0.1464) = 1.3174 eV.

#### r²SCAN+U at U = 2 eV

```
DAV:   7    -0.279848247751E+03   -0.21720E-03   -0.11486E-03  2880   0.198E-01    0.104E-01
DAV:   8    -0.279848267742E+03   -0.19990E-04   -0.23567E-05  1545   0.564E-02
   1 F= -.27984827E+03 E0= -.27984827E+03  d E =-.897501E-17  mag=    10.0000

 magnetization (x)
# of ion       s       p       d       f       tot
    5        0.018   0.016   3.973  -0.000   4.007
    6        0.018   0.016   3.973  -0.000   4.007
```

| Spin | Highest filled level (eV) | Lowest empty level (eV) |
| --- | --- | --- |
| 1 | 0.0058 | 2.5416 |
| 2 | 0.0552 | 1.8980 |

The gap is 1.8980 − (0.0552) = 1.8428 eV.

#### r²SCAN+U at U = 4 eV

```
ENCUT = 500
LASPH = True
LMAXMIX = 6
EDIFF = 2.1e-05
ISMEAR = 0
SIGMA = 0.03
ISPIN = 2
LDAU = True
LDAUTYPE = 2
LDAUL = -1 2 -1 -1
LDAUU = 0 4 0 0
LDAUJ = 0 0 0 0
METAGGA = R2SCAN
ISTART = 0
ICHARG = 2
```

```
DAV:  18    -0.278250859536E+03   -0.27999E-04   -0.47875E-05  1845   0.128E-01    0.216E-02
DAV:  19    -0.278250857547E+03    0.19886E-05   -0.16873E-05  1305   0.606E-02
   1 F= -.27825086E+03 E0= -.27825086E+03  d E =-.105857E-10  mag=    10.0001

 magnetization (x)
# of ion       s       p       d       f       tot
    5        0.019   0.018   4.074  -0.000   4.110
    6        0.019   0.018   4.074  -0.000   4.110
```

| Spin | Highest filled level (eV) | Lowest empty level (eV) |
| --- | --- | --- |
| 1 | 0.0119 | 2.5650 |
| 2 | 0.0613 | 2.2267 |

The gap is 2.2267 − (0.0613) = 2.1654 eV.

#### r²SCAN+U at U = 6 eV

```
DAV:   8    -0.276798961521E+03   -0.21189E-04   -0.24797E-04  2385   0.232E-01    0.440E-02
DAV:   9    -0.276798953722E+03    0.77981E-05   -0.10424E-04  2235   0.153E-01
   1 F= -.27679895E+03 E0= -.27679895E+03  d E =-.833136E-61  mag=    10.0000

 magnetization (x)
# of ion       s       p       d       f       tot
    5        0.021   0.019   4.172  -0.000   4.212
    6        0.021   0.019   4.172  -0.000   4.212
```

| Spin | Highest filled level (eV) | Lowest empty level (eV) |
| --- | --- | --- |
| 1 | 0.0282 | 2.5886 |
| 2 | 0.0702 | 2.4602 |

The gap is 2.4602 − (0.0702) = 2.3900 eV.

#### r²SCAN+U at U = 8 eV

```
DAV:   7    -0.275486165149E+03   -0.12559E-03   -0.68521E-04  2895   0.369E-01    0.735E-02
DAV:   8    -0.275486176511E+03   -0.11362E-04   -0.19352E-04  2265   0.211E-01
   1 F= -.27548618E+03 E0= -.27548618E+03  d E =-.816449E-35  mag=    10.0000

 magnetization (x)
# of ion       s       p       d       f       tot
    5        0.022   0.021   4.270  -0.000   4.314
    6        0.022   0.021   4.270  -0.000   4.314
```

| Spin | Highest filled level (eV) | Lowest empty level (eV) |
| --- | --- | --- |
| 1 | 0.0478 | 2.6110 |
| 2 | 0.0812 | 2.6006 |

The gap is 2.6006 − (0.0812) = 2.5194 eV.

#### r²SCAN+U at U = 10 eV

```
DAV:   7    -0.274312837468E+03   -0.19603E-03   -0.55237E-04  2985   0.281E-01    0.927E-02
DAV:   8    -0.274312825220E+03    0.12248E-04   -0.15154E-04  2370   0.177E-01
   1 F= -.27431283E+03 E0= -.27431283E+03  d E =-.145372E-22  mag=    10.0000

 magnetization (x)
# of ion       s       p       d       f       tot
    5        0.024   0.024   4.367  -0.000   4.415
    6        0.024   0.024   4.367  -0.000   4.415
```

| Spin | Highest filled level (eV) | Lowest empty level (eV) |
| --- | --- | --- |
| 1 | 0.0679 | 2.6327 |
| 2 | 0.0928 | 2.6274 |

The gap is 2.6274 − (0.0928) = 2.5346 eV.

#### HSE06

```
ENCUT = 500
LASPH = True
LMAXMIX = 6
EDIFF = 8.4e-05
ISMEAR = 0
SIGMA = 0.03
ISPIN = 2
GGA = PE
LHFCALC = True
HFSCREEN = 0.20787
ISTART = 1
ICHARG = 0
```

```
DAV:   7    -0.985290762824E+02   -0.10482E-03   -0.38943E-04  2076   0.150E-01    0.266E-01
DAV:   8    -0.985291434395E+02   -0.67157E-04   -0.46898E-05  1440   0.111E-01
   1 F= -.98529143E+02 E0= -.98529143E+02  d E =-.205075E-58  mag=    10.0000

 magnetization (x)
# of ion       s       p       d       f       tot
    5        0.013   0.019   3.995  -0.000   4.027
    6        0.013   0.019   3.995  -0.000   4.027
```

| Spin | Highest filled level (eV) | Lowest empty level (eV) |
| --- | --- | --- |
| 1 | -0.4654 | 2.7926 |
| 2 | -0.3387 | 2.1748 |

The gap is 2.1748 − (-0.3387) = 2.5135 eV.

#### Matching

The gap matches HSE06's at U = 6 + 2 × (2.5135 − 2.3900) / (2.5194 − 2.3900) = 7.91 eV. Between those runs, 0.1 eV of gap is worth 1.55 eV of U.

Fe's mean moment is 3.9950 μB in HSE06, and 3.9730 and 4.0740 at U = 2 and 4 eV. So U = 2 + 2 × (3.9950 − 3.9730) / (4.0740 − 3.9730) = 2.44 eV. Atom by atom the same working gives 2.44, 2.44, and those that match have a standard deviation of 0.00 eV. The moment changes by 0.0505 μB per eV there, so its last printed digit is worth 0.02 eV. In quadrature these give ± 0.02 eV, which is numerical only.

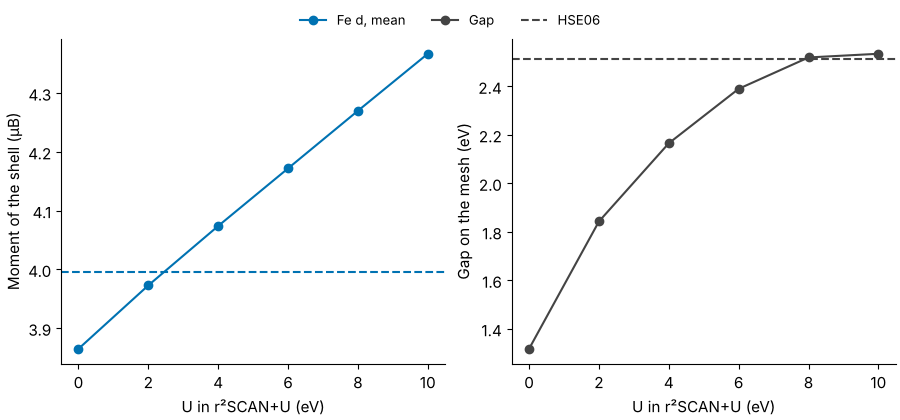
The open shell's moment (left) and the gap (right) in r²SCAN+U against U. The dashed lines are HSE06's values on the same cell and k-mesh.

### Linear response

The exact energy is straight between whole numbers of electrons, and a semilocal functional's is curved. DFT+U assumes that the same should hold for one shell. Linear response measures that curvature. The levels of one atom's shell are lowered by a small amount α, and the shell's electrons N are counted. With the density held the answer is χ₀ = dN/dα, which comes from the orbitals mixing anew, and in a metal also from their refilling. Once the density is self-consistent it is χ, which the electrons' repulsion has made smaller. Then U = 1/χ − 1/χ₀. In VASP the shift is LDAUTYPE = 3, whose LDAUU and LDAUJ lower the two spins' levels. It can't be joined with a U, so the state that answers is plain r²SCAN's. A meta-GGA's potential depends on the kinetic-energy density too, so that is held along with the density. The occupation matrices are held with them, which is why the bare count is read from the table of charges. Only the shifted atom's own answer is inverted, and not the matrix over all sites.

#### Fe (atom 5), in a cell of 21 atoms

The cell is the primitive one, which puts the shifted atom's nearest image 6.52 Å away, and the k-mesh is 3×2×2. The shifted atom is made a species of its own, so these outputs number the ions anew, with it as ion 1. Of the other Fe, ion 21 lies 3.92 Å from it.

The main lines of the ground state's input and its cycles, both from its last start if it needed several, the shell's occupation matrix for each spin, and the charges and moments:

```
ENCUT = 500
LASPH = True
LMAXMIX = 6
EDIFF = 4.2e-07
ISMEAR = 0
SIGMA = 0.03
ISPIN = 2
METAGGA = R2SCAN
LDAU = True
LDAUTYPE = 3
LDAUL = 2 -1 -1 -1 2
LDAUU = 0 0 0 0 0
LDAUJ = 0 0 0 0 0
ISTART = 0
ICHARG = 2
```

```
       N       E                     dE             d eps       ncg     rms          rms(c)
DAV:   1     0.147920781418E+04    0.14792E+04   -0.69364E+04  6710   0.381E+03
DAV:   2    -0.565079561152E+02   -0.15357E+04   -0.14420E+04  6510   0.112E+03
DAV:   3    -0.318860195097E+03   -0.26235E+03   -0.25601E+03  6710   0.271E+02
DAV:   4    -0.336860842925E+03   -0.18001E+02   -0.17811E+02  6640   0.696E+01
DAV:   5    -0.337724415657E+03   -0.86357E+00   -0.85268E+00  6380   0.175E+01
DAV:   6    -0.337807859466E+03   -0.83444E-01   -0.82535E-01  6510   0.520E+00    0.398E+01
DAV:   7    -0.281792948750E+03    0.56015E+02   -0.69331E+01  5950   0.138E+02    0.156E+01
DAV:   8    -0.282261813589E+03   -0.46886E+00   -0.90962E+00  6420   0.309E+01    0.137E+01
DAV:   9    -0.281851996006E+03    0.40982E+00   -0.12184E+00  6180   0.151E+01    0.102E+01
DAV:  10    -0.281578474605E+03    0.27352E+00   -0.30193E+00  5730   0.240E+01    0.330E+00
DAV:  11    -0.281637449926E+03   -0.58975E-01   -0.46302E-01  6130   0.815E+00    0.217E+00
DAV:  12    -0.281638381948E+03   -0.93202E-03   -0.23906E-02  6410   0.140E+00    0.196E+00
DAV:  13    -0.281636783565E+03    0.15984E-02   -0.67081E-03  6210   0.116E+00    0.119E+00
DAV:  14    -0.281636132825E+03    0.65074E-03   -0.14038E-02  6140   0.161E+00    0.441E-01
DAV:  15    -0.281636779563E+03   -0.64674E-03   -0.29138E-03  5940   0.426E-01    0.316E-01
DAV:  16    -0.281637064263E+03   -0.28470E-03   -0.42711E-04  6420   0.358E-01    0.180E-01
DAV:  17    -0.281637172198E+03   -0.10793E-03   -0.24224E-04  5820   0.145E-01    0.967E-02
DAV:  18    -0.281637264605E+03   -0.92408E-04   -0.98402E-05  5900   0.554E-02    0.330E-02
DAV:  19    -0.281637282120E+03   -0.17515E-04   -0.20696E-05  6420   0.653E-02    0.181E-02
DAV:  20    -0.281637281733E+03    0.38710E-06   -0.93303E-06  5290   0.187E-02    0.846E-03
DAV:  21    -0.281637282470E+03   -0.73686E-06   -0.41071E-07  3020   0.129E-02    0.475E-03
DAV:  22    -0.281637280047E+03    0.24235E-05   -0.33111E-07  2740   0.116E-02    0.260E-03
DAV:  23    -0.281637281183E+03   -0.11366E-05   -0.31990E-07  2770   0.100E-02    0.120E-03
DAV:  24    -0.281637281679E+03   -0.49563E-06   -0.23538E-07  2640   0.826E-03    0.749E-04
DAV:  25    -0.281637281779E+03   -0.10032E-06   -0.15925E-07  2510   0.820E-03
   1 F= -.28163728E+03 E0= -.28163728E+03  d E =-.192434E-21  mag=    10.0000
```

```
spin component  1
  0.9391 -0.0046 -0.0010 -0.0027  0.0064
 -0.0046  0.9329 -0.0022 -0.0014 -0.0037
 -0.0010 -0.0022  0.9383  0.0080  0.0016
 -0.0027 -0.0014  0.0080  0.9364  0.0002
  0.0064 -0.0037  0.0016  0.0002  0.9339
spin component  2
  0.1955 -0.0512 -0.0108 -0.0326  0.0806
 -0.0512  0.1213 -0.0314 -0.0190 -0.0500
 -0.0108 -0.0314  0.1928  0.0955  0.0247
 -0.0326 -0.0190  0.0955  0.1649  0.0015
  0.0806 -0.0500  0.0247  0.0015  0.1329
```

```
 total charge
# of ion       s       p       d       f       tot
    1        2.137   6.329   5.467   0.007  13.940
   21        2.137   6.329   5.467   0.007  13.940

 magnetization (x)
# of ion       s       p       d       f       tot
    1        0.017   0.015   3.865  -0.000   3.896
   21        0.017   0.015   3.864  -0.000   3.896
```

The two traces add to 4.6806 + 0.8074 = 5.4880 d electrons. The table of charges is a slightly different projection, and has 5.467. A run with the density held has this input, and a self-consistent one ICHARG = 1 in place of 11:

```
ENCUT = 500
LASPH = True
LMAXMIX = 6
EDIFF = 4.2e-07
ISMEAR = 0
SIGMA = 0.03
ISPIN = 2
METAGGA = R2SCAN
LDAU = True
LDAUTYPE = 3
LDAUL = 2 -1 -1 -1 2
LDAUU = 0.4 0.0 0.0 0.0 0.0
LDAUJ = 0.4 0.0 0.0 0.0 0.0
ISTART = 1
ICHARG = 11
```

With the density held, and LDAUU = 0 and LDAUJ = 0, which should give back the ground state:

```
DAV:   5    -0.281637281853E+03   -0.61355E-08   -0.59555E-08  2380   0.430E-03
DAV:   6    -0.281637281858E+03   -0.50877E-08   -0.50139E-08  2380   0.431E-03
   1 F= -.28163728E+03 E0= -.28163728E+03  d E =-.126212-104  mag=    10.0000

 total charge
# of ion       s       p       d       f       tot
    1        2.137   6.329   5.467   0.007  13.940
   21        2.137   6.329   5.467   0.007  13.940

 magnetization (x)
# of ion       s       p       d       f       tot
    1        0.017   0.015   3.865  -0.000   3.896
   21        0.017   0.015   3.865  -0.000   3.896
```

With the density held, and LDAUU = 0.4 and LDAUJ = 0.4:

```
DAV:   5    -0.283860389071E+03   -0.60882E-07   -0.60955E-07  2590   0.118E-02
DAV:   6    -0.283860389102E+03   -0.30326E-07   -0.30151E-07  2380   0.872E-03
   1 F= -.28386039E+03 E0= -.28386039E+03  d E =-.114522E-13  mag=    10.0000

 total charge
# of ion       s       p       d       f       tot
    1        2.137   6.329   5.611   0.007  14.084
   21        2.137   6.329   5.467   0.007  13.940

 magnetization (x)
# of ion       s       p       d       f       tot
    1        0.017   0.015   3.740  -0.000   3.771
   21        0.017   0.015   3.865  -0.000   3.896
```

With the density held, and LDAUU = -0.4 and LDAUJ = -0.4:

```
DAV:   5    -0.279466622279E+03   -0.69882E-07   -0.69697E-07  2540   0.130E-02
DAV:   6    -0.279466622315E+03   -0.35352E-07   -0.35386E-07  2380   0.921E-03
   1 F= -.27946662E+03 E0= -.27946662E+03  d E =-.118422E-19  mag=    10.0000

 total charge
# of ion       s       p       d       f       tot
    1        2.137   6.330   5.348   0.007  13.822
   21        2.137   6.329   5.467   0.007  13.940

 magnetization (x)
# of ion       s       p       d       f       tot
    1        0.017   0.015   3.963  -0.000   3.995
   21        0.017   0.015   3.864  -0.000   3.896
```

Self-consistent, with LDAUU = 0.4 and LDAUJ = 0.4:

```
DAV:  11    -0.283839372753E+03   -0.55676E-06   -0.41724E-07  2420   0.112E-02    0.742E-04
DAV:  12    -0.283839372963E+03   -0.21023E-06   -0.27747E-07  2380   0.976E-03
   1 F= -.28383937E+03 E0= -.28383937E+03  d E =-.311547E-22  mag=    10.0000

spin component  1
  0.9391 -0.0045 -0.0009 -0.0027  0.0064
 -0.0045  0.9329 -0.0022 -0.0014 -0.0037
 -0.0009 -0.0022  0.9384  0.0079  0.0016
 -0.0027 -0.0014  0.0079  0.9365  0.0002
  0.0064 -0.0037  0.0016  0.0002  0.9340
spin component  2
  0.2033 -0.0527 -0.0113 -0.0337  0.0833
 -0.0527  0.1268 -0.0323 -0.0194 -0.0517
 -0.0113 -0.0323  0.2006  0.0984  0.0256
 -0.0337 -0.0194  0.0984  0.1718  0.0013
  0.0833 -0.0517  0.0256  0.0013  0.1385
```

The traces are 4.6809 + 0.8410 = 5.5219.

Self-consistent, with LDAUU = -0.4 and LDAUJ = -0.4:

```
DAV:  10    -0.279448648748E+03   -0.84723E-06   -0.33926E-07  2920   0.192E-02    0.126E-03
DAV:  11    -0.279448648771E+03   -0.22537E-07   -0.47781E-07  2700   0.968E-03
   1 F= -.27944865E+03 E0= -.27944865E+03  d E =-.852408E-15  mag=    10.0000

spin component  1
  0.9390 -0.0046 -0.0010 -0.0027  0.0065
 -0.0046  0.9328 -0.0022 -0.0014 -0.0038
 -0.0010 -0.0022  0.9383  0.0080  0.0016
 -0.0027 -0.0014  0.0080  0.9364  0.0002
  0.0065 -0.0038  0.0016  0.0002  0.9338
spin component  2
  0.1877 -0.0496 -0.0102 -0.0315  0.0778
 -0.0496  0.1160 -0.0304 -0.0185 -0.0482
 -0.0102 -0.0304  0.1852  0.0926  0.0239
 -0.0315 -0.0185  0.0926  0.1582  0.0017
  0.0778 -0.0482  0.0239  0.0017  0.1273
```

The traces are 4.6803 + 0.7744 = 5.4547.

With the density held, and LDAUU = 0.2 and LDAUJ = 0.2:

```
DAV:   5    -0.282741624362E+03   -0.33953E-07   -0.34011E-07  2400   0.947E-03
DAV:   6    -0.282741624382E+03   -0.19625E-07   -0.19595E-07  2380   0.670E-03
   1 F= -.28274162E+03 E0= -.28274162E+03  d E =-.411061E-12  mag=    10.0000

 total charge
# of ion       s       p       d       f       tot
    1        2.137   6.329   5.535   0.007  14.008
   21        2.137   6.329   5.467   0.007  13.940

 magnetization (x)
# of ion       s       p       d       f       tot
    1        0.017   0.015   3.806  -0.000   3.838
   21        0.017   0.015   3.865  -0.000   3.896
```

With the density held, and LDAUU = -0.2 and LDAUJ = -0.2:

```
DAV:   5    -0.280546000151E+03   -0.30159E-07   -0.30278E-07  2400   0.916E-03
DAV:   6    -0.280546000168E+03   -0.16953E-07   -0.16929E-07  2380   0.635E-03
   1 F= -.28054600E+03 E0= -.28054600E+03  d E =-.360902E-23  mag=    10.0000

 total charge
# of ion       s       p       d       f       tot
    1        2.137   6.329   5.405   0.007  13.878
   21        2.137   6.329   5.467   0.007  13.940

 magnetization (x)
# of ion       s       p       d       f       tot
    1        0.017   0.015   3.917  -0.000   3.948
   21        0.017   0.015   3.864  -0.000   3.896
```

Self-consistent, with LDAUU = 0.2 and LDAUJ = 0.2:

```
DAV:  10    -0.282736635916E+03    0.11252E-05   -0.18105E-07  2480   0.867E-03    0.760E-04
DAV:  11    -0.282736636077E+03   -0.16113E-06   -0.14663E-07  2220   0.744E-03
   1 F= -.28273664E+03 E0= -.28273664E+03  d E =-.212452E-22  mag=    10.0000

spin component  1
  0.9391 -0.0046 -0.0009 -0.0027  0.0064
 -0.0046  0.9329 -0.0022 -0.0014 -0.0037
 -0.0009 -0.0022  0.9383  0.0079  0.0016
 -0.0027 -0.0014  0.0079  0.9365  0.0002
  0.0064 -0.0037  0.0016  0.0002  0.9340
spin component  2
  0.1994 -0.0520 -0.0111 -0.0331  0.0820
 -0.0520  0.1240 -0.0318 -0.0192 -0.0508
 -0.0111 -0.0318  0.1967  0.0970  0.0251
 -0.0331 -0.0192  0.0970  0.1684  0.0014
  0.0820 -0.0508  0.0251  0.0014  0.1357
```

The traces are 4.6808 + 0.8242 = 5.5050.

Self-consistent, with LDAUU = -0.2 and LDAUJ = -0.2:

```
DAV:   9    -0.280541292137E+03   -0.17833E-05   -0.48724E-07  2940   0.910E-03    0.124E-03
DAV:  10    -0.280541292168E+03   -0.30805E-07   -0.13876E-07  2380   0.782E-03
   1 F= -.28054129E+03 E0= -.28054129E+03  d E =-.996061E-19  mag=    10.0000

spin component  1
  0.9390 -0.0046 -0.0010 -0.0027  0.0065
 -0.0046  0.9328 -0.0022 -0.0014 -0.0038
 -0.0010 -0.0022  0.9383  0.0080  0.0016
 -0.0027 -0.0014  0.0080  0.9364  0.0002
  0.0065 -0.0038  0.0016  0.0002  0.9339
spin component  2
  0.1916 -0.0504 -0.0105 -0.0320  0.0792
 -0.0504  0.1186 -0.0309 -0.0187 -0.0491
 -0.0105 -0.0309  0.1890  0.0941  0.0243
 -0.0320 -0.0187  0.0941  0.1615  0.0016
  0.0792 -0.0491  0.0243  0.0016  0.1301
```

The traces are 4.6804 + 0.7908 = 5.4712.

With the density held, and LDAUU = 0.4 and LDAUJ = -0.4:

```
DAV:   5    -0.283211037111E+03   -0.64869E-07   -0.64956E-07  2540   0.124E-02
DAV:   6    -0.283211037144E+03   -0.32509E-07   -0.32379E-07  2360   0.910E-03
   1 F= -.28321104E+03 E0= -.28321104E+03  d E =-.510198E-14  mag=    10.0000

 total charge
# of ion       s       p       d       f       tot
    1        2.137   6.330   5.367   0.007  13.841
   21        2.137   6.329   5.467   0.007  13.940

 magnetization (x)
# of ion       s       p       d       f       tot
    1        0.017   0.015   3.983  -0.000   4.014
   21        0.017   0.015   3.864  -0.000   3.896
```

With the density held, and LDAUU = -0.4 and LDAUJ = 0.4:

```
DAV:   5    -0.280115974240E+03   -0.65838E-07   -0.65697E-07  2590   0.124E-02
DAV:   6    -0.280115974273E+03   -0.33220E-07   -0.33157E-07  2400   0.883E-03
   1 F= -.28011597E+03 E0= -.28011597E+03  d E =-.320179E-19  mag=    10.0000

 total charge
# of ion       s       p       d       f       tot
    1        2.137   6.329   5.591   0.007  14.064
   21        2.137   6.329   5.467   0.007  13.940

 magnetization (x)
# of ion       s       p       d       f       tot
    1        0.017   0.015   3.720  -0.000   3.752
   21        0.017   0.015   3.865  -0.000   3.896
```

Self-consistent, with LDAUU = 0.4 and LDAUJ = -0.4:

```
DAV:  11    -0.283200136699E+03   -0.38121E-05   -0.46751E-07  3060   0.113E-02    0.151E-03
DAV:  12    -0.283200136645E+03    0.53937E-07   -0.30622E-07  2520   0.973E-03
   1 F= -.28320014E+03 E0= -.28320014E+03  d E =-.210717E-21  mag=    10.0000

spin component  1
  0.9425 -0.0044 -0.0009 -0.0025  0.0061
 -0.0044  0.9366 -0.0022 -0.0014 -0.0036
 -0.0009 -0.0022  0.9418  0.0076  0.0016
 -0.0025 -0.0014  0.0076  0.9400  0.0002
  0.0061 -0.0036  0.0016  0.0002  0.9376
spin component  2
  0.1836 -0.0488 -0.0099 -0.0309  0.0763
 -0.0488  0.1132 -0.0299 -0.0182 -0.0472
 -0.0099 -0.0299  0.1811  0.0909  0.0234
 -0.0309 -0.0182  0.0909  0.1546  0.0018
  0.0763 -0.0472  0.0234  0.0018  0.1244
```

The traces are 4.6985 + 0.7569 = 5.4554.

Self-consistent, with LDAUU = -0.4 and LDAUJ = 0.4:

```
DAV:  29    -0.280102696141E+03    0.58011E-06   -0.25401E-07  2380   0.764E-03    0.380E-03
DAV:  30    -0.280102695810E+03    0.33107E-06   -0.26992E-07  2330   0.769E-03
   1 F= -.28010270E+03 E0= -.28010270E+03  d E =-.117313E-64  mag=    10.0000

spin component  1
  0.9352 -0.0048 -0.0010 -0.0029  0.0068
 -0.0048  0.9287 -0.0023 -0.0015 -0.0039
 -0.0010 -0.0023  0.9345  0.0084  0.0017
 -0.0029 -0.0015  0.0084  0.9325  0.0002
  0.0068 -0.0039  0.0017  0.0002  0.9298
spin component  2
  0.2079 -0.0536 -0.0117 -0.0343  0.0849
 -0.0536  0.1300 -0.0328 -0.0197 -0.0528
 -0.0117 -0.0328  0.2051  0.1001  0.0260
 -0.0343 -0.0197  0.1001  0.1759  0.0011
  0.0849 -0.0528  0.0260  0.0011  0.1418
```

The traces are 4.6607 + 0.8607 = 5.5214.

For shifts of ±0.4 eV, χ₀ = (5.611 − 5.348) / 0.8 = 0.32875 and χ = (5.5219 − 5.4547) / 0.8 = 0.08400 electrons per eV. So U = 1/χ − 1/χ₀ = 11.90 − 3.04 = 8.86 eV, which the rounding of the printed numbers leaves uncertain by 0.02.

The energy falls by Nα + χα²/2, so the last cycles' energies give the same quantities by another road: χ₀ = (2 × (-281.6372819) − (-283.8603891) − (-279.4666223)) / 0.4² = 0.32780, and χ = (2 × (-281.6372818) − (-283.8393730) − (-279.4486488)) / 0.4² = 0.08411. From these U = 8.84 eV.

For shifts of ±0.2 eV, χ₀ = (5.535 − 5.405) / 0.4 = 0.32500 and χ = (5.5050 − 5.4712) / 0.4 = 0.08450 electrons per eV. So U = 1/χ − 1/χ₀ = 11.83 − 3.08 = 8.76 eV, which the rounding of the printed numbers leaves uncertain by 0.05.

The energy falls by Nα + χα²/2, so the last cycles' energies give the same quantities by another road: χ₀ = (2 × (-281.6372819) − (-282.7416244) − (-280.5460002)) / 0.2² = 0.32652, and χ = (2 × (-281.6372818) − (-282.7366361) − (-280.5412922)) / 0.2² = 0.08412. From these U = 8.83 eV.

For Hund's J the two spins are counted apart. With the density held they are half the sum and half the difference of the charge and the moment.

| Run | Lowering of ↑ (eV) | Of ↓ (eV) | ↑ electrons | ↓ electrons |
| --- | --- | --- | --- | --- |
| bare | 0.4 | 0.4 | 4.6755 | 0.9355 |
| bare | -0.4 | -0.4 | 4.6555 | 0.6925 |
| bare | 0.4 | -0.4 | 4.6750 | 0.6920 |
| bare | -0.4 | 0.4 | 4.6555 | 0.9355 |
| screened | 0.4 | 0.4 | 4.6809 | 0.8410 |
| screened | -0.4 | -0.4 | 4.6803 | 0.7744 |
| screened | 0.4 | -0.4 | 4.6985 | 0.7569 |
| screened | -0.4 | 0.4 | 4.6607 | 0.8607 |

Half the sum of the two kinds of shift's slopes is the answer to ↑ alone, and half their difference that to ↓ alone. With a row for each spin that answers and a column for each that is shifted, χ₀ = [[0.0247, 0.0003], [-0.0003, 0.3041]] and χ = [[0.0240, -0.0232], [-0.0233, 0.1065]]. Then f = χ⁻¹ − χ₀⁻¹ = [[12.34, 11.58], [11.49, 8.62]] eV, and J = (f↑↓ + f↓↑ − f↑↑ − f↓↓) / 4 = 0.53 eV. With no numerical error f↑↓ and f↓↑ would be equal. That formula weighs the two spins equally. Under opposite shifts they really change by a = 0.0472 and b = -0.1298 per eV, and with those weights J = −((f↑↑ − f↓↑)a + (f↑↓ − f↓↓)b) / (2(a − b)) = 0.97 eV. The latter is the one quoted, and moving the printed numbers at random by their rounding moves it by 0.058 eV.

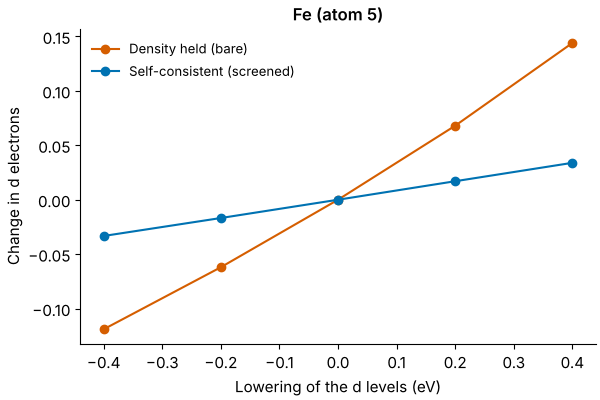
The electrons that one atom's shell gains as its levels are lowered, in the cell of 21 atoms. U is the inverse slope of the screened line less that of the bare one.

#### Results of the linear response

Fe (atom 5) has U = 8.86 eV in the cell of 21 atoms, from the counts. Its errors are 0.02 eV from the printed digits, 0.02 eV from the difference between counts and energies, 0.01 eV from halving the shift (by the energies), or 0.04 eV in quadrature. Its J is 0.97 ± 0.45 eV, with 0.06 from the printed digits, 0.44 from the weighting of the spins.

### The U that is adopted

All of this crystal's polymorphs share one U for each element, so that their results can be compared. It was fixed on polymorph S90, and is rounded to 0.1 eV. Fe takes the U that matches HSE06's moment, since a d shell's sharing of electrons with its neighbours sets bond lengths and magnetic couplings.

| Element | U (eV) | Fixed by |
| --- | --- | --- |
| Fe | 2.2 | HSE06's moment |

That U was fixed without the runs above, on state S90 of polymorph S90, which gave this scan.

| Functional | Fe d, mean (μB) | Gap (eV) |
| --- | --- | --- |
| r²SCAN+U, U = 0 eV | 3.750 | 1.573 |
| r²SCAN+U, U = 2 eV | 3.885 | 2.005 |
| r²SCAN+U, U = 4 eV | 4.011 | 2.162 |
| r²SCAN+U, U = 6 eV | 4.131 | 2.213 |
| r²SCAN+U, U = 8 eV | 4.242 | 2.237 |
| r²SCAN+U, U = 10 eV | 4.346 | 2.253 |
| HSE06 | 3.899 | 2.782 |

#### Matching, in state S90

HSE06's gap is 2.7817 eV, and the scan's gaps run from 1.5728 to 2.2526 eV. No two neighbouring runs with a gap and HSE06's spin state lie on either side of it, so the gap fixes no U.

Fe's mean moment is 3.8990 μB in HSE06, and 3.8850 and 4.0110 at U = 2 and 4 eV. So U = 2 + 2 × (3.8990 − 3.8850) / (4.0110 − 3.8850) = 2.22 eV. Atom by atom the same working gives 2.22, 2.22, and those that match have a standard deviation of 0.00 eV. The moment changes by 0.0630 μB per eV there, so its last printed digit is worth 0.02 eV. In quadrature these give ± 0.02 eV, which is numerical only.


```
```

### Limits

The open shells' moments start parallel. That need not be the lowest spin order, so gaps in another order or on another k-mesh will differ. There is no spin–orbit coupling, and the atoms are held where r²SCAN+rVV10 put them. The runs leave out rVV10. A U belongs to the projectors on which it acts, here those of VASP's Fe_sv_GW, and doesn't carry over to another code or another PAW file. Only the atoms named were shifted. Any other kind of site may answer differently, which the errors leave out. A matched U is a fit to HSE06, and the linear response's is a curvature of r²SCAN's energy, so the two need not agree, and neither's error covers their difference. The response is from one cell only, whose size is untested, for Fe (atom 5). The adopted U was fixed earlier, on state S90 of polymorph S90, and can differ from this state's.

## Charges and bonding of Li4Fe2SnBr14 in polymorph F1

Values are for ordering S1 (P-1) alone. It stands for 100% of this polymorph's weight at 300 K, which includes any orderings that have no DFT of their own or relax to nearly the same structure.

Bader's analysis divides space at the surfaces across which the electron density has no gradient, so that each nucleus has a basin. The basins were found in the density of all electrons, rebuilt from the projector-augmented waves, with the weights of Yu and Trinkle in critic2. The smooth valence density was then added up in them, since a grid can't resolve the cusps at the nuclei.

The cell has 21 atoms, and these vectors in Å, which fix the axes x, y and z and all fractional coordinates: a₁ = (6.5249, 0.0002, -0.0023); a₂ = (0.0001, 7.2979, -0.0068); a₃ = (-3.2622, -0.2732, 11.3474). The density is that of r²SCAN+rVV10 in VASP at 600 eV, on a 4×3×2 mesh of k-points, and is tabulated on a grid of 120×128×200 points. A Hubbard U − J of 2.2 eV on the d shell of Fe is added, as calculated in VASP for this composition, chosen within the range tried to match HSE06's moment, and the structure is kept as it was relaxed, without a U and with the relaxation's own spins. The spins are in the lowest collinear order that was found for a cell of 21 atoms, with all parallel.

```
       N       E                     dE             d eps       ncg     rms          rms(c)
DAV:   1     0.169617315001E+04    0.16962E+04   -0.75167E+04 11750   0.421E+03
DAV:   2     0.137062937077E+02   -0.16825E+04   -0.15809E+04 11410   0.122E+03
DAV:   3    -0.298326661555E+03   -0.31203E+03   -0.30323E+03 11745   0.321E+02
DAV:   4    -0.326777640439E+03   -0.28451E+02   -0.28028E+02 11750   0.932E+01
DAV:   5    -0.328370530931E+03   -0.15929E+01   -0.15725E+01 11490   0.245E+01
DAV:   6    -0.328514190060E+03   -0.14366E+00   -0.14201E+00 11660   0.759E+00    0.395E+01
DAV:   7    -0.275617928321E+03    0.52896E+02   -0.58118E+01 10360   0.160E+02    0.152E+01
DAV:   8    -0.275874629387E+03   -0.25670E+00   -0.98901E+00 11710   0.419E+01    0.140E+01
DAV:   9    -0.275618471457E+03    0.25616E+00   -0.11307E+00 10720   0.983E+00    0.119E+01
DAV:  10    -0.275306093985E+03    0.31238E+00   -0.36801E+00 10090   0.337E+01    0.351E+00
DAV:  11    -0.275385255797E+03   -0.79162E-01   -0.46625E-01 10825   0.676E+00    0.220E+00
DAV:  12    -0.275379518504E+03    0.57373E-02   -0.57064E-02 11270   0.404E+00    0.139E+00
DAV:  13    -0.275372316448E+03    0.72021E-02   -0.46043E-02 11360   0.352E+00    0.777E-01
DAV:  14    -0.275373878302E+03   -0.15619E-02   -0.96513E-03 10720   0.110E+00    0.659E-01
DAV:  15    -0.275374100882E+03   -0.22258E-03   -0.83633E-03 10750   0.205E+00    0.312E-01
DAV:  16    -0.275374509670E+03   -0.40879E-03   -0.18025E-03 11420   0.509E-01    0.116E-01
DAV:  17    -0.275374532516E+03   -0.22846E-04   -0.10828E-04 10610   0.113E-01    0.733E-02
DAV:  18    -0.275374536517E+03   -0.40009E-05   -0.10204E-04  8940   0.137E-01    0.402E-02
DAV:  19    -0.275374577761E+03   -0.41244E-04   -0.20478E-05  6210   0.114E-01    0.222E-02
DAV:  20    -0.275374587768E+03   -0.10007E-04   -0.11990E-05  5220   0.461E-02    0.586E-03
DAV:  21    -0.275374585957E+03    0.18113E-05   -0.28188E-06  4850   0.362E-02
   1 F= -.27537459E+03 E0= -.27537459E+03  d E =-.152613E-32  mag=    10.0000
```

This is critic2's table, with the atoms in order of atomic number. Volumes are in bohr³, each of 0.14818 Å³. The last column has the valence electrons in each basin, and the columns cp, ncp and mult, which label the sites, aren't used. Nor are Pop and Lap, the sums of the whole density and its Laplacian, which the cusps spoil.

```
* Integrated atomic properties
# Integrable properties 1 to 4
# Id   cp   ncp   Name  Z   mult     Volume            Pop             Lap          electrons
  1    1    1      Li   3   --   2.56651190E+01  2.09389255E+00  7.29121430E-04  2.09351719E+00
  2    2    2      Li   3   --   2.52788430E+01  2.09501174E+00  1.52221416E-01  2.09533326E+00
  3    3    2      Li   3   --   2.52788430E+01  2.09501174E+00  1.52221416E-01  2.09533326E+00
  4    4    1      Li   3   --   2.56651190E+01  2.09389255E+00  7.29121429E-04  2.09351719E+00
  5    5    3      Fe   26  --   6.99641352E+01  2.37570841E+01  3.51154861E-01  1.45074231E+01
  6    6    3      Fe   26  --   6.99641352E+01  2.37570841E+01  3.51154861E-01  1.45074231E+01
  7    7    4      Br   35  --   2.26434325E+02  3.42007014E+01 -1.25577480E-01  7.58189100E+00
  8    8    5      Br   35  --   2.40254099E+02  3.47431691E+01 -6.66517941E-01  7.62047753E+00
  9    9    6      Br   35  --   2.25472284E+02  4.10035507E+01  2.06035705E-01  7.57817117E+00
  10   10   7      Br   35  --   2.40319561E+02  3.94965085E+01 -2.32911704E+00  7.60263257E+00
  11   11   8      Br   35  --   2.39315740E+02  4.20728910E+01  8.38772924E-01  7.61978356E+00
  12   12   9      Br   35  --   2.40600603E+02  3.48828530E+01 -1.40923486E+00  7.58968365E+00
  13   13   10     Br   35  --   2.40551322E+02  3.50347042E+01 -6.09768788E-01  7.60145786E+00
  14   14   10     Br   35  --   2.40551322E+02  3.50347042E+01 -6.09768784E-01  7.60145786E+00
  15   15   9      Br   35  --   2.40600603E+02  3.48828530E+01 -1.40923486E+00  7.58968365E+00
  16   16   8      Br   35  --   2.39315740E+02  4.20728910E+01  8.38772921E-01  7.61978356E+00
  17   17   7      Br   35  --   2.40319561E+02  3.94965085E+01 -2.32911669E+00  7.60263257E+00
  18   18   6      Br   35  --   2.25472284E+02  4.10035507E+01  2.06035705E-01  7.57817117E+00
  19   19   5      Br   35  --   2.40254099E+02  3.47431691E+01 -6.66518356E-01  7.62047753E+00
  20   20   4      Br   35  --   2.26434325E+02  3.42007014E+01 -1.25577477E-01  7.58189100E+00
  21   21   11     Sn   50  --   9.82024261E+01  2.65179586E+02  7.18260423E+00  1.22192604E+01
------------------------------------------------------------------------------------------------
  Sum                            3.64591449E+03  8.43940319E+02 -1.91563210E-10  1.56000002E+02
```

critic2 took 7.7 s, reading the grids included, with 16 threads (AMD EPYC).

The basins hold 156.000 of the cell's 156 valence electrons, and fill 540.27 of its 540.27 Å³. An atom's charge is the valence count that the calculation gives it, less the electrons N in its basin. Its radius is that of a sphere of the basin's volume.

The moments are sums of VASP's spin density in soft-edged spheres round the atoms, as large as can be without overlapping (radii Fe 1.11 Å, Br 1.11 Å). They miss the spin between the spheres, so they can lie below VASP's projected moments.

| Site | Atoms | Fractional position | Valence | N | Charge (e) | Volume (Å³) | Radius (Å) | Moment in a sphere (μB) |
| --- | --- | --- | --- | --- | --- | --- | --- | --- |
| Li1 | 2 | 0.857 0.212 0.214 | 3 | 2.094 | +0.906 | 3.80 | 0.97 | 0.00, 0.00 |
| Li2 | 2 | 0.427 0.353 0.353 | 3 | 2.095 | +0.905 | 3.75 | 0.96 | 0.00, 0.00 |
| Fe | 2 | 0.710 0.918 0.919 | 16 | 14.507 | +1.493 | 10.37 | 1.35 | +4.03, +4.03 |
| Sn | 1 | 0.000 0.500 0.500 | 14 | 12.219 | +1.781 | 14.55 | 1.51 | 0.00 |
| Br1 | 2 | 0.427 0.770 0.002 | 7 | 7.582 | -0.582 | 33.55 | 2.00 | +0.16, +0.16 |
| Br2 | 2 | 0.165 0.378 0.136 | 7 | 7.620 | -0.620 | 35.60 | 2.04 | +0.13, +0.13 |
| Br3 | 2 | 0.991 0.899 0.131 | 7 | 7.578 | -0.578 | 33.41 | 2.00 | +0.16, +0.16 |
| Br4 | 2 | 0.733 0.532 0.289 | 7 | 7.603 | -0.603 | 35.61 | 2.04 | +0.01, +0.01 |
| Br5 | 2 | 0.540 0.031 0.275 | 7 | 7.620 | -0.620 | 35.46 | 2.04 | +0.13, +0.13 |
| Br6 | 2 | 0.290 0.675 0.430 | 7 | 7.590 | -0.590 | 35.65 | 2.04 | 0.00, 0.00 |
| Br7 | 2 | 0.130 0.187 0.431 | 7 | 7.601 | -0.601 | 35.65 | 2.04 | +0.01, +0.01 |

For an error bar the charges were found again in r²SCAN+U with lighter settings: 500 eV, a 2×2×1 mesh, a grid of 90×108×180 points and no rVV10.

```
* Integrated atomic properties
# Integrable properties 1 to 4
# Id   cp   ncp   Name  Z   mult     Volume            Pop             Lap          electrons
  1    1    1      Li   3   --   2.58780164E+01  2.09426337E+00 -1.36757990E-02  2.09396582E+00
  2    2    2      Li   3   --   2.55103116E+01  2.09531092E+00  2.99733291E-01  2.09601553E+00
  3    3    2      Li   3   --   2.55103116E+01  2.09531092E+00  2.99733291E-01  2.09601553E+00
  4    4    1      Li   3   --   2.58780164E+01  2.09426337E+00 -1.36757985E-02  2.09396582E+00
  5    5    3      Fe   26  --   6.95785897E+01  2.42758494E+01  3.00155425E-02  1.44982306E+01
  6    6    3      Fe   26  --   6.95785897E+01  2.42758494E+01  3.00155427E-02  1.44982306E+01
  7    7    4      Br   35  --   2.26477630E+02  3.42450866E+01  1.23338747E-01  7.58528120E+00
  8    8    5      Br   35  --   2.40330143E+02  3.45388172E+01 -2.42976748E+01  7.62185769E+00
  9    9    6      Br   35  --   2.25495671E+02  3.44827277E+01 -5.57335990E-01  7.58183753E+00
  10   10   7      Br   35  --   2.40242709E+02  3.48633649E+01  2.00515093E+01  7.60184682E+00
  11   11   8      Br   35  --   2.39426283E+02  3.40325183E+01 -7.59166583E-03  7.62142300E+00
  12   12   9      Br   35  --   2.40319390E+02  3.62771014E+01  4.31124961E+00  7.58726812E+00
  13   13   10     Br   35  --   2.40523965E+02  3.43024270E+01  1.38689412E-01  7.60088984E+00
  14   14   10     Br   35  --   2.40523965E+02  3.43024270E+01  1.38689411E-01  7.60088984E+00
  15   15   9      Br   35  --   2.40319390E+02  3.62771014E+01  4.31124961E+00  7.58726812E+00
  16   16   8      Br   35  --   2.39426283E+02  3.40325183E+01 -7.59166581E-03  7.62142300E+00
  17   17   7      Br   35  --   2.40242709E+02  3.48633649E+01  2.00515091E+01  7.60184682E+00
  18   18   6      Br   35  --   2.25495671E+02  3.44827277E+01 -5.57335988E-01  7.58183753E+00
  19   19   5      Br   35  --   2.40330143E+02  3.45388172E+01 -2.42976745E+01  7.62185769E+00
  20   20   4      Br   35  --   2.26477630E+02  3.42450866E+01  1.23338746E-01  7.58528120E+00
  21   21   11     Sn   50  --   9.83490736E+01  4.30913346E+02 -1.56515485E-01  1.22227648E+01
------------------------------------------------------------------------------------------------
  Sum                            3.64591449E+03  9.73328280E+02  7.36107009E-11  1.55999997E+02
```

critic2 took 4.0 s, reading the grids included, with 16 threads (Intel(R) Xeon(R) Processor).

Then they were found with those settings in the hybrid HSE06, with no U.

```
       N       E                     dE             d eps       ncg     rms          rms(c)
DAV:   1    -0.985167055439E+02   -0.98517E+02   -0.26233E+00  2115   0.163E+01    0.147E+00
DAV:   2    -0.985338682925E+02   -0.17163E-01   -0.18007E-01  2730   0.517E+00    0.108E+00
DAV:   3    -0.985312518567E+02    0.26164E-02   -0.10991E-02  2550   0.191E+00    0.763E-01
DAV:   4    -0.985292799121E+02    0.19719E-02   -0.38653E-03  2055   0.523E-01    0.539E-01
DAV:   5    -0.985287402244E+02    0.53969E-03   -0.28718E-03  1980   0.568E-01    0.384E-01
DAV:   6    -0.985288155193E+02   -0.75295E-04   -0.60469E-04  1020   0.225E-01    0.286E-01
DAV:   7    -0.985288402871E+02   -0.24768E-04   -0.32435E-04  1065   0.444E-01    0.211E-01
DAV:   8    -0.985289191280E+02   -0.78841E-04   -0.67248E-04  1275   0.244E-01    0.152E-01
DAV:   9    -0.985289838019E+02   -0.64674E-04   -0.21562E-04   885   0.298E-01    0.112E-01
DAV:  10    -0.985290385459E+02   -0.54744E-04   -0.28157E-04   855   0.223E-01    0.832E-02
DAV:  11    -0.985290748677E+02   -0.36322E-04   -0.16452E-04   780   0.282E-01    0.613E-02
DAV:  12    -0.985291048813E+02   -0.30014E-04   -0.15211E-04   765   0.206E-01    0.454E-02
DAV:  13    -0.985291271647E+02   -0.22283E-04   -0.11622E-04   765   0.237E-01    0.336E-02
DAV:  14    -0.985291445519E+02   -0.17387E-04   -0.99200E-05   765   0.180E-01
   1 F= -.98529145E+02 E0= -.98529145E+02  d E =-.556978E-21  mag=    10.0000
```

```
* Integrated atomic properties
# Integrable properties 1 to 4
# Id   cp   ncp   Name  Z   mult     Volume            Pop             Lap          electrons
  1    1    1      Li   3   --   2.62762370E+01  2.10171075E+00 -1.60417705E-02  2.10126192E+00
  2    2    2      Li   3   --   2.58971332E+01  2.10285133E+00  4.03708047E-01  2.10340848E+00
  3    3    2      Li   3   --   2.58971172E+01  2.10285005E+00  4.03722805E-01  2.10340858E+00
  4    4    1      Li   3   --   2.62762193E+01  2.10171025E+00 -1.60407136E-02  2.10126167E+00
  5    5    3      Fe   26  --   7.02112357E+01  2.42807807E+01  3.75647814E-02  1.45032187E+01
  6    6    3      Fe   26  --   7.02112032E+01  2.42807797E+01  3.75653377E-02  1.45032178E+01
  7    7    4      Br   35  --   2.26228470E+02  3.42431238E+01  1.35282958E-01  7.58319091E+00
  8    8    5      Br   35  --   2.40046339E+02  3.45344605E+01 -2.16782884E+01  7.61736301E+00
  9    9    6      Br   35  --   2.25243956E+02  3.44802769E+01 -6.20659066E-01  7.57932496E+00
  10   10   7      Br   35  --   2.40157042E+02  3.48635794E+01  1.30628522E+01  7.60214124E+00
  11   11   8      Br   35  --   2.39116834E+02  3.40278811E+01 -9.14255029E-03  7.61675413E+00
  12   12   9      Br   35  --   2.40238601E+02  3.62773848E+01  3.94352592E+00  7.58770874E+00
  13   13   10     Br   35  --   2.40463524E+02  3.43028287E+01  2.32225457E-02  7.60146860E+00
  14   14   10     Br   35  --   2.40463597E+02  3.43028258E+01  2.31939086E-02  7.60147000E+00
  15   15   9      Br   35  --   2.40238556E+02  3.62773882E+01  3.94229087E+00  7.58770758E+00
  16   16   8      Br   35  --   2.39116824E+02  3.40278793E+01 -9.14590919E-03  7.61675391E+00
  17   17   7      Br   35  --   2.40157093E+02  3.48635793E+01  1.30620839E+01  7.60214161E+00
  18   18   6      Br   35  --   2.25244014E+02  3.44802757E+01 -6.20629718E-01  7.57932511E+00
  19   19   5      Br   35  --   2.40046260E+02  3.45344615E+01 -2.16780426E+01  7.61736282E+00
  20   20   4      Br   35  --   2.26228380E+02  3.42431249E+01  1.35069435E-01  7.58319083E+00
  21   21   11     Sn   50  --   9.81558551E+01  4.30886101E+02  9.43790803E+00  1.22083165E+01
------------------------------------------------------------------------------------------------
  Sum                            3.64591449E+03  9.73315854E+02 -3.44829942E-10  1.55999997E+02
```

The error bar is the root of the sum of the squares of the two changes in each element's mean. It covers the settings and the choice between these two functionals, and not the choice of how to divide space.

| Element | First run (e) | Lighter settings (e) | HSE06 (e) | ± |
| --- | --- | --- | --- | --- |
| Li | +0.906 | +0.905 | +0.898 | 0.007 |
| Fe | +1.493 | +1.502 | +1.497 | 0.010 |
| Sn | +1.781 | +1.777 | +1.792 | 0.015 |
| Br | -0.599 | -0.600 | -0.598 | 0.002 |

Hirshfeld's rule divides space otherwise. It shares the density at each point among the atoms in proportion to their free, neutral densities, and usually gives smaller charges. Here it was applied to the smooth valence density of the first run.

```
* Integrated atomic properties
# Integrable properties 1 to 4
# Id   cp   ncp   Name  Z   mult     Volume            Pop             Lap          electrons
  1    1    1      Li   3   --   1.04741865E+02  2.94836672E+00  1.85638451E+00  2.91988166E+00
  2    2    2      Li   3   --   1.02654462E+02  2.94939576E+00  1.83627489E+00  2.92035044E+00
  3    3    2      Li   3   --   1.02654462E+02  2.94939576E+00  1.83627489E+00  2.92035044E+00
  4    4    1      Li   3   --   1.04741865E+02  2.94836672E+00  1.85638451E+00  2.91988166E+00
  5    5    3      Fe   26  --   1.32986066E+02  2.49329472E+01  1.56252457E+00  1.56404784E+01
  6    6    3      Fe   26  --   1.32986066E+02  2.49329472E+01  1.56252457E+00  1.56404784E+01
  7    7    4      Br   35  --   1.93718588E+02  3.36955116E+01 -8.26922804E-01  7.09323888E+00
  8    8    5      Br   35  --   2.01992948E+02  3.42318685E+01 -8.56844262E-01  7.12787354E+00
  9    9    6      Br   35  --   1.93291441E+02  4.04991383E+01 -8.49091999E-01  7.09049160E+00
  10   10   7      Br   35  --   2.02060306E+02  3.89861927E+01 -9.19118745E-01  7.10664107E+00
  11   11   8      Br   35  --   2.00692309E+02  4.15596012E+01 -8.97030419E-01  7.12515506E+00
  12   12   9      Br   35  --   2.01822502E+02  3.43776442E+01 -8.97683671E-01  7.09803446E+00
  13   13   10     Br   35  --   2.01494058E+02  3.45206905E+01 -9.07012050E-01  7.10171202E+00
  14   14   10     Br   35  --   2.01494058E+02  3.45206905E+01 -9.07012050E-01  7.10171202E+00
  15   15   9      Br   35  --   2.01822502E+02  3.43776442E+01 -8.97683671E-01  7.09803446E+00
  16   16   8      Br   35  --   2.00692309E+02  4.15596012E+01 -8.97030419E-01  7.12515506E+00
  17   17   7      Br   35  --   2.02060306E+02  3.89861927E+01 -9.19118745E-01  7.10664107E+00
  18   18   6      Br   35  --   1.93291441E+02  4.04991383E+01 -8.49091999E-01  7.09049160E+00
  19   19   5      Br   35  --   2.01992948E+02  3.42318685E+01 -8.56844262E-01  7.12787354E+00
  20   20   4      Br   35  --   1.93718588E+02  3.36955116E+01 -8.26922804E-01  7.09323888E+00
  21   21   11     Sn   50  --   1.75005401E+02  2.66537606E+02  1.79703995E+00  1.35522878E+01
------------------------------------------------------------------------------------------------
  Sum                            3.64591449E+03  8.43940319E+02  5.35679057E-10  1.56000002E+02
```

critic2 took 14.4 s, reading the grids included, with 16 threads (AMD EPYC).

| Element | Valence | Mean N | Hirshfeld charge (e) | Bader charge (e) |
| --- | --- | --- | --- | --- |
| Li | 3 | 2.920 | +0.080 | +0.906 |
| Fe | 16 | 15.640 | +0.360 | +1.493 |
| Sn | 14 | 13.552 | +0.448 | +1.781 |
| Br | 7 | 7.106 | -0.106 | -0.599 |

The nominal charges are oxidation states that were assumed with the composition, and not calculated, so they need not be this structure's. Against them the mean Bader charges are Li +0.91 for +1 (91%), Fe +1.49 for +3 (50%), Sn +1.78 for +4 (45%) and Br -0.60 for -1 (60%).

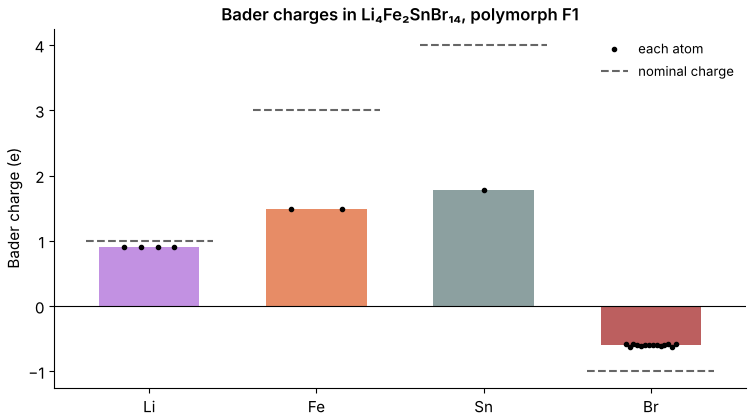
The Bader charge of each atom (dots) and each element's mean (bars), with the assumed nominal charges (dashed).

Neighbours are pairs with no third atom in the sphere that they span, and within 1.2 times either atom's nearest distance, with each distance scaled by the two covalent radii. A contact with under a fifth of the density of the densest one between the same elements is left out, as is one whose line dips twice. Along each pair's straight line the density of all electrons was interpolated, and its least value found. That lies close to the bond critical point of an unbent bond. It is low where closed shells touch, and higher where electrons are shared. Its place divides the distance into two radii.

| Pair | Distance (Å) | In the cell | Least density (e/Å³) | First radius (Å) | Second radius (Å) |
| --- | --- | --- | --- | --- | --- |
| Sn–Br6 | 2.614 | 2 | 0.430 | 1.20 | 1.41 |
| Sn–Br7 | 2.628 | 2 | 0.419 | 1.21 | 1.42 |
| Sn–Br4 | 2.631 | 2 | 0.416 | 1.21 | 1.42 |
| Fe–Br2 | 2.445 | 2 | 0.460 | 1.10 | 1.34 |
| Fe–Br5 | 2.447 | 2 | 0.459 | 1.10 | 1.35 |
| Fe–Br1 | 2.567 | 2 | 0.359 | 1.13 | 1.44 |
| Fe–Br3 | 2.571 | 2 | 0.357 | 1.13 | 1.44 |
| Fe–Br3 | 2.672 | 2 | 0.291 | 1.18 | 1.50 |
| Fe–Br1 | 2.687 | 2 | 0.282 | 1.18 | 1.50 |
| Li2–Br4 | 2.671 | 2 | 0.079 | 0.85 | 1.82 |
| Li2–Br7 | 2.671 | 2 | 0.079 | 0.85 | 1.82 |
| Li2–Br2 | 2.673 | 2 | 0.078 | 0.86 | 1.82 |
| Li2–Br5 | 2.681 | 2 | 0.076 | 0.86 | 1.82 |
| Li1–Br4 | 2.682 | 2 | 0.077 | 0.86 | 1.82 |
| Li1–Br7 | 2.697 | 2 | 0.074 | 0.86 | 1.83 |
| Li1–Br3 | 2.703 | 2 | 0.072 | 0.86 | 1.84 |
| Li1–Br1 | 2.710 | 2 | 0.071 | 0.87 | 1.84 |
| Li1–Br5 | 2.722 | 2 | 0.070 | 0.87 | 1.85 |
| Li1–Br2 | 2.727 | 2 | 0.069 | 0.87 | 1.85 |
| Li2–Br6 | 2.728 | 2 | 0.069 | 0.87 | 1.86 |
| Li2–Br6 | 2.739 | 2 | 0.067 | 0.88 | 1.86 |

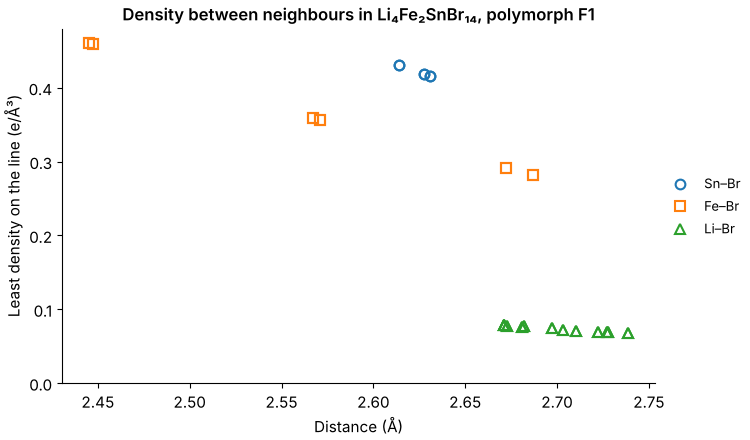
The least electron density on the straight line between each pair of neighbours, against their distance.

This is the density in e/Å³ along the densest contact of each pair of elements, against the share of the way from the first atom to the second.

| Share | Sn–Br, 2.61 Å | Fe–Br, 2.45 Å | Li–Br, 2.67 Å |
| --- | --- | --- | --- |
| 0.15 | 23 | 19.3 | 1.41 |
| 0.20 | 10.7 | 8.63 | 0.415 |
| 0.25 | 4.09 | 3.46 | 0.145 |
| 0.30 | 1.62 | 1.47 | 0.0826 |
| 0.35 | 0.785 | 0.749 | 0.0836 |
| 0.40 | 0.508 | 0.509 | 0.11 |
| 0.45 | 0.433 | 0.46 | 0.159 |
| 0.50 | 0.449 | 0.506 | 0.236 |
| 0.55 | 0.528 | 0.619 | 0.356 |
| 0.60 | 0.676 | 0.803 | 0.54 |
| 0.65 | 0.902 | 1.06 | 0.812 |
| 0.70 | 1.23 | 1.45 | 1.19 |
| 0.75 | 1.84 | 2.27 | 1.81 |
| 0.80 | 4.13 | 5.7 | 3.83 |
| 0.85 | 17 | 23.1 | 15.4 |

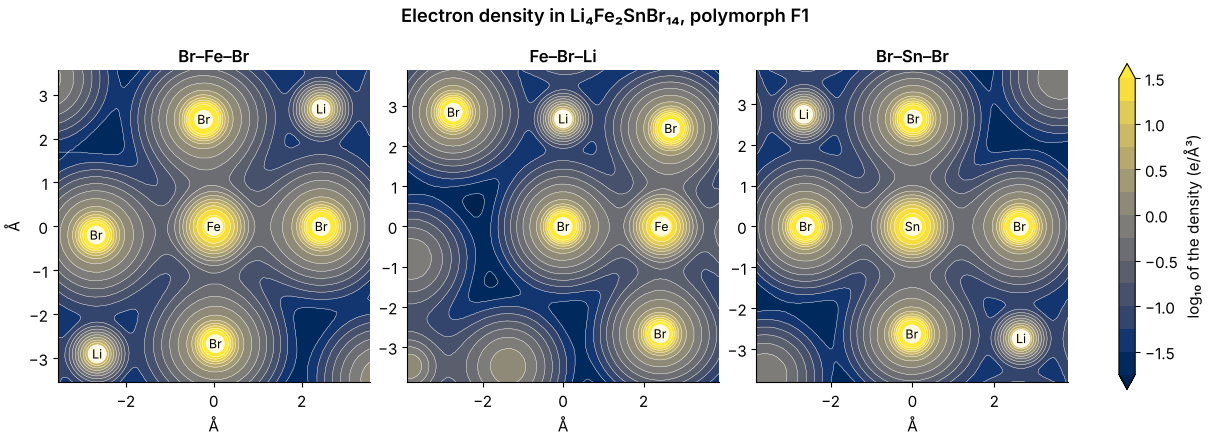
The density of all electrons in planes through Br–Fe–Br, Fe–Br–Li and Br–Sn–Br, with contours a quarter of a decade apart. Atoms within 0.35 Å of a plane are labelled.

The electron localisation function, ELF, is near 1 where electrons pair, 0.5 in a uniform gas, and near 0 between closed shells. It was found from the smooth valence orbitals, as the mean of the two spins', on a grid of 40×48×72 points, so it is only qualitative near a nucleus, and means nothing inside the cores. These are its values along the same lines.

| Share | Sn–Br | Fe–Br | Li–Br |
| --- | --- | --- | --- |
| 0.25 | 0.15 | 0.54 | 0.05 |
| 0.30 | 0.26 | 0.34 | 0.01 |
| 0.35 | 0.29 | 0.21 | 0.06 |
| 0.40 | 0.28 | 0.25 | 0.35 |
| 0.45 | 0.37 | 0.40 | 0.70 |
| 0.50 | 0.57 | 0.59 | 0.82 |
| 0.55 | 0.73 | 0.75 | 0.86 |
| 0.60 | 0.80 | 0.83 | 0.89 |
| 0.65 | 0.83 | 0.85 | 0.90 |
| 0.70 | 0.83 | 0.84 | 0.90 |
| 0.75 | 0.79 | 0.80 | 0.88 |

| Pair | Mean ELF where the density is least |
| --- | --- |
| Sn–Br | 0.40 |
| Fe–Br | 0.36 |
| Li–Br | 0.02 |

Its maxima above 0.6 that lie over 0.45 Å from every nucleus mark bonding pairs, lone pairs, or the closed outer shell of an anion or a cation. One this close to a heavy atom can lie inside its core. In a void with almost no density the function is unreliable. Those over 0.5 Å beyond the nearest atom's covalent radius aren't listed. This is the highest beside each site.

| Nearest site | ELF | Fractional position | Distance (Å) | Next nearest | Its distance (Å) |
| --- | --- | --- | --- | --- | --- |
| Br3 | 0.91 | 0.025 0.792 0.153 | 0.84 | Fe | 3.02 |
| Br6 | 0.91 | 0.775 0.229 0.597 | 0.84 | Sn | 2.90 |
| Br7 | 0.91 | 0.850 0.875 0.514 | 0.78 | Sn | 2.92 |
| Br4 | 0.91 | 0.275 0.354 0.722 | 0.84 | Sn | 2.96 |
| Br1 | 0.91 | 0.475 0.688 0.056 | 0.88 | Fe | 3.05 |
| Br2 | 0.91 | 0.850 0.542 0.917 | 0.85 | Fe | 2.90 |
| Br5 | 0.91 | 0.550 0.917 0.292 | 0.86 | Fe | 2.88 |

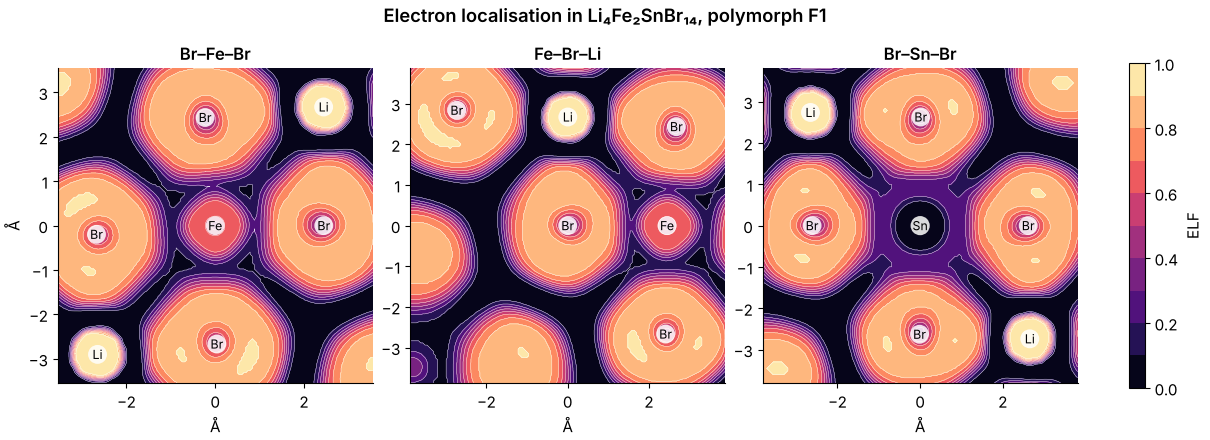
The electron localisation function of the valence electrons in planes through Br–Fe–Br, Fe–Br–Li and Br–Sn–Br. Atoms within 0.35 Å of a plane are labelled, and values inside their cores mean nothing. Any specks or ragged edges where the density is low are numerical noise.

VASP averages an electron's electrostatic energy in the smooth density over a small sphere round each nucleus. Between atoms of one element, a lower energy tends to bind the core electrons more tightly. It isn't a core level, which also feels exchange and correlation, and the true shape of the atom's own shells inside its sphere. So calculated core levels can split by more or less. These are VASP's values in eV, with the atoms in order of atomic number.

```
 average (electrostatic) potential at core
       1 -44.1834       2 -44.0363       3 -44.0363       4 -44.1834       5 -97.6342
       6 -97.6342       7 -68.8506       8 -68.4755       9 -68.8498      10 -68.6376
      11 -68.4721      12 -68.6276      13 -68.6313      14 -68.6313      15 -68.6276
      16 -68.4721      17 -68.6376      18 -68.8498      19 -68.4755      20 -68.8506
      21 -85.7054
```

| Site | Energy at the core (eV) | Below the element's mean (eV) | Madelung potential of the Bader charges (V) | Of the nominal charges (V) |
| --- | --- | --- | --- | --- |
| Li1 | -44.183 | +0.07 | -6.60 | -7.95 |
| Li2 | -44.036 | -0.07 | -6.74 | -8.50 |
| Fe | -97.634 | 0.00 | -10.76 | -20.76 |
| Sn | -85.705 | 0.00 | -12.12 | -26.36 |
| Br1 | -68.851 | +0.20 | +5.99 | +11.03 |
| Br2 | -68.475 | -0.17 | +5.91 | +9.32 |
| Br3 | -68.850 | +0.20 | +6.01 | +11.11 |
| Br4 | -68.638 | -0.01 | +5.86 | +9.77 |
| Br5 | -68.472 | -0.18 | +5.86 | +9.13 |
| Br6 | -68.628 | -0.02 | +5.65 | +9.55 |
| Br7 | -68.631 | -0.02 | +5.82 | +9.60 |

The Madelung potentials are Ewald sums over point charges at the other nuclei. A higher one binds electrons more tightly, but it leaves out the atom's own charge and the shapes of its neighbours, so it need not follow small shifts. Their energy, E = ½ Σ qV, is -3.03 eV per atom with the Bader charges and -9.57 with the nominal ones.

## Elastic constants of Li4Fe2SnBr14, polymorph F1

The elastic tensor says how hard the crystal is to deform in each way, and so whether it is mechanically stable, how stiff a polycrystal or a film of it would be, and how fast sound travels in it. It is found here by straining the cell a little, relaxing the atoms and reading the stress.

The values are for this polymorph's structure F1-1.

### The set-up

The calculations are in VASP, with the projector augmented-wave method, plane waves up to 600 eV and r²SCAN+rVV10 with a Hubbard U of 2.2 eV on Fe's d shell (fitted to HSE06's moment). The cell has 21 atoms, and its k-mesh is 3×3×2, centred on Γ. There is no spin–orbit coupling. Every distorted cell keeps that mesh and the same Fourier grids, of which the finer is 180×192×300, so that the errors of the grids cancel between cells. VASP calculates one fixed geometry at a time, which is called a point, and a quasi-Newton optimiser outside it moves the atoms between points, with a first guess at the curvatures that it corrects as it goes. The U comes from a separate calculation on this compound, and is held fixed as the cell is strained. No error bar here covers its uncertainty. The spins are in the lowest collinear order that fits this cell. A larger cell may hold a lower one. The cell's moment is 10.00 μB, and the moments within the atoms' spheres are 4.04, 4.04 μB on Fe.

The U and these settings move the minimum a little, so the cell was relaxed again, from where an earlier relaxation had ended, and then the atoms alone. The points' volumes were 540.27, 551.14, 541.17, 542.34, 542.02, 541.68, 541.68, 541.68, 541.68, 541.68, 541.68, 541.68, 541.68 and 541.68 Å³. The second is a deliberate change, which tests the stress against the energy. A soft crystal's stress depends strongly on where its atoms sit, so the limit on forces is 3 meV/Å, or 6 after eight points. VASP's input for the last of these points was:

```
ENCUT = 600
PREC = Normal
LASPH = True
GGA_COMPAT = False
LMAXMIX = 6
LREAL = False
ISIF = 2
ALGO = Normal
EDIFF = 1.05e-06
NELM = 100
NELMIN = 5
NBANDS = 102
ISMEAR = 0
SIGMA = 0.03
NGXF = 180
NGYF = 192
NGZF = 300
NGX = 48
NGY = 48
NGZ = 80
AMIX = 0.2
AMIX_MAG = 0.6
BMIX_MAG = 0.3
AMIN = 0.03
ISPIN = 2
MAGMOM = 0.0 0.0 0.0 0.0 5.0 5.0 0.0 0.0 0.0 0.0 0.0 0.0 0.0 0.0 0.0 0.0 0.0 0.0 0.0 0.0 0.0
LDAU = True
LDAUTYPE = 2
LDAUL = -1 2 -1 -1
LDAUU = 0.0 2.2 0.0 0.0
LDAUJ = 0 0 0 0
METAGGA = R2SCAN
LUSE_VDW = True
IVDW_NL = 2
BPARAM = 11.95
CPARAM = 0.0093
```

At the first point the electrons settled in these cycles, whose columns are the step, the energy in eV, its change, the change of the band energy, the number of evaluations, and the residuals of the orbitals and of the density:

```
DAV:   1     0.141253629585E+04    0.14125E+04   -0.77997E+04  8280   0.421E+03
DAV:   2    -0.101003480169E+03   -0.15135E+04   -0.14299E+04  7890   0.108E+03
DAV:   3    -0.319702491836E+03   -0.21870E+03   -0.21572E+03  8385   0.235E+02
DAV:   4    -0.327983665970E+03   -0.82812E+01   -0.82417E+01  6795   0.381E+01
DAV:   5    -0.328514620387E+03   -0.53095E+00   -0.52915E+00  7830   0.164E+01
DAV:   6    -0.328533100446E+03   -0.18480E-01   -0.18427E-01  5655   0.185E+00    0.395E+01
DAV:   7    -0.275728974810E+03    0.52804E+02   -0.93311E+01  7470   0.160E+02    0.153E+01
DAV:   8    -0.275904772210E+03   -0.17580E+00   -0.84433E+00  7905   0.379E+01    0.141E+01
DAV:   9    -0.275609325569E+03    0.29545E+00   -0.99363E-01  7185   0.978E+00    0.118E+01
DAV:  10    -0.275295953727E+03    0.31337E+00   -0.30609E+00  6990   0.302E+01    0.388E+00
DAV:  11    -0.275385230844E+03   -0.89277E-01   -0.42224E-01  6915   0.482E+00    0.221E+00
DAV:  12    -0.275382172612E+03    0.30582E-02   -0.28913E-02  7365   0.239E+00    0.166E+00
DAV:  13    -0.275370119556E+03    0.12053E-01   -0.67832E-02  6795   0.384E+00    0.550E-01
DAV:  14    -0.275373703176E+03   -0.35836E-02   -0.16257E-02  7155   0.183E+00    0.307E-01
DAV:  15    -0.275373447926E+03    0.25525E-03   -0.27250E-03  7575   0.889E-01    0.177E-01
DAV:  16    -0.275373575868E+03   -0.12794E-03   -0.78037E-04  7590   0.648E-01    0.100E-01
DAV:  17    -0.275373597190E+03   -0.21322E-04   -0.14811E-04  7620   0.162E-01    0.507E-02
DAV:  18    -0.275373607041E+03   -0.98511E-05   -0.65526E-05  7560   0.977E-02    0.276E-02
DAV:  19    -0.275373636555E+03   -0.29514E-04   -0.13580E-05  6435   0.361E-02    0.130E-02
DAV:  20    -0.275373629858E+03    0.66972E-05   -0.33811E-06  4965   0.136E-02    0.664E-03
DAV:  21    -0.275373622024E+03    0.78340E-05   -0.47409E-07  3015   0.119E-02    0.326E-03
DAV:  22    -0.275373617114E+03    0.49095E-05   -0.37021E-07  2910   0.126E-02    0.171E-03
DAV:  23    -0.275373617034E+03    0.80263E-07   -0.31117E-07  2700   0.101E-02
```

For each point the next listing has VASP's last cycle, its energy in eV and its stress, and then the largest force. The stress is in kbar, in the order xx, yy, zz, xy, yz, zx, and is positive in compression. Below, stresses are multiplied by −0.1, to be in GPa and positive in tension, and are put in the order xx, yy, zz, yz, xz, xy.

```
point 1
DAV:  23    -0.275373617034E+03    0.80263E-07   -0.31117E-07  2700   0.101E-02
   1 F= -.27537362E+03 E0= -.27537362E+03  d E =-.746186E-22  mag=    10.0000
  in kB      -1.53065    -1.16407    -1.19083     0.12153    -0.01711    -0.22752
  largest force 158.8 meV/Å
point 2
DAV:  12    -0.275364533009E+03   -0.33204E-06   -0.29695E-06  4395   0.242E-02
   1 F= -.27536453E+03 E0= -.27536453E+03  d E =-.115951E-18  mag=    10.0000
  in kB      -4.99597    -4.44915    -4.65567     0.14610    -0.10105    -0.27844
  largest force 162.1 meV/Å
point 3
DAV:  14    -0.275372123643E+03   -0.74505E-06   -0.13044E-06  3240   0.145E-02
   1 F= -.27537212E+03 E0= -.27537212E+03  d E =-.531077E-14  mag=    10.0000
  in kB      -2.56682    -2.03260    -2.70515     0.65651     0.39529     0.02987
  largest force 136.2 meV/Å
point 4
DAV:  12    -0.275365207399E+03    0.63540E-06   -0.18713E-06  3840   0.205E-02
   1 F= -.27536521E+03 E0= -.27536521E+03  d E =-.475679E-11  mag=    10.0000
  in kB      -2.90594    -4.01916    -2.24689    -0.36058    -0.30643    -0.58114
  largest force 191.5 meV/Å
point 5
DAV:  12    -0.275375363102E+03   -0.40131E-07   -0.23483E-06  4575   0.183E-02
   1 F= -.27537536E+03 E0= -.27537536E+03  d E =-.395191E-82  mag=    10.0000
  in kB      -2.94395    -3.13984    -3.65577    -0.26037     0.00942     0.48857
  largest force 94.5 meV/Å
point 6
DAV:  11    -0.275379394242E+03   -0.65893E-06   -0.51029E-06  4785   0.410E-02
   1 F= -.27537939E+03 E0= -.27537939E+03  d E =-.117923E-10  mag=    10.0000
  in kB      -2.69860    -2.66735    -2.63595     0.05872     0.03844    -0.06217
  largest force 14.8 meV/Å
point 7
DAV:   5    -0.275379392909E+03   -0.47074E-07   -0.19473E-07  2865   0.865E-03
   1 F= -.27537939E+03 E0= -.27537939E+03  d E =-.323681E-85  mag=    10.0000
  in kB      -2.66902    -2.64085    -2.60755     0.05867     0.03520    -0.06334
  largest force 14.7 meV/Å
point 8
DAV:   8    -0.275379235012E+03    0.44317E-06   -0.41598E-07  2910   0.158E-02
   1 F= -.27537924E+03 E0= -.27537924E+03  d E =-.663129E-11  mag=    10.0000
  in kB      -2.56110    -2.60335    -2.62189    -0.07729    -0.02892    -0.00549
  largest force 20.5 meV/Å
point 9
DAV:   8    -0.275379672064E+03   -0.78798E-06   -0.39933E-07  2790   0.146E-02
   1 F= -.27537967E+03 E0= -.27537967E+03  d E =-.119268E-10  mag=    10.0000
  in kB      -2.58631    -2.57723    -2.59320    -0.01541    -0.01147    -0.04840
  largest force 4.2 meV/Å
point 10
DAV:   8    -0.275379308777E+03    0.61905E-06   -0.11672E-06  3750   0.215E-02
   1 F= -.27537931E+03 E0= -.27537931E+03  d E =-.705666E-11  mag=    10.0000
  in kB      -2.60405    -2.69943    -2.49664    -0.04639    -0.06664     0.02942
  largest force 20.5 meV/Å
point 11
DAV:   8    -0.275379678120E+03    0.16145E-06   -0.60657E-07  3210   0.193E-02
   1 F= -.27537968E+03 E0= -.27537968E+03  d E =-.290872E-85  mag=    10.0000
  in kB      -2.62431    -2.62501    -2.60760    -0.03274    -0.01105    -0.01090
  largest force 4.6 meV/Å
point 12
DAV:   8    -0.275379633167E+03    0.17308E-07   -0.37249E-07  2820   0.140E-02
   1 F= -.27537963E+03 E0= -.27537963E+03  d E =-.538854E-85  mag=    10.0000
  in kB      -2.59104    -2.62516    -2.54467    -0.02750    -0.02714     0.01550
  largest force 9.2 meV/Å
point 13
DAV:   8    -0.275379693332E+03   -0.35147E-06   -0.20957E-07  2685   0.111E-02
   1 F= -.27537969E+03 E0= -.27537969E+03  d E =-.437435E-85  mag=    10.0000
  in kB      -2.58252    -2.60484    -2.53667    -0.01011    -0.01920    -0.03224
  largest force 1.9 meV/Å
point 14
DAV:   5    -0.275379693317E+03   -0.52560E-07   -0.12340E-07  2700   0.641E-03
   1 F= -.27537969E+03 E0= -.27537969E+03  d E =-.451272E-85  mag=    10.0000
  in kB      -2.59002    -2.61150    -2.54609    -0.01025    -0.01889    -0.03169
  largest force 2.6 meV/Å
```

The last point's cell, and its atoms' positions in Å and forces in eV/Å, follow. The atoms are in the order 4 Li, 2 Fe, 14 Br and 1 Sn.

```
  volume of cell :      541.68
      direct lattice vectors                 reciprocal lattice vectors
     6.528054191 -0.004253062  0.000007620     0.153185129  0.000115119 -0.044061743
     0.005118984 -7.303874790 -0.001285962    -0.000089196 -0.136913093 -0.003396811
    -3.267970340  0.283987432-11.360689152     0.000000113  0.000015498 -0.088022474

 POSITION                                       TOTAL-FORCE (eV/Angst)
 -----------------------------------------------------------------------------------
      4.89814     -1.49906     -2.45482        -0.000289     -0.001615     -0.000334
      1.62823     -2.48392     -4.00737        -0.000391      0.000641     -0.000684
      1.63697     -4.54022     -7.35459         0.000391     -0.000641      0.000684
     -1.63294     -5.52508     -8.90715         0.000289      0.001615      0.000334
      1.63548     -6.46716    -10.45895        -0.000143      0.001541      0.002069
      1.62972     -0.55698     -0.90302         0.000143     -0.001541     -0.002069
      2.78166     -5.62206     -0.02576        -0.000086     -0.000765     -0.000247
      0.62768     -2.71460     -1.54426        -0.000330     -0.000285     -0.000321
      6.04285     -6.52480     -1.48793         0.002045     -0.000179     -0.000494
      3.84414     -3.81028     -3.28827        -0.000032      0.000157      0.000181
      2.63149     -0.15839     -3.11821         0.000148      0.000264      0.000197
      0.49058     -4.81193     -4.88445        -0.000038      0.000053      0.000383
     -0.55626     -1.24132     -4.90173        -0.000029      0.000139     -0.000036
      3.82146     -5.78282     -6.46024         0.000029     -0.000139      0.000036
      2.77462     -2.21221     -6.47751         0.000038     -0.000053     -0.000383
      0.63371     -6.86575     -8.24376        -0.000148     -0.000264     -0.000197
     -0.57894     -3.21387     -8.07370         0.000032     -0.000157     -0.000181
     -2.77764     -0.49934     -9.87403        -0.002045      0.000179      0.000494
      2.63752     -4.30954     -9.81771         0.000330      0.000285      0.000321
      0.48354     -1.40209    -11.33620         0.000086      0.000765      0.000247
     -1.63143     -3.50994     -5.68099         0.000000     -0.000000     -0.000000
 -----------------------------------------------------------------------------------
    total drift:                                0.000000     -0.000000      0.000000
```

This is the unstrained structure of polymorph F1. Reduced by its symmetry, with the conventional cell in Å and degrees and one atom of each site, it is:

```
P-1; a 6.528, b 7.304, c 11.822, α 91.3, β 106.0, γ 90.1
Li 2i 0.642 0.787 0.784
Li 2i 0.073 0.646 0.647
Fe 2i 0.790 0.079 0.079
Sn 1h 0.500 0.500 0.500
Br 2i 0.424 0.230 0.998
Br 2i 0.028 0.623 0.864
Br 2i 0.860 0.102 0.869
Br 2i 0.444 0.467 0.711
Br 2i 0.266 0.968 0.726
Br 2i 0.860 0.325 0.570
Br 2i 0.699 0.813 0.569
Li has 6 Br at 2.67–2.74 Å; Fe has 6 Br at 2.46–2.66 Å; Sn has 6 Br at 2.61–2.63 Å.
```

Tensors and directions refer to the frame that has x along a and y along b. In it the conventional cell's vectors, in Å, are:

```
a = 6.5281 -0.0043 0.0000
b = -0.0051 7.3039 0.0013
c = -3.2601 -0.2797 11.3607
```

### The strained cells

Hooke's law in Voigt's notation is σ = C ε, where the indices 1 to 6 stand for xx, yy, zz, yz, xz and xy, and a shear is the engineering strain, twice the tensor's entry. The symmetry of this cell leaves 21 independent constants. Each strain gives six stresses, and 6 strains fix them all. Each is taken with both signs, and half the difference of the two stresses is used, which cancels the stress at rest and the term of second order. In each run the first point has the atoms carried along by the strain, and the later ones relax them at a fixed cell. The last geometry is calculated again, from its own orbitals, since the stress settles later than the energy. The forces' change between such repeats is their noise, and can take them a little over the limit.

Strain 1 is ε₁ = 1%.

```
point 1
DAV:  23    -0.275367422161E+03    0.33670E-06   -0.38886E-07  2655   0.106E-02
   1 F= -.27536742E+03 E0= -.27536742E+03  d E =-.925719E-12  mag=    10.0000
  in kB      -9.61294    -5.26053    -5.12343     0.29144     0.03639    -0.19346
  largest force 103.1 meV/Å
point 2
DAV:   8    -0.275370653184E+03    0.18313E-06   -0.78721E-06  5550   0.191E-02
   1 F= -.27537065E+03 E0= -.27537065E+03  d E =-.232987E-11  mag=    10.0000
  in kB      -7.59751    -3.36235    -3.74779     0.05035    -0.36015    -0.04701
  largest force 11.6 meV/Å
point 3
DAV:   8    -0.275370398073E+03   -0.74425E-06   -0.97140E-07  3690   0.212E-02
   1 F= -.27537040E+03 E0= -.27537040E+03  d E =-.439292E-11  mag=    10.0000
  in kB      -7.63072    -3.45136    -3.59970     0.11909    -0.37467    -0.05079
  largest force 22.3 meV/Å
point 4
DAV:   8    -0.275370678385E+03    0.28802E-06   -0.12334E-06  3975   0.220E-02
   1 F= -.27537068E+03 E0= -.27537068E+03  d E =-.608473E-85  mag=    10.0000
  in kB      -7.74666    -3.43826    -3.78490     0.09842    -0.31996    -0.09842
  largest force 7.8 meV/Å
point 5
DAV:   8    -0.275370650473E+03    0.61901E-06   -0.93627E-07  3585   0.219E-02
   1 F= -.27537065E+03 E0= -.27537065E+03  d E =-.117110E-84  mag=    10.0000
  in kB      -7.76085    -3.51110    -3.71282     0.10782    -0.34985    -0.05955
  largest force 11.1 meV/Å
point 6
DAV:   8    -0.275370677101E+03    0.16806E-06   -0.35894E-07  2730   0.153E-02
   1 F= -.27537068E+03 E0= -.27537068E+03  d E =-.960587E-84  mag=    10.0000
  in kB      -7.66709    -3.45358    -3.73991     0.06887    -0.35203    -0.05259
  largest force 10.6 meV/Å
point 7
DAV:   8    -0.275370694587E+03   -0.80106E-07   -0.43788E-07  2760   0.144E-02
   1 F= -.27537069E+03 E0= -.27537069E+03  d E =-.427582E-83  mag=    10.0000
  in kB      -7.62871    -3.38248    -3.69190     0.08256    -0.35828    -0.04099
  largest force 7.6 meV/Å
point 8
DAV:   7    -0.275370714593E+03   -0.56340E-06   -0.25388E-06  4440   0.103E-02
   1 F= -.27537071E+03 E0= -.27537071E+03  d E =-.609306E-83  mag=    10.0000
  in kB      -7.66155    -3.40084    -3.68086     0.08624    -0.35689    -0.09009
  largest force 9.1 meV/Å
point 9
DAV:   7    -0.275370722876E+03   -0.33700E-06   -0.19122E-06  4305   0.106E-02
   1 F= -.27537072E+03 E0= -.27537072E+03  d E =-.135636E-82  mag=    10.0000
  in kB      -7.67018    -3.40422    -3.70470     0.08447    -0.33523    -0.07778
  largest force 5.9 meV/Å
point 10
DAV:   5    -0.275370722462E+03   -0.12364E-07   -0.14237E-07  2805   0.725E-03
   1 F= -.27537072E+03 E0= -.27537072E+03  d E =-.179154E-82  mag=    10.0000
  in kB      -7.65359    -3.39055    -3.68909     0.08312    -0.33489    -0.07798
  largest force 7.9 meV/Å
```

The last point's cell, positions and forces are:

```
  volume of cell :      547.10
      direct lattice vectors                 reciprocal lattice vectors
     6.593334700 -0.004253100  0.000007600     0.151668445  0.000115120 -0.044061742
     0.005170200 -7.303874800 -0.001286000    -0.000088313 -0.136913093 -0.003396810
    -3.300650000  0.283987400-11.360689200     0.000000111  0.000015498 -0.088022474

 POSITION                                       TOTAL-FORCE (eV/Angst)
 -----------------------------------------------------------------------------------
      4.94687     -1.49827     -2.45410        -0.000674     -0.001144      0.000070
      1.64295     -2.48532     -4.00844         0.003114      0.003853     -0.003372
      1.65491     -4.53882     -7.35353        -0.003114     -0.003853      0.003372
     -1.64901     -5.52587     -8.90787         0.000674      0.001144     -0.000070
      1.65216     -6.47151    -10.45975        -0.000733      0.005635     -0.005496
      1.64569     -0.55263     -0.90222         0.000733     -0.005635      0.005496
      2.81421     -5.62745     -0.02199         0.001263     -0.000115      0.000551
      0.64274     -2.71023     -1.54290        -0.000112     -0.001236     -0.000917
      6.10783     -6.52940     -1.48550         0.000607     -0.000696      0.000912
      3.88698     -3.80721     -3.29024         0.000564      0.000102     -0.000218
      2.65024     -0.15798     -3.11627        -0.000396      0.000446     -0.000296
      0.48355     -4.80800     -4.88750        -0.000185      0.000434     -0.000223
     -0.56514     -1.24469     -4.90069        -0.000382     -0.000598     -0.000427
      3.86300     -5.77945     -6.46127         0.000382      0.000598      0.000427
      2.81431     -2.21614     -6.47447         0.000185     -0.000434      0.000223
      0.64762     -6.86616     -8.24570         0.000396     -0.000446      0.000296
     -0.58912     -3.21693     -8.07172        -0.000564     -0.000102      0.000218
     -2.80997     -0.49474     -9.87647        -0.000607      0.000696     -0.000912
      2.65511     -4.31391     -9.81906         0.000112      0.001236      0.000917
      0.48364     -1.39669    -11.33998        -0.001263      0.000115     -0.000551
     -1.64774     -3.50994     -5.68099         0.000000     -0.000000      0.000000
 -----------------------------------------------------------------------------------
    total drift:                                0.000000     -0.000000      0.000000
```

Strain 1 reversed is ε₁ = −1%.

```
point 1
DAV:  23    -0.275367088094E+03    0.31671E-06   -0.43757E-07  2685   0.121E-02
   1 F= -.27536709E+03 E0= -.27536709E+03  d E =-.106544E-24  mag=    10.0000
  in kB       4.92370     0.26650     0.23758    -0.45673    -0.07661     0.23791
  largest force 110.6 meV/Å
point 2
DAV:   9    -0.275369802873E+03    0.23557E-06   -0.79650E-07  2865   0.115E-02
   1 F= -.27536980E+03 E0= -.27536980E+03  d E =-.181505E-21  mag=    10.0000
  in kB       2.25188    -2.47000    -1.99152    -0.07212     0.44116    -0.00301
  largest force 52.4 meV/Å
point 3
DAV:   8    -0.275370497500E+03    0.47898E-06   -0.10504E-06  3900   0.233E-02
   1 F= -.27537050E+03 E0= -.27537050E+03  d E =-.104217E-21  mag=    10.0000
  in kB       2.75137    -1.72917    -1.32829    -0.17582     0.36679     0.09161
  largest force 14.7 meV/Å
point 4
DAV:  11    -0.275369973002E+03   -0.68725E-06   -0.12063E-06  3570   0.243E-02
   1 F= -.27536997E+03 E0= -.27536997E+03  d E =-.222885E-20  mag=    10.0000
  in kB       2.98474    -1.34346    -1.25506    -0.21302     0.39004    -0.00505
  largest force 38.6 meV/Å
point 5
DAV:   8    -0.275370618519E+03    0.52366E-06   -0.21152E-06  4665   0.265E-02
   1 F= -.27537062E+03 E0= -.27537062E+03  d E =-.697367E-19  mag=    10.0000
  in kB       2.75892    -1.81563    -1.45605    -0.13273     0.34484     0.03281
  largest force 6.9 meV/Å
point 6
DAV:   8    -0.275370633393E+03    0.34642E-06   -0.38630E-07  2895   0.146E-02
   1 F= -.27537063E+03 E0= -.27537063E+03  d E =-.201654E-17  mag=    10.0000
  in kB       2.82442    -1.68206    -1.37543    -0.16669     0.36477     0.05736
  largest force 4.4 meV/Å
point 7
DAV:   5    -0.275370627497E+03    0.18621E-06   -0.32001E-06  4815   0.242E-02
   1 F= -.27537063E+03 E0= -.27537063E+03  d E =-.143681E-16  mag=    10.0000
  in kB       2.83591    -1.67702    -1.35892    -0.17294     0.36498     0.06747
  largest force 7.5 meV/Å
point 8
DAV:   5    -0.275370630465E+03   -0.88499E-06   -0.24825E-06  4170   0.170E-02
   1 F= -.27537063E+03 E0= -.27537063E+03  d E =-.701195E-16  mag=    10.0000
  in kB       2.85051    -1.67932    -1.33487    -0.17507     0.35299     0.05422
  largest force 5.0 meV/Å
point 9
DAV:   5    -0.275370627854E+03    0.52387E-06   -0.37056E-06  4800   0.161E-02
   1 F= -.27537063E+03 E0= -.27537063E+03  d E =-.237185E-15  mag=    10.0000
  in kB       2.84706    -1.69676    -1.32024    -0.15952     0.34525     0.04587
  largest force 4.4 meV/Å
point 10
DAV:   5    -0.275370627911E+03   -0.22916E-07   -0.24405E-07  2760   0.935E-03
   1 F= -.27537063E+03 E0= -.27537063E+03  d E =-.114749E-14  mag=    10.0000
  in kB       2.84711    -1.70385    -1.31407    -0.16075     0.34246     0.04116
  largest force 3.3 meV/Å
```

The last point's cell, positions and forces are:

```
  volume of cell :      536.26
      direct lattice vectors                 reciprocal lattice vectors
     6.462773700 -0.004253100  0.000007600     0.154732452  0.000115119 -0.044061742
     0.005067800 -7.303874800 -0.001286000    -0.000090097 -0.136913093 -0.003396810
    -3.235290600  0.283987400-11.360689200     0.000000114  0.000015498 -0.088022474

 POSITION                                       TOTAL-FORCE (eV/Angst)
 -----------------------------------------------------------------------------------
      4.85104     -1.50038     -2.45484        -0.000647      0.001666     -0.001177
      1.61988     -2.47880     -4.00817        -0.000156      0.002359      0.001295
      1.61267     -4.54534     -7.35379         0.000156     -0.002359     -0.001295
     -1.61849     -5.52376     -8.90712         0.000647     -0.001666      0.001177
      1.61840     -6.46549    -10.45656        -0.001568     -0.000340      0.002239
      1.61415     -0.55865     -0.90540         0.001568      0.000340     -0.002239
      2.74869     -5.61701     -0.02883        -0.002500      0.000389     -0.001025
      0.61615     -2.71769     -1.54601        -0.000945     -0.000994     -0.000137
      5.97751     -6.52001     -1.49019         0.002057      0.000595     -0.002564
      3.80260     -3.81278     -3.28541         0.000520      0.000124     -0.000269
      2.61367     -0.15644     -3.12099         0.000824      0.000903     -0.000853
      0.49735     -4.81565     -4.88073        -0.000662      0.000798      0.000022
     -0.54721     -1.23791     -4.90264        -0.000404     -0.000571     -0.000195
      3.77976     -5.78623     -6.45933         0.000404      0.000571      0.000195
      2.73520     -2.20849     -6.48124         0.000662     -0.000798     -0.000022
      0.61888     -6.86770     -8.24098        -0.000824     -0.000903      0.000853
     -0.57005     -3.21136     -8.07656        -0.000520     -0.000124      0.000269
     -2.74496     -0.50413     -9.87177        -0.002057     -0.000595      0.002564
      2.61640     -4.30645     -9.81596         0.000945      0.000994      0.000137
      0.48387     -1.40713    -11.33314         0.002500     -0.000389      0.001025
     -1.61511     -3.50994     -5.68099         0.000000      0.000000      0.000000
 -----------------------------------------------------------------------------------
    total drift:                               -0.000000     -0.000000     -0.000000
```

Strain 2 is ε₂ = 1%.

```
point 1
DAV:  23    -0.275367393979E+03    0.62560E-06   -0.33310E-07  2625   0.998E-03
   1 F= -.27536739E+03 E0= -.27536739E+03  d E =-.564827E-14  mag=    10.0000
  in kB      -5.21698    -9.55901    -4.89520    -0.32612    -0.24330    -0.26116
  largest force 130.0 meV/Å
point 2
DAV:  11    -0.275373962472E+03   -0.28602E-07   -0.22061E-06  3765   0.181E-02
   1 F= -.27537396E+03 E0= -.27537396E+03  d E =-.274136E-14  mag=    10.0000
  in kB      -3.34756    -4.01943    -4.16477    -0.05207     0.09588    -0.15475
  largest force 43.1 meV/Å
point 3
DAV:  14    -0.275359834429E+03   -0.71513E-06   -0.42388E-07  2580   0.133E-02
   1 F= -.27535983E+03 E0= -.27535983E+03  d E =-.138321E-85  mag=    10.0000
  in kB      -2.22265    -2.20132    -2.86760     0.33069    -0.16208     0.36824
  largest force 198.0 meV/Å
point 4
DAV:  12    -0.275375293418E+03   -0.92677E-06   -0.89367E-07  3720   0.178E-02
   1 F= -.27537529E+03 E0= -.27537529E+03  d E =-.522466E-11  mag=    10.0000
  in kB      -3.32383    -4.58641    -3.65136     0.04081    -0.17899    -0.14006
  largest force 20.4 meV/Å
point 5
DAV:  10    -0.275375036450E+03   -0.87571E-06   -0.29585E-06  4080   0.123E-02
   1 F= -.27537504E+03 E0= -.27537504E+03  d E =-.395676E-85  mag=    10.0000
  in kB      -3.38485    -4.85836    -3.76967    -0.05422    -0.18818    -0.07265
  largest force 21.4 meV/Å
point 6
DAV:   8    -0.275375492947E+03   -0.81510E-06   -0.80169E-07  3375   0.188E-02
   1 F= -.27537549E+03 E0= -.27537549E+03  d E =-.472068E-86  mag=    10.0000
  in kB      -3.45342    -4.70018    -3.92351    -0.02023    -0.12278    -0.07744
  largest force 12.6 meV/Å
point 7
DAV:   7    -0.275375566570E+03    0.84037E-06   -0.17896E-06  3405   0.167E-02
   1 F= -.27537557E+03 E0= -.27537557E+03  d E =-.201322E-85  mag=    10.0000
  in kB      -3.40017    -4.68244    -3.85863    -0.05010    -0.14174    -0.08878
  largest force 6.6 meV/Å
point 8
DAV:   8    -0.275375681902E+03   -0.21661E-06   -0.55889E-07  2730   0.173E-02
   1 F= -.27537568E+03 E0= -.27537568E+03  d E =-.283492E-85  mag=    10.0000
  in kB      -3.40087    -4.72196    -3.82527    -0.04424    -0.13789    -0.10310
  largest force 8.7 meV/Å
point 9
DAV:  13    -0.275354166824E+03   -0.43425E-06   -0.51323E-07  2790   0.119E-02
   1 F= -.27535417E+03 E0= -.27535417E+03  d E =-.309299E-85  mag=    10.0000
  in kB      -3.70624    -5.30108    -3.26594    -0.19037    -0.11713    -0.54870
  largest force 147.2 meV/Å
point 10
DAV:  11    -0.275375757624E+03    0.43184E-06   -0.72673E-07  3165   0.883E-03
   1 F= -.27537576E+03 E0= -.27537576E+03  d E =-.267823E-85  mag=    10.0000
  in kB      -3.42161    -4.68996    -3.77705    -0.04029    -0.13434    -0.11898
  largest force 9.6 meV/Å
point 11
DAV:   5    -0.275375773745E+03    0.31818E-06   -0.30020E-06  4455   0.176E-02
   1 F= -.27537577E+03 E0= -.27537577E+03  d E =-.177819E-85  mag=    10.0000
  in kB      -3.38493    -4.66392    -3.79114    -0.02123    -0.13635    -0.10514
  largest force 10.8 meV/Å
point 12
DAV:   7    -0.275375784888E+03    0.33975E-06   -0.87079E-07  2955   0.124E-02
   1 F= -.27537578E+03 E0= -.27537578E+03  d E =-.504996E-85  mag=    10.0000
  in kB      -3.38991    -4.63868    -3.78557    -0.02927    -0.13416    -0.10258
  largest force 3.5 meV/Å
point 13
DAV:   5    -0.275375784673E+03   -0.13450E-07   -0.18725E-07  2820   0.808E-03
   1 F= -.27537578E+03 E0= -.27537578E+03  d E =-.498173E-85  mag=    10.0000
  in kB      -3.39743    -4.64855    -3.79463    -0.02886    -0.13297    -0.10314
  largest force 3.8 meV/Å
```

The last point's cell, positions and forces are:

```
  volume of cell :      547.10
      direct lattice vectors                 reciprocal lattice vectors
     6.528054200 -0.004295600  0.000007600     0.153185129  0.000113980 -0.044061742
     0.005119000 -7.376913500 -0.001286000    -0.000089196 -0.135557519 -0.003396810
    -3.267970300  0.286827300-11.360689200     0.000000113  0.000015345 -0.088022474

 POSITION                                       TOTAL-FORCE (eV/Angst)
 -----------------------------------------------------------------------------------
      4.89992     -1.51285     -2.45641        -0.003336     -0.001526     -0.000943
      1.63398     -2.50518     -4.00479        -0.000399      0.000243      0.000047
      1.63123     -4.58920     -7.35717         0.000399     -0.000243     -0.000047
     -1.63472     -5.58153     -8.90556         0.003336      0.001526      0.000943
      1.63481     -6.53357    -10.45912         0.002366      0.001750      0.000087
      1.63040     -0.56081     -0.90285        -0.002366     -0.001750     -0.000087
      2.78072     -5.69487     -0.03010         0.000081      0.000316     -0.000631
      0.63077     -2.72306     -1.53727        -0.000187     -0.000142      0.000049
      6.04426     -6.60197     -1.49079         0.000006     -0.000465     -0.000386
      3.84523     -3.83593     -3.28504        -0.000005     -0.000997     -0.000241
      2.63247     -0.16806     -3.12039        -0.000287     -0.000670      0.000106
      0.48987     -4.84481     -4.88010        -0.000149     -0.000320     -0.000199
     -0.55705     -1.27050     -4.90906        -0.000152     -0.000012      0.000728
      3.82226     -5.82388     -6.45291         0.000152      0.000012     -0.000728
      2.77533     -2.24957     -6.48187         0.000149      0.000320      0.000199
      0.63274     -6.92632     -8.24158         0.000287      0.000670     -0.000106
     -0.58003     -3.25846     -8.07692         0.000005      0.000997      0.000241
     -2.77906     -0.49241     -9.87118        -0.000006      0.000465      0.000386
      2.63443     -4.37132     -9.82469         0.000187      0.000142     -0.000049
      0.48448     -1.39952    -11.33187        -0.000081     -0.000316      0.000631
     -1.63143     -3.54504     -5.68099        -0.000000     -0.000000     -0.000000
 -----------------------------------------------------------------------------------
    total drift:                               -0.000000      0.000000     -0.000000
```

Strain 2 reversed is ε₂ = −1%.

```
point 1
DAV:  23    -0.275367155441E+03    0.56523E-06   -0.33886E-07  2550   0.956E-03
   1 F= -.27536716E+03 E0= -.27536716E+03  d E =-.111445E-14  mag=    10.0000
  in kB       0.27969     4.94940    -0.06586     0.43083     0.29986     0.27126
  largest force 138.9 meV/Å
point 2
DAV:  10    -0.275372775129E+03   -0.85443E-06   -0.90219E-06  6225   0.223E-02
   1 F= -.27537278E+03 E0= -.27537278E+03  d E =-.739210E-12  mag=    10.0000
  in kB      -2.25918    -1.29815    -1.78256     0.18973    -0.01402     0.12988
  largest force 71.9 meV/Å
point 3
DAV:  12    -0.275357018051E+03    0.77675E-06   -0.21614E-06  4320   0.208E-02
   1 F= -.27535702E+03 E0= -.27535702E+03  d E =-.406029E-11  mag=    10.0000
  in kB      -2.51939    -2.47344    -2.18472    -0.37048     0.22107    -0.31946
  largest force 205.5 meV/Å
point 4
DAV:  12    -0.275374952222E+03    0.10375E-05   -0.64996E-07  3420   0.100E-02
   1 F= -.27537495E+03 E0= -.27537495E+03  d E =-.560950E-12  mag=    10.0000
  in kB      -1.33853     0.40840    -0.74403    -0.03930     0.08937     0.06731
  largest force 34.0 meV/Å
point 5
DAV:   8    -0.275375418403E+03    0.15027E-06   -0.53629E-07  3570   0.144E-02
   1 F= -.27537542E+03 E0= -.27537542E+03  d E =-.297381E-11  mag=    10.0000
  in kB      -1.75652    -0.15571    -1.34366     0.07872     0.16602     0.00429
  largest force 11.6 meV/Å
point 6
DAV:   9    -0.275375618942E+03    0.57789E-06   -0.10475E-06  3045   0.201E-02
   1 F= -.27537562E+03 E0= -.27537562E+03  d E =-.403006E-11  mag=    10.0000
  in kB      -1.79205    -0.32733    -1.34647     0.07962     0.07390     0.03342
  largest force 14.2 meV/Å
point 7
DAV:   7    -0.275375638763E+03   -0.58919E-06   -0.10496E-06  2970   0.139E-02
   1 F= -.27537564E+03 E0= -.27537564E+03  d E =-.551779E-11  mag=    10.0000
  in kB      -1.66437    -0.13745    -1.21846     0.04648     0.09030     0.05854
  largest force 5.5 meV/Å
point 8
DAV:   5    -0.275375630041E+03    0.33491E-06   -0.58436E-06  5745   0.406E-02
   1 F= -.27537563E+03 E0= -.27537563E+03  d E =-.562554E-11  mag=    10.0000
  in kB      -1.61642    -0.02186    -1.12831     0.04856     0.09697     0.05668
  largest force 9.6 meV/Å
point 9
DAV:   6    -0.275375675767E+03    0.13332E-06   -0.17218E-06  3480   0.186E-02
   1 F= -.27537568E+03 E0= -.27537568E+03  d E =-.889875E-11  mag=    10.0000
  in kB      -1.67302    -0.08034    -1.19510     0.06470     0.08534     0.03918
  largest force 5.0 meV/Å
point 10
DAV:   8    -0.275375571886E+03    0.51903E-07   -0.34430E-07  2760   0.127E-02
   1 F= -.27537557E+03 E0= -.27537557E+03  d E =-.435112E-85  mag=    10.0000
  in kB      -1.71975    -0.10323    -1.23820     0.09609     0.10262     0.03799
  largest force 16.3 meV/Å
point 11
DAV:   5    -0.275375690884E+03    0.73406E-06   -0.68583E-06  6660   0.296E-02
   1 F= -.27537569E+03 E0= -.27537569E+03  d E =-.827373E-85  mag=    10.0000
  in kB      -1.70527    -0.12806    -1.20870     0.07684     0.08665     0.04621
  largest force 8.6 meV/Å
point 12
DAV:   8    -0.275375584845E+03   -0.49786E-08   -0.28019E-07  2775   0.133E-02
   1 F= -.27537558E+03 E0= -.27537558E+03  d E =-.566994E-84  mag=    10.0000
  in kB      -1.71893    -0.21014    -1.24240     0.06432     0.07147     0.04805
  largest force 13.4 meV/Å
point 13
DAV:   8    -0.275375684587E+03    0.99144E-07   -0.34556E-07  2940   0.134E-02
   1 F= -.27537568E+03 E0= -.27537568E+03  d E =-.387566E-84  mag=    10.0000
  in kB      -1.70047    -0.13509    -1.21640     0.06367     0.08027     0.04699
  largest force 3.2 meV/Å
point 14
DAV:   5    -0.275375684429E+03   -0.36938E-07   -0.29888E-07  2640   0.828E-03
   1 F= -.27537568E+03 E0= -.27537568E+03  d E =-.565799E-84  mag=    10.0000
  in kB      -1.70913    -0.14333    -1.22816     0.06296     0.07908     0.04788
  largest force 4.3 meV/Å
```

The last point's cell, positions and forces are:

```
  volume of cell :      536.26
      direct lattice vectors                 reciprocal lattice vectors
     6.528054200 -0.004210600  0.000007600     0.153185129  0.000116282 -0.044061742
     0.005119000 -7.230836100 -0.001286000    -0.000089197 -0.138296052 -0.003396809
    -3.267970300  0.281147500-11.360689200     0.000000113  0.000015655 -0.088022474

 POSITION                                       TOTAL-FORCE (eV/Angst)
 -----------------------------------------------------------------------------------
      4.89816     -1.48297     -2.45421        -0.001384     -0.001131      0.000164
      1.62666     -2.45934     -4.00744         0.001212      0.001454     -0.002517
      1.63854     -4.49456     -7.35452        -0.001212     -0.001454      0.002517
     -1.63295     -5.47093     -8.90776         0.001384      0.001131     -0.000164
      1.63513     -6.40141    -10.45958         0.001459      0.003889      0.001238
      1.63007     -0.55249     -0.90239        -0.001459     -0.003889     -0.001238
      2.78159     -5.54976     -0.02101        -0.000160      0.000307     -0.000354
      0.62603     -2.70501     -1.55089        -0.000046      0.000437      0.000235
      6.04234     -6.44773     -1.48559         0.000940     -0.000519     -0.000105
      3.84442     -3.78243     -3.29033        -0.000081     -0.000013     -0.000232
      2.63199     -0.14735     -3.11543        -0.000668     -0.000610      0.000845
      0.49166     -4.77749     -4.88834         0.000135     -0.000135     -0.000237
     -0.55439     -1.21248     -4.89542         0.000070      0.000106      0.000280
      3.81959     -5.74142     -6.46654        -0.000070     -0.000106     -0.000280
      2.77355     -2.17641     -6.47362        -0.000135      0.000135      0.000237
      0.63321     -6.80655     -8.24654         0.000668      0.000610     -0.000845
     -0.57922     -3.17147     -8.07163         0.000081      0.000013      0.000232
     -2.77714     -0.50617     -9.87638        -0.000940      0.000519      0.000105
      2.63917     -4.24888     -9.81108         0.000046     -0.000437     -0.000235
      0.48362     -1.40414    -11.34095         0.000160     -0.000307      0.000354
     -1.63143     -3.47484     -5.68099        -0.000000     -0.000000     -0.000000
 -----------------------------------------------------------------------------------
    total drift:                                0.000000      0.000000      0.000000
```

Strain 3 is ε₃ = 1%.

```
point 1
DAV:  23    -0.275367486304E+03    0.38924E-06   -0.41594E-07  2685   0.109E-02
   1 F= -.27536749E+03 E0= -.27536749E+03  d E =-.129199E-14  mag=    10.0000
  in kB      -5.15888    -4.92923    -9.68402    -0.08553     0.07047     0.43682
  largest force 130.7 meV/Å
point 2
DAV:  11    -0.275373462831E+03    0.25567E-06   -0.25740E-07  2745   0.906E-03
   1 F= -.27537346E+03 E0= -.27537346E+03  d E =-.387258E-15  mag=    10.0000
  in kB      -3.70723    -4.03017    -5.22576     0.02058    -0.98925     0.10630
  largest force 32.7 meV/Å
point 3
DAV:  12    -0.275361159388E+03    0.19270E-06   -0.18392E-06  4290   0.134E-02
   1 F= -.27536116E+03 E0= -.27536116E+03  d E =-.243729E-15  mag=    10.0000
  in kB      -2.79120    -2.77633    -3.84762    -0.18106    -1.07015    -0.36441
  largest force 183.9 meV/Å
point 4
DAV:  12    -0.275374188981E+03   -0.41973E-06   -0.56935E-07  3495   0.147E-02
   1 F= -.27537419E+03 E0= -.27537419E+03  d E =-.124235E-11  mag=    10.0000
  in kB      -3.70244    -3.72051    -5.72598    -0.01211    -0.80561     0.06630
  largest force 15.8 meV/Å
point 5
DAV:   8    -0.275373886060E+03    0.52566E-06   -0.38694E-07  3060   0.162E-02
   1 F= -.27537389E+03 E0= -.27537389E+03  d E =-.433360E-11  mag=    10.0000
  in kB      -3.76702    -3.74242    -5.88397    -0.03817    -0.74820     0.04520
  largest force 25.1 meV/Å
point 6
DAV:   8    -0.275374319607E+03    0.43869E-06   -0.38613E-07  2940   0.142E-02
   1 F= -.27537432E+03 E0= -.27537432E+03  d E =-.200740E-83  mag=    10.0000
  in kB      -3.75513    -3.85958    -5.67595    -0.04784    -0.83684     0.03670
  largest force 5.2 meV/Å
point 7
DAV:   8    -0.275374248754E+03    0.33472E-06   -0.45828E-07  2820   0.134E-02
   1 F= -.27537425E+03 E0= -.27537425E+03  d E =-.247919E-82  mag=    10.0000
  in kB      -3.72296    -3.74718    -5.64672    -0.04012    -0.82361     0.05123
  largest force 14.2 meV/Å
point 8
DAV:   7    -0.275374326093E+03    0.10462E-05   -0.14109E-06  3795   0.125E-02
   1 F= -.27537433E+03 E0= -.27537433E+03  d E =-.917043E-82  mag=    10.0000
  in kB      -3.72073    -3.74464    -5.66789    -0.03155    -0.81708     0.04960
  largest force 4.7 meV/Å
point 9
DAV:   5    -0.275374321292E+03   -0.87952E-07   -0.30254E-06  4845   0.245E-02
   1 F= -.27537432E+03 E0= -.27537432E+03  d E =-.418674E-81  mag=    10.0000
  in kB      -3.74182    -3.76344    -5.67907    -0.04192    -0.81769     0.05093
  largest force 10.2 meV/Å
point 10
DAV:   5    -0.275374341437E+03    0.27529E-06   -0.24464E-06  4095   0.217E-02
   1 F= -.27537434E+03 E0= -.27537434E+03  d E =-.475245E-81  mag=    10.0000
  in kB      -3.73643    -3.76159    -5.66947    -0.03505    -0.81700     0.04763
  largest force 4.3 meV/Å
point 11
DAV:   8    -0.275374224038E+03   -0.14888E-06   -0.38594E-07  2670   0.150E-02
   1 F= -.27537422E+03 E0= -.27537422E+03  d E =-.369599E-80  mag=    10.0000
  in kB      -3.77357    -3.89333    -5.59809    -0.05465    -0.84510     0.02004
  largest force 12.9 meV/Å
point 12
DAV:   8    -0.275374336438E+03    0.13685E-06   -0.46501E-07  2760   0.166E-02
   1 F= -.27537434E+03 E0= -.27537434E+03  d E =-.172861E-80  mag=    10.0000
  in kB      -3.73831    -3.77989    -5.65032    -0.04328    -0.82269     0.04613
  largest force 2.7 meV/Å
point 13
DAV:   5    -0.275374336840E+03    0.44938E-07   -0.12864E-07  2745   0.661E-03
   1 F= -.27537434E+03 E0= -.27537434E+03  d E =-.197246E-80  mag=    10.0000
  in kB      -3.74580    -3.78883    -5.65697    -0.04494    -0.82430     0.04454
  largest force 2.3 meV/Å
```

The last point's cell, positions and forces are:

```
  volume of cell :      547.10
      direct lattice vectors                 reciprocal lattice vectors
     6.528054200 -0.004253100  0.000007700     0.153185129  0.000115120 -0.043625487
     0.005119000 -7.303874800 -0.001298900    -0.000089196 -0.136913093 -0.003363178
    -3.267970300  0.283987400-11.474296100     0.000000113  0.000015499 -0.087150964

 POSITION                                       TOTAL-FORCE (eV/Angst)
 -----------------------------------------------------------------------------------
      4.89961     -1.49946     -2.48216        -0.002248     -0.000114      0.000407
      1.63360     -2.48133     -4.04160        -0.001458      0.000452     -0.000726
      1.63160     -4.54281     -7.43399         0.001458     -0.000452      0.000726
     -1.63440     -5.52468     -8.99343         0.002248      0.000114     -0.000407
      1.63483     -6.46862    -10.56530         0.000675     -0.001130     -0.001860
      1.63037     -0.55552     -0.91029        -0.000675      0.001130      0.001860
      2.78294     -5.62296     -0.01932        -0.000248      0.000262      0.000039
      0.62802     -2.71116     -1.56527         0.000129      0.001048      0.000183
      6.04441     -6.52109     -1.48648         0.000020      0.000093     -0.000100
      3.84567     -3.81207     -3.34038         0.000108      0.000064      0.000028
      2.63196     -0.15497     -3.12813        -0.000087     -0.000088     -0.000250
      0.48944     -4.81381     -4.94496        -0.000038     -0.000138     -0.000151
     -0.55463     -1.24432     -4.94482         0.000002      0.000262      0.000103
      3.81983     -5.77982     -6.53077        -0.000002     -0.000262     -0.000103
      2.77577     -2.21033     -6.53062         0.000038      0.000138      0.000151
      0.63324     -6.86917     -8.34745         0.000087      0.000088      0.000250
     -0.58047     -3.21207     -8.13521        -0.000108     -0.000064     -0.000028
     -2.77921     -0.50305     -9.98910        -0.000020     -0.000093      0.000100
      2.63718     -4.31298     -9.91032        -0.000129     -0.001048     -0.000183
      0.48226     -1.40118    -11.45626         0.000248     -0.000262     -0.000039
     -1.63143     -3.50994     -5.73780         0.000000      0.000000      0.000000
 -----------------------------------------------------------------------------------
    total drift:                                0.000000     -0.000000      0.000000
```

Strain 3 reversed is ε₃ = −1%.

```
point 1
DAV:  23    -0.275366391423E+03    0.34477E-06   -0.35995E-07  2610   0.109E-02
   1 F= -.27536639E+03 E0= -.27536639E+03  d E =-.637378E-23  mag=    10.0000
  in kB       0.18826    -0.10659     5.25198     0.08356    -0.12724    -0.68308
  largest force 142.1 meV/Å
point 2
DAV:  12    -0.275371078762E+03    0.68685E-06   -0.99271E-07  3240   0.106E-02
   1 F= -.27537108E+03 E0= -.27537108E+03  d E =-.492064E-20  mag=    10.0000
  in kB      -1.96854    -1.83278    -0.34277     0.01295     1.03633    -0.29440
  largest force 60.5 meV/Å
point 3
DAV:  12    -0.275359753938E+03   -0.37839E-06   -0.19851E-06  4290   0.234E-02
   1 F= -.27535975E+03 E0= -.27535975E+03  d E =-.412153E-18  mag=    10.0000
  in kB      -2.06469    -2.22526    -1.24648     0.14111     1.20377     0.40485
  largest force 183.5 meV/Å
point 4
DAV:  12    -0.275373389869E+03    0.84601E-06   -0.61572E-07  3210   0.117E-02
   1 F= -.27537339E+03 E0= -.27537339E+03  d E =-.176479E-17  mag=    10.0000
  in kB      -1.02488    -0.63563     1.22488    -0.01904     0.83701    -0.16100
  largest force 31.2 meV/Å
point 5
DAV:   8    -0.275373777952E+03   -0.76403E-06   -0.61993E-07  3645   0.163E-02
   1 F= -.27537378E+03 E0= -.27537378E+03  d E =-.125939E-16  mag=    10.0000
  in kB      -1.45596    -1.40215     0.81401     0.07379     0.80481    -0.19738
  largest force 9.3 meV/Å
point 6
DAV:   8    -0.275373808581E+03    0.87132E-06   -0.39679E-07  2910   0.146E-02
   1 F= -.27537381E+03 E0= -.27537381E+03  d E =-.765616E-16  mag=    10.0000
  in kB      -1.53043    -1.36189     0.60542     0.01214     0.87330    -0.15482
  largest force 13.5 meV/Å
point 7
DAV:   8    -0.275373824358E+03    0.13834E-06   -0.49445E-07  2730   0.163E-02
   1 F= -.27537382E+03 E0= -.27537382E+03  d E =-.276062E-15  mag=    10.0000
  in kB      -1.39993    -1.14420     0.74931    -0.01429     0.86319    -0.17320
  largest force 7.9 meV/Å
point 8
DAV:   8    -0.275373890877E+03   -0.38464E-07   -0.33232E-07  2745   0.144E-02
   1 F= -.27537389E+03 E0= -.27537389E+03  d E =-.499035E-15  mag=    10.0000
  in kB      -1.37826    -1.19579     0.81965     0.02512     0.84195    -0.18202
  largest force 4.5 meV/Å
point 9
DAV:   7    -0.275373915051E+03   -0.12937E-06   -0.11000E-06  3360   0.869E-03
   1 F= -.27537392E+03 E0= -.27537392E+03  d E =-.809932E-15  mag=    10.0000
  in kB      -1.46060    -1.27433     0.73704     0.01193     0.84957    -0.18002
  largest force 2.5 meV/Å
point 10
DAV:   5    -0.275373914660E+03    0.58833E-07   -0.11200E-07  2610   0.585E-03
   1 F= -.27537391E+03 E0= -.27537391E+03  d E =-.958731E-15  mag=    10.0000
  in kB      -1.42630    -1.24300     0.77146     0.01335     0.85055    -0.18056
  largest force 2.9 meV/Å
```

The last point's cell, positions and forces are:

```
  volume of cell :      536.26
      direct lattice vectors                 reciprocal lattice vectors
     6.528054200 -0.004253100  0.000007500     0.153185129  0.000115119 -0.044506810
     0.005119000 -7.303874800 -0.001273100    -0.000089196 -0.136913093 -0.003431121
    -3.267970300  0.283987400-11.247082300     0.000000112  0.000015498 -0.088911590

 POSITION                                       TOTAL-FORCE (eV/Angst)
 -----------------------------------------------------------------------------------
      4.89997     -1.50086     -2.42373        -0.001869      0.001475     -0.000979
      1.63551     -2.48085     -3.97322         0.001168     -0.001345      0.000062
      1.62970     -4.54329     -7.27513        -0.001168      0.001345     -0.000062
     -1.63477     -5.52328     -8.82462         0.001869     -0.001475      0.000979
      1.63524     -6.46639    -10.35167         0.001747      0.000934     -0.002088
      1.62997     -0.55775     -0.89667        -0.001747     -0.000934      0.002088
      2.77997     -5.62127     -0.03300         0.000606     -0.002244     -0.000245
      0.63055     -2.71806     -1.52359         0.000265      0.000644      0.000670
      6.04251     -6.52888     -1.48950         0.000731     -0.000663      0.001274
      3.84434     -3.80880     -3.23507         0.000157     -0.000387      0.000245
      2.63476     -0.16012     -3.10753        -0.000573     -0.000439      0.000749
      0.49168     -4.80970     -4.82401        -0.000079     -0.000249     -0.000261
     -0.55632     -1.23961     -4.85795        -0.000189     -0.000037      0.000098
      3.82152     -5.78453     -6.39040         0.000189      0.000037     -0.000098
      2.77352     -2.21444     -6.42434         0.000079      0.000249      0.000261
      0.63045     -6.86402     -8.14082         0.000573      0.000439     -0.000749
     -0.57914     -3.21534     -8.01328        -0.000157      0.000387     -0.000245
     -2.77731     -0.49526     -9.75884        -0.000731      0.000663     -0.001274
      2.63465     -4.30608     -9.72475        -0.000265     -0.000644     -0.000670
      0.48524     -1.40287    -11.21535        -0.000606      0.002244      0.000245
     -1.63143     -3.50994     -5.62418        -0.000000      0.000000     -0.000000
 -----------------------------------------------------------------------------------
    total drift:                                0.000000     -0.000000      0.000000
```

Strain 4 is ε₄ = 1.5%.

```
point 1
DAV:  23    -0.275371215047E+03    0.64184E-06   -0.51073E-07  2730   0.132E-02
   1 F= -.27537122E+03 E0= -.27537122E+03  d E =-.392463E-81  mag=    10.0000
  in kB      -2.47654    -2.97861    -2.32690    -0.37680    -3.24861    -0.16984
  largest force 55.6 meV/Å
point 2
DAV:  11    -0.275373378831E+03   -0.48226E-06   -0.37857E-07  2715   0.165E-02
   1 F= -.27537338E+03 E0= -.27537338E+03  d E =-.813165E-81  mag=    10.0000
  in kB      -3.05369    -2.39374    -3.89450    -0.11718    -1.73350    -0.16110
  largest force 44.8 meV/Å
point 3
DAV:  12    -0.275361848260E+03    0.75741E-06   -0.64656E-07  3285   0.851E-03
   1 F= -.27536185E+03 E0= -.27536185E+03  d E =-.104243E-79  mag=    10.0000
  in kB      -3.48454    -2.45110    -4.75000     0.31961    -0.58569     0.25215
  largest force 170.9 meV/Å
point 4
DAV:  12    -0.275374434342E+03   -0.24199E-06   -0.13162E-06  3570   0.174E-02
   1 F= -.27537443E+03 E0= -.27537443E+03  d E =-.201502E-73  mag=    10.0000
  in kB      -3.05011    -2.76618    -3.66847    -0.10604    -1.94761    -0.07709
  largest force 12.4 meV/Å
point 5
DAV:   8    -0.275374481607E+03    0.20609E-06   -0.94805E-07  3105   0.161E-02
   1 F= -.27537448E+03 E0= -.27537448E+03  d E =-.778337E-72  mag=    10.0000
  in kB      -3.08101    -2.80775    -3.64439    -0.06159    -1.98235    -0.08313
  largest force 13.5 meV/Å
point 6
DAV:   8    -0.275374565927E+03    0.28999E-06   -0.47373E-07  2850   0.135E-02
   1 F= -.27537457E+03 E0= -.27537457E+03  d E =-.837739E-72  mag=    10.0000
  in kB      -3.09711    -2.70563    -3.72582    -0.08526    -1.91828    -0.08165
  largest force 6.6 meV/Å
point 7
DAV:   8    -0.275374404935E+03    0.45589E-06   -0.66783E-07  3105   0.180E-02
   1 F= -.27537440E+03 E0= -.27537440E+03  d E =-.113376E-71  mag=    10.0000
  in kB      -3.07471    -2.69921    -3.72850    -0.07883    -1.90412    -0.08232
  largest force 20.0 meV/Å
point 8
DAV:   8    -0.275374592636E+03   -0.12371E-06   -0.53914E-07  2970   0.161E-02
   1 F= -.27537459E+03 E0= -.27537459E+03  d E =-.141502E-71  mag=    10.0000
  in kB      -3.08284    -2.71061    -3.71045    -0.07860    -1.92343    -0.08585
  largest force 4.5 meV/Å
point 9
DAV:   7    -0.275374563204E+03    0.53151E-06   -0.26474E-06  4290   0.982E-03
   1 F= -.27537456E+03 E0= -.27537456E+03  d E =-.399458E-71  mag=    10.0000
  in kB      -3.08998    -2.75942    -3.70929    -0.09893    -1.93342    -0.10040
  largest force 8.6 meV/Å
point 10
DAV:   5    -0.275374599929E+03   -0.10279E-05   -0.24032E-06  4590   0.201E-02
   1 F= -.27537460E+03 E0= -.27537460E+03  d E =-.312582E-71  mag=    10.0000
  in kB      -3.06534    -2.71820    -3.70600    -0.09886    -1.92719    -0.08905
  largest force 5.5 meV/Å
point 11
DAV:   5    -0.275374603860E+03   -0.30386E-07   -0.30240E-07  2700   0.109E-02
   1 F= -.27537460E+03 E0= -.27537460E+03  d E =-.344855E-71  mag=    10.0000
  in kB      -3.05734    -2.70135    -3.68823    -0.09128    -1.92474    -0.08757
  largest force 4.0 meV/Å
```

The last point's cell, positions and forces are:

```
  volume of cell :      541.65
      direct lattice vectors                 reciprocal lattice vectors
     6.528054200 -0.004253000 -0.000024300     0.153185129  0.000445608 -0.044065084
     0.005119000 -7.303884400 -0.056065100    -0.000089196 -0.136895318 -0.002370095
    -3.267970300  0.198782200-11.358559300     0.000000113  0.000675705 -0.088027541

 POSITION                                       TOTAL-FORCE (eV/Angst)
 -----------------------------------------------------------------------------------
      4.89798     -1.51913     -2.46404         0.000195     -0.001026     -0.000241
      1.63044     -2.51391     -4.02250        -0.000552      0.000461      0.000350
      1.63476     -4.59544     -7.39215         0.000552     -0.000461     -0.000350
     -1.63277     -5.59023     -8.95061        -0.000195      0.001026      0.000241
      1.63566     -6.54824    -10.50792        -0.003474      0.001879      0.000126
      1.62954     -0.56111     -0.90673         0.003474     -0.001879     -0.000126
      2.78233     -5.62350     -0.08248         0.000049     -0.000897      0.000034
      0.62827     -2.71985     -1.55156         0.000544      0.000691     -0.000631
      6.04389     -6.53089     -1.54313        -0.000274      0.001358     -0.000503
      3.84484     -3.83781     -3.31068        -0.000162      0.001091     -0.000097
      2.63416     -0.17876     -3.12410         0.000174      0.000245      0.000119
      0.49002     -4.85205     -4.91105        -0.000531      0.000288      0.000688
     -0.55410     -1.28348     -4.92480        -0.000615      0.000081      0.000055
      3.81930     -5.82588     -6.48984         0.000615     -0.000081     -0.000055
      2.77518     -2.25730     -6.50360         0.000531     -0.000288     -0.000688
      0.63104     -6.93060     -8.29055        -0.000174     -0.000245     -0.000119
     -0.57963     -3.27155     -8.10397         0.000162     -0.001091      0.000097
     -2.77869     -0.57846     -9.87152         0.000274     -0.001358      0.000503
      2.63693     -4.38950     -9.86309        -0.000544     -0.000691      0.000631
      0.48288     -1.48585    -11.33217        -0.000049      0.000897     -0.000034
     -1.63143     -3.55255     -5.70731         0.000000     -0.000000      0.000000
 -----------------------------------------------------------------------------------
    total drift:                               -0.000000     -0.000000     -0.000000
```

Strain 4 reversed is ε₄ = −1.5%.

```
point 1
DAV:  23    -0.275371306942E+03    0.22812E-06   -0.52527E-07  2655   0.130E-02
   1 F= -.27537131E+03 E0= -.27537131E+03  d E =-.835590E-20  mag=    10.0000
  in kB      -2.63606    -2.17020    -2.60812     0.39771     3.27834     0.12251
  largest force 57.1 meV/Å
point 2
DAV:   8    -0.275374158710E+03    0.19008E-07   -0.34202E-06  5190   0.205E-02
   1 F= -.27537416E+03 E0= -.27537416E+03  d E =-.101672E-22  mag=    10.0000
  in kB      -2.06580    -2.76939    -1.08276     0.04828     1.75163     0.07947
  largest force 23.1 meV/Å
point 3
DAV:  13    -0.275368850553E+03    0.16063E-06   -0.71155E-07  2970   0.148E-02
   1 F= -.27536885E+03 E0= -.27536885E+03  d E =-.211086E-23  mag=    10.0000
  in kB      -1.70431    -2.22425    -0.69486    -0.13022     1.43341    -0.18721
  largest force 112.6 meV/Å
point 4
DAV:  12    -0.275374657946E+03    0.82538E-06   -0.50504E-07  2880   0.153E-02
   1 F= -.27537466E+03 E0= -.27537466E+03  d E =-.989205E-21  mag=    10.0000
  in kB      -2.07611    -2.32343    -1.22519     0.10955     1.94547    -0.00993
  largest force 10.9 meV/Å
point 5
DAV:   8    -0.275374283122E+03    0.68291E-06   -0.93861E-07  3540   0.183E-02
   1 F= -.27537428E+03 E0= -.27537428E+03  d E =-.125499E-20  mag=    10.0000
  in kB      -2.11809    -2.31194    -1.37054     0.07567     2.02860    -0.00974
  largest force 24.0 meV/Å
point 6
DAV:   8    -0.275374684667E+03    0.79847E-06   -0.40733E-07  2745   0.137E-02
   1 F= -.27537468E+03 E0= -.27537468E+03  d E =-.273625E-20  mag=    10.0000
  in kB      -2.05145    -2.43447    -1.22098     0.04987     1.90556    -0.00117
  largest force 9.8 meV/Å
point 7
DAV:   8    -0.275374722333E+03   -0.50399E-07   -0.49267E-07  2685   0.162E-02
   1 F= -.27537472E+03 E0= -.27537472E+03  d E =-.107611E-19  mag=    10.0000
  in kB      -2.02580    -2.40540    -1.16194     0.06820     1.90293     0.01077
  largest force 5.8 meV/Å
point 8
DAV:   7    -0.275374714237E+03   -0.93818E-06   -0.14600E-06  3795   0.921E-03
   1 F= -.27537471E+03 E0= -.27537471E+03  d E =-.256492E-19  mag=    10.0000
  in kB      -2.06685    -2.40629    -1.18305     0.08544     1.91176     0.00437
  largest force 7.9 meV/Å
point 9
DAV:   5    -0.275374735650E+03   -0.80418E-07   -0.43876E-06  5310   0.264E-02
   1 F= -.27537474E+03 E0= -.27537474E+03  d E =-.426969E-19  mag=    10.0000
  in kB      -2.04862    -2.37476    -1.17900     0.09867     1.91501    -0.00801
  largest force 11.0 meV/Å
point 10
DAV:   5    -0.275374741453E+03    0.70883E-06   -0.22705E-06  4260   0.188E-02
   1 F= -.27537474E+03 E0= -.27537474E+03  d E =-.482521E-19  mag=    10.0000
  in kB      -2.02794    -2.38489    -1.17604     0.07672     1.91480     0.00738
  largest force 7.3 meV/Å
point 11
DAV:   5    -0.275374731405E+03   -0.75605E-06   -0.33599E-06  4890   0.266E-02
   1 F= -.27537473E+03 E0= -.27537473E+03  d E =-.778845E-19  mag=    10.0000
  in kB      -2.03405    -2.37829    -1.17342     0.09196     1.91088     0.00736
  largest force 9.2 meV/Å
point 12
DAV:   6    -0.275374747183E+03   -0.24230E-06   -0.61252E-06  5820   0.420E-02
   1 F= -.27537475E+03 E0= -.27537475E+03  d E =-.109870E-18  mag=    10.0000
  in kB      -2.03549    -2.38863    -1.17526     0.08038     1.90645     0.00480
  largest force 2.2 meV/Å
point 13
DAV:   5    -0.275374747387E+03   -0.21040E-07   -0.17837E-07  2490   0.695E-03
   1 F= -.27537475E+03 E0= -.27537475E+03  d E =-.133141E-18  mag=    10.0000
  in kB      -2.03279    -2.38699    -1.17349     0.07905     1.90690     0.00477
  largest force 2.6 meV/Å
```

The last point's cell, positions and forces are:

```
  volume of cell :      541.65
      direct lattice vectors                 reciprocal lattice vectors
     6.528054200 -0.004253200  0.000039500     0.153185129 -0.000215356 -0.044063357
     0.005119000 -7.303865200  0.053493100    -0.000089197 -0.136946271 -0.004423907
    -3.267970300  0.369192600-11.362819100     0.000000113 -0.000644707 -0.088027309

 POSITION                                       TOTAL-FORCE (eV/Angst)
 -----------------------------------------------------------------------------------
      4.89905     -1.48049     -2.44419        -0.001454      0.001632     -0.000255
      1.63003     -2.45380     -3.99131        -0.000786      0.000673      0.001631
      1.63517     -4.48512     -7.31798         0.000786     -0.000673     -0.001631
     -1.63385     -5.45843     -8.86510         0.001454     -0.001632      0.000255
      1.63537     -6.38741    -10.40821        -0.001718      0.000485     -0.001823
      1.62984     -0.55151     -0.90107         0.001718     -0.000485      0.001823
      2.78094     -5.62133      0.03116         0.000145     -0.000138     -0.000215
      0.62866     -2.70890     -1.53726        -0.000216     -0.000959      0.000197
      6.04280     -6.51852     -1.43274         0.000111     -0.000136      0.000063
      3.84437     -3.78360     -3.26550        -0.000150     -0.000388     -0.000113
      2.63101     -0.13721     -3.11261        -0.000065     -0.000278      0.000244
      0.49111     -4.77234     -4.85909         0.000143     -0.000006      0.000276
     -0.55747     -1.19998     -4.87774        -0.000226     -0.000188      0.000220
      3.82268     -5.73895     -6.43155         0.000226      0.000188     -0.000220
      2.77410     -2.16659     -6.45020        -0.000143      0.000006     -0.000276
      0.63420     -6.80172     -8.19667         0.000065      0.000278     -0.000244
     -0.57917     -3.15532     -8.04379         0.000150      0.000388      0.000113
     -2.77760     -0.42040     -9.87655        -0.000111      0.000136     -0.000063
      2.63654     -4.23003     -9.77203         0.000216      0.000959     -0.000197
      0.48427     -1.31759    -11.34045        -0.000145      0.000138      0.000215
     -1.63143     -3.46734     -5.65466         0.000000      0.000000      0.000000
 -----------------------------------------------------------------------------------
    total drift:                               -0.000000      0.000000     -0.000000
```

Strain 5 is ε₅ = 1.5%.

```
point 1
DAV:  23    -0.275370104401E+03    0.70403E-06   -0.49919E-07  2745   0.129E-02
   1 F= -.27537010E+03 E0= -.27537010E+03  d E =-.799012E-15  mag=    10.0000
  in kB      -2.79546    -2.97099    -1.63169     0.08610    -0.17656    -3.68623
  largest force 73.9 meV/Å
point 2
DAV:  11    -0.275371920527E+03   -0.83826E-06   -0.22756E-06  3900   0.263E-02
   1 F= -.27537192E+03 E0= -.27537192E+03  d E =-.382954E-12  mag=    10.0000
  in kB      -2.49627    -2.65760    -2.18873    -1.01165    -0.10681    -1.97294
  largest force 62.2 meV/Å
point 3
DAV:  13    -0.275360211171E+03   -0.92463E-06   -0.55731E-07  3030   0.165E-02
   1 F= -.27536021E+03 E0= -.27536021E+03  d E =-.106385E-77  mag=    10.0000
  in kB      -2.24261    -1.81121    -3.30244    -2.10790     0.27999    -0.92680
  largest force 129.0 meV/Å
point 4
DAV:  12    -0.275373248408E+03   -0.10397E-05   -0.18471E-06  3975   0.185E-02
   1 F= -.27537325E+03 E0= -.27537325E+03  d E =-.138424E-82  mag=    10.0000
  in kB      -2.65048    -2.67557    -2.31665    -0.72774    -0.01399    -2.31757
  largest force 12.8 meV/Å
point 5
DAV:   9    -0.275373399332E+03   -0.14772E-06   -0.14265E-06  3345   0.269E-02
   1 F= -.27537340E+03 E0= -.27537340E+03  d E =-.645734E-84  mag=    10.0000
  in kB      -2.58986    -2.64234    -2.34645    -0.83764    -0.05402    -2.30704
  largest force 22.9 meV/Å
point 6
DAV:   8    -0.275373536839E+03   -0.63752E-06   -0.35547E-07  2760   0.147E-02
   1 F= -.27537354E+03 E0= -.27537354E+03  d E =-.107175E-83  mag=    10.0000
  in kB      -2.56963    -2.63935    -2.35473    -0.85036    -0.03842    -2.27374
  largest force 5.8 meV/Å
point 7
DAV:   8    -0.275373626359E+03   -0.14892E-06   -0.54073E-07  2835   0.166E-02
   1 F= -.27537363E+03 E0= -.27537363E+03  d E =-.179047E-83  mag=    10.0000
  in kB      -2.58149    -2.60752    -2.36842    -0.84285    -0.02184    -2.26107
  largest force 8.5 meV/Å
point 8
DAV:   7    -0.275373605830E+03   -0.21364E-06   -0.85647E-07  2880   0.140E-02
   1 F= -.27537361E+03 E0= -.27537361E+03  d E =-.476451E-84  mag=    10.0000
  in kB      -2.62103    -2.64720    -2.36123    -0.82750    -0.03077    -2.27443
  largest force 15.0 meV/Å
point 9
DAV:   8    -0.275373574983E+03   -0.10365E-06   -0.47392E-07  2730   0.142E-02
   1 F= -.27537357E+03 E0= -.27537357E+03  d E =-.245377E-84  mag=    10.0000
  in kB      -2.63817    -2.67968    -2.35148    -0.82005    -0.05498    -2.28391
  largest force 10.8 meV/Å
point 10
DAV:   8    -0.275373655081E+03    0.28033E-06   -0.32221E-07  2670   0.136E-02
   1 F= -.27537366E+03 E0= -.27537366E+03  d E =-.981001E-84  mag=    10.0000
  in kB      -2.59735    -2.63062    -2.34844    -0.84362    -0.04131    -2.27622
  largest force 4.6 meV/Å
point 11
DAV:   5    -0.275373654633E+03   -0.80494E-07   -0.13938E-07  2775   0.652E-03
   1 F= -.27537365E+03 E0= -.27537365E+03  d E =-.988845E-84  mag=    10.0000
  in kB      -2.60338    -2.63852    -2.35300    -0.84363    -0.04274    -2.27732
  largest force 4.9 meV/Å
```

The last point's cell, positions and forces are:

```
  volume of cell :      541.65
      direct lattice vectors                 reciprocal lattice vectors
     6.528054300 -0.004253100  0.048968000     0.153524227  0.000115120 -0.045213174
     0.005109400 -7.303874800 -0.001247600    -0.000063724 -0.136913093 -0.003396332
    -3.353175500  0.283987400-11.385199000     0.000660318  0.000015498 -0.088027426

 POSITION                                       TOTAL-FORCE (eV/Angst)
 -----------------------------------------------------------------------------------
      4.87849     -1.50059     -2.41802        -0.001246     -0.001082     -0.000976
      1.59223     -2.48216     -3.99642         0.002756     -0.003995     -0.000113
      1.58776     -4.54198     -7.34106        -0.002756      0.003995      0.000113
     -1.69851     -5.52355     -8.91946         0.001246      0.001082      0.000976
      1.55400     -6.46265    -10.44832        -0.000386      0.001397      0.001924
      1.62598     -0.56149     -0.88916         0.000386     -0.001397     -0.001924
      2.78830     -5.62227     -0.00206        -0.000541      0.000258      0.000113
      0.61138     -2.71329     -1.53925         0.000147      0.000623     -0.000131
      6.04577     -6.52292     -1.44139        -0.000015     -0.000585     -0.000210
      3.80343     -3.81058     -3.25553        -0.000252     -0.000156     -0.000216
      2.62391     -0.15849     -3.10134         0.000010     -0.000099      0.000020
      0.44396     -4.81469     -4.88733         0.000167     -0.000120     -0.000820
     -0.59043     -1.24361     -4.90764         0.000725     -0.000098     -0.000672
      3.77042     -5.78053     -6.42984        -0.000725      0.000098      0.000672
      2.73602     -2.20945     -6.45015        -0.000167      0.000120      0.000820
      0.55607     -6.86565     -8.23614        -0.000010      0.000099     -0.000020
     -0.62344     -3.21356     -8.08194         0.000252      0.000156      0.000216
     -2.86578     -0.50122     -9.89609         0.000015      0.000585      0.000210
      2.56861     -4.31085     -9.79823        -0.000147     -0.000623      0.000131
      0.39169     -1.40187    -11.33542         0.000541     -0.000258     -0.000113
     -1.67403     -3.50994     -5.69322        -0.000000     -0.000000     -0.000000
 -----------------------------------------------------------------------------------
    total drift:                               -0.000000      0.000000     -0.000000
```

Strain 5 reversed is ε₅ = −1.5%.

```
point 1
DAV:  23    -0.275370384712E+03    0.44911E-06   -0.26892E-07  2655   0.870E-03
   1 F= -.27537038E+03 E0= -.27537038E+03  d E =-.309789E-18  mag=    10.0000
  in kB      -2.13360    -2.15623    -3.28196    -0.10955     0.11164     3.57991
  largest force 69.6 meV/Å
point 2
DAV:  12    -0.275371658653E+03    0.54756E-06   -0.51283E-07  2835   0.112E-02
   1 F= -.27537166E+03 E0= -.27537166E+03  d E =-.325980E-17  mag=    10.0000
  in kB      -2.39523    -2.23203    -2.77233     0.94919     0.14332     1.97630
  largest force 64.3 meV/Å
point 3
DAV:  13    -0.275363570980E+03   -0.23363E-06   -0.35229E-07  2940   0.138E-02
   1 F= -.27536357E+03 E0= -.27536357E+03  d E =-.220012E-16  mag=    10.0000
  in kB      -2.64548    -2.95831    -1.79487     1.92213    -0.17066     0.97817
  largest force 74.0 meV/Å
point 4
DAV:  13    -0.275373108827E+03   -0.72248E-06   -0.34310E-07  2685   0.155E-02
   1 F= -.27537311E+03 E0= -.27537311E+03  d E =-.430904E-15  mag=    10.0000
  in kB      -2.44980    -2.45096    -2.72235     0.69306     0.02354     2.27052
  largest force 28.4 meV/Å
point 5
DAV:  10    -0.275373706242E+03   -0.21457E-06   -0.20669E-06  3750   0.122E-02
   1 F= -.27537371E+03 E0= -.27537371E+03  d E =-.170029E-13  mag=    10.0000
  in kB      -2.41543    -2.45823    -2.70323     0.76441     0.06076     2.34658
  largest force 20.2 meV/Å
point 6
DAV:   8    -0.275373778477E+03    0.53140E-06   -0.35438E-07  2835   0.163E-02
   1 F= -.27537378E+03 E0= -.27537378E+03  d E =-.281593E-12  mag=    10.0000
  in kB      -2.46304    -2.45307    -2.74357     0.81163     0.03724     2.21028
  largest force 14.5 meV/Å
point 7
DAV:   7    -0.275373824126E+03   -0.63993E-06   -0.12753E-06  3150   0.149E-02
   1 F= -.27537382E+03 E0= -.27537382E+03  d E =-.719432E-12  mag=    10.0000
  in kB      -2.42845    -2.44414    -2.68646     0.80416     0.04642     2.19294
  largest force 8.1 meV/Å
point 8
DAV:   8    -0.275373853178E+03    0.21259E-06   -0.26345E-07  2835   0.138E-02
   1 F= -.27537385E+03 E0= -.27537385E+03  d E =-.329708E-11  mag=    10.0000
  in kB      -2.42129    -2.43342    -2.69761     0.79353     0.04456     2.24454
  largest force 8.2 meV/Å
point 9
DAV:   5    -0.275373865405E+03   -0.67335E-06   -0.33201E-06  4530   0.274E-02
   1 F= -.27537387E+03 E0= -.27537387E+03  d E =-.524144E-11  mag=    10.0000
  in kB      -2.41263    -2.44223    -2.68343     0.78059     0.04379     2.23885
  largest force 9.2 meV/Å
point 10
DAV:   6    -0.275373877928E+03    0.98716E-06   -0.23047E-06  3660   0.263E-02
   1 F= -.27537388E+03 E0= -.27537388E+03  d E =-.499998E-11  mag=    10.0000
  in kB      -2.40842    -2.40976    -2.68595     0.80892     0.04452     2.22032
  largest force 6.0 meV/Å
point 11
DAV:   5    -0.275373877895E+03   -0.98114E-06   -0.42117E-06  5250   0.292E-02
   1 F= -.27537388E+03 E0= -.27537388E+03  d E =-.760859E-11  mag=    10.0000
  in kB      -2.42636    -2.42066    -2.69780     0.81779     0.04957     2.23050
  largest force 7.6 meV/Å
point 12
DAV:   5    -0.275373876551E+03   -0.33291E-06   -0.34039E-06  4665   0.247E-02
   1 F= -.27537388E+03 E0= -.27537388E+03  d E =-.860463E-11  mag=    10.0000
  in kB      -2.41587    -2.41864    -2.68420     0.80202     0.04385     2.22570
  largest force 3.9 meV/Å
point 13
DAV:   5    -0.275373878999E+03    0.64016E-07   -0.33298E-07  2535   0.104E-02
   1 F= -.27537388E+03 E0= -.27537388E+03  d E =-.944324E-11  mag=    10.0000
  in kB      -2.40467    -2.40224    -2.67311     0.80582     0.04576     2.22899
  largest force 6.4 meV/Å
```

The last point's cell, positions and forces are:

```
  volume of cell :      541.65
      direct lattice vectors                 reciprocal lattice vectors
     6.528054100 -0.004253100 -0.048952800     0.152863266  0.000115119 -0.042915268
     0.005128600 -7.303874800 -0.001324400    -0.000114679 -0.136913093 -0.003397670
    -3.182765100  0.283987400-11.336179400    -0.000660093  0.000015498 -0.088027425

 POSITION                                       TOTAL-FORCE (eV/Angst)
 -----------------------------------------------------------------------------------
      4.91822     -1.49830     -2.49158        -0.000221     -0.000501      0.000470
      1.66334     -2.48279     -4.01827         0.000203     -0.001261      0.000931
      1.68708     -4.54136     -7.36819        -0.000203      0.001261     -0.000931
     -1.56781     -5.52584     -8.89487         0.000221      0.000501     -0.000470
      1.71650     -6.47227    -10.46836         0.002937      0.002191     -0.005238
      1.63392     -0.55187     -0.91809        -0.002937     -0.002191      0.005238
      2.77525     -5.62238     -0.04957         0.000239      0.000622      0.000009
      0.64439     -2.71544     -1.54879        -0.000093      0.000553     -0.000247
      6.04119     -6.52665     -1.53497         0.000468      0.000037      0.000763
      3.88420     -3.80915     -3.32124         0.000203     -0.000396      0.000430
      2.64070     -0.15778     -3.13556         0.000101      0.000774     -0.000293
      0.53686     -4.80860     -4.88054         0.000193     -0.000088      0.000723
     -0.52245     -1.23861     -4.89613         0.000295     -0.000029     -0.000185
      3.87287     -5.78553     -6.49032        -0.000295      0.000029      0.000185
      2.81355     -2.21554     -6.50592        -0.000193      0.000088     -0.000723
      0.70972     -6.86636     -8.25090        -0.000101     -0.000774      0.000293
     -0.53378     -3.21499     -8.06522        -0.000203      0.000396     -0.000430
     -2.69078     -0.49749     -9.85149        -0.000468     -0.000037     -0.000763
      2.70602     -4.30870     -9.83766         0.000093     -0.000553      0.000247
      0.57517     -1.40176    -11.33689        -0.000239     -0.000622     -0.000009
     -1.58882     -3.50994     -5.66875         0.000000      0.000000     -0.000000
 -----------------------------------------------------------------------------------
    total drift:                               -0.000000     -0.000000     -0.000000
```

Strain 6 is ε₆ = 1.5%.

```
point 1
DAV:  23    -0.275369829407E+03    0.52432E-06   -0.28857E-07  2760   0.915E-03
   1 F= -.27536983E+03 E0= -.27536983E+03  d E =-.837529E-13  mag=    10.0000
  in kB      -1.88572    -3.03268    -2.60731    -3.79469    -0.42124     0.10712
  largest force 91.7 meV/Å
point 2
DAV:  11    -0.275374716066E+03   -0.19459E-06   -0.27522E-07  2820   0.128E-02
   1 F= -.27537472E+03 E0= -.27537472E+03  d E =-.197399E-14  mag=    10.0000
  in kB      -2.35752    -2.56554    -2.48397    -1.03341    -0.10910    -0.98573
  largest force 34.4 meV/Å
point 3
DAV:  12    -0.275371299526E+03   -0.55588E-06   -0.87419E-07  3195   0.164E-02
   1 F= -.27537130E+03 E0= -.27537130E+03  d E =-.560029E-14  mag=    10.0000
  in kB      -2.41478    -2.17575    -2.62040    -0.91405     0.05491    -1.16822
  largest force 88.0 meV/Å
point 4
DAV:  13    -0.275374564529E+03   -0.46849E-06   -0.39359E-07  2835   0.179E-02
   1 F= -.27537456E+03 E0= -.27537456E+03  d E =-.293314E-12  mag=    10.0000
  in kB      -2.37930    -2.64138    -2.52354    -1.56662    -0.15328    -0.66202
  largest force 47.1 meV/Å
point 5
DAV:  10    -0.275375561011E+03   -0.38876E-06   -0.16136E-06  3645   0.145E-02
   1 F= -.27537556E+03 E0= -.27537556E+03  d E =-.611248E-11  mag=    10.0000
  in kB      -2.39624    -2.66113    -2.60276    -1.58081    -0.12114    -0.76621
  largest force 20.5 meV/Å
point 6
DAV:  23    -0.275375559099E+03    0.24326E-06   -0.57053E-07  2610   0.137E-02
   1 F= -.27537556E+03 E0= -.27537556E+03  d E =-.318760E-19  mag=    10.0000
  in kB      -2.41251    -2.67022    -2.61830    -1.57750    -0.11776    -0.76393
  largest force 11.0 meV/Å
point 7
DAV:   8    -0.275375354180E+03    0.10165E-05   -0.13448E-06  4275   0.251E-02
   1 F= -.27537535E+03 E0= -.27537535E+03  d E =-.172788E-17  mag=    10.0000
  in kB      -2.37172    -2.69649    -2.55956    -1.41135    -0.15895    -0.76443
  largest force 22.0 meV/Å
point 8
DAV:   8    -0.275375647042E+03    0.47784E-06   -0.12350E-06  3975   0.246E-02
   1 F= -.27537565E+03 E0= -.27537565E+03  d E =-.309240E-16  mag=    10.0000
  in kB      -2.34647    -2.54161    -2.58760    -1.36728    -0.14547    -0.80750
  largest force 11.2 meV/Å
point 9
DAV:   8    -0.275375715069E+03   -0.30061E-06   -0.28291E-07  2820   0.126E-02
   1 F= -.27537572E+03 E0= -.27537572E+03  d E =-.661770E-15  mag=    10.0000
  in kB      -2.32994    -2.57617    -2.53217    -1.38992    -0.15209    -0.81207
  largest force 6.0 meV/Å
point 10
DAV:   8    -0.275375704271E+03    0.18121E-07   -0.34761E-07  2730   0.144E-02
   1 F= -.27537570E+03 E0= -.27537570E+03  d E =-.550708E-13  mag=    10.0000
  in kB      -2.35699    -2.64291    -2.55659    -1.48772    -0.13828    -0.77053
  largest force 6.0 meV/Å
point 11
DAV:   8    -0.275375750390E+03   -0.32527E-07   -0.37357E-07  2730   0.157E-02
   1 F= -.27537575E+03 E0= -.27537575E+03  d E =-.602282E-12  mag=    10.0000
  in kB      -2.33796    -2.60447    -2.55873    -1.45530    -0.15005    -0.78667
  largest force 4.1 meV/Å
point 12
DAV:   7    -0.275375749969E+03   -0.99395E-06   -0.14534E-06  3450   0.102E-02
   1 F= -.27537575E+03 E0= -.27537575E+03  d E =-.201465E-11  mag=    10.0000
  in kB      -2.33021    -2.58921    -2.56905    -1.42326    -0.13871    -0.80033
  largest force 4.1 meV/Å
point 13
DAV:   5    -0.275375755125E+03   -0.31399E-06   -0.10931E-06  3690   0.203E-02
   1 F= -.27537576E+03 E0= -.27537576E+03  d E =-.427554E-11  mag=    10.0000
  in kB      -2.33339    -2.57455    -2.54965    -1.41595    -0.13293    -0.79556
  largest force 4.1 meV/Å
point 14
DAV:   7    -0.275375744817E+03    0.41660E-06   -0.92951E-07  3300   0.104E-02
   1 F= -.27537574E+03 E0= -.27537574E+03  d E =-.400880E-11  mag=    10.0000
  in kB      -2.34206    -2.61368    -2.56242    -1.46572    -0.14259    -0.78633
  largest force 5.6 meV/Å
point 15
DAV:   5    -0.275375744310E+03    0.11305E-07   -0.13296E-07  2640   0.690E-03
   1 F= -.27537574E+03 E0= -.27537574E+03  d E =-.410234E-11  mag=    10.0000
  in kB      -2.32135    -2.59223    -2.53978    -1.46746    -0.14348    -0.78616
  largest force 5.6 meV/Å
```

The last point's cell, positions and forces are:

```
  volume of cell :      541.65
      direct lattice vectors                 reciprocal lattice vectors
     6.528022300  0.044707300  0.000007600     0.153192883 -0.001033828 -0.044061742
    -0.049660100 -7.303836400 -0.001286000     0.000937704 -0.136920126 -0.003396810
    -3.265840400  0.259477600-11.360689200    -0.000000004  0.000015498 -0.088022474

 POSITION                                       TOTAL-FORCE (eV/Angst)
 -----------------------------------------------------------------------------------
      4.89568     -1.47070     -2.43416        -0.000680     -0.000653      0.001622
      1.60913     -2.47001     -4.00917         0.000340     -0.000522     -0.000330
      1.60339     -4.52964     -7.35280        -0.000340      0.000522      0.000330
     -1.68316     -5.52896     -8.92781         0.000680      0.000653     -0.001622
      1.58409     -6.45230    -10.45781        -0.000164      0.001052     -0.005488
      1.62843     -0.54735     -0.90416         0.000164     -0.001052      0.005488
      2.72242     -5.60076     -0.02896        -0.001601      0.000321     -0.000361
      0.63037     -2.71103     -1.54008         0.000419      0.000168     -0.000203
      5.98156     -6.47987     -1.48795        -0.001072      0.000391     -0.000139
      3.82724     -3.78475     -3.28673         0.000091     -0.000130     -0.000096
      2.62292     -0.14210     -3.11764        -0.000169     -0.000519     -0.000473
      0.47029     -4.81430     -4.88855         0.000189      0.000171     -0.000386
     -0.58514     -1.25167     -4.89508        -0.000122     -0.000565      0.000024
      3.79766     -5.74798     -6.46689         0.000122      0.000565     -0.000024
      2.74223     -2.18535     -6.47342        -0.000189     -0.000171      0.000386
      0.58960     -6.85755     -8.24433         0.000169      0.000519      0.000473
     -0.61472     -3.21491     -8.07524        -0.000091      0.000130      0.000096
     -2.76904     -0.51978     -9.87402         0.001072     -0.000391      0.000139
      2.58216     -4.28863     -9.82189        -0.000419     -0.000168      0.000203
      0.49010     -1.39889    -11.33301         0.001601     -0.000321      0.000361
     -1.65775     -3.52218     -5.68099        -0.000000      0.000000     -0.000000
 -----------------------------------------------------------------------------------
    total drift:                                0.000000      0.000000      0.000000
```

Strain 6 reversed is ε₆ = −1.5%.

```
point 1
DAV:  23    -0.275369968954E+03    0.49712E-06   -0.38618E-07  2700   0.116E-02
   1 F= -.27536997E+03 E0= -.27536997E+03  d E =-.104024E-14  mag=    10.0000
  in kB      -2.99679    -1.89219    -2.34479     3.77981     0.35736    -0.09605
  largest force 85.8 meV/Å
point 2
DAV:  11    -0.275373999196E+03   -0.94140E-06   -0.17146E-06  3690   0.229E-02
   1 F= -.27537400E+03 E0= -.27537400E+03  d E =-.361266E-13  mag=    10.0000
  in kB      -2.60732    -2.24406    -2.52625     0.89891     0.07880     0.96662
  largest force 57.4 meV/Å
point 3
DAV:  12    -0.275359406668E+03    0.66159E-06   -0.17839E-06  4125   0.192E-02
   1 F= -.27535941E+03 E0= -.27535941E+03  d E =-.617055E-11  mag=    10.0000
  in kB      -2.27463    -3.07823    -1.96179    -0.12803    -0.35277     1.80619
  largest force 185.2 meV/Å
point 4
DAV:  12    -0.275375495872E+03    0.71517E-06   -0.86897E-07  3600   0.126E-02
   1 F= -.27537550E+03 E0= -.27537550E+03  d E =-.508379E-81  mag=    10.0000
  in kB      -2.78938    -2.50661    -2.46246     1.55126     0.09754     0.71802
  largest force 20.6 meV/Å
point 5
DAV:   9    -0.275375692130E+03    0.35967E-06   -0.47420E-06  5115   0.462E-02
   1 F= -.27537569E+03 E0= -.27537569E+03  d E =-.170385E-82  mag=    10.0000
  in kB      -2.78729    -2.48372    -2.42915     1.51713     0.04014     0.79022
  largest force 26.6 meV/Å
point 6
DAV:   8    -0.275375944954E+03    0.56159E-06   -0.45728E-07  3030   0.170E-02
   1 F= -.27537594E+03 E0= -.27537594E+03  d E =-.246975E-81  mag=    10.0000
  in kB      -2.76847    -2.42537    -2.51773     1.32590     0.07305     0.86023
  largest force 6.9 meV/Å
point 7
DAV:   8    -0.275375897673E+03    0.25071E-06   -0.54750E-07  2730   0.180E-02
   1 F= -.27537590E+03 E0= -.27537590E+03  d E =-.191773E-81  mag=    10.0000
  in kB      -2.74142    -2.48984    -2.46138     1.36204     0.05574     0.80960
  largest force 13.7 meV/Å
point 8
DAV:   8    -0.275375991232E+03   -0.46425E-06   -0.47569E-07  2670   0.170E-02
   1 F= -.27537599E+03 E0= -.27537599E+03  d E =-.232928E-81  mag=    10.0000
  in kB      -2.76477    -2.46486    -2.43831     1.39970     0.05671     0.80558
  largest force 4.1 meV/Å
point 9
DAV:   5    -0.275375989654E+03    0.14315E-06   -0.17584E-06  4110   0.242E-02
   1 F= -.27537599E+03 E0= -.27537599E+03  d E =-.253485E-81  mag=    10.0000
  in kB      -2.76089    -2.45989    -2.44200     1.38765     0.05553     0.81435
  largest force 6.8 meV/Å
point 10
DAV:   5    -0.275375994317E+03    0.83949E-06   -0.69918E-07  2940   0.130E-02
   1 F= -.27537599E+03 E0= -.27537599E+03  d E =-.292118E-81  mag=    10.0000
  in kB      -2.77299    -2.47903    -2.46201     1.36643     0.05972     0.82701
  largest force 3.6 meV/Å
point 11
DAV:   5    -0.275375993926E+03    0.28216E-07   -0.31383E-07  2670   0.105E-02
   1 F= -.27537599E+03 E0= -.27537599E+03  d E =-.315584E-81  mag=    10.0000
  in kB      -2.73355    -2.43739    -2.43065     1.36567     0.06028     0.82856
  largest force 6.0 meV/Å
```

The last point's cell, positions and forces are:

```
  volume of cell :      541.65
      direct lattice vectors                 reciprocal lattice vectors
     6.528086100 -0.053213500  0.000007600     0.153194610  0.001264080 -0.044061742
     0.059898100 -7.303913200 -0.001286000    -0.001116107 -0.136921463 -0.003396810
    -3.270100200  0.308497200-11.360689200     0.000000229  0.000015500 -0.088022474

 POSITION                                       TOTAL-FORCE (eV/Angst)
 -----------------------------------------------------------------------------------
      4.91013     -1.53471     -2.45557         0.000701     -0.001035      0.000969
      1.65762     -2.49427     -4.00612        -0.000707      0.001276     -0.000271
      1.66027     -4.55436     -7.35585         0.000707     -0.001276      0.000271
     -1.59224     -5.51392     -8.90640        -0.000701      0.001035     -0.000969
      1.68603     -6.48324    -10.45730         0.003111      0.003787      0.003439
      1.63185     -0.56539     -0.90467        -0.003111     -0.003787     -0.003439
      2.84218     -5.64346     -0.02629         0.000028     -0.000071     -0.000423
      0.62954     -2.71975     -1.54659         0.001538      0.000704      0.000520
      6.10633     -6.57122     -1.48847         0.000435     -0.000086     -0.000859
      3.86200     -3.83784     -3.28895        -0.001434      0.000445     -0.000662
      2.64640     -0.17604     -3.11734         0.001561     -0.000165      0.000381
      0.51061     -4.81026     -4.88095        -0.000164      0.000367      0.000686
     -0.52683     -1.23334     -4.90314        -0.000810      0.000123     -0.000284
      3.84471     -5.81529     -6.45883         0.000810     -0.000123      0.000284
      2.80727     -2.23836     -6.48102         0.000164     -0.000367     -0.000686
      0.67148     -6.87259     -8.24462        -0.001561      0.000165     -0.000381
     -0.54412     -3.21079     -8.07302         0.001434     -0.000445      0.000662
     -2.78844     -0.47741     -9.87349        -0.000435      0.000086      0.000859
      2.68835     -4.32888     -9.81537        -0.001538     -0.000704     -0.000520
      0.47570     -1.40517    -11.33568        -0.000028      0.000071      0.000423
     -1.60510     -3.49771     -5.68099         0.000000     -0.000000      0.000000
 -----------------------------------------------------------------------------------
    total drift:                               -0.000000      0.000000     -0.000000
```

### From the stresses to their changes

With a finite basis, VASP's normal stresses carry an offset, which its energies don't, and which falls as one over the volume. It can be read from any strain that changes the volume, provided that both its cells settled and stayed in the same state. Between the two signs, Simpson's rule gives the work per volume as (σ₊ + 4σ₀ + σ₋)·ε/3, and the excess of that over the rise in energy per volume, divided by the change in relative volume, is the offset.

| strain | work (MPa) | rise in energy (MPa) | change in relative volume | offset (GPa) |
| --- | --- | --- | --- | --- |
| 1 | 5.06 | -0.03 | 0.020 | 0.254 |
| 2 | 5.08 | -0.03 | 0.020 | 0.255 |
| 3 | 5.02 | -0.12 | 0.020 | 0.257 |

Their median, 0.255 GPa, times the unstrained volume over the cell's own, is taken off every normal stress from here on. The values span 0.003 GPa. That leaves the unstrained cell with a stress of 0.004 0.006 -0.001 0.002 0.003 0.001 GPa.

Strain 1. Less the offset, the relaxed stress is 0.512 0.086 0.116 0.033 0.008 -0.008 GPa, and the opposite strain's -0.543 -0.088 -0.127 -0.034 -0.004 0.016. Half their difference is 0.528 0.087 0.121 0.034 0.006 -0.012 GPa. From the first points, with the atoms clamped, it is 0.729 0.279 0.271 -0.006 0.022 -0.037 GPa. The atoms relaxed away from where the strain put them. Taking half the difference between the two signs, the root mean square and the largest shift of each element are, in mÅ: Li 4.2 and 5.8; Fe 3.4 and 3.4; Br 8.2 and 12.9; Sn 0.0 and 0.0.

Strain 2. Less the offset, the relaxed stress is 0.087 0.212 0.127 0.013 0.010 0.003 GPa, and the opposite strain's -0.087 -0.244 -0.135 -0.008 -0.005 -0.006. Half their difference is 0.087 0.228 0.131 0.011 0.008 0.005 GPa. From the first points, with the atoms clamped, it is 0.277 0.728 0.244 0.027 0.027 0.038 GPa. The atoms relaxed away from where the strain put them. Taking half the difference between the two signs, the root mean square and the largest shift of each element are, in mÅ: Li 3.2 and 4.3; Fe 1.4 and 1.4; Br 15.1 and 19.5; Sn 0.0 and 0.0.

Strain 3. Less the offset, the relaxed stress is 0.122 0.126 0.313 0.082 -0.004 0.004 GPa, and the opposite strain's -0.115 -0.134 -0.335 -0.085 0.018 -0.001. Half their difference is 0.119 0.130 0.324 0.084 -0.011 0.003 GPa. From the first points, with the atoms clamped, it is 0.270 0.244 0.749 -0.010 -0.056 0.008 GPa. The atoms relaxed away from where the strain put them. Taking half the difference between the two signs, the root mean square and the largest shift of each element are, in mÅ: Li 5.4 and 6.0; Fe 2.5 and 2.5; Br 14.1 and 21.1; Sn 0.0 and 0.0.

Strain 4. Less the offset, the relaxed stress is 0.050 0.015 0.113 0.192 0.009 0.009 GPa, and the opposite strain's -0.052 -0.017 -0.138 -0.191 0.000 -0.008. Half their difference is 0.051 0.016 0.126 0.192 0.005 0.009 GPa. From the first points, with the atoms clamped, it is -0.008 0.040 -0.014 0.326 0.015 0.039 GPa. The atoms relaxed away from where the strain put them. Taking half the difference between the two signs, the root mean square and the largest shift of each element are, in mÅ: Li 2.5 and 3.0; Fe 2.4 and 2.4; Br 11.4 and 15.2; Sn 0.0 and 0.0.

Strain 5. Less the offset, the relaxed stress is 0.005 0.008 -0.020 0.004 0.228 0.084 GPa, and the opposite strain's -0.015 -0.015 0.012 -0.005 -0.223 -0.081. Half their difference is 0.010 0.012 -0.016 0.004 0.225 0.082 GPa. From the first points, with the atoms clamped, it is 0.033 0.041 -0.083 0.014 0.363 -0.010 GPa. The atoms relaxed away from where the strain put them. Taking half the difference between the two signs, the root mean square and the largest shift of each element are, in mÅ: Li 4.2 and 5.7; Fe 6.0 and 6.0; Br 11.5 and 16.2; Sn 0.0 and 0.0.

Strain 6. Less the offset, the relaxed stress is -0.023 0.004 -0.001 0.014 0.079 0.147 GPa, and the opposite strain's 0.018 -0.012 -0.012 -0.006 -0.083 -0.137. Half their difference is -0.021 0.008 0.005 0.010 0.081 0.142 GPa. From the first points, with the atoms clamped, it is -0.056 0.057 0.013 0.039 -0.010 0.379 GPa. The atoms relaxed away from where the strain put them. Taking half the difference between the two signs, the root mean square and the largest shift of each element are, in mÅ: Li 9.7 and 12.4; Fe 4.1 and 4.1; Br 16.6 and 21.0; Sn 0.0 and 0.0.

### Checks

The energies give a second estimate of each strain's stiffness, ε·Cε/|ε|², which owes nothing to the stresses. It can be much noisier, since the number of plane waves changes in steps with the cell, and so is only a check against gross errors. The sag is the work done on a cell, by the trapezoid rule, less its rise in energy, as a mean over the two signs. It is near zero if the response is linear, and large if the atoms or electrons fell into another state.

| strain | stiffness from the stresses (GPa) | from the energies (GPa) | mean sag (meV/atom) | largest shift of an atom (mÅ) | largest stress that the fit misses (GPa) |
| --- | --- | --- | --- | --- | --- |
| 1 | 52.8 | 53.3 | -0.005 | 12.9 | 0.001 |
| 2 | 22.8 | 23.4 | -0.005 | 20.2 | 0.001 |
| 3 | 32.4 | 32.9 | -0.004 | 21.5 | 0.001 |
| 4 | 12.8 | 13.2 | -0.008 | 15.4 | 0.001 |
| 5 | 15.0 | 15.6 | -0.010 | 16.5 | 0.001 |
| 6 | 9.4 | 10.1 | -0.011 | 24.0 | 0.001 |

To test the k-mesh, strain 1's relaxed cells were calculated again on a 4×4×3 mesh, without relaxing further. Less the offset, the stress came out, in GPa, as:

```
strain 1          0.5140 0.0867 0.1179 0.0342 0.0074 -0.0081
strain 1 reversed -0.5415 -0.0870 -0.1260 -0.0332 -0.0045 0.0164
```

Divided by the strain's smallest component, 1%, the change in half their difference moves a constant by at most 0.06 GPa.

To test the strain's size, strain 6 was repeated at half of it.

For ε₆ = 0.75%, the points were:

```
point 1
DAV:  23    -0.275376983927E+03    0.42156E-06   -0.46204E-07  2640   0.121E-02
   1 F= -.27537698E+03 E0= -.27537698E+03  d E =-.705207E-18  mag=    10.0000
  in kB      -2.26172    -2.84091    -2.58392    -1.90812    -0.21645     0.03107
  largest force 44.7 meV/Å
point 2
DAV:   8    -0.275378245632E+03    0.48972E-06   -0.32167E-06  4575   0.246E-02
   1 F= -.27537825E+03 E0= -.27537825E+03  d E =-.545004E-17  mag=    10.0000
  in kB      -2.51684    -2.60755    -2.56686    -0.51915    -0.05689    -0.50613
  largest force 16.7 meV/Å
point 3
DAV:  11    -0.275377422642E+03   -0.89047E-06   -0.15467E-06  3495   0.253E-02
   1 F= -.27537742E+03 E0= -.27537742E+03  d E =-.335877E-16  mag=    10.0000
  in kB      -2.51941    -2.41628    -2.62569    -0.57492     0.02186    -0.58709
  largest force 46.4 meV/Å
point 4
DAV:  12    -0.275378088071E+03    0.18300E-06   -0.72854E-07  3075   0.795E-03
   1 F= -.27537809E+03 E0= -.27537809E+03  d E =-.190308E-12  mag=    10.0000
  in kB      -2.47657    -2.62385    -2.52419    -0.89196    -0.08676    -0.30538
  largest force 24.6 meV/Å
point 5
DAV:   8    -0.275378426273E+03   -0.86921E-06   -0.97355E-07  3705   0.198E-02
   1 F= -.27537843E+03 E0= -.27537843E+03  d E =-.184640E-11  mag=    10.0000
  in kB      -2.55077    -2.66046    -2.65297    -0.84679    -0.05162    -0.38830
  largest force 6.9 meV/Å
point 6
DAV:   8    -0.275378353011E+03    0.54986E-06   -0.38224E-07  2790   0.131E-02
   1 F= -.27537835E+03 E0= -.27537835E+03  d E =-.403434E-11  mag=    10.0000
  in kB      -2.49970    -2.67074    -2.57363    -0.78125    -0.06267    -0.42252
  largest force 16.3 meV/Å
point 7
DAV:   6    -0.275378460973E+03   -0.57777E-06   -0.36841E-06  4470   0.110E-02
   1 F= -.27537846E+03 E0= -.27537846E+03  d E =-.444360E-11  mag=    10.0000
  in kB      -2.46226    -2.58283    -2.55004    -0.72749    -0.06868    -0.43096
  largest force 6.9 meV/Å
point 8
DAV:   7    -0.275378466306E+03   -0.99275E-06   -0.65206E-07  2850   0.898E-03
   1 F= -.27537847E+03 E0= -.27537847E+03  d E =-.489570E-11  mag=    10.0000
  in kB      -2.50400    -2.61842    -2.56842    -0.72635    -0.05731    -0.42481
  largest force 4.8 meV/Å
point 9
DAV:   6    -0.275378477929E+03   -0.98785E-06   -0.59289E-06  5490   0.418E-02
   1 F= -.27537848E+03 E0= -.27537848E+03  d E =-.574683E-11  mag=    10.0000
  in kB      -2.46947    -2.59637    -2.54836    -0.76294    -0.06112    -0.42665
  largest force 2.4 meV/Å
point 10
DAV:   5    -0.275378478313E+03   -0.66057E-07   -0.15547E-07  2715   0.730E-03
   1 F= -.27537848E+03 E0= -.27537848E+03  d E =-.573804E-11  mag=    10.0000
  in kB      -2.49854    -2.62446    -2.58020    -0.76244    -0.06028    -0.42568
  largest force 5.0 meV/Å
```

For ε₆ = −0.75%, the points were:

```
point 1
DAV:  23    -0.275377149914E+03    0.33047E-06   -0.44707E-07  2625   0.119E-02
   1 F= -.27537715E+03 E0= -.27537715E+03  d E =-.228859E-16  mag=    10.0000
  in kB      -2.83777    -2.29897    -2.47412     1.88484     0.17098    -0.07111
  largest force 43.7 meV/Å
point 2
DAV:   8    -0.275378053181E+03    0.93986E-06   -0.26349E-06  4845   0.250E-02
   1 F= -.27537805E+03 E0= -.27537805E+03  d E =-.508628E-17  mag=    10.0000
  in kB      -2.71876    -2.58448    -2.69645     0.44628     0.04089     0.46128
  largest force 27.9 meV/Å
point 3
DAV:  13    -0.275374974905E+03    0.35468E-06   -0.30785E-07  2850   0.141E-02
   1 F= -.27537497E+03 E0= -.27537497E+03  d E =-.948834E-17  mag=    10.0000
  in kB      -2.54719    -2.86398    -2.34648     0.01689    -0.17807     0.82514
  largest force 73.8 meV/Å
point 4
DAV:  13    -0.275378358981E+03    0.42687E-06   -0.24099E-07  2745   0.121E-02
   1 F= -.27537836E+03 E0= -.27537836E+03  d E =-.388590E-16  mag=    10.0000
  in kB      -2.69664    -2.57214    -2.53901     0.82974     0.03795     0.30613
  largest force 18.2 meV/Å
point 5
DAV:   8    -0.275378437933E+03    0.30415E-06   -0.34599E-07  2820   0.163E-02
   1 F= -.27537844E+03 E0= -.27537844E+03  d E =-.963754E-16  mag=    10.0000
  in kB      -2.73030    -2.60799    -2.54756     0.86100     0.01789     0.32659
  largest force 13.7 meV/Å
point 6
DAV:   8    -0.275378506204E+03    0.16262E-06   -0.40456E-07  2745   0.130E-02
   1 F= -.27537851E+03 E0= -.27537851E+03  d E =-.435861E-16  mag=    10.0000
  in kB      -2.68477    -2.51379    -2.57380     0.65745     0.03701     0.41819
  largest force 8.6 meV/Å
point 7
DAV:   8    -0.275378582721E+03   -0.85540E-07   -0.50761E-07  3000   0.139E-02
   1 F= -.27537858E+03 E0= -.27537858E+03  d E =-.533761E-16  mag=    10.0000
  in kB      -2.65437    -2.55608    -2.52989     0.65704     0.02107     0.38862
  largest force 7.4 meV/Å
point 8
DAV:   7    -0.275378601675E+03   -0.35609E-06   -0.19881E-06  4260   0.878E-03
   1 F= -.27537860E+03 E0= -.27537860E+03  d E =-.991856E-16  mag=    10.0000
  in kB      -2.69201    -2.56097    -2.51042     0.72700     0.01969     0.35995
  largest force 5.6 meV/Å
point 9
DAV:   7    -0.275378611786E+03    0.87959E-06   -0.80974E-07  3090   0.916E-03
   1 F= -.27537861E+03 E0= -.27537861E+03  d E =-.357685E-15  mag=    10.0000
  in kB      -2.66930    -2.54218    -2.51218     0.70756     0.02045     0.37692
  largest force 4.9 meV/Å
point 10
DAV:   5    -0.275378611238E+03   -0.34142E-08   -0.16420E-07  2685   0.758E-03
   1 F= -.27537861E+03 E0= -.27537861E+03  d E =-.131239E-14  mag=    10.0000
  in kB      -2.64710    -2.52129    -2.49209     0.70806     0.02052     0.37756
  largest force 4.6 meV/Å
```

Less the offset, the relaxed stress is -0.006 0.007 0.003 0.006 0.043 0.076 GPa, and the opposite strain's 0.009 -0.003 -0.006 -0.002 -0.038 -0.071. Half their difference is -0.007 0.005 0.004 0.004 0.040 0.074 GPa. Doubled, that is -0.015 0.010 0.009 0.008 0.080 0.147 GPa, against the whole strain's -0.021 0.008 0.005 0.010 0.081 0.142. The difference has a part of 0.0039 GPa that is common to the three normal stresses, and at most 0.0054 GPa besides. The first is read as noise in the pressure, which any strain would have, and over a normal strain of 1% it is 0.39 GPa in a constant. The second holds noise as well as any curvature, and over the whole strain's smallest component, 1.5%, it is 0.36 GPa.

### The tensor

A least-squares fit of a tensor with the crystal's symmetry to all these stresses has 15 to spare. It leaves at most 0.14 GPa unexplained in a constant, and a standard deviation of 0.07 GPa. With the atoms relaxed it is, in GPa:

```
    52.8      8.7     12.0      3.4      0.6     -1.3
     8.7     22.8     13.0      1.1      0.8      0.5
    12.0     13.0     32.4      8.4     -1.1      0.3
     3.4      1.1      8.4     12.8      0.3      0.6
     0.6      0.8     -1.1      0.3     15.0      5.4
    -1.3      0.5      0.3      0.6      5.4      9.4
```

With the atoms clamped it is:

```
    72.9     27.8     27.0     -0.5      2.2     -3.7
    27.8     72.8     24.4      2.7      2.7      3.8
    27.0     24.4     74.9     -1.0     -5.5      0.9
    -0.5      2.7     -1.0     21.8      1.0      2.6
     2.2      2.7     -5.5      1.0     24.2     -0.7
    -3.7      3.8      0.9      2.6     -0.7     25.2
```

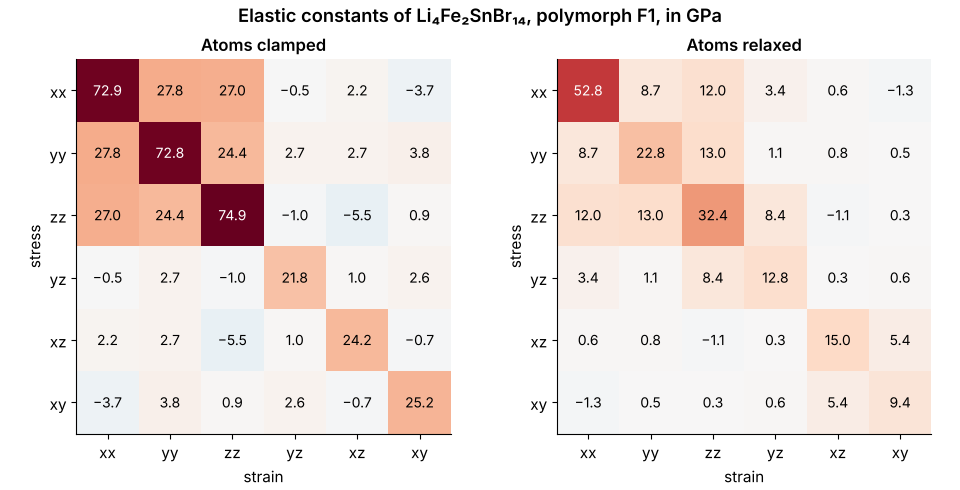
The elastic constants of polymorph F1 in GPa, with the atoms carried along by the strain (left) and after they relax (right). The atoms' own relaxation lowers the six diagonal constants by 28 to 69%.

The error bar of a constant is taken as the root of the summed squares of the fit's scatter, the change with the mesh and the change with the size of the strain, which is √(0.07² + 0.06² + 0.36²) = 0.37 GPa. A constant with an index of 1, 2 or 3 also has the noise in the pressure, which makes √(0.37² + 0.39²) = 0.54 GPa. It covers those alone, as far as the runs here test them. It leaves out the cutoff, the Fourier grids, the limit on forces, the stress left in the unstrained cell, the functional's error and the effect of temperature.

A crystal is mechanically stable if every strain costs energy, which needs all six eigenvalues to be positive in Kelvin's form, where each shear's row and column is multiplied by √2. They are 10.6, 12.1, 22.5, 34.7, 36.9 and 65.6 GPa. It is mechanically stable, since the tensor's least eigenvalue is 10.6 GPa, for a strain in the proportions ε₂ = −0.98, ε₃ = 1, ε₄ = −0.95, ε₅ = 0.48, ε₆ = −0.46. This tests uniform strains only. The atoms relax within each strained cell's own size and symmetry, so an unstable vibration need not show.

### A polycrystal's moduli

The compliance is the tensor's inverse. In 1/TPa it is:

```
   21.32    -4.84    -5.64    -1.78    -2.94     5.26
   -4.84    60.24   -26.12    13.63    -4.66    -1.13
   -5.64   -26.12    51.54   -30.16     7.16    -3.41
   -1.78    13.63   -30.16    97.73    -3.13    -4.53
   -2.94    -4.66     7.16    -3.13    85.42   -49.43
    5.26    -1.13    -3.41    -4.53   -49.43   135.58
```

Voigt's bound gives every grain the same strain. With A = C₁₁ + C₂₂ + C₃₃ = 107.9, B = C₁₂ + C₁₃ + C₂₃ = 33.7 and D = C₄₄ + C₅₅ + C₆₆ = 37.2 GPa, the bulk modulus is (A + 2B)/9 = 19.5 GPa and the shear modulus (A − B + 3D)/15 = 12.4 GPa. Reuss's bound gives every grain the same stress. The same sums of the compliance are A′ = 133.10, B′ = -36.60 and D′ = 318.74 per TPa, so the bulk modulus is 1/(A′ + 2B′) = 16.7 GPa and the shear modulus 15/(4A′ − 4B′ + 3D′) = 9.2 GPa.

Hill's means of the two bounds are K = 18.1 GPa and G = 10.8 GPa. Young's modulus is then 9KG/(3K + G) = 27.0 GPa, and Poisson's ratio (3K − 2G)/(6K + 2G) = 0.251. The universal index of anisotropy comes from the ratios of the bounds, as 5 × 12.395/9.174 + 19.487/16.693 − 6 = 1.92, where an isotropic solid has 0. The bounds are so far apart that the means are only a rough guide.

Pugh's ratio K/G is 1.68. The larger it is, the more easily the crystal shears for its resistance to compression.

### How it depends on direction

Written with four indices, C_ijkl is the entry of Voigt's matrix, and S_ijkl is that of the compliance above, halved for each of its two pairs of indices that is a shear. Along a unit vector n, Young's modulus is 1/(S_ijkl n_i n_j n_k n_l), and the linear compressibility, by which a pressure shortens that direction, is S_ijkk n_i n_j. The shear modulus and Poisson's ratio also depend on a second direction at right angles, so the table has their ranges. The squares of the three sound speeds are the eigenvalues of C_ijkl n_j n_l over the density. The directions are those of the conventional cell.

| direction | Young's modulus (GPa) | linear compressibility (1/TPa) | shear modulus (GPa) | Poisson's ratio | sound speeds (km/s) |
| --- | --- | --- | --- | --- | --- |
| [1 0 0] | 46.9 | 10.84 | 6.0 to 18.2 | 0.20 to 0.29 | 1.20, 2.08, 3.54 |
| [0 1 0] | 16.6 | 29.28 | 7.3 to 10.3 | 0.08 to 0.44 | 1.49, 1.74, 2.33 |
| [0 0 1] | 21.1 | 19.65 | 9.9 to 10.5 | 0.07 to 0.51 | 1.50, 1.82, 2.97 |
| [1 1 0] | 18.0 | 21.45 | 9.5 to 13.0 | 0.09 to 0.53 | 1.66, 1.75, 2.85 |
| [1 −1 0] | 19.2 | 20.73 | 9.2 to 13.0 | 0.10 to 0.51 | 1.65, 1.74, 2.90 |
| [1 0 1] | 18.4 | 19.41 | 10.6 to 12.8 | 0.13 to 0.51 | 1.53, 1.92, 2.90 |
| [1 0 −1] | 26.9 | 16.46 | 8.4 to 11.7 | 0.10 to 0.46 | 1.40, 1.88, 3.22 |
| [0 1 1] | 41.1 | 14.03 | 5.5 to 18.3 | 0.12 to 0.31 | 1.14, 2.08, 3.30 |
| [0 1 −1] | 18.2 | 30.25 | 6.2 to 9.8 | 0.04 to 0.41 | 1.33, 1.72, 2.36 |
| [1 1 1] | 41.6 | 14.03 | 5.3 to 17.9 | 0.12 to 0.30 | 1.12, 2.06, 3.31 |
| [1 1 −1] | 17.7 | 24.64 | 7.8 to 13.5 | 0.08 to 0.48 | 1.60, 1.77, 2.64 |
| [1 −1 1] | 17.1 | 29.89 | 7.5 to 8.7 | 0.11 to 0.37 | 1.50, 1.67, 2.32 |
| [1 −1 −1] | 43.8 | 13.04 | 5.8 to 17.4 | 0.17 to 0.26 | 1.18, 2.04, 3.40 |

Over all directions, given as Cartesian unit vectors, Young's modulus runs from 15.6 GPa along (0.26, -0.32, 0.91) to 47.7 GPa along (0.99, -0.09, -0.06), and the linear compressibility runs from 10.83 per TPa along (1.00, -0.01, 0.01) to 34.85 per TPa along (0.02, 0.85, -0.52). The shear modulus runs from 5.3 to 18.5 GPa, and Poisson's ratio from 0.03 to 0.55.

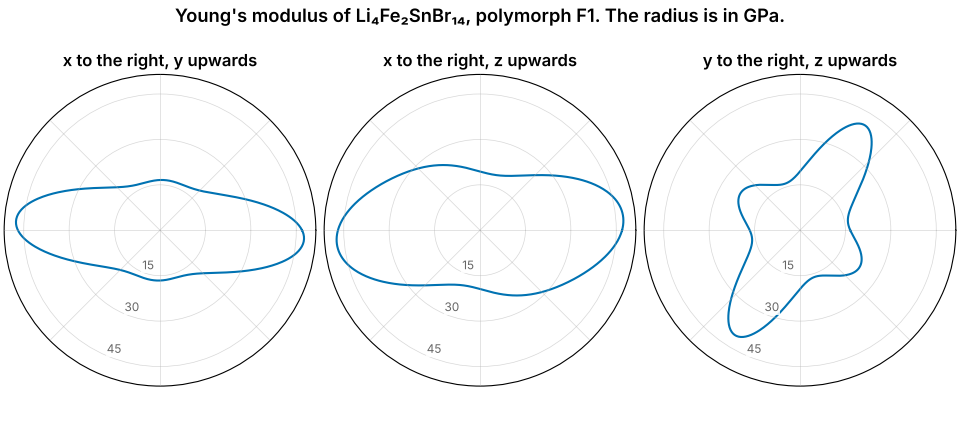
Young's modulus of polymorph F1 along each direction in the three Cartesian planes. An isotropic solid would give three equal circles. Over all directions, in these planes or not, it runs from 15.6 to 47.7 GPa.

### Sound and the Debye temperature

With the standard atomic masses, the cell's 1376.82 u in 541.68 Å³ make a density ρ of 4.221 g/cm³. In a polycrystal the longitudinal speed is √((K + 4G/3)/ρ) = 2.774 km/s and the transverse √(G/ρ) = 1.599 km/s. With these as v_l and v_t, Debye's mean speed is v = [(2/v_t³ + 1/v_l³)/3]^(−1/3) = 1.775 km/s. Averaging the single crystal's own 1/v³ over directions gives 1.697 km/s instead. With 21 atoms in the cell, Debye's wave number is k_D = (6π² N/V)^(1/3) = 1.3192 per Å, and the Debye temperature is ħ k_D v/k_B = 179 K. It governs the lattice's heat capacity at low temperatures, and ignores the optical branches.

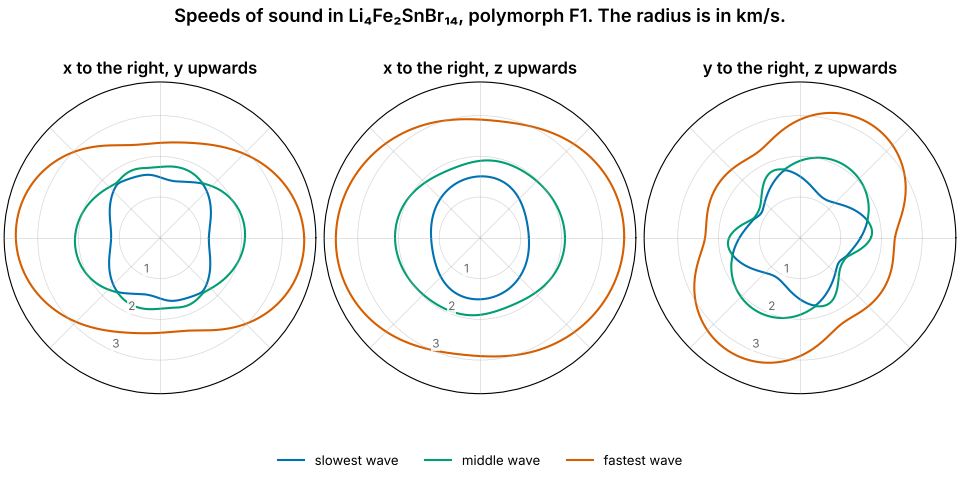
The phase speeds of the three sound waves of polymorph F1 along each direction in the three Cartesian planes. In these planes the slowest falls to 1.13 km/s, and the fastest reaches 3.54 km/s.

For error bars, the working above was repeated on 1,000 tensors. In each, every independent constant was shifted by a Gaussian draw with a standard deviation of 0.37 GPa. The noise in the pressure, 0.39 GPa, was drawn once for all the constants whose indices are both at most 3, and separately for each that has one such index. Half the range that holds the middle 68% of the results gives K = 18.1 ± 0.4 GPa, G = 10.8 ± 0.2 GPa, a Young's modulus of 27.0 ± 0.4 GPa, a Poisson's ratio of 0.251 ± 0.006, a longitudinal speed of 2.77 ± 0.02 km/s, a transverse speed of 1.60 ± 0.01 km/s and a Debye temperature of 179 ± 2 K. These leave out the uncertainty of Hill's mean itself, which the bounds put within ±1.4 GPa for K and ±1.6 GPa for G.

### Films

A film that is held to a substrate has an equal strain e in its plane and no stress on its faces. Its energy per volume is M e², where M is the plane's biaxial modulus, and its strain along the normal is proportional to e. The tensor gives these for the low-index planes:

| plane | biaxial modulus (GPa) | normal strain over e | energy at a misfit of 2% (meV/atom) |
| --- | --- | --- | --- |
| (1 0 0) | 36.9 | -0.41 | 2.4 |
| (0 1 0) | 38.9 | -0.93 | 2.5 |
| (0 0 1) | 36.4 | -0.83 | 2.3 |
| (1 1 0) | 35.7 | -0.68 | 2.3 |
| (1 0 1) | 35.5 | -0.63 | 2.3 |
| (1 0 −1) | 35.8 | -0.47 | 2.3 |
| (1 −1 0) | 35.6 | -0.75 | 2.3 |
| (0 1 1) | 37.1 | -0.75 | 2.4 |
| (0 1 −1) | 60.2 | -0.50 | 3.9 |
| (1 1 1) | 39.9 | -0.43 | 2.6 |
| (1 1 −1) | 32.0 | -0.90 | 2.1 |
| (1 −1 1) | 36.1 | -0.81 | 2.3 |
| (1 −1 −1) | 35.2 | -0.69 | 2.3 |

### How far to trust it

These are the constants of a perfect crystal at 0 K without vibrations. Warming usually softens a crystal, and pores soften a polycrystal much more. No error bar here covers the functional's own error.

## Compression and biaxial strain of Li4Fe2SnBr14, polymorph F1

The elastic constants hold for small strains. These calculations go further, to see how the crystal stiffens under pressure, which of its bonds give way, and what it would cost to hold it to a substrate. They also follow its gap.

The values are for this polymorph's structure F1-1.

### The set-up

The settings and the unstrained structure are those of the elastic constants: VASP with plane waves up to 600 eV and r²SCAN+rVV10 with a Hubbard U of 2.2 eV on Fe's d shell (fitted to HSE06's moment), in a cell of 21 atoms with a 3×3×2 k-mesh. There is no spin–orbit coupling. The spins are in the lowest collinear order that fits this cell. A larger cell may hold a lower one. Normal stresses first have the finite basis's offset taken off, which the strained cells put at 0.255 GPa, with tension positive, times the unstrained volume over the cell's own. The unstrained cell keeps a stress of 0.004 0.006 -0.001 0.002 0.003 0.001 GPa, with tension positive and in the order xx, yy, zz, yz, xz, xy. All pressures, stresses and energies here are counted from the unstrained cell's. A gap is the least over the k-mesh and the two k-points at which an earlier k-mesh had its band edges, so an edge that moved elsewhere, or to another k-point that was equivalent before the strain, would be missed. That earlier run had no U, so the true gap may be smaller even at rest. The k-points are in the calculated cell's reciprocal vectors. A relaxation starts from a guess in the open learned potential PET-OMat, as far as that stays near the start, and DFT takes it to forces under 10 meV/Å, or 20 after eight points. One that doesn't get there may end by repeating its best geometry. For each point the listings have VASP's last cycle, its energy in eV and its stress, and then the largest force. The stress is in kbar, in the order xx, yy, zz, xy, yz, zx, and is positive in compression, so a tenth of the mean of the first three is a pressure in GPa. The unstrained cell's last point was:

```
DAV:   5    -0.275379693317E+03   -0.52560E-07   -0.12340E-07  2700   0.641E-03
   1 F= -.27537969E+03 E0= -.27537969E+03  d E =-.451272E-85  mag=    10.0000
  in kB      -2.59002    -2.61150    -2.54609    -0.01025    -0.01889    -0.03169
```

The levels, in eV, are:

```
on the mesh  k = 0.0000 0.0000 0.0000  spin 2  highest filled 0.0409  lowest empty 1.8885
on the mesh  k = -0.3333 0.3333 0.5000  spin 2  highest filled -0.0972  lowest empty 1.8822
at an edge   k = 0.0000 -0.5000 0.5000  spin 1  highest filled 0.0135  lowest empty 2.6177
at an edge   k = 0.0000 0.0000 0.0000  spin 1  highest filled -0.0027  lowest empty 2.5296
at an edge   k = 0.0000 -0.5000 0.5000  spin 2  highest filled -0.0273  lowest empty 1.9101
at an edge   k = 0.0000 0.0000 0.0000  spin 2  highest filled 0.0409  lowest empty 1.8886
```

The gap is 1.8822 − 0.0409 = 1.8413 eV.

### Under pressure

At each pressure the cell and the atoms relax to the least enthalpy, E + PV. The cell keeps its atoms and whatever symmetry it has, so a transition that needs a larger or less symmetric one would not show. Space groups are those found within 0.01 Å.

At a target of -0.50 GPa the points were:

```
point 1
DAV:  23    -0.275350251249E+03    0.87235E-06   -0.37182E-07  2700   0.942E-03
   1 F= -.27535025E+03 E0= -.27535025E+03  d E =-.260279E-19  mag=    10.0000
  in kB      -7.31623    -7.47474    -7.22114     0.02333    -0.13569    -0.16576
  largest force 27.8 meV/Å
point 2
DAV:  14    -0.275330377866E+03   -0.91969E-06   -0.45111E-07  2535   0.126E-02
   1 F= -.27533038E+03 E0= -.27533038E+03  d E =-.543677E-18  mag=    10.0000
  in kB      -6.99998    -6.46327    -7.82766     0.18978     0.28970     0.51739
  largest force 194.6 meV/Å
point 3
DAV:  12    -0.275347559253E+03    0.35591E-06   -0.22244E-06  4110   0.179E-02
   1 F= -.27534756E+03 E0= -.27534756E+03  d E =-.543991E-15  mag=    10.0000
  in kB      -7.55045    -7.36131    -7.47716    -0.00698    -0.02489    -0.02151
  largest force 14.6 meV/Å
point 4
DAV:  12    -0.275345877302E+03    0.16303E-06   -0.43338E-07  2715   0.159E-02
   1 F= -.27534588E+03 E0= -.27534588E+03  d E =-.186186E-12  mag=    10.0000
  in kB      -7.58439    -7.56671    -7.41801     0.00931    -0.00156    -0.02117
  largest force 14.9 meV/Å
point 5
DAV:   8    -0.275346320306E+03   -0.33245E-06   -0.30710E-07  2850   0.134E-02
   1 F= -.27534632E+03 E0= -.27534632E+03  d E =-.155413E-11  mag=    10.0000
  in kB      -7.48312    -7.54783    -7.46953    -0.02193    -0.01213    -0.03370
  largest force 5.8 meV/Å
```

The last point's cell, positions and forces are:

```
  volume of cell :      561.41
      direct lattice vectors                 reciprocal lattice vectors
     6.565476088 -0.002912644 -0.000533282     0.152308254 -0.000197228 -0.043552144
     0.003543011 -7.442128278  0.046092515    -0.000059965 -0.134396335 -0.004220961
    -3.285625459  0.362391777-11.491956611    -0.000007308 -0.000539034 -0.087032292

 POSITION                                       TOTAL-FORCE (eV/Angst)
 -----------------------------------------------------------------------------------
      4.92312     -1.51202     -2.47174         0.004354     -0.002823     -0.002485
      1.64396     -2.50195     -4.02962         0.002662      0.005080     -0.000967
      1.63943     -4.58070     -7.41678        -0.002662     -0.005080      0.000967
     -1.63973     -5.57062     -8.97465        -0.004354      0.002823      0.002485
      1.64462     -6.52404    -10.53888        -0.001960      0.003628      0.000257
      1.63877     -0.55861     -0.90752         0.001960     -0.003628     -0.000257
      2.79970     -5.76212      0.02193        -0.001196     -0.000335      0.000184
      0.63896     -2.72144     -1.54787         0.001097      0.002067      0.000962
      6.08079     -6.66472     -1.44216        -0.001531     -0.000174     -0.001470
      3.86905     -3.83857     -3.32606         0.000058     -0.000021      0.001032
      2.64073     -0.16068     -3.12713        -0.000571      0.000110      0.001590
      0.48461     -4.84035     -4.92656        -0.000261     -0.000062      0.000857
     -0.56546     -1.26757     -4.93800        -0.000563     -0.000182      0.000208
      3.84885     -5.81508     -6.50840         0.000563      0.000182     -0.000208
      2.79879     -2.24230     -6.51984         0.000261      0.000062     -0.000857
      0.64266     -6.92197     -8.31927         0.000571     -0.000110     -0.001590
     -0.58566     -3.24408     -8.12034        -0.000058      0.000021     -0.001032
     -2.79739     -0.41793    -10.00423         0.001531      0.000174      0.001470
      2.64443     -4.36121     -9.89853        -0.001097     -0.002067     -0.000962
      0.48370     -1.32053    -11.46833         0.001196      0.000335     -0.000184
     -1.64104     -3.53987     -5.72293         0.000000     -0.000000      0.000000
 -----------------------------------------------------------------------------------
    total drift:                               -0.000000      0.000000     -0.000000
```

The levels, in eV, are:

```
on the mesh  k = 0.0000 0.3333 0.5000  spin 1  highest filled -0.2831  lowest empty 2.3243
on the mesh  k = -0.3333 0.3333 0.5000  spin 2  highest filled -0.3757  lowest empty 1.6122
at an edge   k = 0.0000 -0.5000 0.5000  spin 1  highest filled -0.2913  lowest empty 2.3297
at an edge   k = 0.0000 0.0000 0.0000  spin 1  highest filled -0.3359  lowest empty 2.2380
at an edge   k = 0.0000 -0.5000 0.5000  spin 2  highest filled -0.3180  lowest empty 1.6397
at an edge   k = 0.0000 0.0000 0.0000  spin 2  highest filled -0.2928  lowest empty 1.6213
```

The gap is 1.6122 − (-0.2831) = 1.8953 eV.

At a target of 0.50 GPa the points were:

```
point 1
DAV:  23    -0.275363708540E+03    0.94721E-06   -0.37769E-07  2685   0.113E-02
   1 F= -.27536371E+03 E0= -.27536371E+03  d E =-.402391E-13  mag=    10.0000
  in kB       2.11894     1.93798     2.06380    -0.08759    -0.13375    -0.02495
  largest force 19.1 meV/Å
point 2
DAV:  12    -0.275359814367E+03    0.49497E-07   -0.33927E-07  2790   0.145E-02
   1 F= -.27535981E+03 E0= -.27535981E+03  d E =-.631582E-12  mag=    10.0000
  in kB       2.22470     2.22842     2.00580    -0.04470     0.02758     0.04908
  largest force 36.0 meV/Å
point 3
DAV:  13    -0.275350976010E+03    0.97414E-06   -0.44218E-07  2805   0.154E-02
   1 F= -.27535098E+03 E0= -.27535098E+03  d E =-.143041E-11  mag=    10.0000
  in kB       2.50026     2.37944     2.77448    -0.11604     0.01733    -0.06974
  largest force 48.8 meV/Å
point 4
DAV:  12    -0.275357159759E+03    0.81909E-08   -0.25996E-07  2790   0.119E-02
   1 F= -.27535716E+03 E0= -.27535716E+03  d E =-.990136E-11  mag=    10.0000
  in kB       2.35403     2.29709     2.47531     0.06268     0.05708    -0.03768
  largest force 11.4 meV/Å
point 5
DAV:  11    -0.275358139078E+03    0.30917E-06   -0.34865E-07  2700   0.101E-02
   1 F= -.27535814E+03 E0= -.27535814E+03  d E =-.136710E-84  mag=    10.0000
  in kB       2.37416     2.32737     2.41406    -0.06226    -0.06082    -0.01300
  largest force 11.1 meV/Å
point 6
DAV:   7    -0.275358808285E+03   -0.10477E-05   -0.43074E-06  4965   0.198E-02
   1 F= -.27535881E+03 E0= -.27535881E+03  d E =-.134709E-83  mag=    10.0000
  in kB       2.18962     2.18284     2.22531    -0.04862    -0.08126    -0.03729
  largest force 15.4 meV/Å
point 7
DAV:   9    -0.275357691710E+03   -0.10257E-05   -0.60370E-07  2925   0.108E-02
   1 F= -.27535769E+03 E0= -.27535769E+03  d E =-.657604E-83  mag=    10.0000
  in kB       2.43911     2.47170     2.47487    -0.00345    -0.01399    -0.03908
  largest force 9.3 meV/Å
```

The last point's cell, positions and forces are:

```
  volume of cell :      527.22
      direct lattice vectors                 reciprocal lattice vectors
     6.493450429 -0.005485428  0.000161355     0.154002702  0.000316729 -0.044467167
     0.006480626 -7.211890546 -0.028924248    -0.000117053 -0.138648377 -0.002898617
    -3.250947009  0.238091950-11.257276961     0.000002508  0.000356245 -0.088824619

 POSITION                                       TOTAL-FORCE (eV/Angst)
 -----------------------------------------------------------------------------------
      4.87777     -1.49250     -2.42995        -0.002461     -0.001593     -0.000542
      1.63076     -2.45841     -3.98712        -0.008345      0.000610      0.004132
      1.61822     -4.52087     -7.29892         0.008345     -0.000610     -0.004132
     -1.62879     -5.48679     -8.85609         0.002461      0.001593      0.000542
      1.62727     -6.42672    -10.38525         0.000628      0.005070     -0.001105
      1.62171     -0.55257     -0.90079        -0.000628     -0.005070      0.001105
      2.76447     -5.52922     -0.05489         0.000774      0.000599     -0.000565
      0.62250     -2.70771     -1.54052        -0.000365     -0.001238     -0.000005
      6.00896     -6.43172     -1.51479         0.000060     -0.000565      0.000453
      3.82261     -3.78730     -3.25302        -0.000231     -0.000957     -0.000248
      2.62795     -0.15382     -3.10971         0.000800      0.000066     -0.000342
      0.49658     -4.78791     -4.84558        -0.000174     -0.000329     -0.000205
     -0.54760     -1.22214     -4.86743         0.000174     -0.000289      0.000480
      3.79658     -5.75715     -6.41861        -0.000174      0.000289     -0.000480
      2.75241     -2.19138     -6.44046         0.000174      0.000329      0.000205
      0.62103     -6.82546     -8.17633        -0.000800     -0.000066      0.000342
     -0.57363     -3.19198     -8.03302         0.000231      0.000957      0.000248
     -2.75998     -0.54757     -9.77125        -0.000060      0.000565     -0.000453
      2.62648     -4.27157     -9.74552         0.000365      0.001238      0.000005
      0.48452     -1.45007    -11.23115        -0.000774     -0.000599      0.000565
     -1.62223     -3.48690     -5.64310        -0.000000      0.000000      0.000000
 -----------------------------------------------------------------------------------
    total drift:                                0.000000     -0.000000      0.000000
```

The levels, in eV, are:

```
on the mesh  k = 0.0000 0.0000 0.0000  spin 2  highest filled 0.3012  lowest empty 2.0944
on the mesh  k = -0.3333 0.3333 0.5000  spin 2  highest filled 0.1191  lowest empty 2.0906
at an edge   k = 0.0000 -0.5000 0.5000  spin 1  highest filled 0.2538  lowest empty 2.8507
at an edge   k = 0.0000 0.0000 0.0000  spin 1  highest filled 0.2563  lowest empty 2.7680
at an edge   k = 0.0000 -0.5000 0.5000  spin 2  highest filled 0.1980  lowest empty 2.1185
at an edge   k = 0.0000 0.0000 0.0000  spin 2  highest filled 0.3012  lowest empty 2.0947
```

The gap is 2.0906 − 0.3012 = 1.7894 eV.

At a target of 1.50 GPa the points were:

```
point 1
DAV:  20    -0.274246051517E+03   -0.62389E-06   -0.14026E-06  3735   0.252E-02
   1 F= -.27424605E+03 E0= -.27424605E+03  d E =-.581984E-83  mag=    10.0000
  in kB      50.50018    48.98362    47.91556    -1.17384    -1.03132     0.62579
  largest force 1699.4 meV/Å
point 2
DAV:  16    -0.275169589287E+03   -0.38099E-06   -0.48303E-07  2655   0.121E-02
   1 F= -.27516959E+03 E0= -.27516959E+03  d E =-.205310E-11  mag=    10.0000
  in kB      16.31210    16.17252    17.15463     1.45936     0.80838    -0.79378
  largest force 174.5 meV/Å
point 3
DAV:  12    -0.275227642717E+03   -0.93900E-06   -0.14735E-06  3180   0.165E-02
   1 F= -.27522764E+03 E0= -.27522764E+03  d E =-.568045E-85  mag=    10.0000
  in kB      12.55838    12.38734    12.74532     0.11093     0.20191    -0.23097
  largest force 92.5 meV/Å
point 4
DAV:  12    -0.275232229733E+03   -0.71460E-06   -0.54244E-07  2985   0.998E-03
   1 F= -.27523223E+03 E0= -.27523223E+03  d E =-.182652E-81  mag=    10.0000
  in kB      11.79939    11.91827    11.86369     0.07211    -0.04455    -0.04134
  largest force 30.3 meV/Å
point 5
DAV:   7    -0.275229749106E+03   -0.94291E-06   -0.10206E-05  6525   0.202E-02
   1 F= -.27522975E+03 E0= -.27522975E+03  d E =-.261255E-81  mag=    10.0000
  in kB      12.30102    12.38267    12.37564     0.09152    -0.03943    -0.05845
  largest force 19.2 meV/Å
point 6
DAV:  10    -0.275232385843E+03    0.55673E-06   -0.39979E-07  2790   0.143E-02
   1 F= -.27523239E+03 E0= -.27523239E+03  d E =-.233356E-80  mag=    10.0000
  in kB      12.07292    12.07023    12.15790     0.03894    -0.00432    -0.04486
  largest force 14.6 meV/Å
point 7
DAV:   9    -0.275232414441E+03    0.35802E-06   -0.58056E-07  2940   0.139E-02
   1 F= -.27523241E+03 E0= -.27523241E+03  d E =-.380687E-80  mag=    10.0000
  in kB      12.10718    12.07628    12.20329    -0.02302     0.00136    -0.01440
  largest force 15.2 meV/Å
point 8
DAV:  11    -0.275230014651E+03   -0.65172E-06   -0.30550E-07  2880   0.102E-02
   1 F= -.27523001E+03 E0= -.27523001E+03  d E =-.793067E-78  mag=    10.0000
  in kB      12.21237    12.17923    12.24282    -0.02501    -0.02859    -0.02925
  largest force 3.7 meV/Å
```

The last point's cell, positions and forces are:

```
  volume of cell :      506.23
      direct lattice vectors                 reciprocal lattice vectors
     6.433915493 -0.005298665  0.000485780     0.155430153  0.000486152 -0.045064351
     0.006263278 -7.081495876 -0.054792397    -0.000116098 -0.141194467 -0.002421771
    -3.221648999  0.193201406-11.109612419     0.000007369  0.000696390 -0.090002167

 POSITION                                       TOTAL-FORCE (eV/Angst)
 -----------------------------------------------------------------------------------
      4.83970     -1.46551     -2.40555        -0.000091     -0.001864      0.003244
      1.61605     -2.44201     -3.94124        -0.000573      0.001490      0.000044
      1.60248     -4.45158     -7.22268         0.000573     -0.001490     -0.000044
     -1.62117     -5.42808     -8.75837         0.000091      0.001864     -0.003244
      1.61060     -6.34367    -10.26991        -0.001722      0.000224      0.002111
      1.60793     -0.54992     -0.89401         0.001722     -0.000224     -0.002111
      2.73161     -5.39775     -0.08171         0.000133      0.002166     -0.000275
      0.60636     -2.69794     -1.53099         0.000511     -0.000159      0.000316
      5.94838     -6.29753     -1.53860         0.000428      0.001294     -0.001189
      3.78630     -3.74751     -3.19719         0.000124     -0.000474      0.000288
      2.61464     -0.15161     -3.09552        -0.000687      0.000283     -0.000105
      0.50579     -4.74576     -4.78897         0.000023     -0.000152      0.000066
     -0.53210     -1.18803     -4.81158         0.000045      0.000282     -0.001251
      3.75063     -5.70557     -6.35234        -0.000045     -0.000282      0.001251
      2.71274     -2.14784     -6.37495        -0.000023      0.000152     -0.000066
      0.60389     -6.74199     -8.06840         0.000687     -0.000283      0.000105
     -0.56777     -3.14608     -7.96673        -0.000124      0.000474     -0.000288
     -2.72985     -0.59607     -9.62531        -0.000428     -0.001294      0.001189
      2.61217     -4.19565     -9.63293        -0.000511      0.000159     -0.000316
      0.48692     -1.49584    -11.08221        -0.000133     -0.002166      0.000275
     -1.60769     -3.44415     -5.58220         0.000000     -0.000000      0.000000
 -----------------------------------------------------------------------------------
    total drift:                               -0.000000     -0.000000     -0.000000
```

The levels, in eV, are:

```
on the mesh  k = 0.0000 0.0000 0.0000  spin 2  highest filled 0.7032  lowest empty 2.4185
at an edge   k = 0.0000 -0.5000 0.5000  spin 1  highest filled 0.6306  lowest empty 3.2164
at an edge   k = 0.0000 0.0000 0.0000  spin 1  highest filled 0.6543  lowest empty 3.1448
at an edge   k = 0.0000 -0.5000 0.5000  spin 2  highest filled 0.5495  lowest empty 2.4461
at an edge   k = 0.0000 0.0000 0.0000  spin 2  highest filled 0.7032  lowest empty 2.4185
```

The gap is 2.4185 − 0.7032 = 1.7153 eV.

At a target of 2.00 GPa the points were:

```
point 1
DAV:  20    -0.274110028416E+03   -0.61276E-06   -0.12536E-06  3690   0.270E-02
   1 F= -.27411003E+03 E0= -.27411003E+03  d E =-.126947E-18  mag=    10.0000
  in kB      56.24788    54.82474    53.86563    -1.33365    -1.22438     0.71433
  largest force 1717.2 meV/Å
point 2
DAV:  15    -0.275077417636E+03    0.79515E-06   -0.63385E-07  2895   0.147E-02
   1 F= -.27507742E+03 E0= -.27507742E+03  d E =-.332745E-12  mag=    10.0000
  in kB      19.76583    19.53516    20.84736     1.39262     1.06041    -0.68693
  largest force 173.8 meV/Å
point 3
DAV:  11    -0.275138390682E+03    0.72596E-06   -0.89991E-07  3285   0.154E-02
   1 F= -.27513839E+03 E0= -.27513839E+03  d E =-.508220E-11  mag=    10.0000
  in kB      17.32072    17.06491    17.28855     0.14918     0.19252    -0.17555
  largest force 79.1 meV/Å
point 4
DAV:  12    -0.275142592082E+03   -0.98656E-06   -0.44415E-07  2790   0.113E-02
   1 F= -.27514259E+03 E0= -.27514259E+03  d E =-.295946E-11  mag=    10.0000
  in kB      16.69418    16.89263    16.89138     0.05588    -0.10378    -0.12198
  largest force 24.9 meV/Å
point 5
DAV:  12    -0.275137315292E+03   -0.58971E-06   -0.39794E-07  2775   0.148E-02
   1 F= -.27513732E+03 E0= -.27513732E+03  d E =-.168070E-11  mag=    10.0000
  in kB      16.99064    17.16236    17.16364     0.08543    -0.06639    -0.02854
  largest force 16.2 meV/Å
point 6
DAV:   8    -0.275137089430E+03   -0.20037E-06   -0.85068E-07  2850   0.164E-02
   1 F= -.27513709E+03 E0= -.27513709E+03  d E =-.472374E-11  mag=    10.0000
  in kB      17.13221    17.14762    17.18561     0.03707    -0.02314     0.00141
  largest force 6.9 meV/Å
```

The last point's cell, positions and forces are:

```
  volume of cell :      497.73
      direct lattice vectors                 reciprocal lattice vectors
     6.406832725 -0.005884064  0.000225379     0.156085468  0.000555672 -0.045312808
     0.006944556 -7.031511484 -0.062306237    -0.000130514 -0.142196873 -0.002278494
    -3.207671035  0.179956029-11.047005336     0.000003921  0.000802016 -0.090510344

 POSITION                                       TOTAL-FORCE (eV/Angst)
 -----------------------------------------------------------------------------------
      4.81926     -1.45463     -2.39444        -0.003354     -0.003841      0.004658
      1.60871     -2.42943     -3.92153         0.002269      0.000324      0.001522
      1.59740     -4.42801     -7.18756        -0.002269     -0.000324     -0.001522
     -1.61316     -5.40281     -8.71465         0.003354      0.003841     -0.004658
      1.60514     -6.30990    -10.21785        -0.001058     -0.000108     -0.002176
      1.60097     -0.54754     -0.89124         0.001058      0.000108      0.002176
      2.71786     -5.34730     -0.08932        -0.000795     -0.001605      0.000122
      0.59929     -2.69223     -1.52663        -0.001717     -0.001181     -0.000216
      5.92124     -6.24648     -1.54607        -0.000454     -0.000133      0.001803
      3.76905     -3.72962     -3.17292        -0.000840     -0.001347     -0.000092
      2.60801     -0.14928     -3.08892         0.001050      0.000683     -0.000620
      0.51082     -4.72621     -4.76261        -0.000374      0.000472      0.001230
     -0.52620     -1.17268     -4.78668         0.000452      0.000054     -0.000236
      3.73231     -5.68476     -6.32241        -0.000452     -0.000054      0.000236
      2.69528     -2.13123     -6.34648         0.000374     -0.000472     -0.001230
      0.59810     -6.70816     -8.02016        -0.001050     -0.000683      0.000620
     -0.56295     -3.12782     -7.93616         0.000840      0.001347      0.000092
     -2.71514     -0.61096     -9.56302         0.000454      0.000133     -0.001803
      2.60682     -4.16521     -9.58245         0.001717      0.001181      0.000216
      0.48825     -1.51014    -11.01977         0.000795      0.001605     -0.000122
     -1.60036     -3.42578     -5.55466         0.000000     -0.000000     -0.000000
 -----------------------------------------------------------------------------------
    total drift:                               -0.000000      0.000000     -0.000000
```

The levels, in eV, are:

```
on the mesh  k = 0.0000 0.0000 0.0000  spin 2  highest filled 0.8738  lowest empty 2.5578
at an edge   k = 0.0000 -0.5000 0.5000  spin 1  highest filled 0.7934  lowest empty 3.3757
at an edge   k = 0.0000 0.0000 0.0000  spin 1  highest filled 0.8234  lowest empty 3.3107
at an edge   k = 0.0000 -0.5000 0.5000  spin 2  highest filled 0.7004  lowest empty 2.5872
at an edge   k = 0.0000 0.0000 0.0000  spin 2  highest filled 0.8739  lowest empty 2.5579
```

The gap is 2.5578 − 0.8739 = 1.6839 eV.

At a target of 4.00 GPa the points were:

```
point 1
DAV:  22    -0.273431655605E+03   -0.25971E-06   -0.53232E-07  3000   0.119E-02
   1 F= -.27343166E+03 E0= -.27343166E+03  d E =-.496661E-69  mag=    10.0000
  in kB      78.87213    78.37906    77.38318    -1.85474    -2.22961     0.63779
  largest force 1809.3 meV/Å
point 2
DAV:  18    -0.274663476787E+03   -0.10260E-05   -0.26121E-07  2745   0.943E-03
   1 F= -.27466348E+03 E0= -.27466348E+03  d E =-.848000E-81  mag=    10.0000
  in kB      34.18090    33.53368    34.75780     0.91274     0.82501    -0.37432
  largest force 185.7 meV/Å
point 3
DAV:  14    -0.274649038926E+03    0.10042E-05   -0.26323E-07  2745   0.100E-02
   1 F= -.27464904E+03 E0= -.27464904E+03  d E =-.174528E-84  mag=    10.0000
  in kB      36.33787    36.12718    36.48974     0.29187     0.09055    -0.28273
  largest force 74.0 meV/Å
point 4
DAV:  13    -0.274640042488E+03    0.99873E-06   -0.27551E-07  2760   0.116E-02
   1 F= -.27464004E+03 E0= -.27464004E+03  d E =-.136296E-82  mag=    10.0000
  in kB      37.13948    37.42691    37.28644     0.05847    -0.01819    -0.02209
  largest force 21.7 meV/Å
point 5
DAV:  11    -0.274643335708E+03   -0.64954E-06   -0.30790E-07  2925   0.117E-02
   1 F= -.27464334E+03 E0= -.27464334E+03  d E =-.194878E-80  mag=    10.0000
  in kB      37.11324    37.24839    37.20050     0.07142     0.02158    -0.06006
  largest force 10.5 meV/Å
point 6
DAV:   7    -0.274645515468E+03   -0.18767E-07   -0.37757E-06  4095   0.195E-02
   1 F= -.27464552E+03 E0= -.27464552E+03  d E =-.228244E-78  mag=    10.0000
  in kB      36.87684    36.88618    36.94396     0.00644    -0.01252    -0.03019
  largest force 5.2 meV/Å
```

The last point's cell, positions and forces are:

```
  volume of cell :      471.11
      direct lattice vectors                 reciprocal lattice vectors
     6.311979311 -0.004474949  0.000164846     0.158430564  0.000633190 -0.046165729
     0.005407633 -6.882819328 -0.075844109    -0.000102936 -0.145267116 -0.002020458
    -3.160041036  0.153042338-10.842462388     0.000003129  0.001016168 -0.092216540

 POSITION                                       TOTAL-FORCE (eV/Angst)
 -----------------------------------------------------------------------------------
      4.74446     -1.44147     -2.34720        -0.001173      0.004461     -0.000810
      1.58473     -2.38951     -3.86055        -0.000227     -0.001128      0.000013
      1.57262     -4.34474     -7.05759         0.000227      0.001128     -0.000013
     -1.58712     -5.29278     -8.57095         0.001173     -0.004461      0.000810
      1.58098     -6.19394    -10.04035         0.000505      0.004690      0.002237
      1.57636     -0.54031     -0.87779        -0.000505     -0.004690     -0.002237
      2.66499     -5.19731     -0.10724         0.002018      0.000571      0.000969
      0.57659     -2.67542     -1.50920        -0.001574      0.000022     -0.000822
      5.82012     -6.09754     -1.55831        -0.000252      0.000026     -0.000084
      3.70168     -3.67709     -3.09212        -0.000043      0.000121     -0.000379
      2.58619     -0.14678     -3.06331         0.000873      0.001303     -0.000558
      0.52466     -4.66042     -4.66837        -0.000102      0.000520     -0.000631
     -0.51115     -1.12432     -4.69378         0.000786      0.000062     -0.001643
      3.66850     -5.60993     -6.22436        -0.000786     -0.000062      0.001643
      2.63268     -2.07383     -6.24977         0.000102     -0.000520      0.000631
      0.57115     -6.58747     -7.85483        -0.000873     -0.001303      0.000558
     -0.54433     -3.05716     -7.82603         0.000043     -0.000121      0.000379
     -2.66278     -0.63671     -9.35983         0.000252     -0.000026      0.000084
      2.58075     -4.05883     -9.40894         0.001574     -0.000022      0.000822
      0.49236     -1.53694    -10.81090        -0.002018     -0.000571     -0.000969
     -1.57732     -3.36489     -5.45915        -0.000000      0.000000      0.000000
 -----------------------------------------------------------------------------------
    total drift:                               -0.000000     -0.000000      0.000000
```

The levels, in eV, are:

```
on the mesh  k = 0.0000 0.0000 0.0000  spin 2  highest filled 1.4454  lowest empty 3.0280
on the mesh  k = 0.3333 0.0000 0.5000  spin 2  highest filled 1.2540  lowest empty 3.0231
at an edge   k = 0.0000 -0.5000 0.5000  spin 1  highest filled 1.3506  lowest empty 3.9126
at an edge   k = 0.0000 0.0000 0.0000  spin 1  highest filled 1.3885  lowest empty 3.8775
at an edge   k = 0.0000 -0.5000 0.5000  spin 2  highest filled 1.2171  lowest empty 3.0625
at an edge   k = 0.0000 0.0000 0.0000  spin 2  highest filled 1.4454  lowest empty 3.0277
```

The gap is 3.0231 − 1.4454 = 1.5777 eV.

Together, the points are:

| pressure (GPa) | volume (Å³/atom) | energy (meV/atom) | a, b, c (Å) | space group | gap (eV) | cell's moment (μB) | largest atom's moment (μB) | Fe–Br (Å) | Li–Br (Å) | Sn–Br (Å) |
| --- | --- | --- | --- | --- | --- | --- | --- | --- | --- | --- |
| -0.501 | 26.734 | 1.59 | 6.5655, 7.4423, 11.9568 | P-1 | 1.895 | 10.00 | 4.04 | 2.5723 | 2.7211 | 2.6286 |
| 0.000 | 25.794 | 0.00 | 6.5281, 7.3039, 11.8225 | P-1 | 1.841 | 10.00 | 4.04 | 2.5667 | 2.7027 | 2.6244 |
| 0.511 | 25.106 | 1.05 | 6.4935, 7.2120, 11.7171 | P-1 | 1.789 | 10.00 | 4.03 | 2.5613 | 2.6864 | 2.6205 |
| 1.497 | 24.106 | 7.13 | 6.4339, 7.0817, 11.5658 | P-1 | 1.715 | 10.00 | 4.03 | 2.5516 | 2.6588 | 2.6133 |
| 1.996 | 23.701 | 11.55 | 6.4068, 7.0318, 11.5020 | P-1 | 1.684 | 10.00 | 4.02 | 2.5471 | 2.6464 | 2.6097 |
| 3.987 | 22.434 | 34.96 | 6.3120, 6.8832, 11.2921 | P-1 | 1.578 | 10.00 | 4.01 | 2.5303 | 2.6037 | 2.5967 |

By 3.99 GPa the crystal's lengths have changed by -4.55% on average, and its mean bond lengths by -1.42% for Fe–Br, -3.66% for Li–Br and -1.06% for Sn–Br. The columns of bonds follow the same pairs of atoms at every pressure, those that at rest are within 1.2 times an atom's nearest distance and under 1 Å longer than the sum of the covalent radii, or else under 1.1 times that sum, counting only a cation's distances to anions.

The Birch–Murnaghan equation of third order is P = (3K/2)(x⁷ − x⁵)[1 + (3/4)(K′ − 4)(x² − 1)], with x = (V₀/V)^(1/3). With V₀ held at 25.794 Å³/atom, a fit to 6 points gives K = 17.0 ± 0.3 GPa and K′ = 7.76 ± 0.31, where the error bars are the standard errors of the fit. It returns the pressures -0.528 0.000 0.510 1.487 1.980 3.995 GPa, and misses none by more than 0.027. The same equation fitted to the energies, with V₀ free, gives V₀ = 25.798 Å³/atom, K = 16.8 GPa and K′ = 8.19. A single crystal under pressure has the same stress everywhere, so K should equal Reuss's bound from the elastic tensor, which is 16.7 GPa.

The parabola through the three points nearest to zero pressure gives the gap a slope of -104.7 ± 8.4 meV/GPa. Against the logarithm of the volume the slope, which is the gap's deformation potential, is +1.74 ± 0.06 eV. The error bar is the largest change as further points join the fit.

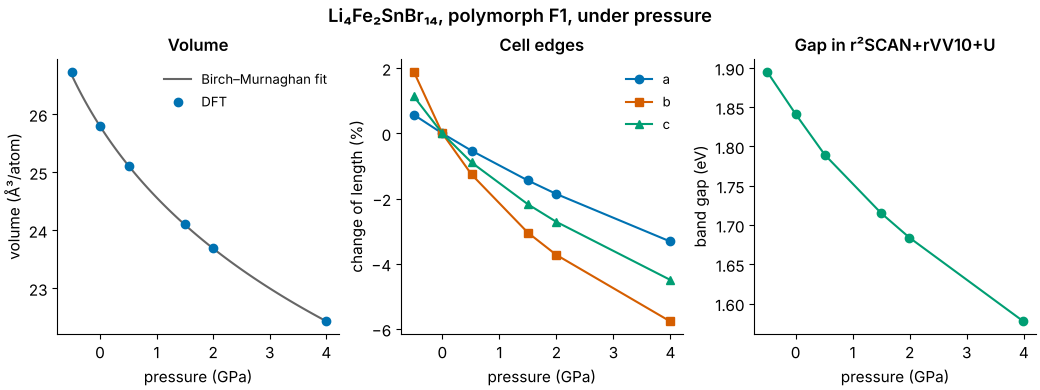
The volume of polymorph F1 against pressure (left), and the change in its cell's edges (middle) and its gap in DFT (right). That is the conventional P-1 cell of these runs, whose a, b and c at rest are 6.53, 7.30 and 11.82 Å. At 3.99 GPa the volume is 13.0% smaller than at rest.

### As a strained film

The (0 0 1) planes are the lattice's most widely spaced, with the normal (0.00, 0.00, 1.00), and are the one orientation tried for a film. That plane is stretched or squeezed equally in all directions, as a substrate would hold it, with a positive misfit for a stretch, while the atoms, the thickness and the tilt of the cell's third axis relax. The cell is bulk crystal, with no surface or interface.

At a misfit of -3.0% the points were:

```
point 1
DAV:  20    -0.274428280584E+03   -0.13183E-06   -0.18842E-06  4155   0.208E-02
   1 F= -.27442828E+03 E0= -.27442828E+03  d E =-.806731E-16  mag=    10.0000
  in kB      40.54366    36.97281    31.53645    -0.24934    -0.38429     0.75933
  largest force 1694.8 meV/Å
point 2
DAV:  15    -0.275227301638E+03   -0.14540E-06   -0.10859E-06  2820   0.168E-02
   1 F= -.27522730E+03 E0= -.27522730E+03  d E =-.364094E-15  mag=    10.0000
  in kB      17.69282     8.73322     2.26460     1.09493     1.11407    -1.63544
  largest force 155.2 meV/Å
point 3
DAV:  13    -0.275252465942E+03    0.72702E-06   -0.69321E-07  3135   0.180E-02
   1 F= -.27525247E+03 E0= -.27525247E+03  d E =-.675304E-11  mag=    10.0000
  in kB      14.66716     5.37905    -2.11478     0.69090     0.23057     0.07063
  largest force 80.3 meV/Å
point 4
DAV:  12    -0.275255697544E+03    0.97017E-06   -0.67364E-07  2805   0.149E-02
   1 F= -.27525570E+03 E0= -.27525570E+03  d E =-.351742E-81  mag=    10.0000
  in kB      14.54691     5.69573    -2.99299     0.20658    -0.06815    -0.03048
  largest force 35.7 meV/Å
point 5
DAV:  11    -0.275256004760E+03   -0.63596E-06   -0.46880E-07  2745   0.122E-02
   1 F= -.27525600E+03 E0= -.27525600E+03  d E =-.196748E-83  mag=    10.0000
  in kB      14.77921     5.79584    -2.73451     0.22493    -0.02607    -0.09241
  largest force 23.8 meV/Å
point 6
DAV:   8    -0.275255987379E+03   -0.39649E-07   -0.48483E-07  2850   0.142E-02
   1 F= -.27525599E+03 E0= -.27525599E+03  d E =-.118010E-82  mag=    10.0000
  in kB      14.87565     5.81401    -2.50426     0.28142     0.03710    -0.00343
  largest force 16.1 meV/Å
point 7
DAV:   7    -0.275255942940E+03   -0.89263E-06   -0.32749E-06  5100   0.185E-02
   1 F= -.27525594E+03 E0= -.27525594E+03  d E =-.137260E-83  mag=    10.0000
  in kB      14.60333     5.67398    -2.76368     0.18180    -0.00331     0.01886
  largest force 22.7 meV/Å
point 8
DAV:  10    -0.275256203320E+03   -0.72502E-06   -0.36107E-07  2850   0.137E-02
   1 F= -.27525620E+03 E0= -.27525620E+03  d E =-.584436E-83  mag=    10.0000
  in kB      14.77955     5.84063    -2.65639     0.18703    -0.02793    -0.02728
  largest force 5.2 meV/Å
```

The last point's cell, positions and forces are:

```
  volume of cell :      523.63
      direct lattice vectors                 reciprocal lattice vectors
     6.332202188 -0.004135616  0.010436991     0.157993996 -0.000089868 -0.043144616
     0.005076751 -7.084675726  0.033347942    -0.000085667 -0.141168433 -0.003962326
    -3.189085830  0.329742351-11.679001800     0.000140947 -0.000403169 -0.085673626

 POSITION                                       TOTAL-FORCE (eV/Angst)
 -----------------------------------------------------------------------------------
      4.75858     -1.44130     -2.50734         0.000096      0.000702     -0.000352
      1.57210     -2.37787     -4.08697         0.002659      0.004330     -0.000816
      1.57609     -4.38120     -7.54825        -0.002659     -0.004330      0.000816
     -1.61039     -5.31777     -9.12788        -0.000096     -0.000702      0.000352
      1.56572     -6.21855    -10.70964        -0.000396      0.002483      0.004424
      1.58248     -0.54052     -0.92558         0.000396     -0.002483     -0.004424
     -0.50512     -5.06432    -11.64069         0.002245      0.001233     -0.000482
      0.58474     -2.68247     -1.61577         0.003698      0.001017      0.000372
      5.84281     -6.26840     -1.44070         0.002237      0.001712     -0.000619
      3.71722     -3.71773     -3.40832        -0.000518      0.000228     -0.000594
      2.56590     -0.10221     -3.14229        -0.001915      0.000016      0.001900
      0.50494     -4.69413     -5.03568        -0.000019     -0.000260      0.001012
     -0.53861     -1.12392     -4.99023        -0.000806      0.001383      0.001039
      3.68680     -5.63515     -6.64499         0.000806     -0.001383     -0.001039
      2.64326     -2.06494     -6.59954         0.000019      0.000260     -0.001012
      0.58229     -6.65686     -8.49292         0.001915     -0.000016     -0.001900
     -0.56902     -3.04134     -8.22690         0.000518     -0.000228      0.000594
     -2.69462     -0.49067    -10.19451        -0.002237     -0.001712      0.000619
      2.56345     -4.07660    -10.01945        -0.003698     -0.001017     -0.000372
      3.65332     -1.69475      0.00547        -0.002245     -0.001233      0.000482
     -1.59200     -3.37747     -5.82283        -0.000000     -0.000000     -0.000000
 -----------------------------------------------------------------------------------
    total drift:                               -0.000000      0.000000      0.000000
```

The levels, in eV, are:

```
on the mesh  k = 0.0000 0.0000 0.0000  spin 2  highest filled 0.3931  lowest empty 2.1521
at an edge   k = 0.0000 -0.5000 0.5000  spin 1  highest filled 0.2999  lowest empty 2.9384
at an edge   k = 0.0000 0.0000 0.0000  spin 1  highest filled 0.3346  lowest empty 2.8386
at an edge   k = 0.0000 -0.5000 0.5000  spin 2  highest filled 0.2149  lowest empty 2.1801
at an edge   k = 0.0000 0.0000 0.0000  spin 2  highest filled 0.3931  lowest empty 2.1523
```

The gap is 2.1521 − 0.3931 = 1.7590 eV.

At a misfit of -1.5% the points were:

```
point 1
DAV:  23    -0.274523771409E+03    0.25437E-06   -0.43086E-07  2700   0.141E-02
   1 F= -.27452377E+03 E0= -.27452377E+03  d E =-.117323E-59  mag=    10.0000
  in kB      31.28444    33.40186    31.67421    -0.44840    -0.31254     0.25978
  largest force 1657.4 meV/Å
point 2
DAV:  17    -0.275318555569E+03    0.65650E-06   -0.53203E-07  2745   0.110E-02
   1 F= -.27531856E+03 E0= -.27531856E+03  d E =-.199268E-25  mag=    10.0000
  in kB       8.24416     3.29086     2.56108     1.91119     1.13348    -1.65611
  largest force 153.2 meV/Å
point 3
DAV:  13    -0.275347617690E+03   -0.36813E-07   -0.62322E-07  2865   0.144E-02
   1 F= -.27534762E+03 E0= -.27534762E+03  d E =-.418122E-15  mag=    10.0000
  in kB       5.22780     0.48144    -2.63357    -0.03015     0.27210    -0.21872
  largest force 59.5 meV/Å
point 4
DAV:  13    -0.275350054605E+03    0.64938E-07   -0.32869E-07  2715   0.115E-02
   1 F= -.27535005E+03 E0= -.27535005E+03  d E =-.814216E-13  mag=    10.0000
  in kB       5.52613     1.01835    -2.62732    -0.02107    -0.01902     0.09363
  largest force 31.2 meV/Å
point 5
DAV:  11    -0.275350487000E+03   -0.62545E-06   -0.64915E-07  2835   0.149E-02
   1 F= -.27535049E+03 E0= -.27535049E+03  d E =-.130412E-12  mag=    10.0000
  in kB       5.62846     1.15630    -2.57518    -0.11976    -0.05434    -0.08814
  largest force 9.2 meV/Å
```

The last point's cell, positions and forces are:

```
  volume of cell :      532.05
      direct lattice vectors                 reciprocal lattice vectors
     6.430128717 -0.004185616  0.006843321     0.155564412  0.000055610 -0.043686549
     0.005039701 -7.194315836  0.008788034    -0.000086708 -0.139003017 -0.003546881
    -3.231006971  0.295583388-11.504989028     0.000092466 -0.000106144 -0.086947508

 POSITION                                       TOTAL-FORCE (eV/Angst)
 -----------------------------------------------------------------------------------
      4.82970     -1.47444     -2.48341         0.009088      0.000652      0.000973
      1.61089     -2.43956     -4.04416        -0.001231      0.000550      0.002854
      1.59327     -4.46336     -7.44520         0.001231     -0.000550     -0.002854
     -1.62554     -5.42848     -9.00595        -0.009088     -0.000652     -0.000973
      1.59730     -6.35421    -10.57640        -0.001336      0.005987     -0.000104
      1.60686     -0.54871     -0.91296         0.001336     -0.005987      0.000104
      2.73274     -5.50785     -0.00189         0.000953      0.000895     -0.000564
      0.60732     -2.70001     -1.57895        -0.002305      0.003492      0.001943
      5.94414     -6.39785     -1.47079         0.002346      0.002143     -0.001287
      3.78133     -3.76852     -3.34138         0.000628     -0.004242     -0.001617
      2.60256     -0.13508     -3.12943        -0.000243      0.004615      0.002816
      0.49540     -4.76099     -4.95659        -0.000506     -0.000255     -0.000939
     -0.54303     -1.18946     -4.94591        -0.000133     -0.001126      0.003667
      3.74719     -5.71346     -6.54344         0.000133      0.001126     -0.003667
      2.70876     -2.14193     -6.53276         0.000506      0.000255      0.000939
      0.60160     -6.76784     -8.35993         0.000243     -0.004615     -0.002816
     -0.57717     -3.13440     -8.14797        -0.000628      0.004242      0.001617
     -2.73998     -0.50506    -10.01857        -0.002346     -0.002143      0.001287
      2.59684     -4.20290     -9.91041         0.002305     -0.003492     -0.001943
      0.47142     -1.39507    -11.48747        -0.000953     -0.000895      0.000564
     -1.61298     -3.44937     -5.74810         0.000000     -0.000000      0.000000
 -----------------------------------------------------------------------------------
    total drift:                                0.000000     -0.000000      0.000000
```

The levels, in eV, are:

```
on the mesh  k = 0.0000 0.0000 0.0000  spin 2  highest filled 0.2158  lowest empty 2.0274
on the mesh  k = -0.3333 0.3333 0.5000  spin 2  highest filled 0.0547  lowest empty 2.0267
at an edge   k = 0.0000 -0.5000 0.5000  spin 1  highest filled 0.1386  lowest empty 2.7805
at an edge   k = 0.0000 0.0000 0.0000  spin 1  highest filled 0.1631  lowest empty 2.6853
at an edge   k = 0.0000 -0.5000 0.5000  spin 2  highest filled 0.0860  lowest empty 2.0522
at an edge   k = 0.0000 0.0000 0.0000  spin 2  highest filled 0.2158  lowest empty 2.0274
```

The gap is 2.0267 − 0.2158 = 1.8109 eV.

At a misfit of +1.5% the points were:

```
point 1
DAV:  23    -0.275351453140E+03    0.12936E-06   -0.37861E-07  2580   0.102E-02
   1 F= -.27535145E+03 E0= -.27535145E+03  d E =-.206726E-14  mag=    10.0000
  in kB      -9.58481    -4.96093    -1.97432     0.63751    -0.03944    -0.20703
  largest force 38.2 meV/Å
point 2
DAV:  12    -0.275326046048E+03   -0.43652E-06   -0.39141E-06  4815   0.186E-02
   1 F= -.27532605E+03 E0= -.27532605E+03  d E =-.250840E-11  mag=    10.0000
  in kB      -9.03141    -4.37443    -2.96768    -0.02466     0.22168     0.58104
  largest force 241.4 meV/Å
point 3
DAV:  12    -0.275352564376E+03   -0.55221E-06   -0.32830E-06  4710   0.223E-02
   1 F= -.27535256E+03 E0= -.27535256E+03  d E =-.614951E-13  mag=    10.0000
  in kB      -9.90070    -5.27210    -2.65817     0.18717    -0.10383     0.00867
  largest force 38.0 meV/Å
point 4
DAV:  10    -0.275353114502E+03   -0.28360E-06   -0.46462E-06  4905   0.276E-02
   1 F= -.27535311E+03 E0= -.27535311E+03  d E =-.112057E-11  mag=    10.0000
  in kB      -9.86597    -5.13188    -2.68286     0.35561     0.01499    -0.03208
  largest force 18.1 meV/Å
point 5
DAV:  11    -0.275353177800E+03   -0.61628E-06   -0.12123E-06  3225   0.141E-02
   1 F= -.27535318E+03 E0= -.27535318E+03  d E =-.102608E-11  mag=    10.0000
  in kB      -9.82361    -5.09237    -2.47739     0.31829    -0.02286    -0.02531
  largest force 10.4 meV/Å
point 6
DAV:   8    -0.275353103911E+03   -0.30844E-06   -0.27370E-07  2925   0.132E-02
   1 F= -.27535310E+03 E0= -.27535310E+03  d E =-.115803E-11  mag=    10.0000
  in kB      -9.81098    -5.06617    -2.41714     0.34162    -0.02299    -0.04830
  largest force 14.5 meV/Å
point 7
DAV:   5    -0.275353200594E+03   -0.35412E-06   -0.10330E-05  7230   0.378E-02
   1 F= -.27535320E+03 E0= -.27535320E+03  d E =-.151059E-11  mag=    10.0000
  in kB      -9.76192    -5.03778    -2.26241     0.32801    -0.03110    -0.09854
  largest force 9.3 meV/Å
```

The last point's cell, positions and forces are:

```
  volume of cell :      551.18
      direct lattice vectors                 reciprocal lattice vectors
     6.625975463 -0.004310475 -0.008177120     0.150866465  0.000172985 -0.044422944
     0.005196663 -7.413421826 -0.011219582    -0.000091766 -0.134885614 -0.003255229
    -3.302991414  0.272934223-11.216353111    -0.000109895  0.000134798 -0.089119896

 POSITION                                       TOTAL-FORCE (eV/Angst)
 -----------------------------------------------------------------------------------
      4.97596     -1.52112     -2.42478         0.008789      0.001597     -0.002639
      1.65996     -2.52175     -3.96612         0.002750      0.002615     -0.003923
      1.66822     -4.62305     -7.26963        -0.002750     -0.002615      0.003923
     -1.64778     -5.62368     -8.81097        -0.008789     -0.001597      0.002639
      1.67367     -6.58466    -10.34067        -0.001191      0.003069     -0.002625
      1.65451     -0.56014     -0.89508         0.001191     -0.003069      0.002625
      2.82714     -5.73822     -0.05044         0.000256     -0.000926     -0.000671
      0.65776     -2.72773     -1.50713        -0.000044     -0.001915     -0.000636
      6.14004     -6.65484     -1.50802        -0.001614     -0.000742      0.000702
      3.91609     -3.84737     -3.23153         0.000806      0.001532     -0.000227
      2.66148     -0.18129     -3.10958        -0.001502      0.001931     -0.000709
      0.48889     -4.85798     -4.81256        -0.000107     -0.000180     -0.000982
     -0.56893     -1.29367     -4.85977         0.000946      0.000179     -0.001881
      3.89711     -5.85113     -6.37598        -0.000946     -0.000179      0.001881
      2.83929     -2.28682     -6.42319         0.000107      0.000180      0.000982
      0.66670     -6.96350     -8.12617         0.001502     -0.001931      0.000709
     -0.58791     -3.29743     -8.00422        -0.000806     -0.001532      0.000227
     -2.81186     -0.48996     -9.72773         0.001614      0.000742     -0.000702
      2.67042     -4.41707     -9.72862         0.000044      0.001915      0.000636
      0.50105     -1.40658    -11.18531        -0.000256      0.000926      0.000671
     -1.64890     -3.57024     -5.61379         0.000000      0.000000      0.000000
 -----------------------------------------------------------------------------------
    total drift:                               -0.000000      0.000000     -0.000000
```

The levels, in eV, are:

```
on the mesh  k = 0.0000 0.3333 0.5000  spin 1  highest filled -0.1004  lowest empty 2.4690
on the mesh  k = -0.3333 0.3333 0.5000  spin 2  highest filled -0.2172  lowest empty 1.7414
at an edge   k = 0.0000 -0.5000 0.5000  spin 1  highest filled -0.1003  lowest empty 2.4700
at an edge   k = 0.0000 0.0000 0.0000  spin 1  highest filled -0.1447  lowest empty 2.3891
at an edge   k = 0.0000 -0.5000 0.5000  spin 2  highest filled -0.1394  lowest empty 1.7707
at an edge   k = 0.0000 0.0000 0.0000  spin 2  highest filled -0.1071  lowest empty 1.7528
```

The gap is 1.7414 − (-0.1003) = 1.8417 eV.

At a misfit of +3.0% the points were:

```
point 1
DAV:  23    -0.275268738387E+03   -0.24723E-06   -0.26319E-07  2760   0.981E-03
   1 F= -.27526874E+03 E0= -.27526874E+03  d E =-.945802E-74  mag=    10.0000
  in kB     -15.12281    -6.15852    -0.91221     1.33448    -0.28034    -0.64360
  largest force 129.5 meV/Å
point 2
DAV:  14    -0.275266779907E+03    0.45506E-06   -0.16201E-06  3165   0.151E-02
   1 F= -.27526678E+03 E0= -.27526678E+03  d E =-.836841E-77  mag=    10.0000
  in kB     -14.99143    -5.55660    -2.53286     0.76219     0.12188     0.50585
  largest force 206.6 meV/Å
point 3
DAV:  13    -0.275281469645E+03    0.38941E-07   -0.60660E-07  2955   0.136E-02
   1 F= -.27528147E+03 E0= -.27528147E+03  d E =-.191014E-81  mag=    10.0000
  in kB     -16.01338    -6.91565    -2.53687     0.62781    -0.13550    -0.02049
  largest force 79.5 meV/Å
point 4
DAV:  10    -0.275281961588E+03    0.48679E-06   -0.92386E-06  5685   0.329E-02
   1 F= -.27528196E+03 E0= -.27528196E+03  d E =-.144440E-80  mag=    10.0000
  in kB     -15.97274    -6.71616    -2.65670     0.92279     0.13364     0.07973
  largest force 53.5 meV/Å
point 5
DAV:  12    -0.275282704060E+03   -0.61315E-06   -0.30071E-07  2790   0.123E-02
   1 F= -.27528270E+03 E0= -.27528270E+03  d E =-.170296E-82  mag=    10.0000
  in kB     -15.93124    -6.63842    -2.51186     0.71664    -0.02879    -0.00802
  largest force 7.3 meV/Å
```

The last point's cell, positions and forces are:

```
  volume of cell :      560.73
      direct lattice vectors                 reciprocal lattice vectors
     6.723907210 -0.004341476 -0.019062653     0.148596377  0.000211447 -0.044729835
     0.005304382 -7.522888041 -0.017940681    -0.000094817 -0.132920175 -0.003172103
    -3.334208873  0.266686625-11.075269165    -0.000255609  0.000214952 -0.090209132

 POSITION                                       TOTAL-FORCE (eV/Angst)
 -----------------------------------------------------------------------------------
      5.06036     -1.56291     -2.39591        -0.000255      0.000719      0.001275
      1.70330     -2.56536     -3.92223         0.002883      0.006275     -0.001905
      1.69171     -4.69518     -7.19004        -0.002883     -0.006275      0.001905
     -1.66536     -5.69763     -8.71636         0.000255     -0.000719     -0.001275
      1.71634     -6.69207    -10.22797        -0.006185     -0.002880     -0.000068
      1.67866     -0.56847     -0.88430         0.006185      0.002880      0.000068
      2.87159     -5.85456     -0.07571        -0.003618     -0.001521     -0.001520
      0.69221     -2.74878     -1.46598         0.002578      0.005579      0.002978
      6.23522     -6.79392     -1.52871        -0.005742      0.003983     -0.001955
      3.99360     -3.88836     -3.17572        -0.000378     -0.000929      0.001202
      2.68585     -0.21048     -3.10106        -0.000532     -0.001036      0.002627
      0.49036     -4.90011     -4.74275         0.000715     -0.000566     -0.001840
     -0.58200     -1.34627     -4.81593        -0.000284     -0.001067      0.002463
      3.97701     -5.91427     -6.29634         0.000284      0.001067     -0.002463
      2.90465     -2.36043     -6.36952        -0.000715      0.000566      0.001840
      0.70915     -7.05006     -8.01122         0.000532      0.001036     -0.002627
     -0.59860     -3.37219     -7.93655         0.000378      0.000929     -0.001202
     -2.84022     -0.46662     -9.58356         0.005742     -0.003983      0.001955
      2.70279     -4.51177     -9.64629        -0.002578     -0.005579     -0.002978
      0.52341     -1.40598    -11.03656         0.003618      0.001521      0.001520
     -1.66445     -3.62810     -5.54660        -0.000000      0.000000     -0.000000
 -----------------------------------------------------------------------------------
    total drift:                                0.000000      0.000000     -0.000000
```

The levels, in eV, are:

```
on the mesh  k = 0.0000 0.3333 0.5000  spin 1  highest filled -0.2175  lowest empty 2.3293
on the mesh  k = -0.3333 0.3333 0.5000  spin 2  highest filled -0.3229  lowest empty 1.6062
at an edge   k = 0.0000 -0.5000 0.5000  spin 1  highest filled -0.2088  lowest empty 2.3286
at an edge   k = 0.0000 0.0000 0.0000  spin 1  highest filled -0.2749  lowest empty 2.2544
at an edge   k = 0.0000 -0.5000 0.5000  spin 2  highest filled -0.2496  lowest empty 1.6378
at an edge   k = 0.0000 0.0000 0.0000  spin 2  highest filled -0.2382  lowest empty 1.6229
```

The gap is 1.6062 − (-0.2088) = 1.8150 eV.

The stress that the unstrained cell keeps does work on any strain, which would favour one sign. So the strain energy is the energy less V₀ σ₀:ε, where ε is the whole strain of the relaxed cell. Together, the points are:

| misfit (%) | energy (meV/atom) | strain energy (meV/atom) | from the elastic tensor (meV/atom) | mean tension in the plane (GPa) | strain along the normal (%) | space group | gap (eV) | cell's moment (μB) | largest atom's moment (μB) |
| --- | --- | --- | --- | --- | --- | --- | --- | --- | --- |
| -3.0 | 5.88 | 5.93 | 5.28 | -1.300 | 2.74 | P-1 | 1.759 | 10.00 | 4.03 |
| -1.5 | 1.39 | 1.41 | 1.32 | -0.604 | 1.24 | P-1 | 1.811 | 10.00 | 4.03 |
| 0.0 | 0.00 | 0.00 | 0.00 | 0.000 | 0.00 | P-1 | 1.841 | 10.00 | 4.04 |
| 1.5 | 1.26 | 1.24 | 1.32 | 0.484 | -1.23 | P-1 | 1.842 | 10.00 | 4.04 |
| 3.0 | 4.62 | 4.57 | 5.28 | 0.877 | -2.43 | P-1 | 1.815 | 10.00 | 4.04 |

The elastic tensor gives this plane a biaxial modulus M of 36.4 GPa, an energy of M e² per volume, and a strain along the normal of -0.83 e. The strain energies depart from that as the response stops being linear.

A strain can split a band edge or change which band it is, so the gap's slope is given for each side, from the unstrained point and the nearest other. For each 1% by which the misfit rises it is +20 ± 7 meV when squeezed and 0 ± 9 meV when stretched. The error bar is the change when the further point is used instead.

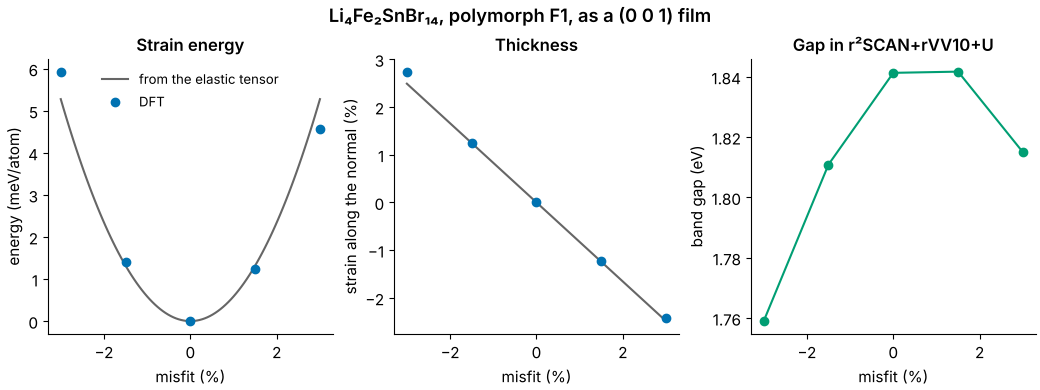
The strain energy of polymorph F1 when its (0 0 1) plane is stretched or squeezed equally in all directions (left), and its strain along the normal (middle) and its gap in DFT (right). The grey lines are what the elastic tensor predicts.

### How far to trust it

The error bars are those of the fits, and leave out the functional's error and the effect of temperature. These runs follow this polymorph alone, in its own cell and symmetry, so they would miss most transitions. These gaps are those of r²SCAN+rVV10+U, which are usually too small, so their changes mean more than their sizes.

## Ideal strength of Li4Fe2SnBr14, polymorph F1

The ideal strength is the highest stress that a perfect crystal bears before it gives way. A real one fails at its flaws far sooner, but the ideal strength sets the limit, and shows which bonds go first and whether shear or tension is the easier way to fail.

The values are for this polymorph's structure F1-1.

The settings and the unstrained structure are those of the elastic constants: VASP with plane waves up to 600 eV and r²SCAN+rVV10 with a Hubbard U of 2.2 eV on Fe's d shell (fitted to HSE06's moment), in a cell of 21 atoms with a 3×3×2 k-mesh. There is no spin–orbit coupling. The spins are in the lowest collinear order that fits this cell. A larger cell may hold a lower one. A load is applied in steps, each to the last one's relaxed cell. One strain is imposed, and the other five and the atoms relax until those stresses match the unstrained cell's, to forces under 10 meV/Å, or 20 after eight points. A relaxation starts from a guess in the open learned potential PET-OMat, where that stays near the start. That guess could break a bond too soon, so where the stress falls by over 3% straight after its highest, the step is done again without it. A load ends once its stress has fallen by about 2% from its highest, or after twelve steps, or at a step that doesn't settle. So only the first peak is found, which may be a slip or a change of structure rather than a fracture. The first pull is across the most widely spaced planes. The shear slides the most widely spaced planes along their shortest repeat, in one sense only. The cell keeps whatever symmetry the load leaves it, so a weaker way of failing that breaks that symmetry, or needs a larger cell, would be missed. The numbers of k-points and of points in the Fourier grids stay as they were, so along a stretch the k-mesh gets finer and the grids coarser.

For each point the listings have VASP's last cycle, its energy in eV and its stress, and then the largest force. The stress is in kbar, in the order xx, yy, zz, xy, yz, zx, and is positive in compression. In the tables it is multiplied by −0.1 and resolved on the load. It is the true stress, and the strain is the engineering one. Normal stresses first have the finite basis's offset taken off, which is 0.255 GPa, with tension positive, times the unstrained volume over the cell's own. The unstrained cell keeps a stress of 0.004 0.006 -0.001 0.002 0.003 0.001 GPa, with tension positive and in the order xx, yy, zz, yz, xz, xy. Indices are the conventional cell's, and Cartesian directions refer to the frame that has x along a and y along b. The unstrained cell's last point was:

```
DAV:   5    -0.275379693317E+03   -0.52560E-07   -0.12340E-07  2700   0.641E-03
   1 F= -.27537969E+03 E0= -.27537969E+03  d E =-.451272E-85  mag=    10.0000
  in kB      -2.59002    -2.61150    -2.54609    -0.01025    -0.01889    -0.03169
```

Gaps are followed on the k-mesh alone, whose points are in the calculated cell's reciprocal vectors, so the true one may be smaller.

The levels, in eV, are:

```
on the mesh  k = 0.0000 0.0000 0.0000  spin 2  highest filled 0.0409  lowest empty 1.8885
on the mesh  k = -0.3333 0.3333 0.5000  spin 2  highest filled -0.0972  lowest empty 1.8822
```

The gap is 1.8822 − 0.0409 = 1.8413 eV.

### The pull across (0 0 1)

In Cartesian axes the pull is along (0.00, 0.00, 1.00). Each step adds a strain of 3% to the last cell. At step 2 the stress fell when the relaxation started from the guess, so that run is set aside, and from that step on the listings are of runs without one.

Step 1:

```
point 1
DAV:  23    -0.275351983972E+03    0.55471E-06   -0.28834E-07  2715   0.875E-03
   1 F= -.27535198E+03 E0= -.27535198E+03  d E =-.125773E-17  mag=    10.0000
  in kB      -2.44765    -2.45177    -6.17612    -0.17598     0.16405     0.00362
  largest force 19.5 meV/Å
point 2
DAV:  12    -0.275351227427E+03   -0.10345E-06   -0.24042E-06  3570   0.186E-02
   1 F= -.27535123E+03 E0= -.27535123E+03  d E =-.479922E-17  mag=    10.0000
  in kB      -2.40203    -2.01517    -7.46720     0.05374     0.05606     0.09177
  largest force 60.8 meV/Å
point 3
DAV:  12    -0.275350933500E+03    0.14848E-07   -0.86340E-07  3270   0.165E-02
   1 F= -.27535093E+03 E0= -.27535093E+03  d E =-.285395E-15  mag=    10.0000
  in kB      -2.50203    -2.70206    -8.00900    -0.04392    -0.29921    -0.20121
  largest force 51.7 meV/Å
point 4
DAV:  11    -0.275353428943E+03   -0.99294E-06   -0.24556E-06  3315   0.340E-02
   1 F= -.27535343E+03 E0= -.27535343E+03  d E =-.347814E-16  mag=    10.0000
  in kB      -2.68172    -2.60423    -7.39598     0.03397    -0.04167    -0.06568
  largest force 22.0 meV/Å
point 5
DAV:   8    -0.275353346322E+03    0.59576E-06   -0.13240E-06  3870   0.238E-02
   1 F= -.27535335E+03 E0= -.27535335E+03  d E =-.146722E-14  mag=    10.0000
  in kB      -2.53224    -2.59801    -7.36388    -0.00912    -0.05659    -0.02531
  largest force 17.6 meV/Å
point 6
DAV:   9    -0.275353259857E+03   -0.67071E-06   -0.11363E-06  3030   0.115E-02
   1 F= -.27535326E+03 E0= -.27535326E+03  d E =-.260347E-13  mag=    10.0000
  in kB      -2.53731    -2.61337    -7.25196    -0.02802     0.01070     0.00062
  largest force 13.6 meV/Å
point 7
DAV:   8    -0.275353537544E+03   -0.96714E-06   -0.99555E-07  3060   0.179E-02
   1 F= -.27535354E+03 E0= -.27535354E+03  d E =-.128487E-12  mag=    10.0000
  in kB      -2.55267    -2.49906    -7.19234    -0.00850    -0.02502    -0.04764
  largest force 14.5 meV/Å
point 8
DAV:   7    -0.275353480261E+03    0.97519E-06   -0.25274E-06  4035   0.167E-02
   1 F= -.27535348E+03 E0= -.27535348E+03  d E =-.311765E-12  mag=    10.0000
  in kB      -2.63057    -2.63278    -7.31059     0.00243    -0.04184    -0.05719
  largest force 13.6 meV/Å
point 9
DAV:   7    -0.275353570244E+03   -0.14162E-06   -0.46989E-06  5235   0.169E-02
   1 F= -.27535357E+03 E0= -.27535357E+03  d E =-.882141E-12  mag=    10.0000
  in kB      -2.46362    -2.47181    -7.14777    -0.01804    -0.03017    -0.03203
  largest force 9.2 meV/Å
```

The last point's cell, positions and forces are:

```
  volume of cell :      548.91
      direct lattice vectors                 reciprocal lattice vectors
     6.510844018  0.018529177 -0.006086235     0.153552650 -0.000914161 -0.042650894
    -0.020404211 -7.206068439  0.080992115     0.000390543 -0.138827685 -0.004862622
    -3.247740564  0.400712534-11.701173057    -0.000077165 -0.000960449 -0.085472990

 POSITION                                       TOTAL-FORCE (eV/Angst)
 -----------------------------------------------------------------------------------
      4.88210     -1.43762     -2.51169         0.000707      0.002378      0.008823
      1.61965     -2.40269     -4.08692         0.001881      0.003800      0.002540
      1.62305     -4.38414     -7.53935        -0.001881     -0.003800     -0.002540
     -1.63941     -5.34921     -9.11458        -0.000707     -0.002378     -0.008823
      1.61702     -6.24891    -10.70490         0.001190     -0.001229     -0.002612
      1.62567     -0.53792     -0.92137        -0.001190      0.001229      0.002612
     -0.50124     -5.11419    -11.61910        -0.001838     -0.000365     -0.000855
      0.62371     -2.68448     -1.60430        -0.000834     -0.000554     -0.000719
      5.99534     -6.38042     -1.40156         0.000820     -0.001227     -0.000055
      3.83402     -3.73140     -3.41932        -0.000070     -0.000514      0.000058
      2.61578     -0.09742     -3.13694         0.000261      0.000825     -0.000820
      0.49070     -4.71138     -5.03830         0.000495      0.000333     -0.000250
     -0.56501     -1.15102     -4.97593         0.000630      0.000003      0.000433
      3.80771     -5.63580     -6.65033        -0.000630     -0.000003     -0.000433
      2.75200     -2.07544     -6.58797        -0.000495     -0.000333      0.000250
      0.62692     -6.68940     -8.48933        -0.000261     -0.000825      0.000820
     -0.59132     -3.05543     -8.20695         0.000070      0.000514     -0.000058
     -2.75264     -0.40641    -10.22470        -0.000820      0.001227      0.000055
      2.61899     -4.10235    -10.02197         0.000834      0.000554      0.000719
      3.74394     -1.67263     -0.00716         0.001838      0.000365      0.000855
     -1.63407     -3.40268     -5.81009         0.000000      0.000000      0.000000
 -----------------------------------------------------------------------------------
    total drift:                                0.000000     -0.000000      0.000000
```

The levels, in eV, are:

```
on the mesh  k = 0.0000 0.0000 0.0000  spin 2  highest filled -0.0697  lowest empty 1.7898
on the mesh  k = -0.3333 0.3333 0.5000  spin 2  highest filled -0.2005  lowest empty 1.7813
```

The gap is 1.7813 − (-0.0697) = 1.8510 eV.

Step 2:

```
point 1
DAV:  23    -0.275204864108E+03   -0.89926E-06   -0.32623E-07  2700   0.104E-02
   1 F= -.27520486E+03 E0= -.27520486E+03  d E =-.128165E-80  mag=    10.0000
  in kB      -9.65225    -8.85065   -25.71586    -0.13573    -0.05072     0.51185
  largest force 354.6 meV/Å
point 2
DAV:  13    -0.275289516930E+03    0.36585E-06   -0.48428E-07  2940   0.141E-02
   1 F= -.27528952E+03 E0= -.27528952E+03  d E =-.232894E-19  mag=    10.0000
  in kB      -2.32283    -2.88360    -9.65175     0.56658    -1.14260    -0.63282
  largest force 59.3 meV/Å
point 3
DAV:  11    -0.275298857019E+03    0.43837E-06   -0.77852E-06  6345   0.226E-02
   1 F= -.27529886E+03 E0= -.27529886E+03  d E =-.254495E-19  mag=    10.0000
  in kB      -2.26635    -1.91618    -7.82921     0.50800     0.20074     0.10906
  largest force 39.2 meV/Å
point 4
DAV:  14    -0.275279041213E+03    0.54127E-06   -0.80283E-07  2850   0.145E-02
   1 F= -.27527904E+03 E0= -.27527904E+03  d E =-.237409E-18  mag=    10.0000
  in kB      -2.21939    -2.47025    -5.64239    -0.52031     0.30942     0.10013
  largest force 290.4 meV/Å
point 5
DAV:  14    -0.275300989836E+03   -0.10989E-07   -0.73038E-07  2700   0.145E-02
   1 F= -.27530099E+03 E0= -.27530099E+03  d E =-.659454E-18  mag=    10.0000
  in kB      -2.57345    -2.92485    -7.77325    -0.14069    -0.00780     0.07128
  largest force 44.6 meV/Å
point 6
DAV:  12    -0.275301996127E+03    0.41908E-06   -0.65700E-07  2745   0.155E-02
   1 F= -.27530200E+03 E0= -.27530200E+03  d E =-.109062E-17  mag=    10.0000
  in kB      -2.79271    -2.68475    -6.86976     0.07081     0.07177    -0.09382
  largest force 22.8 meV/Å
point 7
DAV:  11    -0.275302241898E+03   -0.14147E-06   -0.53608E-07  2730   0.136E-02
   1 F= -.27530224E+03 E0= -.27530224E+03  d E =-.383080E-17  mag=    10.0000
  in kB      -2.52967    -2.39034    -6.51080     0.03124     0.00284    -0.01452
  largest force 9.7 meV/Å
point 8
DAV:   9    -0.275302267195E+03   -0.20151E-06   -0.14125E-06  3525   0.161E-02
   1 F= -.27530227E+03 E0= -.27530227E+03  d E =-.243942E-16  mag=    10.0000
  in kB      -2.38042    -2.47999    -6.69269    -0.02136     0.03077    -0.00403
  largest force 10.8 meV/Å
point 9
DAV:  10    -0.275302389347E+03    0.48530E-06   -0.29057E-07  2820   0.106E-02
   1 F= -.27530239E+03 E0= -.27530239E+03  d E =-.729302E-16  mag=    10.0000
  in kB      -2.55120    -2.62005    -6.71217    -0.02736     0.04561    -0.00199
  largest force 5.3 meV/Å
```

The last point's cell, positions and forces are:

```
  volume of cell :      554.31
      direct lattice vectors                 reciprocal lattice vectors
     6.516152627  0.137887154 -0.063686088     0.153172401 -0.004738899 -0.040176623
    -0.153491951 -7.068624751  0.248571683     0.002923258 -0.141812997 -0.007942021
    -3.137331267  0.609210541-12.032856668    -0.000750305 -0.002904455 -0.083057207

 POSITION                                       TOTAL-FORCE (eV/Angst)
 -----------------------------------------------------------------------------------
      4.88911     -1.28077     -2.57685        -0.001017     -0.002576      0.000270
      1.61400     -2.24333     -4.15877        -0.000318      0.000234      0.005257
      1.61133     -4.07819     -7.68920         0.000318     -0.000234     -0.005257
     -1.66378     -5.04076     -9.27113         0.001017      0.002576     -0.000270
      1.59863     -5.83942    -10.90112         0.002190     -0.000318     -0.001363
      1.62670     -0.48211     -0.94685        -0.002190      0.000318      0.001363
     -0.54858     -4.71851    -11.75845        -0.000471     -0.001652     -0.001825
      0.65158     -2.62795     -1.67626        -0.001577     -0.000447      0.001190
      5.83693     -6.09335     -1.26429        -0.000039     -0.000902      0.004232
      3.85846     -3.56053     -3.56638        -0.000186     -0.000013     -0.001781
      2.58500      0.04634     -3.15313         0.002155      0.000241     -0.000757
      0.51193     -4.52542     -5.19147         0.001727      0.001854     -0.000250
     -0.60746     -0.99688     -4.97589         0.000508     -0.001693      0.000325
      3.83279     -5.32465     -6.87208        -0.000508      0.001693     -0.000325
      2.71340     -1.79611     -6.65650        -0.001727     -0.001854      0.000250
      0.64033     -6.36787     -8.69484        -0.002155     -0.000241      0.000757
     -0.63313     -2.76100     -8.28159         0.000186      0.000013      0.001781
     -2.61161     -0.22817    -10.58368         0.000039      0.000902     -0.004232
      2.57375     -3.69358    -10.17171         0.001577      0.000447     -0.001190
      3.77391     -1.60302     -0.08952         0.000471      0.001652      0.001825
     -1.64541     -3.22971     -5.89214         0.000000      0.000000     -0.000000
 -----------------------------------------------------------------------------------
    total drift:                                0.000000     -0.000000      0.000000
```

The levels, in eV, are:

```
on the mesh  k = 0.0000 0.0000 0.5000  spin 1  highest filled -0.1501  lowest empty 2.4312
on the mesh  k = -0.3333 0.3333 0.5000  spin 2  highest filled -0.2774  lowest empty 1.7030
```

The gap is 1.7030 − (-0.1501) = 1.8531 eV.

The table follows the longest of each kind of bond that the unstrained crystal has, which are the contacts within 1.2 times an atom's nearest distance and under 1 Å longer than the sum of the covalent radii, or else under 1.1 times that sum, counting only a cation's distances to anions. Together, the steps are:

| strain (%) | stress (GPa) | energy (meV/atom) | volume (Å³/atom) | space group | gap on the mesh (eV) | cell's moment (μB) | largest atom's moment (μB) | longest Fe–Br (Å) | longest Li–Br (Å) | longest Sn–Br (Å) |
| --- | --- | --- | --- | --- | --- | --- | --- | --- | --- | --- |
| 0.00 | -0.001 | 0.00 | 25.794 | P-1 | 1.841 | 10.00 | 4.04 | 2.664 | 2.738 | 2.631 |
| 3.00 | 0.463 | 1.24 | 26.139 | P-1 | 1.851 | 10.00 | 4.04 | 2.669 | 2.765 | 2.637 |
| 6.11 | 0.422 | 3.68 | 26.396 | P-1 | 1.853 | 10.00 | 4.04 | 2.671 | 2.765 | 2.637 |

In the relaxed steps the other five stresses stay within 0.011 GPa of the unstrained cell's. The first step's rise in stress over its strain is 15.5 GPa, where the elastic tensor, calculated separately, gives 19.4 for a very small one. The work of a step is the mean of stress times volume at its two ends, times its logarithmic strain, summed over the components. Up to step 1 that comes to 1.1 meV per atom, against a rise in energy of 1.2.

The highest stress is 0.46 GPa, at step 1, so the peak lies at a strain between 0.0 and 6.1%. If the curve bends downwards, no step rises by more than the one before it, so the peak is at most 2 × 0.463 − (-0.001) = 0.93 GPa. The strength is then 0.46 to 0.93 GPa. At step 2 the bond that has stretched most in proportion, which need not be the longest, is Li–Br, from 2.74 Å at rest to 2.77.

### The pull along [0 1 0]

In Cartesian axes the pull is along (0.00, 1.00, 0.00). Each step adds a strain of 3% to the last cell. At step 3 the stress fell when the relaxation started from the guess, so that run is set aside, and from that step on the listings are of runs without one.

Step 1:

```
point 1
DAV:  23    -0.275353853516E+03   -0.21182E-07   -0.36692E-07  2655   0.102E-02
   1 F= -.27535385E+03 E0= -.27535385E+03  d E =-.912438E-16  mag=    10.0000
  in kB      -2.61544    -6.36282    -2.25746    -0.16197    -0.33856    -0.12955
  largest force 72.9 meV/Å
point 2
DAV:  14    -0.275331307294E+03    0.96839E-06   -0.70444E-07  2670   0.140E-02
   1 F= -.27533131E+03 E0= -.27533131E+03  d E =-.492523E-18  mag=    10.0000
  in kB      -1.83884    -5.22048    -3.35793     0.32109     0.45613     0.80275
  largest force 256.8 meV/Å
point 3
DAV:  12    -0.275358683004E+03   -0.78427E-06   -0.24954E-06  4305   0.215E-02
   1 F= -.27535868E+03 E0= -.27535868E+03  d E =-.720725E-17  mag=    10.0000
  in kB      -2.77692    -6.21159    -2.61197    -0.03497    -0.00387    -0.10912
  largest force 31.3 meV/Å
point 4
DAV:  11    -0.275359004324E+03   -0.31889E-06   -0.24802E-06  3765   0.129E-02
   1 F= -.27535900E+03 E0= -.27535900E+03  d E =-.910542E-16  mag=    10.0000
  in kB      -2.66260    -5.96288    -2.59549     0.05662     0.00637    -0.02453
  largest force 27.0 meV/Å
point 5
DAV:   8    -0.275359431892E+03   -0.36342E-06   -0.10311E-06  3585   0.174E-02
   1 F= -.27535943E+03 E0= -.27535943E+03  d E =-.652156E-16  mag=    10.0000
  in kB      -2.58020    -6.08441    -2.55167     0.00771    -0.02864    -0.03266
  largest force 12.8 meV/Å
point 6
DAV:  10    -0.275358902265E+03   -0.73310E-06   -0.77194E-07  2580   0.176E-02
   1 F= -.27535890E+03 E0= -.27535890E+03  d E =-.326162E-15  mag=    10.0000
  in kB      -2.42457    -5.86325    -2.38734     0.02047     0.03164     0.06548
  largest force 23.3 meV/Å
point 7
DAV:  10    -0.275359346852E+03    0.38619E-07   -0.52329E-07  3030   0.142E-02
   1 F= -.27535935E+03 E0= -.27535935E+03  d E =-.253675E-14  mag=    10.0000
  in kB      -2.49905    -6.01939    -2.48019    -0.01068    -0.03875    -0.04085
  largest force 22.0 meV/Å
point 8
DAV:   8    -0.275359415778E+03    0.56025E-06   -0.60992E-07  2865   0.146E-02
   1 F= -.27535942E+03 E0= -.27535942E+03  d E =-.424439E-13  mag=    10.0000
  in kB      -2.56118    -5.96823    -2.48049     0.00936    -0.00559    -0.03607
  largest force 8.6 meV/Å
```

The last point's cell, positions and forces are:

```
  volume of cell :      549.12
      direct lattice vectors                 reciprocal lattice vectors
     6.517854012  0.017303683 -0.020105344     0.153289006 -0.000252799 -0.044217548
    -0.019832137 -7.522911724 -0.025742378     0.000343606 -0.132917881 -0.003003880
    -3.226931815  0.244506113-11.188204749    -0.000276253  0.000306278 -0.089293473

 POSITION                                       TOTAL-FORCE (eV/Angst)
 -----------------------------------------------------------------------------------
      4.89695     -1.52504     -2.43565         0.001867     -0.008286      0.001237
      1.64037     -2.55060     -3.96684         0.002642     -0.002468     -0.000470
      1.63072     -4.71050     -7.26721        -0.002642      0.002468      0.000470
     -1.62586     -5.73606     -8.79840        -0.001867      0.008286     -0.001237
      1.64246     -6.69433    -10.33383         0.001952      0.000853     -0.001398
      1.62863     -0.56677     -0.90023        -0.001952     -0.000853      0.001398
      2.74135     -5.83080     -0.08496         0.002225      0.000008     -0.000457
      0.64127     -2.74425     -1.49708        -0.001328     -0.001827     -0.000413
      6.00337     -6.74509     -1.54320         0.001933     -0.001253      0.001805
      3.84850     -3.87954     -3.22704        -0.000190     -0.001055     -0.000221
      2.62708     -0.19384     -3.12185         0.000913     -0.000897     -0.001102
      0.50286     -4.92086     -4.79409        -0.000385     -0.000107     -0.000046
     -0.56067     -1.34443     -4.87214        -0.000019     -0.000096      0.000706
      3.83176     -5.91667     -6.36191         0.000019      0.000096     -0.000706
      2.76823     -2.34024     -6.43996         0.000385      0.000107      0.000046
      0.64401     -7.06726     -8.11220        -0.000913      0.000897      0.001102
     -0.57741     -3.38156     -8.00701         0.000190      0.001055      0.000221
     -2.73228     -0.51601     -9.69086        -0.001933      0.001253     -0.001805
      2.62982     -4.51685     -9.73698         0.001328      0.001827      0.000413
      0.52974     -1.43030    -11.14910        -0.002225     -0.000008      0.000457
     -1.62338     -3.63920     -5.60697         0.000000     -0.000000     -0.000000
 -----------------------------------------------------------------------------------
    total drift:                                0.000000     -0.000000      0.000000
```

The levels, in eV, are:

```
on the mesh  k = 0.0000 0.3333 0.5000  spin 1  highest filled -0.0647  lowest empty 2.5007
on the mesh  k = -0.3333 0.3333 0.5000  spin 2  highest filled -0.2018  lowest empty 1.7815
```

The gap is 1.7815 − (-0.0647) = 1.8462 eV.

Step 2:

```
point 1
DAV:  23    -0.275317903116E+03    0.19465E-06   -0.47941E-07  2700   0.117E-02
   1 F= -.27531790E+03 E0= -.27531790E+03  d E =-.309156E-84  mag=    10.0000
  in kB      -2.34487    -6.38586    -2.50079     0.06144    -0.23537     0.03561
  largest force 22.8 meV/Å
point 2
DAV:  13    -0.275318809973E+03   -0.61647E-07   -0.41055E-07  2790   0.107E-02
   1 F= -.27531881E+03 E0= -.27531881E+03  d E =-.844028E-12  mag=    10.0000
  in kB      -2.59647    -6.03907    -2.37940     0.00468     0.01441    -0.07898
  largest force 23.5 meV/Å
point 3
DAV:  13    -0.275316014509E+03    0.47152E-06   -0.10623E-06  3240   0.150E-02
   1 F= -.27531601E+03 E0= -.27531601E+03  d E =-.178036E-11  mag=    10.0000
  in kB      -2.60460    -6.45557    -2.10445    -0.15667    -0.08933    -0.22114
  largest force 69.9 meV/Å
point 4
DAV:  11    -0.275319022444E+03   -0.10135E-05   -0.39100E-06  4680   0.362E-02
   1 F= -.27531902E+03 E0= -.27531902E+03  d E =-.399660E-12  mag=    10.0000
  in kB      -2.49736    -6.49224    -2.51911     0.00071    -0.05332     0.06444
  largest force 18.8 meV/Å
point 5
DAV:   8    -0.275318432119E+03   -0.39578E-07   -0.20133E-06  4365   0.235E-02
   1 F= -.27531843E+03 E0= -.27531843E+03  d E =-.276888E-12  mag=    10.0000
  in kB      -2.55869    -6.26278    -2.69229    -0.10370     0.02344    -0.07329
  largest force 37.7 meV/Å
point 6
DAV:  11    -0.275319460357E+03   -0.38314E-06   -0.10231E-06  3180   0.153E-02
   1 F= -.27531946E+03 E0= -.27531946E+03  d E =-.459478E-11  mag=    10.0000
  in kB      -2.50425    -6.27671    -2.49271     0.02152    -0.02685    -0.05628
  largest force 13.4 meV/Å
point 7
DAV:   8    -0.275319485080E+03    0.57454E-06   -0.31598E-07  2775   0.120E-02
   1 F= -.27531949E+03 E0= -.27531949E+03  d E =-.477153E-11  mag=    10.0000
  in kB      -2.48409    -6.26297    -2.44260    -0.02415    -0.02728    -0.04631
  largest force 14.4 meV/Å
point 8
DAV:   8    -0.275319635560E+03    0.10160E-05   -0.27326E-07  2790   0.137E-02
   1 F= -.27531964E+03 E0= -.27531964E+03  d E =-.617459E-11  mag=    10.0000
  in kB      -2.58372    -6.43859    -2.53853    -0.01124    -0.01252    -0.01541
  largest force 7.5 meV/Å
point 9
DAV:  10    -0.275319615548E+03   -0.28020E-06   -0.52139E-07  2955   0.128E-02
   1 F= -.27531962E+03 E0= -.27531962E+03  d E =-.654542E-11  mag=    10.0000
  in kB      -2.49451    -6.20278    -2.46104    -0.01255     0.01234    -0.04040
  largest force 12.3 meV/Å
```

The last point's cell, positions and forces are:

```
  volume of cell :      554.05
      direct lattice vectors                 reciprocal lattice vectors
     6.518147902  0.094154184 -0.077368187     0.152924935 -0.001822095 -0.043741678
    -0.110379351 -7.749071102 -0.063102486     0.001835699 -0.129054334 -0.002399533
    -3.125241751  0.158820639-10.932748738    -0.001092805  0.000757780 -0.091144907

 POSITION                                       TOTAL-FORCE (eV/Angst)
 -----------------------------------------------------------------------------------
      4.89521     -1.54266     -2.43552         0.001469      0.003724      0.009655
      1.63722     -2.64208     -3.89696         0.002294     -0.008116     -0.008983
      1.64531     -4.85402     -7.17626        -0.002294      0.008116      0.008983
     -1.61268     -5.95344     -8.63770        -0.001469     -0.003724     -0.009655
      1.65430     -6.92804    -10.17582        -0.003815      0.007969     -0.001788
      1.62823     -0.56805     -0.89739         0.003815     -0.007969      0.001788
      2.62829     -6.02710     -0.19116         0.000296     -0.000093     -0.000555
      0.66701     -2.77816     -1.41993        -0.001803     -0.001962     -0.001568
      5.89155     -6.94569     -1.65415         0.001368      0.000181      0.001073
      3.87336     -3.92869     -3.16205        -0.000632     -0.001385     -0.001449
      2.60858     -0.24569     -3.13567        -0.000543      0.002308      0.000523
      0.53064     -5.03191     -4.67983         0.000137     -0.000507     -0.000671
     -0.58104     -1.47232     -4.81800         0.001187      0.000769     -0.000862
      3.86356     -6.02378     -6.25522        -0.001187     -0.000769      0.000862
      2.75188     -2.46419     -6.39339        -0.000137      0.000507      0.000671
      0.67394     -7.25041     -7.93755         0.000543     -0.002308     -0.000523
     -0.59084     -3.56741     -7.91117         0.000632      0.001385      0.001449
     -2.60903     -0.55041     -9.41907        -0.001368     -0.000181     -0.001073
      2.61551     -4.71793     -9.65329         0.001803      0.001962      0.001568
      0.65423     -1.46900    -10.88206        -0.000296      0.000093      0.000555
     -1.61781     -3.79513     -5.49793        -0.000000     -0.000000     -0.000000
 -----------------------------------------------------------------------------------
    total drift:                               -0.000000      0.000000     -0.000000
```

The levels, in eV, are:

```
on the mesh  k = 0.0000 0.3333 0.5000  spin 1  highest filled -0.1122  lowest empty 2.4283
on the mesh  k = 0.3333 0.0000 0.5000  spin 2  highest filled -0.2510  lowest empty 1.7131
```

The gap is 1.7131 − (-0.1122) = 1.8253 eV.

Step 3:

```
point 1
DAV:  23    -0.275183964582E+03   -0.72903E-06   -0.27732E-07  2610   0.965E-03
   1 F= -.27518396E+03 E0= -.27518396E+03  d E =-.103622E-69  mag=    10.0000
  in kB      -9.42997   -24.03584    -9.12720    -0.36710    -0.32209    -0.38220
  largest force 367.1 meV/Å
point 2
DAV:  13    -0.275278450547E+03   -0.99320E-06   -0.99306E-07  3315   0.153E-02
   1 F= -.27527845E+03 E0= -.27527845E+03  d E =-.660014E-81  mag=    10.0000
  in kB      -2.27163    -4.28859    -4.00922     1.11197     0.59776    -0.09032
  largest force 81.4 meV/Å
point 3
DAV:  14    -0.275253185275E+03    0.41000E-06   -0.52352E-07  2925   0.130E-02
   1 F= -.27525319E+03 E0= -.27525319E+03  d E =-.434125E-71  mag=    10.0000
  in kB      -0.63959    -2.07269    -0.35865     0.16342    -0.30695    -0.68361
  largest force 299.2 meV/Å
point 4
DAV:  14    -0.275286494030E+03   -0.71705E-06   -0.30054E-06  4020   0.194E-02
   1 F= -.27528649E+03 E0= -.27528649E+03  d E =-.503631E-79  mag=    10.0000
  in kB      -2.56749    -6.60662    -2.99991     0.35127     0.20558    -0.36261
  largest force 56.6 meV/Å
point 5
DAV:  11    -0.275292154400E+03    0.20603E-06   -0.31384E-06  4545   0.174E-02
   1 F= -.27529215E+03 E0= -.27529215E+03  d E =-.181151E-77  mag=    10.0000
  in kB      -2.69865    -5.57777    -2.79595     0.18444     0.07928    -0.35369
  largest force 33.2 meV/Å
point 6
DAV:  13    -0.275297963062E+03    0.94065E-06   -0.29744E-07  2835   0.134E-02
   1 F= -.27529796E+03 E0= -.27529796E+03  d E =-.240647E-77  mag=    10.0000
  in kB      -2.39621    -2.72356    -2.36326     0.08246    -0.08923    -0.20416
  largest force 50.8 meV/Å
point 7
DAV:  12    -0.275298368641E+03   -0.15672E-06   -0.10117E-06  3045   0.111E-02
   1 F= -.27529837E+03 E0= -.27529837E+03  d E =-.391972E-79  mag=    10.0000
  in kB      -2.20465    -0.48018    -1.98306    -0.14539    -0.17732     0.00392
  largest force 59.1 meV/Å
point 8
DAV:  12    -0.275299784309E+03   -0.27636E-06   -0.53807E-07  2850   0.142E-02
   1 F= -.27529978E+03 E0= -.27529978E+03  d E =-.289552E-76  mag=    10.0000
  in kB      -2.46541    -1.44989    -2.54078    -0.07999    -0.05722     0.01471
  largest force 16.0 meV/Å
point 9
DAV:  13    -0.275299732708E+03    0.19921E-06   -0.38462E-07  2790   0.122E-02
   1 F= -.27529973E+03 E0= -.27529973E+03  d E =-.463740E-76  mag=    10.0000
  in kB      -2.70311    -1.90713    -2.64626     0.14650     0.09286    -0.08831
  largest force 13.7 meV/Å
```

The last point's cell, positions and forces are:

```
  volume of cell :      549.91
      direct lattice vectors                 reciprocal lattice vectors
     6.528079142  0.235127675 -0.188516798     0.152117365 -0.004489470 -0.042550058
    -0.279710979 -7.984879749 -0.157485472     0.004492763 -0.125378306 -0.000799925
    -2.931699505 -0.038210202-10.476856585    -0.002804679  0.001965437 -0.094670822

 POSITION                                       TOTAL-FORCE (eV/Angst)
 -----------------------------------------------------------------------------------
      4.90944     -1.52933     -2.44728         0.007567     -0.004320      0.006861
      1.65010     -2.73222     -3.82314        -0.008634      0.009841      0.003967
      1.66657     -5.05574     -6.99972         0.008634     -0.009841     -0.003967
     -1.59277     -6.25863     -8.37558        -0.007567      0.004320     -0.006861
      1.68296     -7.22136     -9.92773        -0.006766     -0.006086      0.001052
      1.63371     -0.56660     -0.89513         0.006766      0.006086     -0.001052
      2.41833     -6.21370     -0.40319         0.004917     -0.000006      0.001997
      0.71906     -2.81324     -1.31209        -0.003209     -0.008813     -0.003016
      5.69250     -7.12544     -1.87971         0.002504     -0.003037      0.001668
      3.92894     -3.93834     -3.07209         0.001651      0.002234     -0.001401
      2.58023     -0.31281     -3.15997        -0.003267     -0.004865      0.000654
      0.58683     -5.15707     -4.48665        -0.000206      0.000227     -0.000860
     -0.61737     -1.64562     -4.74302        -0.000154      0.001223      0.002821
      3.93404     -6.14234     -6.07984         0.000154     -0.001223     -0.002821
      2.72984     -2.63089     -6.33621         0.000206     -0.000227      0.000860
      0.73644     -7.47516     -7.66289         0.003267      0.004865     -0.000654
     -0.61227     -3.84962     -7.75077        -0.001651     -0.002234      0.001401
     -2.37583     -0.66252     -8.94315        -0.002504      0.003037     -0.001668
      2.59761     -4.97472     -9.51077         0.003209      0.008813      0.003016
      0.89834     -1.57426    -10.41967        -0.004917      0.000006     -0.001997
     -1.60571     -4.01154     -5.31717         0.000000      0.000000      0.000000
 -----------------------------------------------------------------------------------
    total drift:                                0.000000     -0.000000      0.000000
```

The levels, in eV, are:

```
on the mesh  k = 0.0000 0.3333 0.5000  spin 1  highest filled -0.0174  lowest empty 2.4976
on the mesh  k = 0.3333 0.0000 0.5000  spin 2  highest filled -0.2106  lowest empty 1.7641
```

The gap is 1.7641 − (-0.0174) = 1.7815 eV.

The table follows the longest of each kind of bond that the unstrained crystal has, which are the contacts within 1.2 times an atom's nearest distance and under 1 Å longer than the sum of the covalent radii, or else under 1.1 times that sum, counting only a cation's distances to anions. Together, the steps are:

| strain (%) | stress (GPa) | energy (meV/atom) | volume (Å³/atom) | space group | gap on the mesh (eV) | cell's moment (μB) | largest atom's moment (μB) | longest Fe–Br (Å) | longest Li–Br (Å) | longest Sn–Br (Å) |
| --- | --- | --- | --- | --- | --- | --- | --- | --- | --- | --- |
| 0.00 | 0.006 | 0.00 | 25.794 | P-1 | 1.841 | 10.00 | 4.04 | 2.664 | 2.738 | 2.631 |
| 3.00 | 0.345 | 0.97 | 26.149 | P-1 | 1.846 | 10.00 | 4.04 | 2.663 | 2.756 | 2.633 |
| 6.09 | 0.371 | 2.86 | 26.384 | P-1 | 1.825 | 10.00 | 4.04 | 2.659 | 2.747 | 2.633 |
| 9.32 | -0.061 | 3.81 | 26.186 | P-1 | 1.782 | 10.00 | 4.04 | 2.658 | 2.737 | 2.634 |

In the relaxed steps the other five stresses stay within 0.016 GPa of the unstrained cell's. The first step's rise in stress over its strain is 11.3 GPa, where the elastic tensor, calculated separately, gives 16.6 for a very small one. The work of a step is the mean of stress times volume at its two ends, times its logarithmic strain, summed over the components. Up to step 2 that comes to 2.6 meV per atom, against a rise in energy of 2.9.

The highest stress is 0.37 GPa, at step 2, so the peak lies at a strain between 3.0 and 9.3%. If the curve bends downwards, no step rises by more than the one before it, so the peak is at most 2 × 0.345 − 0.006 = 0.68 GPa. The strength is then 0.37 to 0.68 GPa. At step 3 the bond that has stretched most in proportion, which need not be the longest, is Li–Br, from 2.67 Å at rest to 2.68.

### The pull along [1 0 0]

In Cartesian axes the pull is along (1.00, 0.00, 0.00). Each step adds a strain of 3% to the last cell.

Step 1:

```
point 1
DAV:  23    -0.275309811283E+03    0.10673E-06   -0.24586E-07  2790   0.810E-03
   1 F= -.27530981E+03 E0= -.27530981E+03  d E =-.428283E-74  mag=    10.0000
  in kB     -14.97727    -2.40399    -1.85928     0.32272     0.06713    -0.36829
  largest force 52.9 meV/Å
point 2
DAV:  12    -0.275286623819E+03   -0.86920E-06   -0.34113E-06  4800   0.254E-02
   1 F= -.27528662E+03 E0= -.27528662E+03  d E =-.214644E-69  mag=    10.0000
  in kB     -14.42800    -1.65664    -2.94599    -0.32976     0.21992     0.64504
  largest force 237.3 meV/Å
point 3
DAV:  14    -0.275310837595E+03    0.86065E-07   -0.45605E-07  2730   0.136E-02
   1 F= -.27531084E+03 E0= -.27531084E+03  d E =-.460442E-72  mag=    10.0000
  in kB     -15.49148    -2.78100    -2.65222    -0.31837    -0.16849     0.11263
  largest force 66.7 meV/Å
point 4
DAV:  10    -0.275312716095E+03    0.18847E-06   -0.43053E-06  4350   0.188E-02
   1 F= -.27531272E+03 E0= -.27531272E+03  d E =-.548298E-70  mag=    10.0000
  in kB     -15.30425    -2.58464    -2.70814     0.03316     0.01280     0.04333
  largest force 14.4 meV/Å
point 5
DAV:   8    -0.275312731767E+03    0.23441E-06   -0.43300E-07  3045   0.133E-02
   1 F= -.27531273E+03 E0= -.27531273E+03  d E =-.207440E-70  mag=    10.0000
  in kB     -15.24197    -2.64195    -2.46024     0.00295    -0.01724    -0.06717
  largest force 16.0 meV/Å
point 6
DAV:   9    -0.275312767314E+03    0.36485E-07   -0.50741E-07  2940   0.109E-02
   1 F= -.27531277E+03 E0= -.27531277E+03  d E =-.687837E-70  mag=    10.0000
  in kB     -15.17739    -2.50171    -2.41175    -0.01105    -0.02216    -0.03684
  largest force 11.6 meV/Å
point 7
DAV:   8    -0.275312948284E+03   -0.15330E-07   -0.23688E-07  2670   0.123E-02
   1 F= -.27531295E+03 E0= -.27531295E+03  d E =-.194386E-70  mag=    10.0000
  in kB     -15.29277    -2.51986    -2.50225     0.03517    -0.02581    -0.07136
  largest force 10.9 meV/Å
point 8
DAV:  10    -0.275312910633E+03   -0.10237E-06   -0.50249E-07  2910   0.127E-02
   1 F= -.27531291E+03 E0= -.27531291E+03  d E =-.153511E-70  mag=    10.0000
  in kB     -15.28784    -2.52182    -2.56966     0.02139    -0.02095     0.01298
  largest force 14.3 meV/Å
point 9
DAV:   7    -0.275313010405E+03   -0.73723E-06   -0.36118E-06  4545   0.173E-02
   1 F= -.27531301E+03 E0= -.27531301E+03  d E =-.154173E-70  mag=    10.0000
  in kB     -15.27389    -2.58457    -2.54252    -0.00081    -0.02420    -0.02825
  largest force 10.0 meV/Å
```

The last point's cell, positions and forces are:

```
  volume of cell :      550.16
      direct lattice vectors                 reciprocal lattice vectors
     6.723899218  0.011475142 -0.009577722     0.148660747 -0.000270869 -0.044189100
    -0.011823412 -7.257831497  0.004712564     0.000230109 -0.137784872 -0.003536192
    -3.349195608  0.283623105-11.269085337    -0.000126252 -0.000057389 -0.088702269

 POSITION                                       TOTAL-FORCE (eV/Angst)
 -----------------------------------------------------------------------------------
      5.05718     -1.47501     -2.42221        -0.000153      0.000755      0.000855
      1.68936     -2.46690     -3.98857        -0.006250      0.006901      0.003608
      1.67352     -4.49584     -7.28538         0.006250     -0.006901     -0.003608
     -1.69430     -5.48773     -8.85174         0.000153     -0.000755     -0.000855
      1.68276     -6.41923    -10.37977         0.000605     -0.000052      0.002752
      1.68012     -0.54350     -0.89418        -0.000605      0.000052     -0.002752
      2.85711     -5.58376     -0.01644        -0.000461     -0.000166     -0.000330
      0.68225     -2.70213     -1.52877        -0.000405     -0.000081     -0.000228
      6.21690     -6.47943     -1.48177         0.000380     -0.000366     -0.000874
      3.98170     -3.77216     -3.25554        -0.000256     -0.000093     -0.000277
      2.68315     -0.14337     -3.10375         0.000218     -0.001265     -0.000003
      0.47405     -4.77374     -4.85010        -0.000081      0.000412     -0.000205
     -0.58533     -1.23088     -4.85492         0.000188     -0.000524      0.000635
      3.94821     -5.73186     -6.41903        -0.000188      0.000524     -0.000635
      2.88883     -2.18899     -6.42385         0.000081     -0.000412      0.000205
      0.67973     -6.81937     -8.17020        -0.000218      0.001265      0.000003
     -0.61882     -3.19057     -8.01841         0.000256      0.000093      0.000277
     -2.85402     -0.48331     -9.79218        -0.000380      0.000366      0.000874
      2.68063     -4.26060     -9.74518         0.000405      0.000081      0.000228
      0.50577     -1.37897    -11.25751         0.000461      0.000166      0.000330
     -1.68051     -3.48710     -5.63219         0.000000     -0.000000      0.000000
 -----------------------------------------------------------------------------------
    total drift:                               -0.000000     -0.000000     -0.000000
```

The levels, in eV, are:

```
on the mesh  k = 0.0000 0.0000 0.0000  spin 2  highest filled -0.0317  lowest empty 1.7657
on the mesh  k = -0.3333 0.3333 0.5000  spin 2  highest filled -0.1906  lowest empty 1.7432
```

The gap is 1.7432 − (-0.0317) = 1.7749 eV.

Step 2:

```
point 1
DAV:  19    -0.274905743614E+03   -0.98060E-06   -0.48574E-06  4875   0.253E-02
   1 F= -.27490574E+03 E0= -.27490574E+03  d E =-.531541E-17  mag=     9.9999
  in kB     -15.10890    -1.90708     0.91572    -0.03764     0.06082    -0.89798
  largest force 299.4 meV/Å
point 2
DAV:  14    -0.274977991284E+03   -0.19192E-07   -0.66750E-07  2670   0.104E-02
   1 F= -.27497799E+03 E0= -.27497799E+03  d E =-.769410E-24  mag=    10.0000
  in kB     -20.28164    -1.60207    -1.36593    -1.29010    -0.33843     0.08626
  largest force 164.2 meV/Å
point 3
DAV:  15    -0.275052252348E+03    0.74965E-06   -0.56275E-07  2790   0.139E-02
   1 F= -.27505225E+03 E0= -.27505225E+03  d E =-.591023E-20  mag=    10.0000
  in kB     -23.75484    -2.39007    -3.61730    -1.60986    -0.35059     0.27176
  largest force 247.7 meV/Å
point 4
DAV:  16    -0.275070332969E+03   -0.34861E-06   -0.32016E-07  2715   0.949E-03
   1 F= -.27507033E+03 E0= -.27507033E+03  d E =-.413978E-20  mag=    10.0000
  in kB     -24.38384     0.90868    -4.35549    -0.10106     0.96163     1.17097
  largest force 432.4 meV/Å
point 5
DAV:  14    -0.275099133807E+03   -0.48972E-06   -0.58303E-07  2925   0.133E-02
   1 F= -.27509913E+03 E0= -.27509913E+03  d E =-.301861E-29  mag=    10.0000
  in kB     -26.47950    -5.24536    -4.78530    -0.43388    -0.33118     0.32435
  largest force 190.1 meV/Å
point 6
DAV:  15    -0.275094748339E+03    0.83540E-06   -0.61803E-07  2700   0.139E-02
   1 F= -.27509475E+03 E0= -.27509475E+03  d E =-.353300E-32  mag=    10.0000
  in kB     -25.58181    -0.49264    -4.78172     0.86310     0.81392     1.07281
  largest force 326.0 meV/Å
point 7
DAV:  14    -0.275120211177E+03   -0.74388E-06   -0.53926E-07  2715   0.141E-02
   1 F= -.27512021E+03 E0= -.27512021E+03  d E =-.781239E-29  mag=    10.0000
  in kB     -25.99855    -3.07293    -3.95244    -0.32201    -0.10506     0.14689
  largest force 130.3 meV/Å
point 8
DAV:  12    -0.275120443756E+03    0.34963E-06   -0.20993E-06  3930   0.253E-02
   1 F= -.27512044E+03 E0= -.27512044E+03  d E =-.120889E-39  mag=    10.0000
  in kB     -24.97113    -0.84423    -2.62869     0.39267     0.39035     0.73505
  largest force 143.8 meV/Å
point 9
DAV:  11    -0.275129274383E+03   -0.94127E-07   -0.20366E-06  3885   0.170E-02
   1 F= -.27512927E+03 E0= -.27512927E+03  d E =-.132466E-32  mag=    10.0000
  in kB     -25.28829    -2.31203    -3.24214     0.26073    -0.10960     0.20342
  largest force 60.3 meV/Å
point 10
DAV:  10    -0.275130106209E+03   -0.37609E-06   -0.24292E-06  4575   0.202E-02
   1 F= -.27513011E+03 E0= -.27513011E+03  d E =-.228577E-33  mag=    10.0000
  in kB     -25.08041    -2.12980    -2.33395     0.30623     0.12883     0.22634
  largest force 54.2 meV/Å
point 11
DAV:  10    -0.275131206254E+03   -0.36295E-06   -0.19988E-06  3285   0.112E-02
   1 F= -.27513121E+03 E0= -.27513121E+03  d E =-.103496E-32  mag=    10.0000
  in kB     -25.25979    -2.33780    -2.46482     0.14941     0.05767     0.25251
  largest force 12.2 meV/Å
```

The last point's cell, positions and forces are:

```
  volume of cell :      558.67
      direct lattice vectors                 reciprocal lattice vectors
     6.922574530  0.008057409 -0.016942019     0.144346543 -0.000211342 -0.044386538
    -0.009213055 -7.213040628  0.004382914     0.000152665 -0.138640144 -0.003556164
    -3.437475608  0.282988830-11.180135956    -0.000218678 -0.000054030 -0.089378483

 POSITION                                       TOTAL-FORCE (eV/Angst)
 -----------------------------------------------------------------------------------
      5.21638     -1.47069     -2.39569         0.002532      0.005027     -0.004790
      1.74292     -2.46690     -3.96805         0.006678      0.006997      0.005672
      1.73297     -4.45510     -7.22465        -0.006678     -0.006997     -0.005672
     -1.74049     -5.45130     -8.79700        -0.002532     -0.005027      0.004790
      1.74581     -6.38566    -10.30812         0.004582     -0.005505      0.001530
      1.73008     -0.53633     -0.88458        -0.004582      0.005505     -0.001530
      2.95246     -5.55869     -0.01098        -0.002024      0.011052      0.004631
      0.74192     -2.69697     -1.51018         0.005611     -0.006520      0.001524
      6.41371     -6.45619     -1.48283        -0.006530     -0.003116      0.009795
      4.13202     -3.75340     -3.22310        -0.000376      0.001805      0.002023
      2.72171     -0.13665     -3.09474        -0.001307     -0.003988      0.003288
      0.46238     -4.73790     -4.82185        -0.000393     -0.000337      0.001557
     -0.61670     -1.21898     -4.81047         0.000178     -0.000916     -0.000543
      4.09259     -5.70301     -6.38223        -0.000178      0.000916      0.000543
      3.01351     -2.18409     -6.37085         0.000393      0.000337     -0.001557
      0.75417     -6.78534     -8.09795         0.001307      0.003988     -0.003288
     -0.65614     -3.16860     -7.96959         0.000376     -0.001805     -0.002023
     -2.93782     -0.46580     -9.70986         0.006530      0.003116     -0.009795
      2.73396     -4.22503     -9.68252        -0.005611      0.006520     -0.001524
      0.52343     -1.36330    -11.18172         0.002024     -0.011052     -0.004631
     -1.72334     -3.46503     -5.58788        -0.000000     -0.000000      0.000000
 -----------------------------------------------------------------------------------
    total drift:                                0.000000     -0.000000      0.000000
```

The levels, in eV, are:

```
on the mesh  k = 0.0000 0.0000 0.0000  spin 2  highest filled -0.0866  lowest empty 1.6485
on the mesh  k = -0.3333 0.3333 0.5000  spin 2  highest filled -0.2646  lowest empty 1.6046
```

The gap is 1.6046 − (-0.0866) = 1.6912 eV.

Step 3:

```
point 1
DAV:  23    -0.274809584958E+03   -0.12912E-06   -0.32106E-07  2610   0.928E-03
   1 F= -.27480958E+03 E0= -.27480958E+03  d E =-.625317E-11  mag=    10.0000
  in kB     -40.39773    -9.24248    -8.88342    -0.77435     0.43281     0.73042
  largest force 267.7 meV/Å
point 2
DAV:  11    -0.274852930620E+03   -0.49768E-06   -0.55885E-06  5610   0.366E-02
   1 F= -.27485293E+03 E0= -.27485293E+03  d E =-.781440E-16  mag=    10.0000
  in kB     -31.27148    -2.08740    -1.36590     0.55854    -0.06162    -0.51310
  largest force 48.0 meV/Å
point 3
DAV:  12    -0.274854703487E+03    0.52576E-06   -0.12713E-06  3015   0.195E-02
   1 F= -.27485470E+03 E0= -.27485470E+03  d E =-.458063E-15  mag=    10.0000
  in kB     -31.74118    -2.03659    -1.97919    -0.33999    -0.16210     0.09093
  largest force 60.7 meV/Å
point 4
DAV:  12    -0.274857396858E+03   -0.55048E-06   -0.36402E-07  2640   0.117E-02
   1 F= -.27485740E+03 E0= -.27485740E+03  d E =-.288280E-17  mag=    10.0000
  in kB     -32.19107    -2.59349    -2.73019    -0.37752    -0.08851     0.17144
  largest force 27.0 meV/Å
point 5
DAV:  11    -0.274858870296E+03    0.49073E-06   -0.49990E-07  2835   0.203E-02
   1 F= -.27485887E+03 E0= -.27485887E+03  d E =-.324180E-17  mag=    10.0000
  in kB     -31.63472    -2.72199    -2.67872     0.05543     0.05823    -0.10188
  largest force 24.0 meV/Å
point 6
DAV:  10    -0.274859303378E+03    0.10819E-06   -0.21930E-06  3660   0.115E-02
   1 F= -.27485930E+03 E0= -.27485930E+03  d E =-.490844E-16  mag=    10.0000
  in kB     -30.52525    -2.62223    -2.28024     0.00404    -0.08241    -0.14876
  largest force 20.7 meV/Å
point 7
DAV:  11    -0.274859615384E+03    0.22003E-06   -0.46977E-07  2940   0.113E-02
   1 F= -.27485962E+03 E0= -.27485962E+03  d E =-.123765E-15  mag=    10.0000
  in kB     -30.61302    -2.38486    -2.35083     0.04648    -0.01421    -0.12223
  largest force 20.4 meV/Å
point 8
DAV:   7    -0.274859596140E+03    0.78003E-06   -0.69812E-06  6735   0.213E-02
   1 F= -.27485960E+03 E0= -.27485960E+03  d E =-.198918E-15  mag=    10.0000
  in kB     -30.57099    -2.37814    -2.40374     0.02261     0.02465    -0.03434
  largest force 25.3 meV/Å
point 9
DAV:  10    -0.274860049796E+03   -0.28018E-06   -0.53900E-07  2670   0.164E-02
   1 F= -.27486005E+03 E0= -.27486005E+03  d E =-.239909E-15  mag=    10.0000
  in kB     -30.81422    -2.44303    -2.45934     0.02472     0.00039     0.00901
  largest force 12.1 meV/Å
```

The last point's cell, positions and forces are:

```
  volume of cell :      567.92
      direct lattice vectors                 reciprocal lattice vectors
     7.130208522 -0.001462803 -0.008238566     0.140196491 -0.000056281 -0.044874596
     0.000114739 -7.169980696  0.009350986    -0.000032865 -0.139475188 -0.003679176
    -3.554437051  0.293775390-11.105083515    -0.000104036 -0.000117403 -0.090018657

 POSITION                                       TOTAL-FORCE (eV/Angst)
 -----------------------------------------------------------------------------------
      5.56987     -1.60060     -2.28952        -0.001388     -0.012034     -0.000570
      1.80362     -2.44337     -3.94328         0.003224      0.000238     -0.005874
      1.77226     -4.43430     -7.16069        -0.003224     -0.000238      0.005874
     -1.99398     -5.27706     -8.81445         0.001388      0.012034      0.000570
      1.79182     -6.37186    -10.22815         0.004904     -0.002196      0.005632
      1.78407     -0.50581     -0.87582        -0.004904      0.002196     -0.005632
     -0.50203     -5.24238    -11.07581        -0.000387     -0.000115      0.001701
      0.83019     -2.70678     -1.48144         0.003133     -0.003010      0.000712
      6.60528     -6.45041     -1.45484         0.002183     -0.002731      0.001055
      4.29199     -3.73680     -3.17312         0.000972      0.000180     -0.000348
      2.69767     -0.09350     -3.08831        -0.001510     -0.000355      0.001328
      0.43915     -4.69461     -4.79888        -0.001735      0.000550     -0.000725
     -0.66306     -1.20327     -4.76236        -0.001455     -0.000572      0.001461
      4.23895     -5.67440     -6.34161         0.001455      0.000572     -0.001461
      3.13673     -2.18306     -6.30509         0.001735     -0.000550      0.000725
      0.87822     -6.78417     -8.01567         0.001510      0.000355     -0.001328
     -0.71610     -3.14087     -7.93085        -0.000972     -0.000180      0.000348
     -3.02940     -0.42726     -9.64913        -0.002183      0.002731     -0.001055
      2.74570     -4.17089     -9.62253        -0.003133      0.003010     -0.000712
      4.07791     -1.63529     -0.02817         0.000387      0.000115     -0.001701
     -1.77716     -3.43810     -5.54787         0.000000     -0.000000     -0.000000
 -----------------------------------------------------------------------------------
    total drift:                                0.000000      0.000000     -0.000000
```

The levels, in eV, are:

```
on the mesh  k = 0.0000 0.0000 0.0000  spin 2  highest filled -0.1752  lowest empty 1.5085
on the mesh  k = -0.3333 0.3333 0.5000  spin 2  highest filled -0.3666  lowest empty 1.4442
```

The gap is 1.4442 − (-0.1752) = 1.6194 eV.

Step 4:

```
point 1
DAV:  23    -0.274483480392E+03   -0.95562E-06   -0.37481E-07  2580   0.109E-02
   1 F= -.27448348E+03 E0= -.27448348E+03  d E =-.134191E-18  mag=    10.0000
  in kB     -44.21231    -9.07016    -8.62749    -1.37067     0.43155     0.82135
  largest force 261.6 meV/Å
point 2
DAV:  14    -0.274533697630E+03   -0.35703E-06   -0.53127E-07  2760   0.150E-02
   1 F= -.27453370E+03 E0= -.27453370E+03  d E =-.156542-103  mag=    10.0000
  in kB     -37.55132    -5.40125    -4.74104    -0.52849     0.13802    -0.14934
  largest force 111.8 meV/Å
point 3
DAV:  11    -0.274538586291E+03    0.69607E-06   -0.94478E-07  3705   0.174E-02
   1 F= -.27453859E+03 E0= -.27453859E+03  d E =-.348776E-23  mag=    10.0000
  in kB     -32.95947    -1.22250    -1.79947     0.13936     0.07279    -0.05325
  largest force 75.4 meV/Å
point 4
DAV:  12    -0.274544965934E+03   -0.17291E-06   -0.11449E-06  2970   0.148E-02
   1 F= -.27454497E+03 E0= -.27454497E+03  d E =-.625405E-16  mag=    10.0000
  in kB     -33.11768    -1.93190    -1.95002     0.06436    -0.06997    -0.07085
  largest force 18.2 meV/Å
point 5
DAV:  12    -0.274545056643E+03   -0.43588E-06   -0.36076E-07  2685   0.132E-02
   1 F= -.27454506E+03 E0= -.27454506E+03  d E =-.365550E-16  mag=    10.0000
  in kB     -33.99467    -2.74877    -2.51418     0.07102    -0.02257    -0.12453
  largest force 16.0 meV/Å
point 6
DAV:   8    -0.274545416932E+03   -0.28538E-07   -0.42906E-07  2745   0.127E-02
   1 F= -.27454542E+03 E0= -.27454542E+03  d E =-.100776E-16  mag=    10.0000
  in kB     -33.68567    -2.61176    -2.51398    -0.01984    -0.01450    -0.04761
  largest force 18.3 meV/Å
point 7
DAV:  12    -0.274544016499E+03    0.42236E-06   -0.31557E-07  2715   0.119E-02
   1 F= -.27454402E+03 E0= -.27454402E+03  d E =-.655021E-20  mag=    10.0000
  in kB     -34.13233    -2.95148    -2.90189     0.08965     0.05264    -0.05988
  largest force 22.7 meV/Å
point 8
DAV:  11    -0.274545607774E+03   -0.26459E-06   -0.40665E-07  2835   0.115E-02
   1 F= -.27454561E+03 E0= -.27454561E+03  d E =-.602633E-18  mag=    10.0000
  in kB     -33.70806    -2.54378    -2.45253     0.09798     0.00288    -0.05858
  largest force 16.0 meV/Å
point 9
DAV:  10    -0.274545114909E+03   -0.68003E-06   -0.56442E-07  2760   0.155E-02
   1 F= -.27454511E+03 E0= -.27454511E+03  d E =-.327290E-19  mag=    10.0000
  in kB     -33.51277    -2.36933    -2.26736     0.15580    -0.02386    -0.06551
  largest force 37.8 meV/Å
point 10
DAV:   8    -0.274545425044E+03    0.31807E-06   -0.20605E-07  2715   0.708E-03
   1 F= -.27454543E+03 E0= -.27454543E+03  d E =-.247958E-17  mag=    10.0000
  in kB     -33.50877    -2.29665    -2.33348     0.08894    -0.04239    -0.09729
  largest force 16.1 meV/Å
```

The last point's cell, positions and forces are:

```
  volume of cell :      576.74
      direct lattice vectors                 reciprocal lattice vectors
     7.344067166 -0.035464972  0.001460290     0.136176359  0.000616681 -0.045509620
     0.033329669 -7.141005965  0.002966154    -0.000675553 -0.140040937 -0.003591407
    -3.676951867  0.299793698-10.998312947     0.000017898 -0.000037686 -0.090930047

 POSITION                                       TOTAL-FORCE (eV/Angst)
 -----------------------------------------------------------------------------------
      5.88580     -1.73047     -2.20322        -0.003427     -0.005586     -0.004918
      1.80476     -2.41561     -3.93438        -0.008528      0.011338     -0.007640
      1.89569     -4.46107     -7.05951         0.008528     -0.011338      0.007640
     -2.18535     -5.14621     -8.79067         0.003427      0.005586      0.004918
      1.87034     -6.39862    -10.13147        -0.000054      0.000087      0.001463
      1.83010     -0.47806     -0.86241         0.000054     -0.000087     -0.001463
     -0.51484     -5.24811    -10.93556        -0.000014      0.001095      0.000011
      0.93672     -2.72044     -1.44602        -0.000284      0.000347     -0.000017
      6.84259     -6.48310     -1.44291         0.002725     -0.000578     -0.001315
      4.50299     -3.76814     -3.10701        -0.000627      0.000428      0.000406
      2.67496     -0.06057     -3.08552        -0.000286     -0.000206     -0.001473
      0.43177     -4.65840     -4.78243         0.001669      0.000098      0.000725
     -0.70390     -1.19008     -4.70770        -0.000167      0.001236     -0.000280
      4.40435     -5.68660     -6.28619         0.000167     -0.001236      0.000280
      3.26868     -2.21828     -6.21146        -0.001669     -0.000098     -0.000725
      1.02548     -6.81611     -7.90837         0.000286      0.000206      0.001473
     -0.80255     -3.10854     -7.88688         0.000627     -0.000428     -0.000406
     -3.14215     -0.39358     -9.55098        -0.002725      0.000578      0.001315
      2.76372     -4.15623     -9.54787         0.000284     -0.000347      0.000017
      4.21528     -1.62857     -0.05832         0.000014     -0.001095     -0.000011
     -1.82181     -3.42061     -5.49767         0.000000      0.000000      0.000000
 -----------------------------------------------------------------------------------
    total drift:                                0.000000      0.000000      0.000000
```

The levels, in eV, are:

```
on the mesh  k = 0.0000 0.0000 0.0000  spin 2  highest filled -0.2742  lowest empty 1.3735
on the mesh  k = -0.3333 0.3333 0.5000  spin 2  highest filled -0.4640  lowest empty 1.2894
```

The gap is 1.2894 − (-0.2742) = 1.5636 eV.

Step 5:

```
point 1
DAV:  23    -0.274140785082E+03    0.64725E-06   -0.29625E-07  2700   0.103E-02
   1 F= -.27414079E+03 E0= -.27414079E+03  d E =-.151050E-11  mag=    10.0000
  in kB     -45.48764    -8.80935    -8.19573    -1.65580     0.37135     0.84230
  largest force 248.7 meV/Å
point 2
DAV:  14    -0.274200196436E+03   -0.33091E-06   -0.78030E-07  2850   0.147E-02
   1 F= -.27420020E+03 E0= -.27420020E+03  d E =-.150899E-11  mag=    10.0000
  in kB     -33.60869    -1.49105    -1.23460     0.25808    -0.06293    -0.68097
  largest force 93.9 meV/Å
point 3
DAV:  12    -0.274213225568E+03    0.92502E-06   -0.18232E-06  3225   0.139E-02
   1 F= -.27421323E+03 E0= -.27421323E+03  d E =-.230341E-25  mag=    10.0000
  in kB     -32.38173    -1.00847    -1.43117    -0.19384    -0.01957    -0.28895
  largest force 80.7 meV/Å
point 4
DAV:  12    -0.274219629529E+03    0.18109E-06   -0.19379E-06  3375   0.216E-02
   1 F= -.27421963E+03 E0= -.27421963E+03  d E =-.625908E-23  mag=    10.0000
  in kB     -31.36983    -2.33997    -2.13234    -0.39426    -0.18264    -0.27309
  largest force 76.5 meV/Å
point 5
DAV:  14    -0.274234991580E+03   -0.37259E-06   -0.46867E-07  2730   0.126E-02
   1 F= -.27423499E+03 E0= -.27423499E+03  d E =-.711931E-13  mag=    10.0000
  in kB     -29.67448    -4.96339    -3.55104    -0.51974    -0.35190     0.03299
  largest force 212.5 meV/Å
point 6
DAV:  16    -0.274269698983E+03   -0.10048E-05   -0.32251E-07  2730   0.103E-02
   1 F= -.27426970E+03 E0= -.27426970E+03  d E =-.376719E-19  mag=    10.0000
  in kB     -20.79932    -4.87484    -3.63243    -1.68662    -0.69771     1.65323
  largest force 367.2 meV/Å
point 7
DAV:  14    -0.274313713420E+03   -0.90218E-06   -0.19545E-06  3495   0.142E-02
   1 F= -.27431371E+03 E0= -.27431371E+03  d E =-.457604E-21  mag=    10.0000
  in kB     -13.43263    -1.90645    -1.36688     0.62764    -0.13323     1.99685
  largest force 436.4 meV/Å
point 8
DAV:  13    -0.274244491994E+03   -0.18631E-06   -0.27481E-06  4725   0.231E-02
   1 F= -.27424449E+03 E0= -.27424449E+03  d E =-.485065E-15  mag=    10.0000
  in kB     -22.51952    -0.46523    -1.07222     0.18438    -0.93994    -1.71258
  largest force 561.8 meV/Å
point 9
DAV:  15    -0.274348208719E+03   -0.39236E-08   -0.95112E-07  3120   0.145E-02
   1 F= -.27434821E+03 E0= -.27434821E+03  d E =-.925646E-17  mag=    10.0000
  in kB     -18.19212    -2.08978    -1.81464     0.36320    -0.41382    -0.18837
  largest force 109.2 meV/Å
point 10
DAV:  14    -0.274355427990E+03   -0.99258E-06   -0.73571E-07  2805   0.116E-02
   1 F= -.27435543E+03 E0= -.27435543E+03  d E =-.551604E-16  mag=    10.0000
  in kB     -17.02865    -2.23329    -1.64908    -0.16487    -0.23601    -0.14287
  largest force 49.9 meV/Å
point 11
DAV:  12    -0.274357748804E+03   -0.10463E-05   -0.78202E-07  2670   0.194E-02
   1 F= -.27435775E+03 E0= -.27435775E+03  d E =-.613724E-18  mag=    10.0000
  in kB     -16.54635    -2.22715    -1.36494     0.07627    -0.03947    -0.26063
  largest force 37.5 meV/Å
point 12
DAV:  12    -0.274358907874E+03    0.46475E-07   -0.54858E-07  2895   0.149E-02
   1 F= -.27435891E+03 E0= -.27435891E+03  d E =-.633654E-16  mag=    10.0000
  in kB     -16.98856    -2.14680    -2.01216     0.47049     0.01745     0.21096
  largest force 50.5 meV/Å
point 13
DAV:  11    -0.274359570005E+03    0.45884E-06   -0.59325E-07  2955   0.130E-02
   1 F= -.27435957E+03 E0= -.27435957E+03  d E =-.187930E-17  mag=    10.0000
  in kB     -16.35859    -2.69179    -2.54639    -0.18955    -0.33494    -0.01485
  largest force 87.0 meV/Å
point 14
DAV:  11    -0.274360544631E+03   -0.84967E-06   -0.31540E-06  4500   0.169E-02
   1 F= -.27436054E+03 E0= -.27436054E+03  d E =-.149206E-16  mag=    10.0000
  in kB     -16.64382    -2.75410    -2.34992     0.08634     0.02634    -0.19762
  largest force 39.9 meV/Å
point 15
DAV:  11    -0.274361670498E+03    0.29610E-06   -0.47234E-07  3180   0.130E-02
   1 F= -.27436167E+03 E0= -.27436167E+03  d E =-.288227E-16  mag=    10.0000
  in kB     -16.17082    -2.35443    -2.15739     0.16593    -0.02961    -0.18703
  largest force 13.8 meV/Å
point 16
DAV:  11    -0.274362005544E+03    0.21013E-07   -0.44894E-07  2850   0.132E-02
   1 F= -.27436201E+03 E0= -.27436201E+03  d E =-.187441E-16  mag=    10.0000
  in kB     -16.21419    -2.17592    -2.15871     0.07863    -0.10587    -0.12022
  largest force 27.9 meV/Å
point 17
DAV:  14    -0.274365327068E+03   -0.20926E-06   -0.47456E-07  2910   0.132E-02
   1 F= -.27436533E+03 E0= -.27436533E+03  d E =-.387171E-16  mag=    10.0000
  in kB     -15.59286    -2.33628    -1.94818    -0.10639    -0.24562    -0.02259
  largest force 79.2 meV/Å
point 18
DAV:  15    -0.274375900738E+03    0.63960E-06   -0.76856E-07  3165   0.118E-02
   1 F= -.27437590E+03 E0= -.27437590E+03  d E =-.422159E-16  mag=    10.0000
  in kB     -13.70794    -2.64161    -1.44374    -0.66677    -0.83374     0.01020
  largest force 198.3 meV/Å
```

The last point's cell, positions and forces are:

```
  volume of cell :      605.07
      direct lattice vectors                 reciprocal lattice vectors
     7.564712875 -0.137074707 -0.115717385     0.131572356  0.001676333 -0.042540634
     0.130241144 -7.129898445  0.121861200    -0.002633724 -0.140402661 -0.005856612
    -3.619942285  0.534044201-11.174941643    -0.001391162 -0.001548430 -0.089109280

 POSITION                                       TOTAL-FORCE (eV/Angst)
 -----------------------------------------------------------------------------------
      6.31867     -1.69818     -2.28820        -0.076097     -0.051393     -0.046761
      1.93044     -2.32752     -4.07391         0.004866      0.033466     -0.013980
      2.14457     -4.40541     -7.09489        -0.004866     -0.033466      0.013980
     -2.24366     -5.03475     -8.88060         0.076097      0.051393      0.046761
      2.43183     -6.67550     -9.78113        -0.192098      0.049357     -0.002188
      1.64318     -0.05743     -1.38767         0.192098     -0.049357      0.002188
     -0.70757     -5.09875    -11.03673        -0.025184     -0.046584     -0.011338
      1.16863     -2.45029     -1.48579         0.017846      0.045925      0.009946
     -0.36289     -6.23684     -1.55380        -0.114705      0.093840     -0.093945
      4.86562     -3.68265     -3.21320         0.011880     -0.002506     -0.005069
      2.97950     -7.03099     -3.29200         0.023358      0.007486     -0.001074
      0.55041     -4.51864     -4.85748         0.012045      0.016508      0.003070
     -0.59819     -1.07697     -4.79695        -0.037744      0.017698     -0.008705
      4.67320     -5.65595     -6.37184         0.037744     -0.017698      0.008705
      3.52461     -2.21429     -6.31132        -0.012045     -0.016508     -0.003070
      1.09552      0.29806     -7.87680        -0.023358     -0.007486      0.001074
     -0.79060     -3.05027     -7.95560        -0.011880      0.002506      0.005069
      4.43790     -0.49609     -9.61499         0.114705     -0.093840      0.093945
      2.90638     -4.28264     -9.68301        -0.017846     -0.045925     -0.009946
      4.78259     -1.63418     -0.13207         0.025184      0.046584      0.011338
     -1.74485     -3.29793     -5.52654        -0.000000      0.000000     -0.000000
 -----------------------------------------------------------------------------------
    total drift:                                0.000000     -0.000000      0.000000
```

The levels, in eV, are:

```
on the mesh  k = 0.0000 0.0000 0.0000  spin 1  highest filled -0.6884  lowest empty 1.7022
on the mesh  k = 0.3333 0.3333 0.5000  spin 2  highest filled -0.8619  lowest empty 1.2236
```

The gap is 1.2236 − (-0.6884) = 1.9120 eV.

The table follows the longest of each kind of bond that the unstrained crystal has, which are the contacts within 1.2 times an atom's nearest distance and under 1 Å longer than the sum of the covalent radii, or else under 1.1 times that sum, counting only a cation's distances to anions. Together, the steps are:

| strain (%) | stress (GPa) | energy (meV/atom) | volume (Å³/atom) | space group | gap on the mesh (eV) | cell's moment (μB) | largest atom's moment (μB) | longest Fe–Br (Å) | longest Li–Br (Å) | longest Sn–Br (Å) |
| --- | --- | --- | --- | --- | --- | --- | --- | --- | --- | --- |
| 0.00 | 0.004 | 0.00 | 25.794 | P-1 | 1.841 | 10.00 | 4.04 | 2.664 | 2.738 | 2.631 |
| 3.00 | 1.276 | 3.18 | 26.198 | P-1 | 1.775 | 10.00 | 4.04 | 2.663 | 2.806 | 2.629 |
| 6.04 | 2.278 | 11.83 | 26.603 | P-1 | 1.691 | 10.00 | 4.04 | 2.665 | 2.914 | 2.643 |
| 9.22 | 2.838 | 24.74 | 27.044 | P-1 | 1.619 | 10.00 | 4.03 | 2.694 | 3.341 | 2.656 |
| 12.50 | 3.111 | 39.73 | 27.464 | P-1 | 1.564 | 10.00 | 4.02 | 2.768 | 3.725 | 2.669 |
| 15.88 | 1.142 | 47.80 | 28.813 | P-1 | 1.912 | 10.00 | 3.95 | 3.731 | 4.066 | 2.684 |

At step 5 the atoms were still moving when the relaxation stopped, with a force of 198 meV/Å, so that row is no relaxed state. In the relaxed steps the other five stresses stay within 0.028 GPa of the unstrained cell's. The first step's rise in stress over its strain is 42.4 GPa, where the elastic tensor, calculated separately, gives 46.9 for a very small one. The work of a step is the mean of stress times volume at its two ends, times its logarithmic strain, summed over the components. Up to step 4 that comes to 39.3 meV per atom, against a rise in energy of 39.7.

The stress was at its highest in the last relaxed step, and the next step did not settle, so that stress, 3.11 GPa at a strain of 12.5%, is only a lower bound on this path's strength.

### The shear on (0 0 1) along [1 0 0]

In Cartesian axes the plane's normal is (0.00, 0.00, 1.00), and the side that it faces slides along (1.00, 0.00, 0.00). Each step adds a strain of 4% to the last cell. At step 2 the stress fell when the relaxation started from the guess, so that run is set aside, and from that step on the listings are of runs without one.

Step 1:

```
point 1
DAV:  23    -0.275335517238E+03    0.43247E-06   -0.34158E-07  2610   0.102E-02
   1 F= -.27533552E+03 E0= -.27533552E+03  d E =-.219192E-15  mag=    10.0000
  in kB      -2.50953    -3.50793    -1.99555    -0.17656    -0.33241    -3.97015
  largest force 156.7 meV/Å
point 2
DAV:  15    -0.275337343156E+03    0.26341E-06   -0.45195E-07  2850   0.134E-02
   1 F= -.27533734E+03 E0= -.27533734E+03  d E =-.319218E-11  mag=    10.0000
  in kB      -2.15176    -1.82056    -3.31085     0.23978     0.37216    -3.60648
  largest force 185.6 meV/Å
point 3
DAV:  14    -0.275349502078E+03    0.35139E-06   -0.99083E-07  3195   0.145E-02
   1 F= -.27534950E+03 E0= -.27534950E+03  d E =-.435685E-11  mag=    10.0000
  in kB      -2.68630    -2.88317    -2.71908    -0.22527    -0.14232    -3.89877
  largest force 66.7 meV/Å
point 4
DAV:  12    -0.275349418341E+03    0.66019E-06   -0.15440E-06  3585   0.124E-02
   1 F= -.27534942E+03 E0= -.27534942E+03  d E =-.278924E-84  mag=    10.0000
  in kB      -2.77312    -2.37125    -2.44662     0.38997     0.18981    -3.96316
  largest force 53.7 meV/Å
point 5
DAV:  10    -0.275350778423E+03    0.77271E-07   -0.31103E-06  3435   0.169E-02
   1 F= -.27535078E+03 E0= -.27535078E+03  d E =-.814821E-85  mag=    10.0000
  in kB      -2.53619    -2.55699    -2.53415    -0.01705    -0.04094    -3.86776
  largest force 17.8 meV/Å
point 6
DAV:   8    -0.275350349067E+03    0.68487E-06   -0.10384E-06  3765   0.197E-02
   1 F= -.27535035E+03 E0= -.27535035E+03  d E =-.138741E-84  mag=    10.0000
  in kB      -2.60653    -2.61903    -2.54521     0.06119     0.07523    -3.91085
  largest force 29.5 meV/Å
point 7
DAV:  10    -0.275350618757E+03   -0.10417E-05   -0.75642E-07  3405   0.161E-02
   1 F= -.27535062E+03 E0= -.27535062E+03  d E =-.586433E-85  mag=    10.0000
  in kB      -2.54952    -2.56379    -2.51445     0.00090    -0.01004    -3.88285
  largest force 11.9 meV/Å
point 8
DAV:  10    -0.275350915722E+03    0.64336E-06   -0.38232E-07  2715   0.141E-02
   1 F= -.27535092E+03 E0= -.27535092E+03  d E =-.630546E-85  mag=    10.0000
  in kB      -2.60647    -2.66243    -2.55270    -0.05619    -0.07119    -3.90127
  largest force 10.6 meV/Å
point 9
DAV:   8    -0.275350932934E+03   -0.35901E-06   -0.75160E-07  2730   0.173E-02
   1 F= -.27535093E+03 E0= -.27535093E+03  d E =-.633213E-85  mag=    10.0000
  in kB      -2.58053    -2.58880    -2.56366    -0.02657    -0.03092    -3.89007
  largest force 4.5 meV/Å
```

The last point's cell, positions and forces are:

```
  volume of cell :      543.43
      direct lattice vectors                 reciprocal lattice vectors
     6.516411127 -0.101705195  0.000016207     0.153495553  0.002353044 -0.050027497
     0.114384022 -7.319051579  0.006704093    -0.002133017 -0.136666298 -0.003534808
    -3.719957020  0.352838743-11.397064636    -0.000001036 -0.000080388 -0.087744041

 POSITION                                       TOTAL-FORCE (eV/Angst)
 -----------------------------------------------------------------------------------
      4.82455     -1.56805     -2.46368        -0.000347     -0.003823      0.002347
      1.50562     -2.49678     -4.02198         0.002005     -0.002795      0.002437
      1.40522     -4.57114     -7.36837        -0.002005      0.002795     -0.002437
     -1.91371     -5.49986     -8.92666         0.000347      0.003823     -0.002347
      1.30483     -6.48384    -10.48709         0.000653      0.002702      0.002779
      1.60601     -0.58407     -0.90326        -0.000653     -0.002702     -0.002779
      2.91366     -5.67865     -0.00977         0.000398     -0.000056     -0.000206
      0.55297     -2.71770     -1.55429        -0.000677     -0.001408     -0.000468
     -0.37910     -6.52166     -1.47714        -0.000218     -0.000343      0.000080
      3.69566     -3.85972     -3.29288         0.000169     -0.000400     -0.000423
      2.57879     -0.19210     -3.12581        -0.000185     -0.000455     -0.000040
      0.30729     -4.81532     -4.90650         0.000324     -0.000193     -0.000472
     -0.68186     -1.22845     -4.92430        -0.000100     -0.000201      0.000417
      3.59270     -5.83946     -6.46604         0.000100      0.000201     -0.000417
      2.60355     -2.25260     -6.48385        -0.000324      0.000193      0.000472
      0.33205     -6.87582     -8.26453         0.000185      0.000455      0.000040
     -0.78482     -3.20820     -8.09747        -0.000169      0.000400      0.000423
      3.28993     -0.54626     -9.91320         0.000218      0.000343     -0.000080
      2.35787     -4.35021     -9.83605         0.000677      0.001408      0.000468
     -0.00282     -1.38927    -11.38058        -0.000398      0.000056      0.000206
     -1.80279     -3.48311     -5.69518         0.000000     -0.000000      0.000000
 -----------------------------------------------------------------------------------
    total drift:                                0.000000     -0.000000      0.000000
```

The levels, in eV, are:

```
on the mesh  k = 0.0000 0.0000 0.0000  spin 2  highest filled 0.0314  lowest empty 1.8644
on the mesh  k = -0.3333 0.3333 0.5000  spin 2  highest filled -0.0967  lowest empty 1.8590
```

The gap is 1.8590 − 0.0314 = 1.8276 eV.

Step 2:

```
point 1
DAV:  23    -0.275232057293E+03   -0.56408E-06   -0.25601E-07  2625   0.948E-03
   1 F= -.27523206E+03 E0= -.27523206E+03  d E =-.174668E-81  mag=    10.0000
  in kB      -2.60123    -3.17976     0.63489    -0.04765    -0.48488   -13.68700
  largest force 205.5 meV/Å
point 2
DAV:  14    -0.275278354236E+03   -0.92772E-06   -0.48455E-07  2850   0.148E-02
   1 F= -.27527835E+03 E0= -.27527835E+03  d E =-.143185E-13  mag=    10.0000
  in kB      -2.62412    -2.05249    -2.27866    -1.51915    -0.45601    -6.69561
  largest force 87.8 meV/Å
point 3
DAV:  14    -0.275249816987E+03    0.34807E-06   -0.23517E-06  3690   0.187E-02
   1 F= -.27524982E+03 E0= -.27524982E+03  d E =-.154383E-85  mag=    10.0000
  in kB      -2.18159    -0.13307    -4.24724    -0.62560     0.59935    -3.28664
  largest force 347.1 meV/Å
point 4
DAV:  15    -0.275285703157E+03   -0.32864E-07   -0.67377E-07  2820   0.146E-02
   1 F= -.27528570E+03 E0= -.27528570E+03  d E =-.523268E-13  mag=    10.0000
  in kB      -2.92088    -2.56103    -2.43423    -0.62393    -0.10319    -6.44903
  largest force 26.9 meV/Å
point 5
DAV:  11    -0.275290459753E+03   -0.90575E-06   -0.26458E-06  4260   0.165E-02
   1 F= -.27529046E+03 E0= -.27529046E+03  d E =-.285977E-15  mag=    10.0000
  in kB      -2.47023    -2.23164    -2.47084    -0.31211    -0.04999    -5.32390
  largest force 23.7 meV/Å
point 6
DAV:  12    -0.275290897397E+03    0.43010E-07   -0.78941E-07  2985   0.104E-02
   1 F= -.27529090E+03 E0= -.27529090E+03  d E =-.673696E-20  mag=    10.0000
  in kB      -2.02426    -2.13097    -2.32667     0.02644     0.02723    -3.48989
  largest force 32.4 meV/Å
point 7
DAV:  11    -0.275291885470E+03   -0.17370E-06   -0.44228E-07  2805   0.131E-02
   1 F= -.27529189E+03 E0= -.27529189E+03  d E =-.117182E-18  mag=    10.0000
  in kB      -2.53196    -2.45047    -2.43306     0.08085     0.02460    -3.12472
  largest force 16.4 meV/Å
point 8
DAV:  10    -0.275292330032E+03    0.95441E-06   -0.66848E-07  2775   0.189E-02
   1 F= -.27529233E+03 E0= -.27529233E+03  d E =-.318359E-18  mag=    10.0000
  in kB      -2.68331    -2.77137    -2.61897    -0.07239     0.07055    -3.63822
  largest force 13.2 meV/Å
point 9
DAV:  10    -0.275291968810E+03   -0.99605E-06   -0.83039E-07  2640   0.176E-02
   1 F= -.27529197E+03 E0= -.27529197E+03  d E =-.629588E-18  mag=    10.0000
  in kB      -2.68590    -2.66843    -2.55138    -0.08076     0.06715    -3.80051
  largest force 23.5 meV/Å
point 10
DAV:  10    -0.275292548103E+03   -0.80011E-06   -0.59874E-07  2805   0.145E-02
   1 F= -.27529255E+03 E0= -.27529255E+03  d E =-.270414E-18  mag=    10.0000
  in kB      -2.52421    -2.56686    -2.47738    -0.02315     0.06183    -3.62389
  largest force 5.4 meV/Å
```

The last point's cell, positions and forces are:

```
  volume of cell :      549.15
      direct lattice vectors                 reciprocal lattice vectors
     6.491979406 -0.317821413  0.000376809     0.154388385  0.007127081 -0.055941369
     0.355529440 -7.413888693  0.036649674    -0.006619559 -0.135219153 -0.003991986
    -4.169582519  0.541804090-11.438290577    -0.000016124 -0.000433024 -0.087440285

 POSITION                                       TOTAL-FORCE (eV/Angst)
 -----------------------------------------------------------------------------------
      4.75635     -1.72840     -2.46533        -0.001936     -0.001597      0.000132
      1.41710     -2.53230     -4.02794         0.002434      0.003078     -0.003726
      1.26082     -4.65761     -7.37332        -0.002434     -0.003078      0.003726
     -2.07842     -5.46151     -8.93593         0.001936      0.001597     -0.000132
      1.09732     -6.55073    -10.49620         0.002235      0.003465     -0.001770
      1.58061     -0.63918     -0.90506        -0.002235     -0.003465      0.001770
      3.19889     -5.86583      0.01906         0.000154      0.001491      0.000640
      0.45636     -2.73395     -1.56142         0.000025      0.000071     -0.000301
     -0.10951     -6.59711     -1.44779         0.000238     -0.000344     -0.000518
      3.55365     -3.98123     -3.29939        -0.000628      0.001148      0.000133
      2.56793     -0.27978     -3.12672        -0.000729      0.000673      0.001385
      0.15764     -4.82803     -4.90057        -0.000247      0.001373      0.000730
     -0.72769     -1.20609     -4.93755        -0.000598      0.001124      0.000194
      3.40561     -5.98381     -6.46372         0.000598     -0.001124     -0.000194
      2.52029     -2.36188     -6.50069         0.000247     -0.001373     -0.000730
      0.11000     -6.91012     -8.27454         0.000729     -0.000673     -0.001385
     -0.87573     -3.20867     -8.10188         0.000628     -0.001148     -0.000133
      2.78743     -0.59280     -9.95347        -0.000238      0.000344      0.000518
      2.22157     -4.45595     -9.83985        -0.000025     -0.000071      0.000301
     -0.52096     -1.32408    -11.42032        -0.000154     -0.001491     -0.000640
     -1.90703     -3.43604     -5.70082        -0.000000     -0.000000     -0.000000
 -----------------------------------------------------------------------------------
    total drift:                               -0.000000      0.000000     -0.000000
```

The levels, in eV, are:

```
on the mesh  k = 0.0000 0.3333 0.5000  spin 1  highest filled -0.0640  lowest empty 2.5419
on the mesh  k = -0.3333 0.3333 0.5000  spin 2  highest filled -0.1630  lowest empty 1.7794
```

The gap is 1.7794 − (-0.0640) = 1.8434 eV.

The table follows the longest of each kind of bond that the unstrained crystal has, which are the contacts within 1.2 times an atom's nearest distance and under 1 Å longer than the sum of the covalent radii, or else under 1.1 times that sum, counting only a cation's distances to anions. Together, the steps are:

| strain (%) | stress (GPa) | energy (meV/atom) | volume (Å³/atom) | space group | gap on the mesh (eV) | cell's moment (μB) | largest atom's moment (μB) | longest Fe–Br (Å) | longest Li–Br (Å) | longest Sn–Br (Å) |
| --- | --- | --- | --- | --- | --- | --- | --- | --- | --- | --- |
| 0.00 | 0.003 | 0.00 | 25.794 | P-1 | 1.841 | 10.00 | 4.04 | 2.664 | 2.738 | 2.631 |
| 3.99 | 0.389 | 1.37 | 25.877 | P-1 | 1.828 | 10.00 | 4.03 | 2.676 | 2.756 | 2.633 |
| 7.98 | 0.362 | 4.15 | 26.150 | P-1 | 1.843 | 10.00 | 4.03 | 2.677 | 2.760 | 2.636 |

In the relaxed steps the other five stresses stay within 0.008 GPa of the unstrained cell's. The first step's rise in stress over its strain is 9.7 GPa, where the elastic tensor, calculated separately, gives 11.7 for a very small one. The work of a step is the mean of stress times volume at its two ends, times its logarithmic strain, summed over the components. Up to step 1 that comes to 1.3 meV per atom, against a rise in energy of 1.4.

The highest stress is 0.39 GPa, at step 1, so the peak lies at a strain between 0.0 and 8.0%. If the curve bends downwards, no step rises by more than the one before it, so the peak is at most 2 × 0.389 − 0.003 = 0.77 GPa. The strength is then 0.39 to 0.77 GPa. At step 2 the bond that has stretched most in proportion, which need not be the longest, is Li–Br, from 2.74 Å at rest to 2.76.

### All the loads

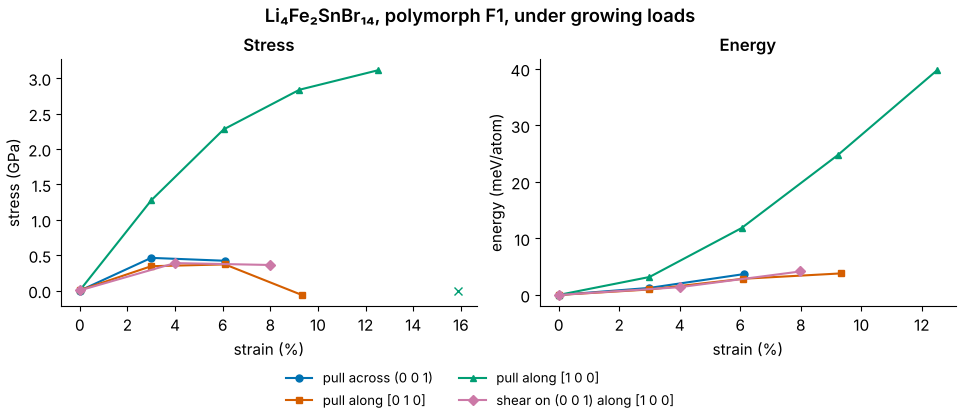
The stress (left) and the energy (right) of polymorph F1 along each load, with the other strains and the atoms relaxed at every step. A curve's peak, which lies near its highest point, is its ideal strength. A curve that ends without a peak gives only a lower bound on its strength. A cross at zero stress marks the strain of a further step, which isn't drawn since its atoms didn't settle.

In the pull along [1 0 0], the atoms were still moving when the last step stopped, with a force of 198 meV/Å. By then the volume had changed by +4.9% in that step, so the structure may have been changing into another. These strengths are for a perfect crystal at 0 K, with its symmetry kept, and along these loads alone. The weakest direction may be another, and vibrations and flaws would lower them all. Their ranges come from the steps' size alone, and leave out the k-mesh and the functional's error.

## Vibrations at the zone centre, in DFT: polymorph F1 of Li4Fe2SnBr14

The state of this polymorph that was run is S1.

### The relaxed cell

A calculation with spin can converge on a state that isn't the lowest. With a U, here 4.07 eV on Fe, several fillings of a partly filled shell can each be self-consistent too. So a single point in r²SCAN+rVV10+U came before the relaxation, on a coarse k-mesh and with scf.lower_state_search set to standard. At that setting our DFT code can try other magnetic orders of the same cell and keep a lower one. It doesn't always try any, and no setting proves that a state is the lowest.

That run ended at an energy of -54927.9837 eV, with a net moment of 10.00 μB in its cell. The magnetic atoms kept the relative signs that they started with. The relaxed cell has a net moment of 10.00 μB, with parallel moments on 2 Fe. The table has each atom that was given a starting moment or ended either run with at least 0.3 μB. These moments needn't add up to the cell's.

| Atom | Start (μB) | After the single point (μB) | Relaxed (μB) |
|---|---:|---:|---:|
| Fe1 | 3.89 | 4.01 | 4.02 |
| Fe2 | 3.89 | 4.01 | 4.02 |

Frequencies are curvatures of the energy at its minimum, and a low one moves a lot with a small error in the structure. So the cell and the atoms were relaxed again with the settings that give the forces: r²SCAN+rVV10 with a Hubbard U of 4.07 eV on Fe in our DFT code, with projector-augmented waves up to 500 eV and a mesh of 5×4×3 k-points through Γ. All the runs here are without spin–orbit coupling. Our DFT code's steps follow, between which the energy can also shift slightly as the basis follows the cell. The aim was forces under 0.004 eV/Å and stresses under 0.01 GPa.

| Step | Energy above the lowest (meV/atom) | Largest force component (eV/Å) | Pressure (GPa) |
| --- | --- | --- | --- |
| 1 | 1.348 | 0.3023 | 0.262 |
| 2 | 0.646 | 0.1438 | -0.052 |
| 3 | 0.103 | 0.0479 | -0.042 |
| 4 | 0.021 | 0.0121 | -0.014 |
| 5 | 0.011 | 0.0030 | 0.000 |
| 6 | 0.000 | 0.0030 | 0.000 |

The volume went from 25.727 to 25.784 Å³ per atom. The total energy at rest is -2615.6197 eV per atom, which compares only with runs of the same build and settings and the same U. The space group is P-1 and the point group -1. The gap on this mesh is 1.74 eV. The primitive cell that it returned, averaged over that symmetry, has these vectors, as rows in Å. They fix the Cartesian axes x, y and z of every tensor below:

```
 6.5361  -0.0037  -0.0010
-0.0045   7.2951   0.0082
-3.2659  -0.2689  11.3562
```

| Atom | Fractional coordinates in the primitive cell | Moment (μB) |
| --- | --- | --- |
| Li1 | 0.64223 0.78597 0.78263 | 0.00 |
| Li2 | 0.07446 0.64798 0.64762 | 0.00 |
| Li3 | 0.92554 0.35202 0.35238 | 0.00 |
| Li4 | 0.35777 0.21403 0.21737 | 0.00 |
| Fe1 | 0.78892 0.07689 0.07748 | 4.02 |
| Fe2 | 0.21108 0.92311 0.92252 | 4.02 |
| Br1 | 0.42354 0.23211 0.99785 | 0.17 |
| Br2 | 0.02666 0.62368 0.86322 | 0.13 |
| Br3 | 0.85851 0.10315 0.86821 | 0.17 |
| Br4 | 0.44450 0.46717 0.71064 | 0.01 |
| Br5 | 0.26754 0.96717 0.72539 | 0.12 |
| Br6 | 0.85985 0.32473 0.57022 | 0.00 |
| Br7 | 0.69891 0.81352 0.56780 | 0.01 |
| Br8 | 0.30109 0.18648 0.43220 | 0.01 |
| Br9 | 0.14015 0.67527 0.42978 | 0.00 |
| Br10 | 0.73246 0.03283 0.27461 | 0.12 |
| Br11 | 0.55550 0.53283 0.28936 | 0.01 |
| Br12 | 0.14149 0.89685 0.13179 | 0.17 |
| Br13 | 0.97334 0.37632 0.13678 | 0.13 |
| Br14 | 0.57646 0.76789 0.00215 | 0.17 |
| Sn1 | 0.50000 0.50000 0.50000 | 0.00 |

The spins are collinear and parallel, with 10.0 μB in the cell: parallel moments on 2 Fe; the lowest order of the magnetic calculations needs a larger cell.

The U is the same as in the magnetic calculations, where it is calculated by linear response. A U belongs to its program's projectors, so this one is our DFT code's alone.

### Displaced cells and force constants

Each atom that symmetry doesn't relate to an earlier one was moved by 0.015 Å, in as many directions as its site's symmetry needs, and in both senses unless symmetry turns one into the other. That takes 63 cells, where there would be 126 without symmetry. Our DFT code returned these energies in eV (at zero smearing) and forces along x, y and z in eV/Å, with the shifts in Å:

```
at rest; energy -54928.013431
Li1 0.00031 -0.00042 0.00116
Li2 0.00000 0.00001 0.00100
Li3 0.00000 -0.00001 -0.00100
Li4 -0.00031 0.00042 -0.00116
Fe1 -0.00102 0.00092 -0.00141
Fe2 0.00102 -0.00092 0.00141
Br1 0.00114 -0.00034 0.00109
Br2 0.00089 0.00182 -0.00109
Br3 0.00076 0.00085 -0.00143
Br4 -0.00110 0.00014 0.00142
Br5 0.00029 -0.00018 -0.00180
Br6 0.00018 0.00297 -0.00232
Br7 0.00102 0.00260 0.00051
Br8 -0.00102 -0.00260 -0.00051
Br9 -0.00018 -0.00297 0.00232
Br10 -0.00029 0.00018 0.00180
Br11 0.00110 -0.00014 -0.00142
Br12 -0.00076 -0.00085 0.00143
Br13 -0.00089 -0.00182 0.00109
Br14 -0.00114 0.00034 -0.00109
Sn1 0.00000 0.00000 0.00000

Li1 moved by 0.01500 -0.00001 0.00000; energy -54928.013278
Li1 -0.02072 -0.00209 0.00145
Li2 0.00345 0.00062 0.00053
Li3 0.00015 -0.00009 -0.00076
Li4 -0.00028 0.00034 -0.00096
Fe1 -0.00328 -0.00119 -0.00028
Fe2 0.01097 0.00304 -0.00125
Br1 0.00098 -0.00035 0.00120
Br2 0.00309 -0.00380 0.00002
Br3 0.00176 0.00326 -0.00212
Br4 0.00242 0.00410 0.00041
Br5 0.00220 -0.00355 0.00287
Br6 0.00033 0.00338 -0.00230
Br7 0.00447 0.00533 -0.00233
Br8 -0.00103 -0.00297 -0.00122
Br9 0.00006 -0.00278 0.00189
Br10 -0.00020 0.00057 0.00195
Br11 0.00114 0.00040 -0.00101
Br12 -0.00095 -0.00093 0.00145
Br13 -0.00079 -0.00183 0.00062
Br14 -0.00020 0.00208 -0.00251
Sn1 -0.00355 -0.00353 0.00233

Li1 moved by -0.01500 0.00001 0.00000; energy -54928.013268
Li1 0.02139 0.00121 0.00084
Li2 -0.00345 -0.00063 0.00142
Li3 -0.00015 0.00007 -0.00124
Li4 -0.00035 0.00051 -0.00137
Fe1 0.00124 0.00303 -0.00254
Fe2 -0.00893 -0.00484 0.00415
Br1 0.00128 -0.00035 0.00097
Br2 -0.00089 0.00720 -0.00202
Br3 -0.00022 -0.00152 -0.00072
Br4 -0.00462 -0.00390 0.00240
Br5 -0.00206 0.00348 -0.00660
Br6 0.00003 0.00256 -0.00235
Br7 -0.00242 -0.00012 0.00326
Br8 -0.00101 -0.00224 0.00020
Br9 -0.00043 -0.00315 0.00276
Br10 -0.00037 -0.00022 0.00164
Br11 0.00105 -0.00068 -0.00183
Br12 -0.00056 -0.00077 0.00141
Br13 -0.00099 -0.00181 0.00156
Br14 -0.00210 -0.00139 0.00037
Sn1 0.00355 0.00355 -0.00230

Li1 moved by -0.00001 0.01500 0.00002; energy -54928.013271
Li1 -0.00128 -0.02093 -0.00269
Li2 0.00087 -0.00208 0.00170
Li3 0.00016 -0.00001 -0.00027
Li4 -0.00040 0.00038 -0.00053
Fe1 -0.00333 -0.00030 0.00328
Fe2 0.00286 -0.00783 0.00464
Br1 0.00099 -0.00004 0.00068
Br2 -0.00046 0.00772 -0.00144
Br3 0.00196 0.00844 -0.00282
Br4 0.00330 0.00916 -0.00057
Br5 -0.00171 0.00371 -0.00414
Br6 0.00076 0.00320 -0.00308
Br7 0.00292 0.00593 -0.00128
Br8 -0.00109 -0.00335 -0.00199
Br9 -0.00048 -0.00232 0.00134
Br10 0.00002 0.00040 0.00112
Br11 0.00119 0.00018 -0.00147
Br12 -0.00100 -0.00044 0.00092
Br13 -0.00096 -0.00227 0.00022
Br14 -0.00059 0.00268 -0.00207
Sn1 -0.00372 -0.00222 0.00846

Li1 moved by 0.00001 -0.01500 -0.00002; energy -54928.013282
Li1 0.00205 0.02028 0.00507
Li2 -0.00088 0.00211 0.00030
Li3 -0.00016 -0.00001 -0.00173
Li4 -0.00023 0.00047 -0.00180
Fe1 0.00128 0.00213 -0.00607
Fe2 -0.00079 0.00593 -0.00183
Br1 0.00128 -0.00064 0.00150
Br2 0.00236 -0.00411 -0.00070
Br3 -0.00023 -0.00631 0.00013
Br4 -0.00582 -0.00952 0.00319
Br5 0.00214 -0.00400 0.00052
Br6 -0.00040 0.00273 -0.00156
Br7 -0.00090 -0.00076 0.00236
Br8 -0.00095 -0.00185 0.00098
Br9 0.00012 -0.00363 0.00332
Br10 -0.00060 -0.00004 0.00247
Br11 0.00100 -0.00047 -0.00137
Br12 -0.00052 -0.00125 0.00194
Br13 -0.00082 -0.00137 0.00196
Br14 -0.00167 -0.00196 -0.00017
Sn1 0.00374 0.00226 -0.00852

Li1 moved by -0.00414 -0.00034 0.01441; energy -54928.013273
Li1 0.00641 -0.00321 -0.02120
Li2 -0.00151 0.00051 -0.00077
Li3 -0.00002 0.00070 0.00017
Li4 -0.00013 0.00106 -0.00009
Fe1 0.00070 0.00584 0.00215
Fe2 -0.00265 0.00160 -0.00228
Br1 0.00125 -0.00088 0.00106
Br2 0.00150 0.00162 0.00131
Br3 0.00042 0.00150 -0.00026
Br4 -0.00223 -0.00020 0.00376
Br5 0.00015 -0.00082 0.00207
Br6 0.00048 0.00182 -0.00258
Br7 -0.00351 -0.00280 0.00739
Br8 -0.00100 -0.00263 -0.00078
Br9 -0.00076 -0.00357 0.00188
Br10 0.00011 -0.00044 -0.00002
Br11 0.00146 -0.00126 -0.00374
Br12 -0.00061 -0.00121 0.00141
Br13 -0.00122 -0.00245 0.00050
Br14 -0.00201 -0.00404 0.00484
Sn1 0.00315 0.00889 0.00519

Li1 moved by 0.00414 0.00034 -0.01441; energy -54928.013240
Li1 -0.00590 0.00232 0.02382
Li2 0.00153 -0.00050 0.00279
Li3 0.00002 -0.00072 -0.00217
Li4 -0.00051 -0.00021 -0.00224
Fe1 -0.00272 -0.00394 -0.00497
Fe2 0.00462 -0.00344 0.00502
Br1 0.00103 0.00019 0.00113
Br2 0.00024 0.00207 -0.00352
Br3 0.00108 0.00016 -0.00261
Br4 0.00007 0.00056 -0.00092
Br5 0.00048 0.00043 -0.00562
Br6 -0.00012 0.00413 -0.00207
Br7 0.00594 0.00814 -0.00721
Br8 -0.00104 -0.00258 -0.00025
Br9 0.00041 -0.00235 0.00277
Br10 -0.00069 0.00079 0.00362
Br11 0.00073 0.00098 0.00090
Br12 -0.00091 -0.00049 0.00146
Br13 -0.00056 -0.00118 0.00169
Br14 -0.00053 0.00465 -0.00642
Sn1 -0.00319 -0.00899 -0.00520

Li2 moved by 0.01500 -0.00001 0.00000; energy -54928.013237
Li1 0.00377 0.00047 0.00061
Li2 -0.02591 0.00181 0.00017
Li3 -0.00095 -0.00062 -0.00063
Li4 -0.00017 0.00058 -0.00114
Fe1 -0.00086 0.00092 -0.00101
Fe2 -0.00175 -0.00383 0.00319
Br1 0.00105 -0.00034 0.00073
Br2 0.00427 0.00406 -0.00380
Br3 0.00077 0.00100 -0.00138
Br4 0.00187 -0.00442 0.00685
Br5 0.00364 0.00317 -0.00256
Br6 -0.00008 0.00394 -0.00250
Br7 0.00391 -0.00422 0.00219
Br8 -0.00137 -0.00154 0.00017
Br9 -0.00037 -0.00225 0.00130
Br10 -0.00015 0.00006 0.00145
Br11 0.00078 -0.00046 -0.00245
Br12 -0.00070 -0.00057 0.00160
Br13 -0.00084 -0.00170 0.00120
Br14 -0.00117 0.00029 -0.00133
Sn1 0.01425 0.00367 -0.00266

Li2 moved by -0.01500 0.00001 0.00000; energy -54928.013237
Li1 -0.00314 -0.00129 0.00175
Li2 0.02591 -0.00175 0.00192
Li3 0.00095 0.00060 -0.00136
Li4 -0.00046 0.00026 -0.00119
Fe1 -0.00117 0.00093 -0.00181
Fe2 0.00379 0.00197 -0.00040
Br1 0.00122 -0.00034 0.00145
Br2 -0.00249 -0.00042 0.00169
Br3 0.00074 0.00070 -0.00149
Br4 -0.00360 0.00440 -0.00383
Br5 -0.00305 -0.00346 -0.00100
Br6 0.00040 0.00195 -0.00217
Br7 -0.00235 0.00973 -0.00137
Br8 -0.00068 -0.00367 -0.00118
Br9 0.00005 -0.00369 0.00330
Br10 -0.00043 0.00029 0.00214
Br11 0.00142 0.00018 -0.00039
Br12 -0.00082 -0.00113 0.00127
Br13 -0.00094 -0.00194 0.00099
Br14 -0.00110 0.00040 -0.00085
Sn1 -0.01425 -0.00374 0.00253

Li2 moved by -0.00001 0.01500 0.00002; energy -54928.013278
Li1 0.00094 -0.00253 0.00182
Li2 0.00171 -0.02049 -0.00081
Li3 -0.00061 -0.00049 0.00098
Li4 -0.00039 0.00042 -0.00045
Fe1 -0.00103 0.00077 -0.00030
Fe2 -0.00212 -0.00299 0.00758
Br1 0.00095 -0.00069 0.00018
Br2 0.00230 0.00479 -0.00236
Br3 0.00097 0.00106 -0.00195
Br4 -0.00400 0.00496 -0.00144
Br5 0.00455 0.00887 -0.00299
Br6 -0.00077 0.01015 -0.00347
Br7 -0.00202 0.01009 -0.00081
Br8 -0.00205 -0.00299 -0.00192
Br9 0.00055 -0.00059 0.00104
Br10 -0.00014 0.00014 0.00097
Br11 0.00063 0.00069 -0.00214
Br12 -0.00046 -0.00071 0.00098
Br13 -0.00093 -0.00177 0.00078
Br14 -0.00150 0.00064 -0.00164
Sn1 0.00341 -0.00934 0.00595

Li2 moved by 0.00001 -0.01500 -0.00002; energy -54928.013278
Li1 -0.00030 0.00166 0.00051
Li2 -0.00183 0.02032 0.00273
Li3 0.00061 0.00048 -0.00299
Li4 -0.00024 0.00042 -0.00188
Fe1 -0.00100 0.00108 -0.00251
Fe2 0.00414 0.00111 -0.00474
Br1 0.00132 0.00000 0.00200
Br2 -0.00048 -0.00111 0.00011
Br3 0.00054 0.00064 -0.00092
Br4 0.00197 -0.00473 0.00433
Br5 -0.00368 -0.00860 -0.00037
Br6 0.00095 -0.00468 -0.00134
Br7 0.00392 -0.00484 0.00178
Br8 0.00002 -0.00222 0.00090
Br9 -0.00092 -0.00537 0.00367
Br10 -0.00044 0.00021 0.00263
Br11 0.00157 -0.00098 -0.00070
Br12 -0.00106 -0.00099 0.00189
Br13 -0.00086 -0.00187 0.00141
Br14 -0.00077 0.00006 -0.00055
Sn1 -0.00346 0.00941 -0.00596

Li2 moved by -0.00414 -0.00034 0.01441; energy -54928.013269
Li1 -0.00109 0.00005 -0.00059
Li2 0.00632 -0.00167 -0.02184
Li3 0.00063 0.00206 0.00053
Li4 -0.00012 0.00108 0.00007
Fe1 -0.00099 0.00193 0.00091
Fe2 0.00375 0.00624 0.00510
Br1 0.00054 -0.00102 0.00055
Br2 -0.00430 -0.00336 0.00777
Br3 0.00124 0.00021 -0.00196
Br4 -0.00064 -0.00096 0.00610
Br5 -0.00026 0.00029 0.00030
Br6 -0.00090 0.00372 -0.00084
Br7 0.00217 0.00207 0.00330
Br8 -0.00079 -0.00387 -0.00059
Br9 0.00125 -0.00664 0.00897
Br10 0.00010 0.00004 0.00052
Br11 0.00222 -0.00083 -0.00267
Br12 -0.00040 -0.00160 0.00008
Br13 -0.00106 -0.00245 0.00012
Br14 -0.00151 -0.00021 -0.00154
Sn1 -0.00614 0.00492 -0.00430

Li2 moved by 0.00414 0.00034 -0.01441; energy -54928.013241
Li1 0.00170 -0.00090 0.00290
Li2 -0.00624 0.00171 0.02352
Li3 -0.00064 -0.00210 -0.00253
Li4 -0.00051 -0.00023 -0.00239
Fe1 -0.00106 -0.00008 -0.00372
Fe2 -0.00168 -0.00802 -0.00228
Br1 0.00173 0.00033 0.00164
Br2 0.00570 0.00688 -0.00905
Br3 0.00028 0.00148 -0.00090
Br4 -0.00161 0.00129 -0.00331
Br5 0.00081 -0.00071 -0.00389
Br6 0.00127 0.00226 -0.00380
Br7 -0.00008 0.00308 -0.00225
Br8 -0.00126 -0.00132 -0.00044
Br9 -0.00135 0.00081 -0.00500
Br10 -0.00068 0.00031 0.00307
Br11 -0.00004 0.00055 -0.00018
Br12 -0.00112 -0.00009 0.00279
Br13 -0.00072 -0.00118 0.00207
Br14 -0.00076 0.00089 -0.00064
Sn1 0.00625 -0.00495 0.00439

Fe1 moved by 0.01500 -0.00001 0.00000; energy -54928.012625
Li1 -0.00195 -0.00273 0.00224
Li2 0.00015 0.00000 0.00108
Li3 -0.00277 -0.00314 0.00095
Li4 0.00963 0.00228 -0.00200
Fe1 -0.10652 -0.00438 0.00183
Fe2 0.02814 0.00648 -0.00376
Br1 0.02041 -0.02080 0.00922
Br2 -0.00045 0.00270 -0.00030
Br3 0.00386 0.00470 -0.00921
Br4 -0.00083 -0.00017 0.00033
Br5 -0.00088 -0.00072 -0.00227
Br6 0.00032 0.00325 -0.00167
Br7 0.00117 0.00319 0.00085
Br8 -0.00155 -0.00291 -0.00156
Br9 -0.00048 -0.00281 0.00116
Br10 0.01446 0.00549 -0.01908
Br11 0.00043 0.00081 -0.00136
Br12 0.02047 -0.01903 0.01681
Br13 0.01390 0.01947 0.00611
Br14 0.00182 0.00846 -0.00078
Sn1 0.00065 -0.00014 0.00143

Fe1 moved by -0.01500 0.00001 0.00000; energy -54928.012655
Li1 0.00258 0.00189 0.00010
Li2 -0.00016 0.00002 0.00092
Li3 0.00277 0.00312 -0.00295
Li4 -0.01026 -0.00138 -0.00024
Fe1 0.10448 0.00630 -0.00455
Fe2 -0.02610 -0.00844 0.00638
Br1 -0.02002 0.02128 -0.00791
Br2 0.00222 0.00094 -0.00187
Br3 -0.00226 -0.00297 0.00607
Br4 -0.00137 0.00045 0.00252
Br5 0.00148 0.00039 -0.00132
Br6 0.00004 0.00268 -0.00298
Br7 0.00086 0.00201 0.00017
Br8 -0.00050 -0.00231 0.00053
Br9 0.00011 -0.00312 0.00348
Br10 -0.01502 -0.00521 0.02313
Br11 0.00177 -0.00110 -0.00150
Br12 -0.02010 0.01602 -0.01328
Br13 -0.01573 -0.02267 -0.00379
Br14 -0.00417 -0.00805 -0.00150
Sn1 -0.00063 0.00014 -0.00142

Fe1 moved by -0.00001 0.01500 0.00002; energy -54928.012618
Li1 -0.00178 -0.00163 0.00561
Li2 -0.00001 -0.00014 0.00204
Li3 -0.00292 -0.00208 0.00559
Li4 0.00365 -0.00649 0.00243
Fe1 -0.00698 -0.10956 -0.00355
Fe2 0.00840 -0.01950 0.01255
Br1 -0.01026 0.02028 -0.00378
Br2 -0.00070 0.00140 -0.00291
Br3 0.00084 0.00817 -0.00469
Br4 -0.00099 0.00037 -0.00005
Br5 -0.00042 0.00128 -0.00331
Br6 0.00005 0.00347 -0.00263
Br7 0.00107 0.00275 -0.00039
Br8 -0.00200 -0.00159 -0.00267
Br9 -0.00014 -0.00343 0.00079
Br10 0.00478 0.00951 -0.00865
Br11 0.00049 0.00080 -0.00380
Br12 -0.01465 0.01756 -0.00808
Br13 0.02023 0.05341 0.01184
Br14 0.00088 0.02650 -0.00041
Sn1 0.00045 -0.00108 0.00405

Fe1 moved by 0.00001 -0.01500 -0.00002; energy -54928.012599
Li1 0.00243 0.00080 -0.00330
Li2 0.00001 0.00016 -0.00004
Li3 0.00288 0.00202 -0.00750
Li4 -0.00420 0.00727 -0.00474
Fe1 0.00379 0.10982 0.00033
Fe2 -0.00646 0.01775 -0.00977
Br1 0.01209 -0.02087 0.00580
Br2 0.00246 0.00221 0.00073
Br3 0.00061 -0.00654 0.00206
Br4 -0.00120 -0.00009 0.00289
Br5 0.00102 -0.00165 -0.00027
Br6 0.00030 0.00247 -0.00203
Br7 0.00096 0.00245 0.00140
Br8 -0.00006 -0.00360 0.00161
Br9 -0.00023 -0.00251 0.00384
Br10 -0.00521 -0.00894 0.01189
Br11 0.00171 -0.00108 0.00092
Br12 0.01384 -0.01946 0.01116
Br13 -0.02028 -0.05371 -0.00853
Br14 -0.00402 -0.02759 -0.00246
Sn1 -0.00043 0.00108 -0.00400

Fe1 moved by -0.00414 -0.00034 0.01441; energy -54928.012527
Li1 0.00207 0.00471 0.00474
Li2 0.00034 0.00108 0.00342
Li3 0.00258 0.00688 0.00265
Li4 -0.00581 0.00321 -0.00537
Fe1 0.03187 0.00359 -0.11545
Fe2 -0.01142 0.00815 -0.00713
Br1 0.00624 -0.00341 0.01026
Br2 0.00135 -0.00050 -0.00110
Br3 -0.00235 -0.00941 0.02642
Br4 -0.00058 -0.00027 -0.00180
Br5 0.00156 -0.00138 -0.00316
Br6 -0.00023 0.00227 -0.00493
Br7 0.00092 0.00156 -0.00168
Br8 -0.00091 -0.00469 -0.00246
Br9 -0.00091 -0.00341 0.00148
Br10 -0.02543 -0.01393 0.06338
Br11 0.00212 -0.00183 -0.00326
Br12 -0.00114 -0.00222 0.01151
Br13 -0.00091 0.00266 0.00904
Br14 -0.00039 0.00404 0.00535
Sn1 0.00103 0.00290 0.00807

Fe1 moved by 0.00414 0.00034 -0.01441; energy -54928.012571
Li1 -0.00146 -0.00560 -0.00242
Li2 -0.00034 -0.00105 -0.00140
Li3 -0.00253 -0.00678 -0.00462
Li4 0.00505 -0.00231 0.00295
Fe1 -0.03287 -0.00100 0.11065
Fe2 0.01364 -0.01004 0.01008
Br1 -0.00379 0.00256 -0.00787
Br2 0.00040 0.00413 -0.00110
Br3 0.00508 0.01147 -0.03195
Br4 -0.00160 0.00055 0.00462
Br5 -0.00095 0.00102 -0.00048
Br6 0.00060 0.00365 0.00026
Br7 0.00112 0.00365 0.00270
Br8 -0.00114 -0.00055 0.00143
Br9 0.00053 -0.00252 0.00316
Br10 0.02273 0.01335 -0.05525
Br11 0.00010 0.00152 0.00041
Br12 -0.00063 0.00073 -0.00873
Br13 -0.00104 -0.00670 -0.00701
Br14 -0.00187 -0.00320 -0.00742
Sn1 -0.00102 -0.00287 -0.00802

Br1 moved by 0.01500 -0.00001 0.00000; energy -54928.012956
Li1 0.00017 -0.00056 0.00124
Li2 -0.00009 -0.00017 0.00035
Li3 -0.00003 -0.00037 -0.00141
Li4 0.00061 0.00095 -0.00158
Fe1 0.02011 -0.01086 0.00985
Fe2 0.00394 0.00132 0.00301
Br1 -0.06481 0.01026 -0.01398
Br2 0.00249 0.00163 -0.00017
Br3 0.01939 -0.00061 -0.00251
Br4 -0.00087 0.00043 0.00120
Br5 -0.00042 0.00026 -0.00026
Br6 0.00019 0.00313 -0.00202
Br7 0.00096 0.00258 0.00091
Br8 -0.00104 -0.00258 -0.00032
Br9 -0.00016 -0.00280 0.00258
Br10 -0.00031 -0.00159 0.00670
Br11 0.00118 -0.00026 -0.00107
Br12 0.00871 0.00333 -0.00340
Br13 0.01197 0.00181 0.00465
Br14 -0.00210 -0.00581 -0.00245
Sn1 0.00009 -0.00007 -0.00131

Br1 moved by -0.01500 0.00001 0.00000; energy -54928.012930
Li1 0.00047 -0.00027 0.00109
Li2 0.00008 0.00019 0.00165
Li3 0.00003 0.00035 -0.00059
Li4 -0.00128 -0.00013 -0.00062
Fe1 -0.02033 0.01153 -0.01171
Fe2 -0.00204 -0.00354 -0.00036
Br1 0.06546 -0.00932 0.01520
Br2 -0.00073 0.00204 -0.00203
Br3 -0.01788 0.00213 -0.00059
Br4 -0.00133 -0.00014 0.00165
Br5 0.00101 -0.00056 -0.00326
Br6 0.00017 0.00281 -0.00263
Br7 0.00108 0.00263 0.00011
Br8 -0.00100 -0.00262 -0.00070
Br9 -0.00020 -0.00314 0.00207
Br10 -0.00032 0.00195 -0.00312
Br11 0.00102 -0.00004 -0.00180
Br12 -0.01024 -0.00513 0.00632
Br13 -0.01364 -0.00531 -0.00226
Br14 -0.00022 0.00651 0.00026
Sn1 -0.00009 0.00007 0.00131

Br1 moved by -0.00001 0.01500 0.00002; energy -54928.012851
Li1 0.00032 -0.00013 0.00061
Li2 0.00000 -0.00034 0.00028
Li3 -0.00005 0.00029 -0.00158
Li4 0.00141 0.00277 -0.00512
Fe1 -0.02167 0.02144 -0.00993
Fe2 0.00879 0.02523 0.00780
Br1 0.01101 -0.07664 0.00391
Br2 0.00048 0.00463 -0.00112
Br3 0.00081 -0.00071 0.00045
Br4 -0.00042 0.00014 0.00049
Br5 -0.00022 0.00210 0.00546
Br6 0.00050 0.00283 -0.00186
Br7 0.00126 0.00319 0.00120
Br8 -0.00117 -0.00297 -0.00021
Br9 -0.00062 -0.00264 0.00235
Br10 -0.00145 0.00082 -0.00296
Br11 0.00044 0.00021 0.00173
Br12 0.00536 0.00306 -0.00299
Br13 0.00196 -0.00229 0.00408
Br14 -0.00718 0.01855 -0.00124
Sn1 0.00042 0.00046 -0.00136

Br1 moved by 0.00001 -0.01500 -0.00002; energy -54928.012850
Li1 0.00032 -0.00073 0.00170
Li2 0.00000 0.00036 0.00171
Li3 0.00006 -0.00030 -0.00042
Li4 -0.00206 -0.00187 0.00280
Fe1 0.02037 -0.01970 0.00739
Fe2 -0.00777 -0.02884 -0.00580
Br1 -0.00850 0.07820 -0.00126
Br2 0.00127 -0.00096 -0.00108
Br3 0.00070 0.00246 -0.00328
Br4 -0.00177 0.00014 0.00233
Br5 0.00080 -0.00245 -0.00912
Br6 -0.00014 0.00310 -0.00279
Br7 0.00078 0.00203 -0.00017
Br8 -0.00087 -0.00225 -0.00082
Br9 0.00026 -0.00329 0.00229
Br10 0.00085 -0.00043 0.00655
Br11 0.00174 -0.00050 -0.00454
Br12 -0.00699 -0.00482 0.00594
Br13 -0.00376 -0.00139 -0.00190
Br14 0.00512 -0.01830 -0.00093
Sn1 -0.00042 -0.00045 0.00138

Br1 moved by -0.00414 -0.00034 0.01441; energy -54928.013122
Li1 0.00047 -0.00079 0.00114
Li2 -0.00032 -0.00081 0.00052
Li3 -0.00022 -0.00044 -0.00139
Li4 -0.00214 -0.00073 0.00457
Fe1 0.00204 -0.00101 0.00708
Fe2 0.00034 -0.00121 0.00731
Br1 0.00506 0.00130 -0.04226
Br2 0.00171 0.00253 -0.00061
Br3 -0.00281 0.00337 -0.00116
Br4 -0.00206 -0.00012 0.00400
Br5 0.00065 0.00671 0.00823
Br6 0.00021 0.00310 -0.00207
Br7 0.00095 0.00279 0.00109
Br8 -0.00116 -0.00230 0.00011
Br9 0.00002 -0.00282 0.00294
Br10 0.00435 -0.00456 0.01055
Br11 0.00075 0.00087 0.00135
Br12 -0.00500 -0.00619 0.00238
Br13 -0.00121 -0.00071 0.00198
Br14 -0.00205 0.00153 -0.00344
Sn1 0.00043 -0.00050 -0.00231

Br1 moved by 0.00414 0.00034 -0.01441; energy -54928.013102
Li1 0.00016 -0.00006 0.00118
Li2 0.00032 0.00083 0.00147
Li3 0.00022 0.00042 -0.00060
Li4 0.00123 0.00152 -0.00630
Fe1 -0.00418 0.00296 -0.01001
Fe2 0.00168 -0.00057 -0.00445
Br1 -0.00246 -0.00191 0.04400
Br2 0.00008 0.00113 -0.00158
Br3 0.00444 -0.00171 -0.00169
Br4 -0.00010 0.00044 -0.00125
Br5 -0.00011 -0.00724 -0.01206
Br6 0.00016 0.00283 -0.00258
Br7 0.00109 0.00243 -0.00007
Br8 -0.00089 -0.00291 -0.00112
Br9 -0.00038 -0.00311 0.00171
Br10 -0.00483 0.00480 -0.00679
Br11 0.00144 -0.00112 -0.00413
Br12 0.00341 0.00442 0.00050
Br13 -0.00061 -0.00293 0.00019
Br14 -0.00025 -0.00073 0.00127
Sn1 -0.00043 0.00052 0.00230

Br2 moved by 0.01500 -0.00001 0.00000; energy -54928.013103
Li1 0.00211 -0.00171 0.00226
Li2 0.00338 0.00141 -0.00327
Li3 0.00005 -0.00005 -0.00116
Li4 -0.00021 0.00036 -0.00148
Fe1 -0.00235 -0.00067 -0.00133
Fe2 0.01582 0.01961 0.00633
Br1 0.00276 -0.00076 0.00240
Br2 -0.04465 -0.02318 -0.00379
Br3 0.00089 -0.00318 -0.00269
Br4 0.00513 0.00097 0.00055
Br5 0.00542 0.00693 -0.00674
Br6 0.00073 0.00319 -0.00163
Br7 0.00199 0.00207 0.00401
Br8 -0.00101 -0.00260 -0.00053
Br9 -0.00001 -0.00303 0.00231
Br10 -0.00046 0.00030 0.00214
Br11 0.00110 0.00000 -0.00101
Br12 -0.00150 -0.00124 0.00172
Br13 -0.00002 -0.00050 0.00008
Br14 0.01171 0.00330 0.00244
Sn1 -0.00088 -0.00123 -0.00061

Br2 moved by -0.01500 0.00001 0.00000; energy -54928.013075
Li1 -0.00188 0.00112 -0.00013
Li2 -0.00338 -0.00137 0.00512
Li3 -0.00005 0.00002 -0.00084
Li4 -0.00042 0.00049 -0.00085
Fe1 0.00032 0.00249 -0.00148
Fe2 -0.01381 -0.02082 -0.00328
Br1 -0.00047 0.00004 -0.00021
Br2 0.04668 0.02585 0.00174
Br3 0.00066 0.00483 -0.00018
Br4 -0.00732 -0.00075 0.00215
Br5 -0.00484 -0.00720 0.00308
Br6 -0.00036 0.00275 -0.00301
Br7 0.00007 0.00314 -0.00298
Br8 -0.00103 -0.00261 -0.00049
Br9 -0.00035 -0.00290 0.00234
Br10 -0.00013 0.00005 0.00146
Br11 0.00109 -0.00028 -0.00183
Br12 0.00000 -0.00049 0.00108
Br13 -0.00176 -0.00314 0.00212
Br14 -0.01390 -0.00243 -0.00443
Sn1 0.00088 0.00122 0.00061

Br2 moved by -0.00001 0.01500 0.00002; energy -54928.012754
Li1 -0.00530 0.00553 -0.00055
Li2 0.00225 0.00294 -0.00362
Li3 0.00012 0.00004 -0.00163
Li4 -0.00032 -0.00003 -0.00184
Fe1 -0.00014 0.00054 -0.00357
Fe2 0.02309 0.05433 0.01428
Br1 0.00097 0.00245 0.00185
Br2 -0.02453 -0.09274 -0.01267
Br3 -0.00426 0.01513 -0.00010
Br4 -0.00051 0.00039 0.00511
Br5 0.00793 0.00658 -0.00856
Br6 0.00042 0.00420 0.00107
Br7 0.00047 0.00194 -0.00087
Br8 -0.00074 -0.00204 0.00012
Br9 -0.00015 -0.00329 0.00275
Br10 -0.00039 0.00038 0.00231
Br11 0.00115 -0.00019 -0.00073
Br12 -0.00214 0.00292 0.00940
Br13 0.00042 -0.00010 -0.00001
Br14 0.00243 -0.00014 0.00107
Sn1 -0.00078 0.00117 -0.00381

Br2 moved by 0.00001 -0.01500 -0.00002; energy -54928.012718
Li1 0.00569 -0.00630 0.00280
Li2 -0.00222 -0.00297 0.00558
Li3 -0.00012 -0.00006 -0.00038
Li4 -0.00031 0.00087 -0.00049
Fe1 -0.00191 0.00135 0.00076
Fe2 -0.01914 -0.05278 -0.01018
Br1 0.00137 -0.00314 0.00037
Br2 0.02460 0.09266 0.00928
Br3 0.00558 -0.01317 -0.00276
Br4 -0.00170 -0.00007 -0.00227
Br5 -0.00719 -0.00684 0.00482
Br6 -0.00007 0.00173 -0.00576
Br7 0.00159 0.00326 0.00195
Br8 -0.00130 -0.00317 -0.00113
Br9 -0.00021 -0.00264 0.00191
Br10 -0.00019 -0.00003 0.00129
Br11 0.00104 -0.00009 -0.00210
Br12 0.00061 -0.00460 -0.00642
Br13 -0.00222 -0.00355 0.00223
Br14 -0.00468 0.00076 -0.00327
Sn1 0.00076 -0.00122 0.00377

Br2 moved by -0.00414 -0.00034 0.01441; energy -54928.013087
Li1 0.00088 -0.00054 0.00357
Li2 -0.00343 -0.00158 0.00945
Li3 0.00008 -0.00030 -0.00189
Li4 -0.00079 -0.00039 -0.00180
Fe1 0.00008 -0.00038 -0.00119
Fe2 0.00117 0.00191 0.00937
Br1 0.00159 -0.00032 0.00145
Br2 0.01127 0.00023 -0.04291
Br3 0.00020 0.00259 -0.00279
Br4 -0.00307 0.00084 0.00392
Br5 -0.00499 -0.00769 -0.00018
Br6 0.00020 0.00466 0.00022
Br7 0.00354 0.00088 0.00622
Br8 -0.00079 -0.00220 0.00010
Br9 -0.00020 -0.00281 0.00297
Br10 -0.00054 0.00022 0.00244
Br11 0.00093 0.00012 -0.00062
Br12 -0.00148 0.00718 0.01086
Br13 -0.00217 -0.00334 0.00395
Br14 -0.00148 0.00244 -0.00018
Sn1 -0.00100 -0.00152 -0.00294

Br2 moved by 0.00414 0.00034 -0.01441; energy -54928.013123
Li1 -0.00023 -0.00033 -0.00123
Li2 0.00382 0.00172 -0.00833
Li3 -0.00008 0.00028 -0.00010
Li4 0.00016 0.00123 -0.00052
Fe1 -0.00212 0.00222 -0.00160
Fe2 0.00080 -0.00399 -0.00666
Br1 0.00068 -0.00037 0.00073
Br2 -0.00977 0.00340 0.04161
Br3 0.00134 -0.00097 -0.00009
Br4 0.00094 -0.00058 -0.00111
Br5 0.00563 0.00742 -0.00344
Br6 0.00017 0.00124 -0.00492
Br7 -0.00157 0.00439 -0.00532
Br8 -0.00124 -0.00300 -0.00111
Br9 -0.00016 -0.00313 0.00167
Br10 -0.00004 0.00013 0.00115
Br11 0.00127 -0.00041 -0.00223
Br12 -0.00004 -0.00866 -0.00776
Br13 0.00033 -0.00037 -0.00167
Br14 -0.00088 -0.00174 -0.00203
Sn1 0.00099 0.00153 0.00295

Br3 moved by 0.01500 -0.00001 0.00000; energy -54928.012947
Li1 0.00129 0.00060 0.00111
Li2 0.00002 0.00022 0.00151
Li3 0.00006 0.00029 -0.00060
Li4 -0.00051 0.00018 -0.00108
Fe1 0.00197 0.00103 -0.00416
Fe2 0.02222 -0.01588 0.00695
Br1 0.01977 -0.00021 0.00281
Br2 0.00098 -0.00310 -0.00177
Br3 -0.06558 0.01888 -0.00387
Br4 -0.00011 -0.00105 0.00225
Br5 0.01303 -0.00181 -0.00656
Br6 0.00029 0.00321 -0.00336
Br7 0.00116 0.00261 0.00030
Br8 -0.00092 -0.00253 -0.00074
Br9 -0.00013 -0.00322 0.00229
Br10 0.00043 0.00038 0.00060
Br11 0.00117 -0.00016 -0.00171
Br12 -0.00178 -0.00275 0.00811
Br13 -0.00164 -0.00322 0.00005
Br14 0.00833 0.00648 -0.00256
Sn1 -0.00006 0.00005 0.00042

Br3 moved by -0.01500 0.00001 0.00000; energy -54928.012932
Li1 -0.00070 -0.00158 0.00117
Li2 -0.00002 -0.00020 0.00049
Li3 -0.00006 -0.00031 -0.00140
Li4 -0.00012 0.00067 -0.00126
Fe1 -0.00415 0.00080 0.00177
Fe2 -0.01835 0.01264 -0.00352
Br1 -0.01750 -0.00035 -0.00036
Br2 0.00076 0.00675 -0.00042
Br3 0.06548 -0.01559 -0.00001
Br4 -0.00210 0.00137 0.00056
Br5 -0.01234 0.00133 0.00275
Br6 0.00006 0.00273 -0.00129
Br7 0.00089 0.00262 0.00074
Br8 -0.00112 -0.00268 -0.00028
Br9 -0.00023 -0.00271 0.00235
Br10 -0.00102 -0.00002 0.00299
Br11 0.00102 -0.00012 -0.00112
Br12 0.00022 0.00106 -0.00525
Br13 -0.00013 -0.00046 0.00206
Br14 -0.01062 -0.00589 0.00044
Sn1 0.00004 -0.00006 -0.00042

Br3 moved by -0.00001 0.01500 0.00002; energy -54928.013015
Li1 0.00258 0.00673 0.00261
Li2 0.00015 0.00022 0.00038
Li3 0.00028 0.00013 -0.00170
Li4 -0.00040 0.00083 -0.00156
Fe1 0.00281 0.00837 -0.01100
Fe2 -0.01605 0.01748 -0.00460
Br1 -0.00026 -0.00195 0.00331
Br2 -0.00302 0.01584 -0.00005
Br3 0.01765 -0.05613 0.01230
Br4 -0.00203 0.00129 0.00114
Br5 -0.00148 -0.00064 0.00028
Br6 0.00038 0.00336 -0.00297
Br7 0.00103 0.00305 0.00157
Br8 -0.00093 -0.00263 -0.00015
Br9 -0.00014 -0.00281 0.00253
Br10 -0.00070 0.00008 0.00257
Br11 0.00108 -0.00014 -0.00121
Br12 -0.00265 0.00070 -0.00677
Br13 -0.00127 0.00194 0.00939
Br14 0.00304 0.00425 -0.00527
Sn1 -0.00007 0.00005 -0.00080

Br3 moved by 0.00001 -0.01500 -0.00002; energy -54928.012986
Li1 -0.00221 -0.00802 -0.00051
Li2 -0.00014 -0.00021 0.00161
Li3 -0.00028 -0.00015 -0.00029
Li4 -0.00023 0.00002 -0.00077
Fe1 -0.00484 -0.00636 0.00810
Fe2 0.01895 -0.01953 0.00763
Br1 0.00251 0.00122 -0.00112
Br2 0.00497 -0.01247 -0.00213
Br3 -0.01681 0.05862 -0.01527
Br4 -0.00020 -0.00097 0.00166
Br5 0.00208 0.00031 -0.00385
Br6 -0.00002 0.00258 -0.00170
Br7 0.00101 0.00216 -0.00056
Br8 -0.00110 -0.00258 -0.00087
Br9 -0.00022 -0.00312 0.00212
Br10 0.00012 0.00027 0.00102
Br11 0.00111 -0.00015 -0.00164
Br12 0.00114 -0.00237 0.00969
Br13 -0.00052 -0.00557 -0.00709
Br14 -0.00540 -0.00363 0.00316
Sn1 0.00007 -0.00006 0.00082

Br3 moved by -0.00414 -0.00034 0.01441; energy -54928.012869
Li1 -0.00070 -0.00231 0.00207
Li2 0.00005 -0.00055 0.00034
Li3 0.00013 -0.00053 -0.00242
Li4 -0.00023 -0.00001 -0.00120
Fe1 -0.00992 -0.00271 0.02791
Fe2 0.01024 -0.00663 0.01411
Br1 -0.00499 0.00147 0.00063
Br2 -0.00027 0.00418 -0.00259
Br3 0.01725 0.01086 -0.07164
Br4 -0.00067 0.00024 0.00227
Br5 -0.00672 0.00318 0.00106
Br6 -0.00029 0.00214 0.00057
Br7 0.00148 0.00515 0.00310
Br8 -0.00105 -0.00232 0.00005
Br9 0.00011 -0.00275 0.00307
Br10 -0.00129 0.00001 0.00380
Br11 0.00100 0.00015 0.00006
Br12 0.00605 -0.00836 0.01178
Br13 -0.00035 0.00617 0.01087
Br14 -0.00858 -0.00581 -0.00109
Sn1 -0.00126 -0.00157 -0.00276

Br3 moved by 0.00414 0.00034 -0.01441; energy -54928.012932
Li1 0.00131 0.00146 0.00024
Li2 -0.00004 0.00056 0.00165
Li3 -0.00013 0.00051 0.00042
Li4 -0.00039 0.00086 -0.00111
Fe1 0.00665 0.00425 -0.02816
Fe2 -0.00825 0.00485 -0.01139
Br1 0.00709 -0.00214 0.00151
Br2 0.00202 -0.00046 0.00042
Br3 -0.01449 -0.00890 0.06608
Br4 -0.00153 0.00005 0.00058
Br5 0.00747 -0.00359 -0.00468
Br6 0.00068 0.00386 -0.00533
Br7 0.00054 -0.00001 -0.00213
Br8 -0.00099 -0.00289 -0.00107
Br9 -0.00048 -0.00318 0.00158
Br10 0.00069 0.00034 -0.00017
Br11 0.00120 -0.00043 -0.00292
Br12 -0.00742 0.00649 -0.00870
Br13 -0.00141 -0.00960 -0.00846
Br14 0.00620 0.00638 -0.00110
Sn1 0.00128 0.00158 0.00274

Br4 moved by 0.01500 -0.00001 0.00000; energy -54928.013037
Li1 0.00383 0.00420 0.00111
Li2 0.00252 -0.00282 0.00213
Li3 -0.00032 -0.00048 0.00008
Li4 -0.00027 0.00052 -0.00077
Fe1 -0.00076 0.00103 -0.00080
Fe2 0.00036 -0.00154 0.00225
Br1 0.00137 0.00032 0.00017
Br2 0.00712 0.00246 -0.00131
Br3 0.00175 -0.00008 -0.00072
Br4 -0.05137 -0.00549 0.02717
Br5 0.00167 -0.00182 -0.00259
Br6 0.01507 -0.00008 -0.00710
Br7 0.00593 0.00882 -0.00361
Br8 -0.00080 -0.00178 0.00000
Br9 -0.00008 -0.00485 0.00708
Br10 -0.00019 0.00009 0.00115
Br11 0.00117 -0.00016 -0.00250
Br12 -0.00069 -0.00087 0.00135
Br13 -0.00088 -0.00177 0.00092
Br14 -0.00105 -0.00031 -0.00145
Sn1 0.01561 0.00460 -0.02258

Br4 moved by -0.01500 0.00001 0.00000; energy -54928.013069
Li1 -0.00321 -0.00491 0.00126
Li2 -0.00295 0.00315 -0.00031
Li3 0.00032 0.00046 -0.00207
Li4 -0.00036 0.00033 -0.00157
Fe1 -0.00130 0.00082 -0.00202
Fe2 0.00170 -0.00031 0.00057
Br1 0.00090 -0.00103 0.00204
Br2 -0.00534 0.00127 -0.00075
Br3 -0.00023 0.00175 -0.00214
Br4 0.04939 0.00524 -0.02343
Br5 -0.00107 0.00145 -0.00100
Br6 -0.01455 0.00591 0.00221
Br7 -0.00387 -0.00350 0.00457
Br8 -0.00125 -0.00341 -0.00098
Br9 -0.00026 -0.00109 -0.00241
Br10 -0.00039 0.00026 0.00245
Br11 0.00101 -0.00012 -0.00033
Br12 -0.00083 -0.00083 0.00152
Br13 -0.00090 -0.00187 0.00127
Br14 -0.00121 0.00099 -0.00074
Sn1 -0.01561 -0.00455 0.02186

Br4 moved by -0.00001 0.01500 0.00002; energy -54928.013086
Li1 0.00450 0.00922 0.00227
Li2 -0.00450 0.00488 -0.00133
Li3 -0.00032 0.00082 -0.00180
Li4 0.00022 0.00075 -0.00217
Fe1 -0.00133 0.00116 -0.00193
Fe2 0.00197 0.00003 -0.00005
Br1 0.00142 -0.00035 0.00089
Br2 0.00174 0.00205 -0.00010
Br3 -0.00043 0.00196 -0.00164
Br4 -0.00647 -0.04632 0.01374
Br5 -0.00169 0.01026 -0.00029
Br6 -0.00335 0.00233 0.00087
Br7 0.00747 0.00770 -0.00460
Br8 -0.00113 0.00045 0.00765
Br9 -0.00161 -0.00259 -0.00285
Br10 -0.00026 0.00019 0.00215
Br11 0.00107 -0.00075 -0.00147
Br12 -0.00078 -0.00084 0.00173
Br13 -0.00075 -0.00187 0.00141
Br14 -0.00124 0.00070 -0.00007
Sn1 0.00547 0.01023 -0.01240

Br4 moved by 0.00001 -0.01500 -0.00002; energy -54928.013084
Li1 -0.00351 -0.00945 0.00031
Li2 0.00430 -0.00481 0.00329
Li3 0.00032 -0.00085 -0.00021
Li4 -0.00085 0.00010 -0.00016
Fe1 -0.00071 0.00070 -0.00090
Fe2 0.00006 -0.00186 0.00285
Br1 0.00085 -0.00035 0.00130
Br2 0.00003 0.00158 -0.00209
Br3 0.00199 -0.00030 -0.00119
Br4 0.00421 0.04602 -0.01119
Br5 0.00211 -0.01056 -0.00325
Br6 0.00371 0.00364 -0.00550
Br7 -0.00530 -0.00239 0.00553
Br8 -0.00091 -0.00568 -0.00876
Br9 0.00124 -0.00336 0.00749
Br10 -0.00032 0.00016 0.00145
Br11 0.00111 0.00047 -0.00136
Br12 -0.00074 -0.00085 0.00114
Br13 -0.00103 -0.00177 0.00078
Br14 -0.00102 -0.00002 -0.00210
Sn1 -0.00552 -0.01042 0.01259

Br4 moved by -0.00414 -0.00034 0.01441; energy -54928.012661
Li1 -0.00170 -0.00370 0.00320
Li2 0.00446 -0.00205 0.00683
Li3 -0.00089 -0.00059 -0.00283
Li4 0.00005 0.00034 -0.00346
Fe1 -0.00215 -0.00053 -0.00510
Fe2 0.00124 -0.00304 -0.00064
Br1 0.00083 -0.00146 0.00394
Br2 -0.00167 0.00521 0.00135
Br3 0.00132 0.00083 -0.00056
Br4 0.03614 0.01441 -0.09686
Br5 -0.00115 0.00118 -0.00265
Br6 -0.00682 0.00488 0.00083
Br7 -0.00413 -0.00325 0.00204
Br8 -0.00193 0.00184 0.00814
Br9 0.00307 -0.00702 0.01044
Br10 -0.00042 0.00010 0.00430
Br11 0.00002 -0.00018 0.00122
Br12 -0.00106 -0.00064 0.00286
Br13 -0.00050 -0.00117 0.00207
Br14 -0.00080 0.00356 0.00193
Sn1 -0.02390 -0.00871 0.06294

Br4 moved by 0.00414 0.00034 -0.01441; energy -54928.012583
Li1 0.00234 0.00287 -0.00084
Li2 -0.00449 0.00208 -0.00483
Li3 0.00090 0.00057 0.00083
Li4 -0.00069 0.00050 0.00114
Fe1 0.00009 0.00236 0.00230
Fe2 0.00079 0.00119 0.00350
Br1 0.00141 0.00070 -0.00166
Br2 0.00334 -0.00154 -0.00351
Br3 0.00019 0.00087 -0.00232
Br4 -0.04061 -0.01489 0.10486
Br5 0.00177 -0.00157 -0.00099
Br6 0.00740 0.00099 -0.00546
Br7 0.00627 0.00860 -0.00101
Br8 -0.00013 -0.00723 -0.00938
Br9 -0.00357 0.00123 -0.00598
Br10 -0.00016 0.00026 -0.00070
Br11 0.00215 -0.00010 -0.00401
Br12 -0.00045 -0.00106 0.00000
Br13 -0.00128 -0.00246 0.00012
Br14 -0.00146 -0.00280 -0.00404
Sn1 0.02620 0.00943 -0.06800

Br5 moved by 0.01500 -0.00001 0.00000; energy -54928.013092
Li1 0.00265 -0.00251 0.00163
Li2 0.00335 0.00405 0.00147
Li3 0.00014 0.00014 -0.00055
Li4 -0.00023 0.00073 -0.00072
Fe1 -0.00220 0.00021 -0.00047
Fe2 0.01577 0.00406 -0.01893
Br1 0.00041 -0.00087 0.00123
Br2 0.00602 0.00934 -0.00493
Br3 0.01340 -0.00088 -0.00509
Br4 0.00026 -0.00176 0.00025
Br5 -0.04551 -0.00819 0.02091
Br6 0.00152 0.00200 -0.00176
Br7 0.00680 0.00366 0.00023
Br8 -0.00071 -0.00237 -0.00160
Br9 0.00027 -0.00334 0.00162
Br10 0.00019 0.00019 0.00123
Br11 0.00119 -0.00011 -0.00153
Br12 -0.00003 -0.00126 0.00060
Br13 -0.00106 -0.00192 0.00078
Br14 -0.00115 -0.00081 0.00365
Sn1 -0.00111 -0.00037 0.00198

Br5 moved by -0.01500 0.00001 0.00000; energy -54928.013085
Li1 -0.00160 0.00136 0.00084
Li2 -0.00334 -0.00416 0.00047
Li3 -0.00014 -0.00016 -0.00145
Li4 -0.00040 0.00012 -0.00161
Fe1 0.00017 0.00166 -0.00237
Fe2 -0.01371 -0.00599 0.02244
Br1 0.00185 0.00015 0.00089
Br2 -0.00424 -0.00580 0.00280
Br3 -0.01197 0.00266 0.00248
Br4 -0.00248 0.00206 0.00259
Br5 0.04585 0.00838 -0.02532
Br6 -0.00117 0.00397 -0.00290
Br7 -0.00477 0.00146 0.00068
Br8 -0.00133 -0.00282 0.00057
Br9 -0.00065 -0.00259 0.00304
Br10 -0.00077 0.00016 0.00238
Br11 0.00100 -0.00017 -0.00131
Br12 -0.00149 -0.00044 0.00226
Br13 -0.00073 -0.00172 0.00141
Br14 -0.00115 0.00150 -0.00586
Sn1 0.00109 0.00038 -0.00200

Br5 moved by -0.00001 0.01500 0.00002; energy -54928.013087
Li1 -0.00310 0.00340 -0.00038
Li2 0.00316 0.00843 0.00255
Li3 -0.00012 -0.00005 -0.00117
Li4 0.00008 0.00064 -0.00169
Fe1 -0.00158 0.00239 -0.00278
Fe2 0.00636 0.00842 -0.01101
Br1 0.00155 0.00193 0.00858
Br2 0.00788 0.00847 -0.00671
Br3 -0.00082 0.00035 0.00162
Br4 -0.00265 0.01053 0.00261
Br5 -0.00794 -0.04562 0.01140
Br6 -0.00152 0.00416 -0.00251
Br7 0.00180 0.00328 0.00156
Br8 -0.00090 -0.00243 -0.00081
Br9 -0.00016 -0.00252 0.00376
Br10 -0.00028 -0.00008 0.00215
Br11 0.00101 -0.00012 -0.00154
Br12 -0.00056 -0.00094 0.00132
Br13 -0.00077 -0.00161 0.00118
Br14 -0.00290 0.00098 -0.00644
Sn1 0.00144 0.00037 -0.00168

Br5 moved by 0.00001 -0.01500 -0.00002; energy -54928.013090
Li1 0.00391 -0.00430 0.00275
Li2 -0.00348 -0.00902 -0.00082
Li3 0.00012 0.00003 -0.00082
Li4 -0.00071 0.00021 -0.00063
Fe1 -0.00047 -0.00054 -0.00002
Fe2 -0.00427 -0.01003 0.01369
Br1 0.00072 -0.00262 -0.00631
Br2 -0.00624 -0.00494 0.00462
Br3 0.00235 0.00131 -0.00451
Br4 0.00061 -0.01029 0.00019
Br5 0.00858 0.04582 -0.01474
Br6 0.00183 0.00181 -0.00216
Br7 0.00025 0.00196 -0.00053
Br8 -0.00114 -0.00277 -0.00022
Br9 -0.00020 -0.00341 0.00089
Br10 -0.00030 0.00043 0.00144
Br11 0.00119 -0.00016 -0.00132
Br12 -0.00096 -0.00076 0.00154
Br13 -0.00102 -0.00203 0.00100
Br14 0.00064 -0.00027 0.00427
Sn1 -0.00142 -0.00041 0.00170

Br5 moved by -0.00414 -0.00034 0.01441; energy -54928.012625
Li1 0.00440 -0.00223 0.00619
Li2 -0.00177 -0.00262 0.00266
Li3 -0.00037 -0.00085 -0.00251
Li4 -0.00020 -0.00032 -0.00307
Fe1 -0.00114 -0.00037 -0.00314
Fe2 -0.02457 -0.01293 0.06294
Br1 0.00280 0.00685 0.01173
Br2 -0.00545 -0.00692 0.00021
Br3 -0.00728 0.00336 0.00118
Br4 -0.00222 0.00188 0.00073
Br5 0.03643 0.01632 -0.10013
Br6 0.00130 0.00301 -0.00173
Br7 -0.00059 0.00551 0.00291
Br8 -0.00180 -0.00305 0.00227
Br9 -0.00051 -0.00021 0.00631
Br10 -0.00098 0.00051 0.00330
Br11 0.00045 0.00018 0.00095
Br12 -0.00213 0.00002 0.00337
Br13 -0.00052 -0.00131 0.00193
Br14 0.00369 -0.00399 0.00771
Sn1 0.00047 -0.00285 -0.00380

Br5 moved by 0.00414 0.00034 -0.01441; energy -54928.012705
Li1 -0.00369 0.00136 -0.00386
Li2 0.00173 0.00258 -0.00068
Li3 0.00037 0.00083 0.00050
Li4 -0.00043 0.00116 0.00073
Fe1 -0.00090 0.00221 0.00033
Fe2 0.02442 0.01017 -0.05555
Br1 -0.00047 -0.00733 -0.00929
Br2 0.00715 0.01043 -0.00243
Br3 0.00859 -0.00160 -0.00404
Br4 -0.00002 -0.00155 0.00216
Br5 -0.03364 -0.01573 0.09170
Br6 -0.00094 0.00292 -0.00291
Br7 0.00271 -0.00031 -0.00190
Br8 -0.00020 -0.00211 -0.00337
Br9 0.00016 -0.00579 -0.00175
Br10 0.00039 -0.00016 0.00031
Br11 0.00174 -0.00046 -0.00378
Br12 0.00058 -0.00171 -0.00044
Br13 -0.00126 -0.00234 0.00026
Br14 -0.00582 0.00457 -0.00974
Sn1 -0.00046 0.00284 0.00373

Br6 moved by 0.01500 -0.00001 0.00000; energy -54928.012798
Li1 0.00046 0.00015 0.00153
Li2 -0.00021 -0.00081 -0.00020
Li3 -0.00018 0.00072 0.00027
Li4 -0.00007 0.00012 -0.00170
Fe1 -0.00088 0.00080 -0.00180
Fe2 0.00074 -0.00088 0.00057
Br1 0.00115 -0.00002 0.00113
Br2 0.00143 0.00205 -0.00092
Br3 0.00088 0.00105 -0.00191
Br4 0.01364 -0.00329 -0.00167
Br5 0.00165 -0.00188 -0.00026
Br6 -0.08415 0.03381 -0.02100
Br7 0.00118 -0.00077 0.00001
Br8 0.01458 -0.00148 0.00349
Br9 0.00561 0.00053 0.00019
Br10 0.00017 0.00020 0.00159
Br11 0.00121 -0.00157 0.00203
Br12 -0.00071 -0.00081 0.00175
Br13 -0.00072 -0.00179 0.00112
Br14 -0.00111 -0.00009 -0.00089
Sn1 0.04535 -0.02602 0.01668

Br6 moved by -0.01500 0.00001 0.00000; energy -54928.012778
Li1 0.00016 -0.00101 0.00080
Li2 0.00027 0.00091 0.00225
Li3 0.00024 -0.00074 -0.00236
Li4 -0.00056 0.00072 -0.00061
Fe1 -0.00116 0.00105 -0.00101
Fe2 0.00133 -0.00097 0.00223
Br1 0.00112 -0.00067 0.00105
Br2 0.00034 0.00157 -0.00128
Br3 0.00065 0.00065 -0.00097
Br4 -0.01598 0.00374 0.00479
Br5 -0.00104 0.00148 -0.00329
Br6 0.08740 -0.03011 0.01774
Br7 0.00092 0.00599 0.00102
Br8 -0.01676 -0.00391 -0.00479
Br9 -0.00589 -0.00640 0.00442
Br10 -0.00075 0.00016 0.00203
Br11 0.00103 0.00128 -0.00487
Br12 -0.00081 -0.00089 0.00111
Br13 -0.00106 -0.00185 0.00106
Br14 -0.00115 0.00079 -0.00129
Sn1 -0.04828 0.02820 -0.01802

Br6 moved by -0.00001 0.01500 0.00002; energy -54928.013025
Li1 0.00072 -0.00018 0.00008
Li2 0.00111 0.00767 0.00233
Li3 0.00072 0.00236 -0.00461
Li4 -0.00013 0.00108 -0.00173
Fe1 -0.00074 0.00142 -0.00204
Fe2 0.00118 -0.00138 0.00097
Br1 0.00129 -0.00048 0.00127
Br2 0.00112 0.00305 0.00079
Br3 0.00099 0.00123 -0.00223
Br4 -0.00413 -0.00053 0.00257
Br5 -0.00067 0.00097 -0.00199
Br6 0.03265 -0.05724 0.01287
Br7 -0.00267 0.01769 0.00216
Br8 0.00132 -0.00248 0.00295
Br9 0.00332 -0.00038 -0.00005
Br10 -0.00066 0.00062 0.00460
Br11 -0.00077 0.00023 -0.00626
Br12 -0.00101 -0.00070 0.00159
Br13 -0.00096 -0.00214 0.00124
Br14 -0.00097 0.00067 -0.00088
Sn1 -0.03172 0.02850 -0.01362

Br6 moved by 0.00001 -0.01500 -0.00002; energy -54928.012942
Li1 -0.00010 -0.00065 0.00224
Li2 -0.00089 -0.00716 -0.00013
Li3 -0.00072 -0.00243 0.00260
Li4 -0.00050 -0.00023 -0.00060
Fe1 -0.00131 0.00042 -0.00079
Fe2 0.00087 -0.00045 0.00183
Br1 0.00097 -0.00021 0.00091
Br2 0.00067 0.00058 -0.00296
Br3 0.00052 0.00046 -0.00060
Br4 0.00189 0.00077 0.00027
Br5 0.00130 -0.00137 -0.00156
Br6 -0.03124 0.06212 -0.01719
Br7 0.00454 -0.01217 -0.00116
Br8 -0.00331 -0.00267 -0.00397
Br9 -0.00361 -0.00552 0.00466
Br10 0.00009 -0.00027 -0.00102
Br11 0.00297 -0.00054 0.00337
Br12 -0.00050 -0.00100 0.00128
Br13 -0.00083 -0.00149 0.00095
Br14 -0.00130 0.00002 -0.00130
Sn1 0.03048 -0.02820 0.01317

Br6 moved by -0.00414 -0.00034 0.01441; energy -54928.013109
Li1 0.00029 -0.00132 0.00083
Li2 -0.00011 -0.00096 0.00272
Li3 -0.00079 -0.00149 0.00507
Li4 -0.00081 -0.00046 -0.00160
Fe1 -0.00044 0.00066 -0.00371
Fe2 -0.00002 -0.00240 0.00046
Br1 0.00142 0.00002 0.00142
Br2 0.00141 0.00504 0.00169
Br3 -0.00029 0.00015 0.00141
Br4 -0.00966 0.00422 0.00423
Br5 0.00049 0.00009 -0.00146
Br6 0.00436 0.00997 -0.04063
Br7 0.00063 0.00402 -0.00146
Br8 -0.00077 -0.00124 -0.00060
Br9 -0.00385 -0.00622 0.00292
Br10 -0.00108 0.00151 0.00563
Br11 0.00563 -0.00468 0.00706
Br12 -0.00079 -0.00067 0.00208
Br13 -0.00095 -0.00142 0.00173
Br14 -0.00090 0.00048 -0.00047
Sn1 0.00623 -0.00531 0.01269

Br6 moved by 0.00414 0.00034 -0.01441; energy -54928.013177
Li1 0.00034 0.00047 0.00151
Li2 0.00012 0.00096 -0.00072
Li3 0.00106 0.00157 -0.00773
Li4 0.00018 0.00131 -0.00075
Fe1 -0.00160 0.00118 0.00088
Fe2 0.00206 0.00054 0.00236
Br1 0.00085 -0.00070 0.00076
Br2 0.00039 -0.00133 -0.00381
Br3 0.00177 0.00150 -0.00418
Br4 0.00733 -0.00387 -0.00136
Br5 0.00009 -0.00045 -0.00212
Br6 -0.00438 -0.00407 0.03651
Br7 0.00145 0.00112 0.00247
Br8 -0.00123 -0.00399 -0.00038
Br9 0.00355 0.00034 0.00172
Br10 0.00051 -0.00120 -0.00211
Br11 -0.00353 0.00450 -0.01007
Br12 -0.00072 -0.00103 0.00079
Br13 -0.00083 -0.00222 0.00045
Br14 -0.00137 0.00020 -0.00172
Sn1 -0.00605 0.00518 -0.01251

Br7 moved by 0.01500 -0.00001 0.00000; energy -54928.013061
Li1 0.00376 0.00148 -0.00264
Li2 0.00335 -0.00312 0.00310
Li3 -0.00035 -0.00103 -0.00088
Li4 -0.00033 0.00035 -0.00115
Fe1 -0.00087 0.00098 -0.00146
Fe2 0.00049 -0.00189 0.00135
Br1 0.00108 -0.00010 0.00100
Br2 0.00184 0.00126 0.00183
Br3 0.00089 0.00085 -0.00091
Br4 0.00379 0.00648 -0.00238
Br5 0.00608 0.00064 -0.00177
Br6 0.00029 -0.00061 -0.00280
Br7 -0.05044 -0.02070 -0.00689
Br8 0.00018 -0.00363 0.00081
Br9 0.01542 -0.00074 0.00702
Br10 0.00002 0.00030 0.00105
Br11 0.00132 -0.00024 -0.00229
Br12 -0.00065 -0.00076 0.00143
Br13 -0.00088 -0.00154 0.00134
Br14 -0.00115 0.00020 -0.00124
Sn1 0.01615 0.02183 0.00548

Br7 moved by -0.01500 0.00001 0.00000; energy -54928.013031
Li1 -0.00313 -0.00235 0.00510
Li2 -0.00291 0.00283 -0.00089
Li3 0.00035 0.00103 -0.00112
Li4 -0.00030 0.00050 -0.00118
Fe1 -0.00118 0.00087 -0.00135
Fe2 0.00155 0.00005 0.00146
Br1 0.00119 -0.00058 0.00118
Br2 -0.00008 0.00238 -0.00402
Br3 0.00062 0.00083 -0.00196
Br4 -0.00601 -0.00630 0.00531
Br5 -0.00549 -0.00092 -0.00170
Br6 0.00003 0.00661 -0.00185
Br7 0.05225 0.02701 0.00783
Br8 -0.00223 -0.00154 -0.00184
Br9 -0.01592 -0.00537 -0.00258
Br10 -0.00060 0.00006 0.00254
Br11 0.00088 -0.00001 -0.00052
Br12 -0.00086 -0.00093 0.00143
Br13 -0.00090 -0.00210 0.00085
Br14 -0.00112 0.00049 -0.00094
Sn1 -0.01614 -0.02254 -0.00575

Br7 moved by -0.00001 0.01500 0.00002; energy -54928.012746
Li1 0.00302 0.00296 -0.00365
Li2 -0.00685 0.00743 -0.00131
Li3 0.00106 -0.00041 -0.00203
Li4 -0.00069 -0.00033 -0.00132
Fe1 -0.00043 0.00108 -0.00232
Fe2 0.00073 0.00010 -0.00081
Br1 0.00111 0.00023 0.00128
Br2 0.00035 0.00116 -0.00310
Br3 0.00075 0.00129 0.00128
Br4 0.00498 0.00514 -0.00279
Br5 0.00140 0.00047 0.00157
Br6 -0.00309 0.01775 -0.00143
Br7 -0.02201 -0.09338 -0.01068
Br8 -0.00209 0.00201 -0.00081
Br9 0.00103 -0.00283 0.00411
Br10 -0.00006 0.00035 0.00138
Br11 0.00192 0.00293 0.00357
Br12 -0.00068 -0.00087 0.00175
Br13 -0.00088 -0.00125 0.00153
Br14 -0.00112 -0.00002 -0.00078
Sn1 0.02156 0.05618 0.01454

Br7 moved by 0.00001 -0.01500 -0.00002; energy -54928.012649
Li1 -0.00241 -0.00375 0.00599
Li2 0.00709 -0.00750 0.00340
Li3 -0.00106 0.00037 0.00003
Li4 0.00006 0.00117 -0.00101
Fe1 -0.00161 0.00077 -0.00049
Fe2 0.00132 -0.00191 0.00363
Br1 0.00116 -0.00093 0.00090
Br2 0.00141 0.00248 0.00088
Br3 0.00076 0.00041 -0.00411
Br4 -0.00732 -0.00495 0.00576
Br5 -0.00080 -0.00085 -0.00516
Br6 0.00366 -0.01211 -0.00321
Br7 0.02580 0.10237 0.01300
Br8 -0.00001 -0.00709 -0.00025
Br9 -0.00139 -0.00302 0.00055
Br10 -0.00051 0.00001 0.00221
Br11 0.00028 -0.00321 -0.00651
Br12 -0.00083 -0.00083 0.00111
Br13 -0.00090 -0.00238 0.00066
Br14 -0.00115 0.00070 -0.00140
Sn1 -0.02355 -0.05976 -0.01599

Br7 moved by -0.00414 -0.00034 0.01441; energy -54928.013121
Li1 -0.00358 -0.00285 0.00923
Li2 0.00099 -0.00056 0.00373
Li3 0.00072 -0.00107 -0.00094
Li4 -0.00099 -0.00096 -0.00166
Fe1 -0.00075 0.00005 -0.00349
Fe2 0.00017 -0.00274 -0.00082
Br1 0.00154 0.00023 0.00182
Br2 0.00403 0.00060 0.00491
Br3 0.00051 0.00187 0.00096
Br4 -0.00656 -0.00665 0.00286
Br5 -0.00157 0.00060 0.00052
Br6 -0.00027 0.00527 -0.00428
Br7 0.00884 0.00016 -0.04078
Br8 -0.00005 -0.00268 -0.00082
Br9 -0.00051 -0.00029 0.00209
Br10 -0.00141 -0.00013 0.00449
Br11 0.00149 0.00761 0.00768
Br12 -0.00101 -0.00053 0.00193
Br13 -0.00092 -0.00131 0.00163
Br14 -0.00095 0.00069 -0.00038
Sn1 0.00028 0.00269 0.01132

Br7 moved by 0.00414 0.00034 -0.01441; energy -54928.013121
Li1 0.00382 0.00189 -0.00609
Li2 -0.00102 0.00063 -0.00175
Li3 -0.00072 0.00105 -0.00108
Li4 0.00036 0.00182 -0.00067
Fe1 -0.00129 0.00180 0.00066
Fe2 0.00188 0.00088 0.00363
Br1 0.00073 -0.00092 0.00037
Br2 -0.00218 0.00298 -0.00697
Br3 0.00101 -0.00015 -0.00378
Br4 0.00430 0.00685 -0.00001
Br5 0.00211 -0.00094 -0.00408
Br6 0.00061 0.00077 -0.00037
Br7 -0.00648 0.00512 0.04096
Br8 -0.00199 -0.00251 -0.00018
Br9 0.00026 -0.00566 0.00259
Br10 0.00086 0.00052 -0.00097
Br11 0.00069 -0.00806 -0.01074
Br12 -0.00050 -0.00117 0.00094
Br13 -0.00087 -0.00233 0.00056
Br14 -0.00132 0.00000 -0.00179
Sn1 -0.00026 -0.00256 -0.01121

Sn1 moved by 0.01500 -0.00001 0.00000; energy -54928.012111
Li1 -0.00324 -0.00417 0.00334
Li2 0.01425 0.00350 -0.00120
Li3 0.01425 0.00340 -0.00333
Li4 -0.00387 -0.00331 0.00103
Fe1 -0.00038 0.00136 -0.00015
Fe2 0.00167 -0.00049 0.00267
Br1 0.00123 0.00007 0.00158
Br2 0.00001 0.00104 -0.00240
Br3 0.00071 0.00078 -0.00278
Br4 0.01452 0.00564 -0.01975
Br5 -0.00080 0.00125 -0.00160
Br6 0.04852 -0.02921 0.01745
Br7 0.01715 0.02537 0.00605
Br8 0.01514 0.01963 0.00486
Br9 0.04511 -0.03304 0.02079
Br10 -0.00139 0.00161 0.00201
Br11 0.01670 0.00542 -0.02310
Br12 -0.00081 -0.00092 0.00010
Br13 -0.00177 -0.00258 -0.00020
Br14 -0.00104 0.00076 -0.00060
Sn1 -0.17596 0.00388 -0.00475

Sn1 moved by -0.00001 0.01500 0.00002; energy -54928.012140
Li1 -0.00323 -0.00267 0.00943
Li2 0.00371 -0.00939 0.00699
Li3 0.00366 -0.00936 0.00497
Li4 -0.00384 -0.00180 0.00704
Fe1 -0.00116 -0.00015 0.00153
Fe2 0.00088 -0.00200 0.00437
Br1 0.00106 0.00010 0.00055
Br2 -0.00034 0.00302 -0.00302
Br3 0.00081 0.00090 -0.00306
Br4 0.00354 0.01055 -0.00657
Br5 -0.00007 0.00021 -0.00488
Br6 -0.02640 0.03120 -0.01470
Br7 0.02420 0.06240 0.01171
Br8 0.02026 0.05356 0.00933
Br9 -0.02778 0.02551 -0.01044
Br10 -0.00067 0.00057 -0.00125
Br11 0.00556 0.01010 -0.00900
Br12 -0.00070 -0.00079 -0.00019
Br13 -0.00211 -0.00063 -0.00081
Br14 -0.00121 0.00080 -0.00164
Sn1 0.00381 -0.17211 -0.00037

Sn1 moved by -0.00414 -0.00034 0.01441; energy -54928.012094
Li1 0.00362 0.00886 0.00642
Li2 -0.00657 0.00501 -0.00347
Li3 -0.00646 0.00496 -0.00541
Li4 0.00296 0.00961 0.00405
Fe1 0.00017 0.00468 0.00670
Fe2 0.00222 0.00284 0.00952
Br1 -0.00015 -0.00178 -0.00172
Br2 0.00056 -0.00165 -0.00389
Br3 0.00116 0.00010 -0.00368
Br4 -0.02804 -0.01409 0.06913
Br5 0.00253 -0.00221 -0.00504
Br6 0.00434 -0.00183 0.00964
Br7 0.00138 0.00952 0.01183
Br8 -0.00052 0.00466 0.01100
Br9 0.00435 -0.00803 0.01454
Br10 0.00192 -0.00184 -0.00144
Br11 -0.02354 -0.01363 0.06115
Br12 -0.00034 -0.00161 -0.00081
Br13 -0.00120 -0.00526 -0.00170
Br14 -0.00242 -0.00110 -0.00392
Sn1 0.04402 0.00276 -0.17293
```

The force constants are Φ(iα, jβ) = −ΔF(jβ)/Δu(iα), with the forces at rest taken off. In the first cell the force on Li1 changes by -0.02104 eV/Å along its shift, so its spring that way is 0.02104/0.015 = 1.403 eV/Å² from this one sense. The two senses are averaged, and symmetry supplies the other atoms.

An exact Φ is symmetric, and each row sums to zero over the atoms, since moving the whole crystal costs nothing. The raw one is asymmetric by 0.00035 eV/Å² in root mean square and 0.0047 at most, and its sums miss zero by up to 0.00013. Both faults were taken out. That repair, weighted by the masses and applied to a mode's eigenvector, measures the mode's noise, which is taken as no less than the root-mean-square asymmetry divided by the mode's mean mass, weighted by the squared displacements. For the lowest mode its size is 4.51e-06 eV/Å²/amu, which is worth 521.47 × √4.51e-06 = 1.1 cm⁻¹. A mode whose frequency is under its own noise can't be told from zero.

Each site's own block of Φ gives the springs that hold it when all other atoms stand still, and the frequencies at which it would rattle alone:

| Site | Atoms | Principal springs (eV/Å²) | Lone frequencies (cm⁻¹) |
| --- | --- | --- | --- |
| Li1 | 2 | 1.15 1.44 1.75 | 212 237 262 |
| Li2 | 2 | 1.27 1.64 1.77 | 223 254 263 |
| Fe1 | 2 | 6.73 7.56 7.84 | 181 192 195 |
| Br1 | 2 | 2.68 4.39 5.71 | 96 122 139 |
| Br2 | 2 | 2.32 2.89 7.02 | 89 99 155 |
| Br3 | 2 | 2.70 4.48 5.80 | 96 124 141 |
| Br4 | 2 | 2.62 2.89 7.42 | 94 99 159 |
| Br5 | 2 | 2.35 2.86 7.08 | 89 99 155 |
| Br6 | 2 | 2.38 2.62 7.71 | 90 94 162 |
| Br7 | 2 | 2.63 2.92 7.39 | 95 100 159 |
| Sn1 | 1 | 11.28 11.72 12.29 | 161 164 168 |

### The modes

Dividing Φ by the square roots of the two masses gives the dynamical matrix, whose eigenvalues are the squared frequencies. Three are the crystal's rigid translations, which leaves 60 optical modes. The matrix was first split by the point group's representations, so that each mode has a label however close two frequencies lie. By symmetry the optical modes are 30Ag, allowed in Raman spectra alone; 30Au, allowed in infrared spectra alone.

For the highest mode the eigenvalue is 0.3131 eV/Å²/amu, and 521.47 × √0.3131 = 291.8 cm⁻¹. These are transverse frequencies, without the field of a long polar wave. The number of atoms that take part is the inverse of the sum of the squares of their shares of the kinetic energy.

| Mode | cm⁻¹ | THz | Symmetry | Allowed in | Atoms taking part | Kinetic energy and motion |
| --- | --- | --- | --- | --- | --- | --- |
| 1 | 40.2 | 1.21 | Au | infrared | 13.4 | Br 76% |
| 2 | 40.4 | 1.21 | Ag | Raman | 13.0 | Br 93% |
| 3 | 45.4 | 1.36 | Au | infrared | 13.7 | Br 76% |
| 4 | 59.6 | 1.79 | Ag | Raman | 9.8 | Br 96% |
| 5 | 60.1 | 1.80 | Au | infrared | 13.2 | Br 75%, Sn 17% |
| 6 | 68.2 | 2.04 | Au | infrared | 9.0 | Br 93% |
| 7 | 70.5 | 2.11 | Ag | Raman | 10.7 | Br 95% |
| 8 | 73.1 | 2.19 | Ag | Raman | 11.7 | Br 93% |
| 9 | 74.6 | 2.24 | Ag | Raman | 7.4 | Br 100% |
| 10 | 75.8 | 2.27 | Ag | Raman | 9.0 | Br 99% |
| 11 | 77.1 | 2.31 | Au | infrared | 12.3 | Br 92% |
| 12 | 79.0 | 2.37 | Au | infrared | 7.0 | Br 98% |
| 13 | 84.0 | 2.52 | Ag | Raman | 9.7 | Br 71%, Fe 28% |
| 14 | 84.6 | 2.54 | Ag | Raman | 7.3 | Br 85% |
| 15 | 86.3 | 2.59 | Au | infrared | 10.6 | Br 84% |
| 16 | 89.4 | 2.68 | Au | infrared | 8.3 | Br 97% |
| 17 | 91.5 | 2.74 | Ag | Raman | 10.9 | Br 94% |
| 18 | 92.1 | 2.76 | Au | infrared | 7.5 | Br 97% |
| 19 | 100.7 | 3.02 | Ag | Raman | 10.0 | Br 98% |
| 20 | 103.9 | 3.12 | Au | infrared | 11.9 | Br 79% |
| 21 | 108.8 | 3.26 | Au | infrared | 12.9 | Br 85% |
| 22 | 109.5 | 3.28 | Ag | Raman | 11.4 | Br 88% |
| 23 | 110.2 | 3.30 | Au | infrared | 14.5 | Br 75% |
| 24 | 110.4 | 3.31 | Ag | Raman | 8.5 | Br 97% |
| 25 | 114.4 | 3.43 | Au | infrared | 15.3 | Br 81% |
| 26 | 115.5 | 3.46 | Ag | Raman | 12.0 | Br 96% |
| 27 | 117.3 | 3.52 | Au | infrared | 6.3 | Br 94% |
| 28 | 118.4 | 3.55 | Au | infrared | 6.5 | Br 96% |
| 29 | 119.5 | 3.58 | Ag | Raman | 7.4 | Br 99% |
| 30 | 121.3 | 3.64 | Au | infrared | 11.2 | Br 88% |
| 31 | 122.3 | 3.67 | Ag | Raman | 7.8 | Br 96% |
| 32 | 126.4 | 3.79 | Ag | Raman | 8.2 | Br 74%, Fe 25% |
| 33 | 128.3 | 3.85 | Ag | Raman | 14.0 | Br 97% |
| 34 | 132.2 | 3.96 | Au | infrared | 6.9 | Br 96% |
| 35 | 142.8 | 4.28 | Ag | Raman | 4.8 | Br 94%; stretches Sn–Br |
| 36 | 148.3 | 4.44 | Ag | Raman | 5.1 | Br 97%; stretches Sn–Br |
| 37 | 164.3 | 4.93 | Ag | Raman | 6.2 | Br 97% |
| 38 | 165.5 | 4.96 | Au | infrared | 7.9 | Br 90%; stretches Fe–Br |
| 39 | 180.4 | 5.41 | Ag | Raman | 6.0 | Br 100%; stretches Sn–Br |
| 40 | 182.0 | 5.46 | Au | infrared | 7.6 | Fe 46%, Br 37%, Li 16%; stretches Fe–Br |
| 41 | 185.0 | 5.55 | Ag | Raman | 8.7 | Fe 39%, Br 38%, Li 22%; stretches Fe–Br |
| 42 | 186.7 | 5.60 | Au | infrared | 8.4 | Br 38%, Li 33%, Sn 20%; stretches Sn–Br |
| 43 | 195.1 | 5.85 | Au | infrared | 8.0 | Li 40%, Br 38%, Sn 20%; stretches Sn–Br |
| 44 | 197.3 | 5.92 | Au | infrared | 9.2 | Br 46%, Sn 26%, Li 16%; stretches Sn–Br |
| 45 | 200.0 | 6.00 | Ag | Raman | 4.6 | Li 85% |
| 46 | 203.0 | 6.09 | Au | infrared | 10.4 | Br 31%, Li 30%, Sn 21%; stretches Sn–Br and Fe–Br |
| 47 | 207.2 | 6.21 | Ag | Raman | 6.2 | Li 49%, Fe 32%, Br 19%; stretches Fe–Br |
| 48 | 213.4 | 6.40 | Au | infrared | 9.4 | Li 32%, Br 29%, Fe 25%; stretches Fe–Br and Sn–Br |
| 49 | 214.4 | 6.43 | Ag | Raman | 6.7 | Fe 48%, Br 33%, Li 19%; stretches Fe–Br |
| 50 | 234.7 | 7.04 | Au | infrared | 6.1 | Li 69% |
| 51 | 236.3 | 7.08 | Ag | Raman | 6.4 | Li 74%, Fe 15% |
| 52 | 241.5 | 7.24 | Au | infrared | 8.8 | Li 52%, Fe 25% |
| 53 | 258.2 | 7.74 | Ag | Raman | 6.6 | Li 67%, Fe 21% |
| 54 | 259.3 | 7.77 | Au | infrared | 5.3 | Li 55%, Fe 28%; stretches Fe–Br |
| 55 | 264.3 | 7.92 | Au | infrared | 2.8 | Li 85% |
| 56 | 265.5 | 7.96 | Ag | Raman | 5.8 | Li 79% |
| 57 | 280.0 | 8.40 | Ag | Raman | 5.4 | Li 82% |
| 58 | 281.2 | 8.43 | Au | infrared | 7.3 | Li 60%, Fe 21% |
| 59 | 288.4 | 8.65 | Ag | Raman | 4.6 | Li 92% |
| 60 | 291.8 | 8.75 | Au | infrared | 5.0 | Li 81% |

The eigenvectors of the lowest and highest modes follow, weighted by mass and of unit length, with one partner of any degenerate set:

| Atom | 40 cm⁻¹ (Au) | 40 cm⁻¹ (Ag) | 45 cm⁻¹ (Au) | 288 cm⁻¹ (Ag) | 292 cm⁻¹ (Au) |
| --- | --- | --- | --- | --- | --- |
| Li1 | -0.002 -0.017 0.011 | 0.007 0.100 -0.056 | 0.024 -0.016 0.011 | -0.133 -0.245 -0.429 | 0.238 0.241 -0.076 |
| Li2 | 0.010 0.037 -0.018 | 0.007 0.078 -0.039 | -0.055 0.020 -0.012 | 0.064 -0.158 -0.413 | -0.473 0.193 -0.152 |
| Li3 | 0.010 0.037 -0.018 | -0.007 -0.078 0.039 | -0.055 0.020 -0.012 | -0.064 0.158 0.413 | -0.473 0.193 -0.152 |
| Li4 | -0.002 -0.017 0.011 | -0.007 -0.100 0.056 | 0.024 -0.016 0.011 | 0.133 0.245 0.429 | 0.238 0.241 -0.076 |
| Fe1 | -0.047 -0.196 0.078 | 0.000 -0.107 0.049 | 0.210 -0.048 0.020 | -0.083 -0.026 0.094 | -0.035 0.087 -0.030 |
| Fe2 | -0.047 -0.196 0.078 | 0.000 0.107 -0.049 | 0.210 -0.048 0.020 | 0.083 0.026 -0.094 | -0.035 0.087 -0.030 |
| Br1 | -0.062 -0.235 0.105 | -0.006 -0.007 0.189 | 0.271 -0.075 -0.006 | 0.000 0.001 -0.024 | 0.003 -0.036 0.011 |
| Br2 | 0.000 -0.194 -0.060 | -0.035 0.194 -0.196 | 0.147 -0.026 0.029 | -0.017 -0.018 0.059 | 0.002 -0.021 0.002 |
| Br3 | -0.070 -0.241 0.075 | -0.009 0.184 0.071 | 0.261 -0.032 0.053 | 0.003 0.041 -0.009 | 0.006 -0.037 0.019 |
| Br4 | 0.045 0.111 -0.124 | -0.025 0.325 0.021 | -0.217 0.028 -0.016 | 0.007 0.039 0.047 | -0.022 -0.089 0.099 |
| Br5 | -0.024 -0.011 0.132 | -0.039 0.329 -0.049 | 0.113 -0.025 -0.011 | -0.016 0.010 0.090 | 0.009 -0.006 0.004 |
| Br6 | 0.070 0.275 -0.103 | -0.020 0.076 0.139 | -0.274 0.070 -0.039 | -0.012 0.030 -0.021 | -0.004 -0.020 0.019 |
| Br7 | 0.035 0.241 -0.003 | 0.023 0.092 -0.245 | -0.249 0.056 -0.013 | -0.004 0.008 0.045 | -0.012 -0.110 0.036 |
| Br8 | 0.035 0.241 -0.003 | -0.023 -0.092 0.245 | -0.249 0.056 -0.013 | 0.004 -0.008 -0.045 | -0.012 -0.110 0.036 |
| Br9 | 0.070 0.275 -0.103 | 0.020 -0.076 -0.139 | -0.274 0.070 -0.039 | 0.012 -0.030 0.021 | -0.004 -0.020 0.019 |
| Br10 | -0.024 -0.011 0.132 | 0.039 -0.329 0.049 | 0.113 -0.025 -0.011 | 0.016 -0.010 -0.090 | 0.009 -0.006 0.004 |
| Br11 | 0.045 0.111 -0.124 | 0.025 -0.325 -0.021 | -0.217 0.028 -0.016 | -0.007 -0.039 -0.047 | -0.022 -0.089 0.099 |
| Br12 | -0.070 -0.241 0.075 | 0.009 -0.184 -0.071 | 0.261 -0.032 0.053 | -0.003 -0.041 0.009 | 0.006 -0.037 0.019 |
| Br13 | 0.000 -0.194 -0.060 | 0.035 -0.194 0.196 | 0.147 -0.026 0.029 | 0.017 0.018 -0.059 | 0.002 -0.021 0.002 |
| Br14 | -0.062 -0.235 0.105 | 0.006 0.007 -0.189 | 0.271 -0.075 -0.006 | 0.000 -0.001 0.024 | 0.003 -0.036 0.011 |
| Sn1 | 0.073 0.349 -0.138 | 0.000 0.000 0.000 | -0.358 0.071 -0.023 | 0.000 0.000 0.000 | 0.192 0.194 -0.159 |

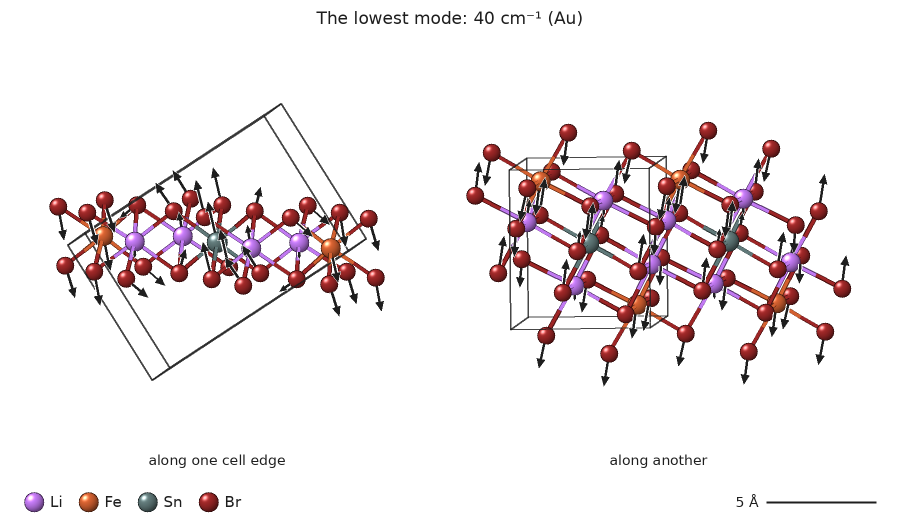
The lowest mode of polymorph F1 of Li4Fe2SnBr14, at 40 cm⁻¹ (Au). Its kinetic energy and motion: Br 76%. The arrows give the atoms' displacements, much enlarged and seen along two edges of the cell. Those under 15% of the largest are left out.

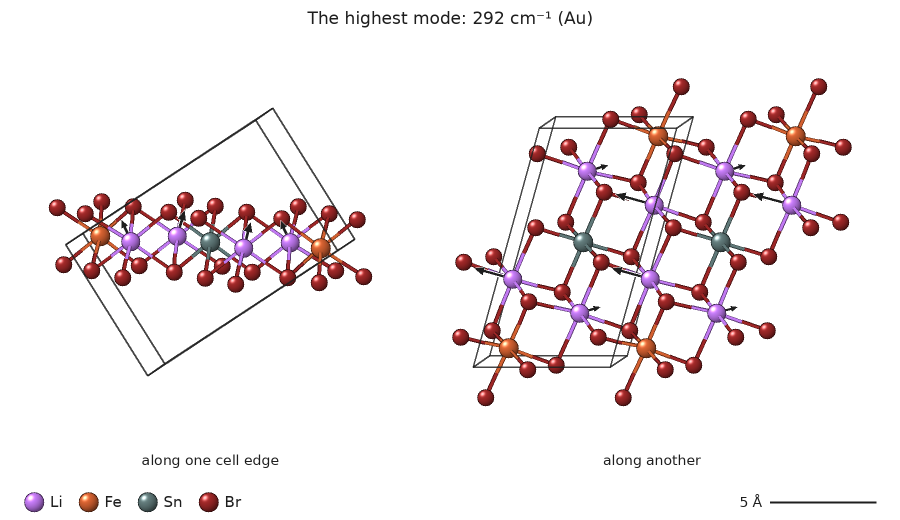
The highest mode of polymorph F1 of Li4Fe2SnBr14, at 292 cm⁻¹ (Au). Its kinetic energy and motion: Li 81%. The arrows give the atoms' displacements, much enlarged and seen along two edges of the cell. Those under 15% of the largest are left out.

### Convergence and error bars

To test the settings, a mode was frozen in, by 0.03 Å for the atom that moves most, in both senses. The table has its normal coordinate Q in Å √amu, and the returned forces projected on it, in eV/(Å √amu). The frequency is 521.47 times the root of (F₋ − F₊)/2Q.

| Mode | k-mesh | Cutoff (eV) | Q | F₊ | F₋ | cm⁻¹ |
| --- | --- | --- | --- | --- | --- | --- |
| 197 cm⁻¹ (Au) | 5×4×3 | 500 | 0.34327 | -0.049169 | 0.049169 | 197.36 |
| 197 cm⁻¹ (Au) | 7×6×4 | 500 | 0.34327 | -0.049169 | 0.049169 | 197.36 |
| 197 cm⁻¹ (Au) | 5×4×3 | 650 | 0.34327 | -0.049143 | 0.049143 | 197.31 |
| 292 cm⁻¹ (Au) | 5×4×3 | 500 | 0.14837 | -0.046524 | 0.046524 | 292.01 |
| 292 cm⁻¹ (Au) | 7×6×4 | 500 | 0.14837 | -0.046524 | 0.046524 | 292.01 |
| 292 cm⁻¹ (Au) | 5×4×3 | 650 | 0.14837 | -0.046515 | 0.046515 | 291.98 |

So the mode at 197 cm⁻¹ (Au) moves by 0.00 for the finer mesh, 0.05 for the higher cutoff, 0.03 for freezing the mode in place of single atoms and 0.02 for the noise in the force constants, which add in quadrature to ±0.1 cm⁻¹.

So the mode at 292 cm⁻¹ (Au) moves by 0.00 for the finer mesh, 0.03 for the higher cutoff, 0.21 for freezing the mode in place of single atoms and 0.04 for the noise in the force constants, which add in quadrature to ±0.3 cm⁻¹.

The error bars are numerical, and rounded up. They leave out the functional's own error, which is usually the larger, and all effects of temperature.

### Against the learned potential

The search for structures calculated the same modes in its learned interatomic potential, which is neither PET-MAD nor PET-OMat, and returned the frequencies in the last column.

| Place | DFT (cm⁻¹) | Potential (cm⁻¹) |
| --- | --- | --- |
| 1 | 40 | 40 |
| 2 | 40 | 40 |
| 3 | 45 | 46 |
| 4 | 60 | 59 |
| 5 | 60 | 61 |
| 6 | 68 | 68 |
| 7 | 70 | 68 |
| 8 | 73 | 71 |
| 9 | 75 | 75 |
| 10 | 76 | 75 |
| 11 | 77 | 78 |
| 12 | 79 | 79 |
| 13 | 84 | 79 |
| 14 | 85 | 84 |
| 15 | 86 | 87 |
| 16 | 89 | 89 |
| 17 | 91 | 91 |
| 18 | 92 | 94 |
| 19 | 101 | 97 |
| 20 | 104 | 101 |
| 21 | 109 | 104 |
| 22 | 110 | 108 |
| 23 | 110 | 110 |
| 24 | 110 | 111 |
| 25 | 114 | 115 |
| 26 | 116 | 118 |
| 27 | 117 | 119 |
| 28 | 118 | 121 |
| 29 | 119 | 122 |
| 30 | 121 | 123 |
| 31 | 122 | 124 |
| 32 | 126 | 126 |
| 33 | 128 | 131 |
| 34 | 132 | 132 |
| 35 | 143 | 147 |
| 36 | 148 | 152 |
| 37 | 164 | 166 |
| 38 | 166 | 168 |
| 39 | 180 | 173 |
| 40 | 182 | 174 |
| 41 | 185 | 184 |
| 42 | 187 | 190 |
| 43 | 195 | 198 |
| 44 | 197 | 200 |
| 45 | 200 | 202 |
| 46 | 203 | 205 |
| 47 | 207 | 206 |
| 48 | 213 | 216 |
| 49 | 214 | 216 |
| 50 | 235 | 238 |
| 51 | 236 | 242 |
| 52 | 242 | 245 |
| 53 | 258 | 263 |
| 54 | 259 | 266 |
| 55 | 264 | 269 |
| 56 | 265 | 271 |
| 57 | 280 | 287 |
| 58 | 281 | 288 |
| 59 | 288 | 295 |
| 60 | 292 | 299 |

Paired in order of frequency, the learned potential's 60 optical modes differ from DFT's by 3 cm⁻¹ in root mean square, and by 8 at most. Above 100 cm⁻¹ the potential is 1.4% higher at the median. Its lowest is 40 cm⁻¹ and its highest 299. Each method is on its own relaxed cell.

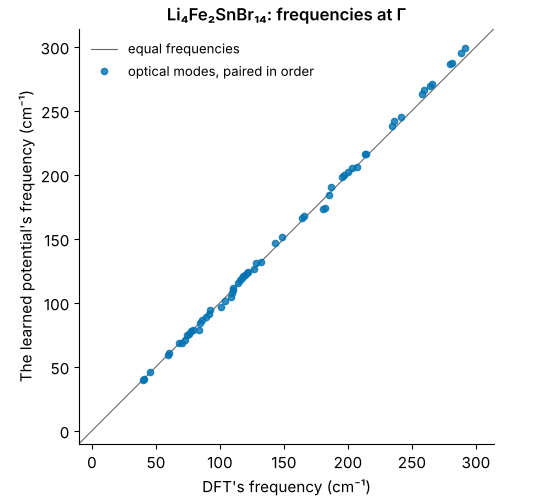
The optical frequencies at Γ of polymorph F1 of Li4Fe2SnBr14, in the learned potential against DFT, paired in order of frequency and not by symmetry. An imaginary frequency is drawn as negative.


```
Our DFT code, r²SCAN+rVV10+U with spin, the search for a lower electronic state: 21 atoms (P-1 at rest), 3×3×2 k-points, 500 eV, 52 s on 16 CPU threads
Our DFT code, r²SCAN+rVV10+U with spin, a relaxation of the cell and the atoms: 21 atoms (P-1 at rest), 5×4×3 k-points, 500 eV, 12.9 min on 16 CPU threads
Our DFT code, r²SCAN+rVV10+U with spin, the forces and stress at rest: 21 atoms (P-1 at rest), 5×4×3 k-points, 500 eV, 70 s on 16 CPU threads (Intel(R) Xeon(R) Processor)
Our DFT code, r²SCAN+rVV10+U with spin, the forces of a displaced cell: 21 atoms (P-1 at rest), 5×4×3 k-points, 500 eV, 4.7 min (median of 8 runs) on 16 CPU threads (Intel(R) Xeon(R) Processor @ 2.50GHz)
Our DFT code, r²SCAN+rVV10+U with spin, the forces of a displaced cell: 21 atoms (P-1 at rest), 5×4×3 k-points, 500 eV, 131 s (median of 48 runs) on 16 CPU threads (Intel(R) Xeon(R) Processor @ 2.30GHz)
Our DFT code, r²SCAN+rVV10+U with spin, the forces of a displaced cell: 21 atoms (P-1 at rest), 5×4×3 k-points, 500 eV, 129 s (median of 7 runs) on 16 CPU threads (Intel(R) Xeon(R) Processor)
Our DFT code, r²SCAN+rVV10+U with spin, the forces of a frozen mode: 21 atoms (P-1 at rest), 5×4×3 k-points, 500 eV, 127 s (median of 4 runs) on 16 CPU threads (Intel(R) Xeon(R) Processor @ 2.30GHz)
Our DFT code, r²SCAN+rVV10+U with spin, the forces of a frozen mode: 21 atoms (P-1 at rest), 7×6×4 k-points, 500 eV, 4.1 min (median of 4 runs) on 16 CPU threads (Intel(R) Xeon(R) Processor @ 2.30GHz)
Our DFT code, r²SCAN+rVV10+U with spin, the forces of a frozen mode: 21 atoms (P-1 at rest), 5×4×3 k-points, 650 eV, 8.7 min (median of 2 runs) on 16 CPU threads (Intel(R) Xeon(R) Processor @ 2.50GHz)
Our DFT code, r²SCAN+rVV10+U with spin, the forces of a frozen mode: 21 atoms (P-1 at rest), 5×4×3 k-points, 650 eV, 178 s (median of 2 runs) on 16 CPU threads (Intel(R) Xeon(R) Processor @ 2.30GHz)
```

### Limits

Only Γ was calculated, so these modes say nothing of distortions that enlarge the cell. They are harmonic, at 0 K.

## Permittivity and Born charges: polymorph F1 of Li4Fe2SnBr14

The state of this polymorph that was run is S1.

### The electrons' response

A steady field polarises the electrons while the nuclei stay where they are. Density-functional perturbation theory gives that response, local fields included, here in HSE06 in our DFT code, starting from a mesh of 3×2×2 k-points. The cell is the one that was relaxed for the vibrations, in r²SCAN+rVV10 with a Hubbard U of 4.07 eV on Fe, and the axes are its Cartesian ones. The gap in this run is 2.41 eV.

It printed the following, with the sites numbered from 0 in the order Li1, Li2, Li3, Li4, Fe1, Fe2, Br1, Br2, Br3, Br4, Br5, Br6, Br7, Br8, Br9, Br10, Br11, Br12, Br13, Br14, Sn1.

```
  ε∞ (high-frequency dielectric tensor):
        4.337823     0.050701    -0.026259
        0.050701     3.763123     0.231568
       -0.026259     0.231568     3.993480
  Born effective charges Z* (e; rows j = field, columns β = displacement):
    site 0:
         1.37198   -0.10031    0.05396
         0.00231    0.83425    0.38101
        -0.01449    0.38133    1.21331
    site 1:
         1.29220   -0.05121    0.03089
        -0.02875    0.88119    0.36248
         0.02860    0.34892    1.25736
    site 2:
         1.29220   -0.05121    0.03089
        -0.02875    0.88119    0.36248
         0.02860    0.34892    1.25736
    site 3:
         1.37198   -0.10031    0.05396
         0.00231    0.83425    0.38101
        -0.01449    0.38133    1.21331
    site 4:
         3.94683    0.24583   -0.13836
         0.20756    2.40442    0.48631
        -0.13615    0.51508    2.78070
    site 5:
         3.94683    0.24583   -0.13836
         0.20756    2.40442    0.48631
        -0.13615    0.51508    2.78070
    site 6:
        -1.65011   -0.18319   -0.41908
        -0.09531   -0.87985   -0.25012
        -0.37436   -0.23130   -0.72891
    site 7:
        -1.00875   -0.27010   -0.17389
        -0.37479   -1.24135   -0.45806
        -0.18795   -0.43580   -0.80742
    site 8:
        -1.65706    0.29998    0.33677
         0.30767   -0.55119   -0.09923
         0.25837   -0.14524   -0.96495
    site 9:
        -0.98599    0.02621    0.21056
        -0.01464   -0.68605   -0.14336
         0.24877   -0.16135   -1.43552
    site 10:
        -1.01920    0.05394    0.30832
         0.00825   -0.56119   -0.07418
         0.39746   -0.11517   -1.47676
    site 11:
        -1.29221    0.18406   -0.12350
         0.23610   -0.84599   -0.06737
        -0.16935   -0.05666   -0.89693
    site 12:
        -0.98354   -0.21807   -0.09878
        -0.24101   -1.07589   -0.39685
        -0.07218   -0.32266   -0.99796
    site 13:
        -0.98354   -0.21807   -0.09878
        -0.24101   -1.07589   -0.39685
        -0.07218   -0.32266   -0.99796
    site 14:
        -1.29221    0.18406   -0.12350
         0.23610   -0.84599   -0.06737
        -0.16935   -0.05666   -0.89693
    site 15:
        -1.01920    0.05394    0.30832
         0.00825   -0.56119   -0.07418
         0.39746   -0.11517   -1.47676
    site 16:
        -0.98599    0.02621    0.21056
        -0.01464   -0.68605   -0.14336
         0.24877   -0.16135   -1.43552
    site 17:
        -1.65706    0.29998    0.33677
         0.30767   -0.55119   -0.09923
         0.25837   -0.14524   -0.96495
    site 18:
        -1.00875   -0.27010   -0.17389
        -0.37479   -1.24135   -0.45806
        -0.18795   -0.43580   -0.80742
    site 19:
        -1.65011   -0.18319   -0.41908
        -0.09531   -0.87985   -0.25012
        -0.37436   -0.23130   -0.72891
    site 20:
         3.97169    0.02572    0.02620
        -0.01479    3.44327    0.51873
         0.04256    0.44569    4.11414
  Z* charge neutrality: 1.763e-1 e pre-enforcement
  solved inside a basis spanned on kpoints, on 6×6×4 k-points, taken by the longest dipole's decay: ε∞ is read to err by 4.0e-2, Z* by 1.7e-1 e
```

From the change between its meshes, our DFT code puts the error of ε∞ at 0.04 and that of the charges at 0.17 e.

The principal values of the electronic permittivity ε∞ are 3.615, 4.137 and 4.342, with a mean of 4.031. Their square roots, 1.901, 2.034 and 2.084, are the refractive indices well below the gap and above the vibrations.

The log of the vibrations tells of the spins and the U.

With spin, this code has no perturbation theory for an electric field in r²SCAN, so that is in the hybrid HSE06, without a U, on the same structure and in the same spin order.

### Born charges

A Born charge Z*(αβ) is the dipole along α that appears for each Å that the atom moves along β, which is also the force along β in a field along α. The charges have to sum to zero over the cell. Our DFT code's raw ones missed that by 0.18 e, which it took off itself. The printed tensors come to the following in e, for one atom of each site:

| Site | Atoms | Mean | Principal values of the symmetric part |
| --- | --- | --- | --- |
| Li1 | 2 | 1.140 | 0.59 1.37 1.45 |
| Li2 | 2 | 1.144 | 0.66 1.30 1.47 |
| Fe1 | 2 | 3.044 | 2.02 3.13 3.98 |
| Br1 | 2 | -1.086 | -1.85 -0.92 -0.49 |
| Br2 | 2 | -1.019 | -1.71 -0.82 -0.53 |
| Br3 | 2 | -1.058 | -1.85 -0.85 -0.47 |
| Br4 | 2 | -1.036 | -1.56 -0.90 -0.65 |
| Br5 | 2 | -1.019 | -1.68 -0.83 -0.55 |
| Br6 | 2 | -1.012 | -1.40 -0.94 -0.69 |
| Br7 | 2 | -1.019 | -1.50 -0.91 -0.65 |
| Sn1 | 1 | 3.843 | 3.19 3.97 4.37 |

The mean Born charges are +1.14 on Li (nominally +1), +3.04 on Fe (nominally +3), -1.04 on Br (nominally -1) and +3.84 on Sn (nominally +4). A Born charge differs from the ion's own charge because electrons shift along the bonds as their lengths change. The nominal charges are only those assumed for the formula, and needn't be the ions' own.

### The lattice's part

In a slow field the ions move too, along the modes that were calculated for the vibrations at Γ. A mode with the mass-weighted eigenvector e has the dipole p(α) = Σ Z*(αβ) e(β)/√m, summed over the atoms, and adds 4π(e²/4πε₀) p(α) p(β)/(V ω²) to the permittivity, where e²/4πε₀ = 14.400 eV Å.

For the mode that adds most, at 197 cm⁻¹ (Au), |p|² is 1.10451 e²/amu, ω² is 0.14319 eV/Å²/amu and V is 541.47 Å³. So it adds 4π × 14.400 × 1.10451/(541.47 × 0.14319) = 2.578 to the trace, or 0.859 to the mean. All the real modes that carry a dipole follow.

| cm⁻¹ | Symmetry | Dipole p (e/√amu) | Δε xx | yy | zz | yz | xz | xy | Mean |
| --- | --- | --- | --- | --- | --- | --- | --- | --- | --- |
| 40.2 | Au | -0.0041 0.0015 0.0008 | 0.001 | 0.000 | 0.000 | 0.000 | 0.000 | 0.000 | 0.000 |
| 45.4 | Au | -0.0084 0.0056 -0.0036 | 0.003 | 0.001 | 0.001 | -0.001 | 0.001 | -0.002 | 0.002 |
| 60.1 | Au | 0.0037 0.0100 0.0186 | 0.000 | 0.003 | 0.009 | 0.005 | 0.002 | 0.001 | 0.004 |
| 68.2 | Au | -0.0445 0.0076 -0.0033 | 0.039 | 0.001 | 0.000 | 0.000 | 0.003 | -0.007 | 0.013 |
| 77.1 | Au | 0.0888 -0.0079 -0.0119 | 0.120 | 0.001 | 0.002 | 0.001 | -0.016 | -0.011 | 0.041 |
| 79.0 | Au | -0.0344 -0.0355 -0.0569 | 0.017 | 0.018 | 0.047 | 0.029 | 0.029 | 0.018 | 0.028 |
| 86.3 | Au | -0.0001 0.0338 -0.0171 | 0.000 | 0.014 | 0.004 | -0.007 | 0.000 | 0.000 | 0.006 |
| 89.4 | Au | 0.0089 -0.0074 -0.0150 | 0.001 | 0.001 | 0.003 | 0.001 | -0.002 | -0.001 | 0.001 |
| 92.1 | Au | -0.0039 0.0467 0.0544 | 0.000 | 0.023 | 0.032 | 0.027 | -0.002 | -0.002 | 0.018 |
| 103.9 | Au | 0.2151 0.0487 -0.0043 | 0.389 | 0.020 | 0.000 | -0.002 | -0.008 | 0.088 | 0.136 |
| 108.8 | Au | 0.0745 -0.0714 -0.1346 | 0.043 | 0.039 | 0.139 | 0.074 | -0.077 | -0.041 | 0.074 |
| 110.2 | Au | -0.0984 0.0078 0.0245 | 0.072 | 0.000 | 0.005 | 0.001 | -0.018 | -0.006 | 0.026 |
| 114.4 | Au | 0.3351 0.0175 0.0470 | 0.780 | 0.002 | 0.015 | 0.006 | 0.109 | 0.041 | 0.266 |
| 117.3 | Au | 0.0792 0.0227 0.0507 | 0.041 | 0.003 | 0.017 | 0.008 | 0.027 | 0.012 | 0.021 |
| 118.4 | Au | -0.0149 -0.0103 -0.0224 | 0.001 | 0.001 | 0.003 | 0.001 | 0.002 | 0.001 | 0.002 |
| 121.3 | Au | -0.0325 0.1099 0.1692 | 0.007 | 0.075 | 0.177 | 0.115 | -0.034 | -0.022 | 0.086 |
| 132.2 | Au | -0.0052 0.0545 0.0795 | 0.000 | 0.015 | 0.033 | 0.023 | -0.002 | -0.001 | 0.016 |
| 165.5 | Au | 0.0051 0.1905 0.3023 | 0.000 | 0.120 | 0.303 | 0.191 | 0.005 | 0.003 | 0.141 |
| 182.0 | Au | 0.8571 0.0246 -0.0275 | 2.016 | 0.002 | 0.002 | -0.002 | -0.065 | 0.058 | 0.673 |
| 186.7 | Au | -0.1528 -0.1148 -0.0028 | 0.061 | 0.034 | 0.000 | 0.001 | 0.001 | 0.046 | 0.032 |
| 195.1 | Au | 0.5416 0.1116 0.3143 | 0.700 | 0.030 | 0.236 | 0.084 | 0.406 | 0.144 | 0.322 |
| 197.3 | Au | 0.2346 -0.5465 -0.8665 | 0.128 | 0.697 | 1.752 | 1.105 | -0.474 | -0.299 | 0.859 |
| 203.0 | Au | 0.5336 0.0496 0.0684 | 0.628 | 0.005 | 0.010 | 0.007 | 0.080 | 0.058 | 0.214 |
| 213.4 | Au | -0.0040 -0.2933 -0.4238 | 0.000 | 0.172 | 0.358 | 0.248 | 0.003 | 0.002 | 0.177 |
| 234.7 | Au | -0.5255 -0.0196 -0.0171 | 0.456 | 0.001 | 0.000 | 0.001 | 0.015 | 0.017 | 0.152 |
| 241.5 | Au | 0.3089 -0.0217 -0.1126 | 0.149 | 0.001 | 0.020 | 0.004 | -0.054 | -0.010 | 0.056 |
| 259.3 | Au | -0.0042 0.2002 0.1966 | 0.000 | 0.054 | 0.052 | 0.053 | -0.001 | -0.001 | 0.035 |
| 264.3 | Au | 0.0732 0.2325 0.4728 | 0.007 | 0.070 | 0.291 | 0.143 | 0.045 | 0.022 | 0.123 |
| 281.2 | Au | 0.1419 0.5035 -0.3273 | 0.023 | 0.291 | 0.123 | -0.189 | -0.053 | 0.082 | 0.146 |
| 291.8 | Au | -0.1975 0.3868 -0.2021 | 0.042 | 0.160 | 0.044 | -0.083 | 0.043 | -0.082 | 0.082 |

With ε∞, the static permittivity is:

```
10.063   0.159  -0.061
 0.159   5.619   2.075
-0.061   2.075   7.671
```

Its principal values are 4.33, 8.96 and 10.07, with a mean of 7.78, of which the lattice gives 48%. It is the value at fixed cell shape, harmonic and at 0 K.

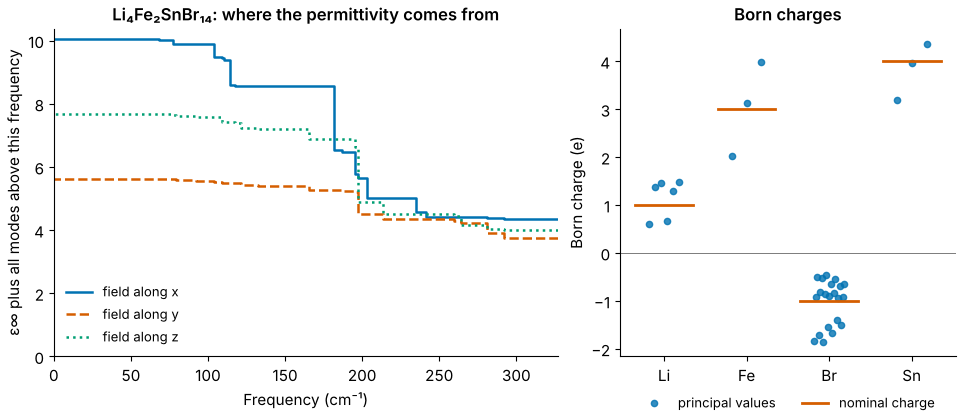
Left: the diagonal entries of the permittivity of polymorph F1 of Li4Fe2SnBr14, as ε∞ plus what each real polar mode adds, summed from the highest mode down, so that they reach the static values at zero frequency. Right: the three principal values of the Born charge of each site, by element.

### Longitudinal modes

A long longitudinal wave of polarisation carries its own field, which stiffens it. For a wave along the unit vector q, the dynamical matrix gains 4π(e²/4πε₀) (q·p)(q·p)′/(V q·ε∞·q) between any two polar modes. The table has the polar modes' frequencies in cm⁻¹, in order, without that field and for waves along each axis. A row needn't be one mode throughout, since the field mixes them.

| No field | q along x | q along y | q along z |
| --- | --- | --- | --- |
| 40.2 | 40.2 | 40.2 | 40.2 |
| 45.4 | 45.4 | 45.4 | 45.4 |
| 60.1 | 60.1 | 60.1 | 60.1 |
| 68.2 | 68.3 | 68.2 | 68.2 |
| 77.1 | 77.5 | 77.1 | 77.2 |
| 79.0 | 79.0 | 79.1 | 79.2 |
| 86.3 | 86.3 | 86.4 | 86.3 |
| 89.4 | 89.4 | 89.4 | 89.4 |
| 92.1 | 92.1 | 92.3 | 92.3 |
| 103.9 | 105.1 | 104.1 | 103.9 |
| 108.8 | 109.0 | 109.2 | 109.6 |
| 110.2 | 110.4 | 110.2 | 110.3 |
| 114.4 | 117.0 | 114.4 | 114.5 |
| 117.3 | 118.4 | 117.3 | 117.4 |
| 118.4 | 119.6 | 118.4 | 118.4 |
| 121.3 | 121.4 | 122.0 | 122.5 |
| 132.2 | 132.2 | 132.3 | 132.4 |
| 165.5 | 165.5 | 166.8 | 167.5 |
| 182.0 | 186.4 | 182.0 | 182.0 |
| 186.7 | 189.7 | 186.9 | 186.7 |
| 195.1 | 196.9 | 195.2 | 195.4 |
| 197.3 | 200.1 | 202.9 | 203.0 |
| 203.0 | 213.4 | 206.9 | 209.7 |
| 213.4 | 223.2 | 221.5 | 234.5 |
| 234.7 | 240.0 | 234.7 | 236.0 |
| 241.5 | 259.3 | 241.6 | 243.1 |
| 259.3 | 263.8 | 260.3 | 260.0 |
| 264.3 | 275.3 | 266.1 | 274.7 |
| 281.2 | 285.1 | 287.0 | 289.0 |
| 291.8 | 301.2 | 309.3 | 306.9 |

The Lyddane–Sachs–Teller relation checks the bookkeeping: the product of the squared frequencies with the field, over that without it, has to equal ε(0)/ε∞ along q. Along x the product is 2.320, and 10.063/4.338 = 2.320. Along y the product is 1.493, and 5.619/3.763 = 1.493. Along z the product is 1.921, and 7.671/3.993 = 1.921.

Over all directions the highest polar vibration reaches 310 cm⁻¹, against 292 without the field.

### Error bars

The mean of ε∞ is 4.03 ± 0.04. Worked out again, it changes by 0.040 with ε∞ raised by the program's estimate of its error.

The mean static permittivity is 7.78 ± 0.32. Worked out again, it changes by 0.004 with every frequency raised by 0.03%, as the tests moved the first frozen mode, with its noise added in quadrature; by 0.317 with the Born charges raised by the program's estimate of their error; by 0.040 with ε∞ raised by the program's estimate of its error. In quadrature those give 0.319.

The error bars are numerical, and rounded up. They leave out the functional's own error, which is usually the larger, and all effects of temperature.


```
Our DFT code, HSE06 with spin, ε∞ and the Born charges: 21 atoms (P-1 at rest), 3×2×2 k-points, 500 eV, 18.9 min on one NVIDIA GB200 GPU
```

### Limits

The static value is harmonic, at 0 K and fixed cell shape, and leaves out any conduction by ions or electrons.

## Infrared spectrum and reflectivity: polymorph F1 of Li4Fe2SnBr14

The state of this polymorph that was run is S1.

### The lines

A vibration absorbs infrared light if it moves charge. Its dipole p is the sum over the atoms of the Born charge times the mass-weighted eigenvector over the root of the mass. The modes are from r²SCAN+rVV10 with a Hubbard U of 4.07 eV on Fe and the Born charges from HSE06, both in our DFT code. A line's strength, averaged over directions, is 974.88 |p|² in km/mol of cells, with p in e/√amu. For the strongest, at 197 cm⁻¹ (Au), that is 974.88 × 1.10451 = 1076.8 km/mol, and the cell holds one formula unit.

The log of the vibrations tells of the spins and the U.

| cm⁻¹ | µm | Symmetry | Strength (km/mol per formula unit) | Share of all (%) | Share along x, y, z (%) | Kinetic energy and motion |
| --- | --- | --- | --- | --- | --- | --- |
| 40.2 | 248.6 | Au | 0.0191 | 0.0 | 85 12 3 | Br 76% |
| 45.4 | 220.1 | Au | 0.113 | 0.0 | 62 27 11 | Br 76% |
| 60.1 | 166.5 | Au | 0.450 | 0.0 | 3 22 75 | Br 75%, Sn 17% |
| 68.2 | 146.6 | Au | 2.00 | 0.0 | 97 3 1 | Br 93% |
| 77.1 | 129.6 | Au | 7.88 | 0.2 | 97 1 2 | Br 92% |
| 79.0 | 126.6 | Au | 5.54 | 0.1 | 21 22 57 | Br 98% |
| 86.3 | 115.9 | Au | 1.40 | 0.0 | 0 80 20 | Br 84% |
| 89.4 | 111.9 | Au | 0.352 | 0.0 | 22 15 63 | Br 97% |
| 92.1 | 108.5 | Au | 5.03 | 0.1 | 0 42 57 | Br 97% |
| 103.9 | 96.2 | Au | 47.4 | 1.1 | 95 5 0 | Br 79% |
| 108.8 | 91.9 | Au | 28.0 | 0.6 | 19 18 63 | Br 85% |
| 110.2 | 90.7 | Au | 10.1 | 0.2 | 94 1 6 | Br 75% |
| 114.4 | 87.4 | Au | 112 | 2.5 | 98 0 2 | Br 81% |
| 117.3 | 85.3 | Au | 9.13 | 0.2 | 67 5 28 | Br 94% |
| 118.4 | 84.4 | Au | 0.811 | 0.0 | 27 13 61 | Br 96% |
| 121.3 | 82.5 | Au | 40.7 | 0.9 | 3 29 69 | Br 88% |
| 132.2 | 75.7 | Au | 9.09 | 0.2 | 0 32 68 | Br 96% |
| 165.5 | 60.4 | Au | 124 | 2.8 | 0 28 72 | Br 90%; stretches Fe–Br |
| 182.0 | 54.9 | Au | 718 | 16.0 | 100 0 0 | Fe 46%, Br 37%, Li 16%; stretches Fe–Br |
| 186.7 | 53.6 | Au | 35.6 | 0.8 | 64 36 0 | Br 38%, Li 33%, Sn 20%; stretches Sn–Br |
| 195.1 | 51.3 | Au | 394 | 8.8 | 72 3 24 | Li 40%, Br 38%, Sn 20%; stretches Sn–Br |
| 197.3 | 50.7 | Au | 1077 | 24.0 | 5 27 68 | Br 46%, Sn 26%, Li 16%; stretches Sn–Br |
| 203.0 | 49.3 | Au | 285 | 6.3 | 98 1 2 | Br 31%, Li 30%, Sn 21%; stretches Sn–Br and Fe–Br |
| 213.4 | 46.9 | Au | 259 | 5.8 | 0 32 68 | Li 32%, Br 29%, Fe 25%; stretches Fe–Br and Sn–Br |
| 234.7 | 42.6 | Au | 270 | 6.0 | 100 0 0 | Li 69% |
| 241.5 | 41.4 | Au | 106 | 2.4 | 88 0 12 | Li 52%, Fe 25% |
| 259.3 | 38.6 | Au | 76.8 | 1.7 | 0 51 49 | Li 55%, Fe 28%; stretches Fe–Br |
| 264.3 | 37.8 | Au | 276 | 6.1 | 2 19 79 | Li 85% |
| 281.2 | 35.6 | Au | 371 | 8.3 | 5 67 28 | Li 60%, Fe 21% |
| 291.8 | 34.3 | Au | 224 | 5.0 | 17 65 18 | Li 81% |

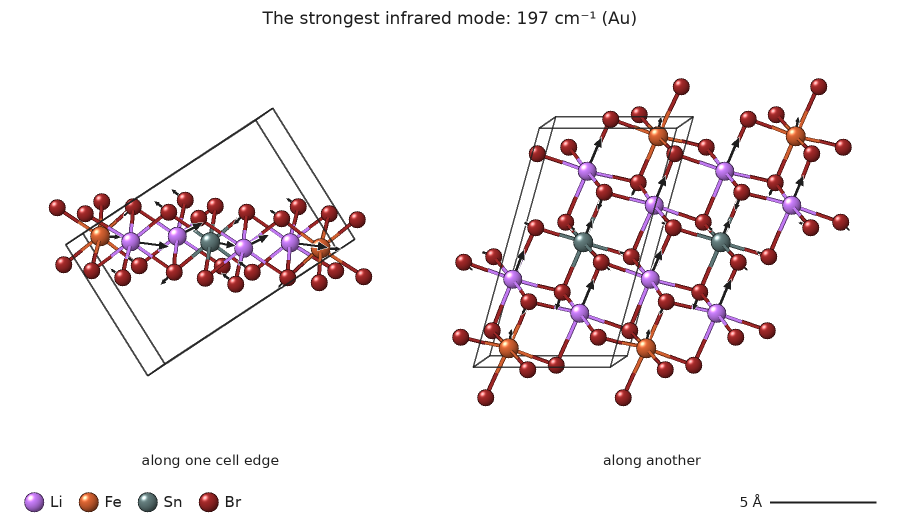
The strongest infrared mode of polymorph F1 of Li4Fe2SnBr14, at 197 cm⁻¹ (Au). Its kinetic energy and motion: Br 46%, Sn 26%, Li 16%; stretches Sn–Br. The arrows give the atoms' displacements, much enlarged and seen along two edges of the cell. Those under 15% of the largest are left out.

### The spectrum

A line's oscillator tensor is S(αβ) = 4π(e²/4πε₀) p(α) p(β)/V, with e²/4πε₀ = 14.400 eV Å and V = 541.47 Å³, times 521.47² to put it in cm⁻². With ε∞, from the permittivity's run, in the last row:

| cm⁻¹ | S xx | yy | zz | yz | xz | xy |
| --- | --- | --- | --- | --- | --- | --- |
| 40.2 | 2 | 0 | 0 | 0 | 0 | -1 |
| 45.4 | 6 | 3 | 1 | -2 | 3 | -4 |
| 60.1 | 1 | 9 | 32 | 17 | 6 | 3 |
| 68.2 | 180 | 5 | 1 | -2 | 13 | -31 |
| 77.1 | 716 | 6 | 13 | 9 | -96 | -64 |
| 79.0 | 108 | 115 | 294 | 184 | 178 | 111 |
| 86.3 | 0 | 104 | 27 | -53 | 0 | 0 |
| 89.4 | 7 | 5 | 21 | 10 | -12 | -6 |
| 92.1 | 1 | 199 | 269 | 231 | -19 | -16 |
| 103.9 | 4203 | 216 | 2 | -19 | -84 | 952 |
| 108.8 | 504 | 464 | 1646 | 874 | -911 | -484 |
| 110.2 | 880 | 6 | 55 | 17 | -219 | -70 |
| 114.4 | 10205 | 28 | 201 | 75 | 1432 | 532 |
| 117.3 | 570 | 47 | 234 | 105 | 365 | 163 |
| 118.4 | 20 | 10 | 46 | 21 | 30 | 14 |
| 121.3 | 96 | 1098 | 2602 | 1690 | -500 | -325 |
| 132.2 | 2 | 270 | 575 | 394 | -37 | -26 |
| 165.5 | 2 | 3298 | 8305 | 5234 | 141 | 89 |
| 182.0 | 66766 | 55 | 69 | -62 | -2141 | 1919 |
| 186.7 | 2122 | 1198 | 1 | 29 | 39 | 1594 |
| 195.1 | 26655 | 1131 | 8979 | 3187 | 15471 | 5492 |
| 197.3 | 5003 | 27146 | 68225 | 43035 | -18476 | -11654 |
| 203.0 | 25872 | 223 | 425 | 308 | 3316 | 2403 |
| 213.4 | 1 | 7820 | 16326 | 11299 | 156 | 108 |
| 234.7 | 25099 | 35 | 27 | 30 | 816 | 934 |
| 241.5 | 8674 | 43 | 1152 | 222 | -3162 | -610 |
| 259.3 | 2 | 3644 | 3511 | 3577 | -75 | -76 |
| 264.3 | 487 | 4914 | 20317 | 9992 | 3147 | 1547 |
| 281.2 | 1829 | 23036 | 9733 | -14973 | -4219 | 6491 |
| 291.8 | 3545 | 13599 | 3711 | -7104 | 3627 | -6943 |
| ε∞ | 4.338 | 3.763 | 3.993 | 0.232 | -0.026 | 0.051 |

Each line is a damped oscillator, which adds S/(ω₀² − ω² − iγω) to ε∞. A harmonic calculation gives no γ, so for drawing and tabulating the curves it is set to 3 cm⁻¹ plus 2% of ω₀, which is a setting and not a result. The peaks' heights rest on that, and their areas don't. With the complex index N = √ε, the reflectivity at normal incidence is |(N − 1)/(N + 1)|² and the absorption coefficient is 4πω Im N, with ω in cm⁻¹. Where a line is strong enough for its longitudinal frequency to lie well above it compared with the damping, the real part of the permittivity along its polarisation is negative over much of the range between the two, so light of that polarisation is strongly reflected there (a reststrahlen band), with a peak reflectivity that depends on the assumed damping. The permittivity has off-diagonal entries, which mix the polarisations, so these curves from its diagonal are approximate.

| cm⁻¹ | ε xx (real, imaginary) | ε yy (real, imaginary) | ε zz (real, imaginary) | Reflectivity along x, y, z (%) | Mean absorption (cm⁻¹) |
| --- | --- | --- | --- | --- | --- |
| 4 | 10.07, 0.01 | 5.62, 0.00 | 7.67, 0.00 | 27.1 16.5 22.0 | 0.0301 |
| 8 | 10.08, 0.01 | 5.62, 0.00 | 7.68, 0.01 | 27.1 16.5 22.1 | 0.121 |
| 12 | 10.10, 0.02 | 5.63, 0.00 | 7.69, 0.01 | 27.2 16.6 22.1 | 0.275 |
| 16 | 10.13, 0.02 | 5.63, 0.01 | 7.70, 0.01 | 27.2 16.6 22.1 | 0.495 |
| 20 | 10.17, 0.03 | 5.64, 0.01 | 7.72, 0.02 | 27.3 16.6 22.2 | 0.786 |
| 24 | 10.22, 0.04 | 5.65, 0.01 | 7.74, 0.02 | 27.4 16.6 22.2 | 1.16 |
| 28 | 10.27, 0.05 | 5.67, 0.01 | 7.77, 0.02 | 27.5 16.7 22.3 | 1.62 |
| 32 | 10.34, 0.06 | 5.68, 0.01 | 7.80, 0.03 | 27.6 16.7 22.4 | 2.19 |
| 36 | 10.43, 0.07 | 5.70, 0.02 | 7.84, 0.03 | 27.8 16.8 22.4 | 2.93 |
| 40 | 10.53, 0.09 | 5.72, 0.02 | 7.89, 0.04 | 28.0 16.8 22.5 | 4.14 |
| 44 | 10.64, 0.11 | 5.75, 0.03 | 7.94, 0.05 | 28.2 16.9 22.7 | 5.95 |
| 48 | 10.74, 0.12 | 5.76, 0.03 | 8.00, 0.05 | 28.4 17.0 22.8 | 6.68 |
| 52 | 10.92, 0.13 | 5.80, 0.03 | 8.07, 0.06 | 28.7 17.1 23.0 | 7.90 |
| 56 | 11.12, 0.16 | 5.84, 0.04 | 8.17, 0.09 | 29.0 17.2 23.2 | 11.0 |
| 60 | 11.38, 0.21 | 5.87, 0.07 | 8.21, 0.20 | 29.5 17.3 23.3 | 20.3 |
| 64 | 11.74, 0.34 | 5.91, 0.05 | 8.27, 0.12 | 30.1 17.4 23.4 | 21.9 |
| 68 | 11.91, 0.90 | 5.98, 0.07 | 8.43, 0.13 | 30.4 17.6 23.8 | 47.9 |
| 72 | 12.16, 0.71 | 6.06, 0.09 | 8.63, 0.18 | 30.8 17.8 24.2 | 45.7 |
| 76 | 12.68, 2.05 | 6.20, 0.20 | 8.92, 0.45 | 31.9 18.3 24.9 | 128 |
| 80 | 11.04, 1.34 | 6.02, 0.37 | 8.35, 0.83 | 29.1 17.8 23.8 | 141 |
| 84 | 11.93, 0.64 | 6.18, 0.29 | 8.59, 0.36 | 30.4 18.2 24.2 | 74.8 |
| 88 | 12.81, 0.64 | 6.13, 0.38 | 8.93, 0.44 | 31.8 18.1 24.9 | 88.2 |
| 92 | 13.81, 0.83 | 6.10, 0.59 | 8.94, 0.86 | 33.2 18.1 25.0 | 144 |
| 96 | 15.26, 1.36 | 6.07, 0.28 | 9.00, 0.46 | 35.2 17.9 25.1 | 124 |
| 100 | 17.60, 3.28 | 6.39, 0.31 | 9.58, 0.49 | 38.3 18.8 26.2 | 222 |
| 104 | 15.27, 9.63 | 6.47, 0.72 | 10.37, 0.96 | 40.0 19.2 27.8 | 640 |
| 108 | 14.33, 6.68 | 6.38, 1.02 | 10.42, 3.11 | 36.8 19.1 29.1 | 696 |
| 112 | 16.22, 11.94 | 6.03, 0.62 | 8.66, 1.98 | 42.5 17.9 25.0 | 873 |
| 116 | 1.50, 13.86 | 6.49, 0.66 | 9.61, 1.96 | 45.8 19.2 26.9 | 1427 |
| 120 | 2.70, 4.22 | 6.57, 1.60 | 9.64, 3.96 | 21.0 20.1 28.6 | 1009 |
| 124 | 5.60, 1.87 | 5.31, 0.99 | 6.74, 2.39 | 18.0 16.1 21.4 | 549 |
| 128 | 7.49, 1.15 | 5.79, 0.47 | 7.89, 1.11 | 22.0 17.1 22.9 | 271 |
| 132 | 8.83, 0.89 | 5.97, 0.59 | 8.39, 1.32 | 24.8 17.7 24.1 | 275 |
| 136 | 9.92, 0.79 | 6.04, 0.32 | 8.62, 0.74 | 26.9 17.8 24.3 | 181 |
| 140 | 10.91, 0.77 | 6.34, 0.24 | 9.33, 0.57 | 28.7 18.6 25.7 | 151 |
| 144 | 11.90, 0.81 | 6.63, 0.24 | 10.00, 0.57 | 30.4 19.4 27.0 | 154 |
| 148 | 12.96, 0.91 | 6.93, 0.28 | 10.74, 0.66 | 32.0 20.2 28.4 | 173 |
| 152 | 14.15, 1.07 | 7.29, 0.36 | 11.61, 0.86 | 33.7 21.2 29.9 | 213 |
| 156 | 15.56, 1.32 | 7.77, 0.53 | 12.79, 1.30 | 35.6 22.3 31.8 | 291 |
| 160 | 17.32, 1.73 | 8.46, 1.04 | 14.47, 2.58 | 37.7 24.1 34.5 | 485 |
| 164 | 19.66, 2.41 | 8.62, 2.90 | 14.84, 7.26 | 40.2 25.8 37.7 | 1150 |
| 168 | 22.96, 3.67 | 6.25, 2.31 | 8.83, 5.77 | 43.2 20.3 29.9 | 1241 |
| 172 | 28.02, 6.46 | 7.05, 1.11 | 10.76, 2.71 | 47.3 20.9 29.3 | 882 |
| 176 | 36.14, 14.38 | 8.08, 0.98 | 13.24, 2.32 | 53.0 23.2 32.8 | 1227 |
| 180 | 38.52, 42.99 | 9.21, 1.28 | 15.94, 2.84 | 61.8 25.7 36.4 | 2762 |
| 184 | -8.00, 43.87 | 10.58, 2.17 | 19.44, 4.25 | 68.4 28.7 40.4 | 4578 |
| 188 | -4.66, 19.60 | 11.76, 3.63 | 24.81, 7.82 | 58.3 31.5 45.6 | 3797 |
| 192 | 5.95, 19.86 | 14.58, 6.94 | 32.51, 19.16 | 49.7 37.3 53.1 | 4199 |
| 196 | -2.72, 28.70 | 11.79, 18.61 | 21.64, 50.57 | 61.0 47.4 63.8 | 8471 |
| 200 | -5.59, 21.49 | -4.04, 13.19 | -19.56, 34.25 | 60.2 54.0 73.0 | 10176 |
| 204 | -14.32, 21.60 | -1.98, 5.22 | -14.07, 13.19 | 69.6 42.1 72.5 | 8984 |
| 208 | -14.27, 8.94 | 1.10, 3.69 | -6.35, 8.72 | 77.5 21.3 59.6 | 7008 |
| 212 | -9.23, 4.57 | 1.99, 5.62 | -3.73, 12.28 | 77.1 27.2 52.8 | 6581 |
| 216 | -5.50, 3.12 | -1.04, 4.13 | -9.60, 8.93 | 70.2 34.9 68.4 | 6721 |
| 220 | -2.55, 2.70 | -0.03, 1.77 | -7.20, 3.88 | 51.1 19.5 73.5 | 5061 |
| 224 | 0.22, 3.03 | 1.13, 1.02 | -4.60, 2.23 | 22.6 4.5 71.5 | 3596 |
| 228 | 3.25, 4.78 | 1.98, 0.72 | -2.71, 1.57 | 22.9 4.2 63.7 | 2948 |
| 232 | 5.05, 10.86 | 2.64, 0.59 | -1.26, 1.28 | 38.0 6.2 45.8 | 3186 |
| 236 | -4.49, 14.52 | 3.19, 0.54 | -0.04, 1.24 | 55.5 8.3 18.3 | 4041 |
| 240 | -6.69, 9.25 | 3.70, 0.54 | 0.90, 1.50 | 60.3 10.3 8.9 | 3822 |
| 244 | -8.06, 5.71 | 4.21, 0.59 | 1.41, 1.45 | 70.1 12.1 7.1 | 3772 |
| 248 | -6.33, 2.68 | 4.80, 0.71 | 2.48, 1.39 | 76.6 14.2 8.2 | 3280 |
| 252 | -4.61, 1.58 | 5.50, 1.05 | 3.81, 1.86 | 78.1 16.7 13.3 | 3022 |
| 256 | -3.36, 1.11 | 6.24, 1.96 | 5.31, 3.34 | 76.7 19.7 20.4 | 3150 |
| 260 | -2.40, 0.92 | 5.81, 3.35 | 5.61, 6.61 | 72.1 21.3 28.8 | 3794 |
| 264 | -1.76, 0.88 | 4.84, 3.76 | 1.40, 10.47 | 64.1 20.7 40.6 | 4763 |
| 268 | -1.24, 0.71 | 4.57, 2.71 | -3.03, 6.01 | 59.5 17.4 47.9 | 4462 |
| 272 | -0.65, 0.64 | 6.03, 2.70 | -1.49, 3.18 | 44.7 20.4 38.3 | 3419 |
| 276 | -0.08, 0.77 | 7.69, 4.70 | 0.24, 3.03 | 20.3 26.8 22.4 | 3063 |
| 280 | 0.18, 1.18 | 6.05, 9.78 | 0.23, 4.72 | 13.8 35.7 29.0 | 4527 |
| 284 | 0.09, 1.12 | 0.04, 8.10 | -1.85, 3.71 | 15.3 38.5 41.2 | 5303 |
| 288 | 0.46, 1.24 | 0.63, 5.90 | -1.26, 2.39 | 10.3 31.4 37.1 | 4457 |
| 292 | 0.03, 1.68 | -1.11, 6.67 | -1.25, 2.32 | 18.4 39.5 37.2 | 5240 |
| 296 | -0.32, 0.96 | -2.64, 3.58 | -1.29, 1.33 | 26.1 48.2 45.7 | 4897 |
| 300 | 0.03, 0.51 | -1.63, 1.73 | -0.71, 0.75 | 18.5 46.9 43.5 | 3571 |
| 304 | 0.37, 0.33 | -0.71, 1.00 | -0.22, 0.50 | 6.5 37.2 31.4 | 2364 |
| 308 | 0.64, 0.25 | -0.05, 0.66 | 0.17, 0.37 | 1.8 20.0 13.6 | 1414 |
| 312 | 0.86, 0.20 | 0.43, 0.48 | 0.47, 0.29 | 0.4 5.6 4.0 | 829 |
| 316 | 1.05, 0.17 | 0.80, 0.36 | 0.73, 0.24 | 0.2 1.2 1.1 | 553 |
| 320 | 1.22, 0.15 | 1.09, 0.28 | 0.94, 0.20 | 0.4 0.5 0.3 | 409 |
| 324 | 1.37, 0.13 | 1.32, 0.23 | 1.13, 0.17 | 0.7 0.7 0.3 | 323 |
| 328 | 1.50, 0.12 | 1.52, 0.19 | 1.29, 0.15 | 1.1 1.2 0.5 | 265 |
| 332 | 1.62, 0.11 | 1.69, 0.16 | 1.43, 0.13 | 1.5 1.8 0.9 | 224 |
| 336 | 1.73, 0.10 | 1.83, 0.14 | 1.56, 0.12 | 1.9 2.3 1.3 | 193 |
| 340 | 1.84, 0.09 | 1.95, 0.12 | 1.68, 0.11 | 2.3 2.8 1.7 | 169 |
| 344 | 1.93, 0.08 | 2.06, 0.11 | 1.78, 0.10 | 2.7 3.2 2.1 | 150 |
| 348 | 2.02, 0.08 | 2.15, 0.10 | 1.88, 0.09 | 3.0 3.6 2.5 | 135 |
| 352 | 2.10, 0.07 | 2.24, 0.09 | 1.97, 0.08 | 3.4 4.0 2.8 | 122 |
| 356 | 2.18, 0.07 | 2.32, 0.08 | 2.05, 0.08 | 3.7 4.3 3.2 | 111 |
| 360 | 2.25, 0.06 | 2.39, 0.07 | 2.12, 0.07 | 4.0 4.6 3.5 | 102 |

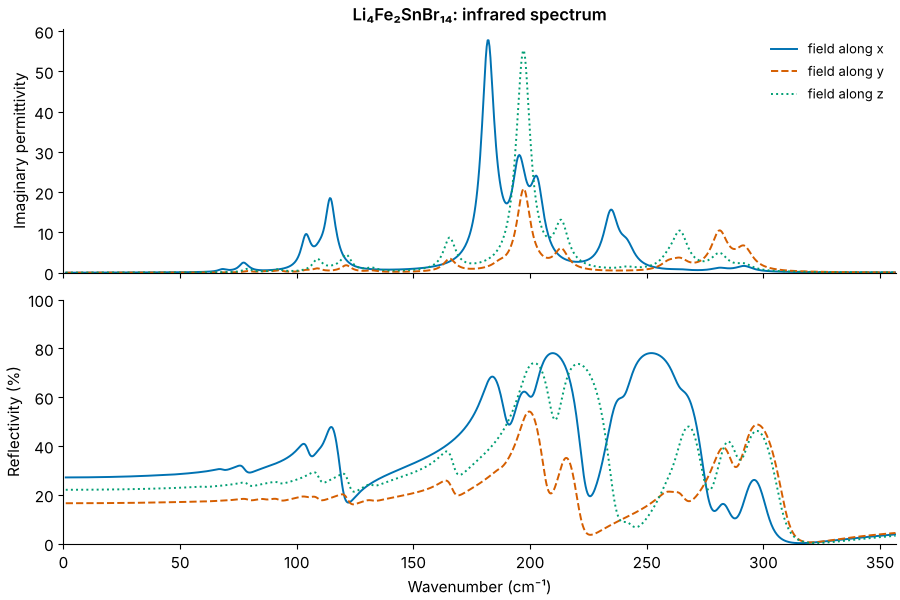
The imaginary permittivity (top) and the reflectivity at normal incidence (bottom) of polymorph F1 of Li4Fe2SnBr14, for light polarised along each Cartesian axis. Each line has an assumed width of 3 cm⁻¹ plus 2% of its frequency.

Without damping, the widest bands of negative permittivity are 242–264 cm⁻¹ along x; 292–309 cm⁻¹ along y; 214–236 cm⁻¹ along z.

### Error bars

The whole strength is 4496 ± 380 km/mol per formula unit. Worked out again, it changes by 379.2 with the Born charges raised by the program's estimate of their error.

The error bars are numerical, and rounded up. They leave out the functional's own error, which is usually the larger, and all effects of temperature.

### Limits

Widths are assumed. Overtones, combinations, free carriers and the shifts that a powder's grains cause are left out.

## Phonon polaritons: polymorph F1 of Li4Fe2SnBr14

The state of this polymorph that was run is S1.

The modes are from r²SCAN+rVV10 with a Hubbard U of 4.07 eV on Fe, and the response to a field from HSE06, in our DFT code. The log of the vibrations tells of the spins and the U.

Light and a polar vibration of the same frequency mix into a phonon polariton. Its wave vector is k = 2πν√ε(ν), where ε(ν) is ε∞ plus each mode's S/(ν₀² − ν²). The strengths S follow from the Born charges and the modes, and are printed in the log of the infrared spectrum.

With ε∞ of 4.338, 3.763 and 3.993 along x, y and z, and without damping, these give the following. A dash marks a negative permittivity, at which no wave travels. Only the diagonal is used, which is approximate in a crystal of this low symmetry.

| cm⁻¹ | ε xx | ε yy | ε zz | k/2π along x, y, z's fields (cm⁻¹) |
| --- | --- | --- | --- | --- |
| 5.4 | 10.07 | 5.62 | 7.67 | 17 13 15 |
| 10.4 | 10.09 | 5.63 | 7.68 | 33 25 29 |
| 15.4 | 10.12 | 5.63 | 7.70 | 49 37 43 |
| 20.4 | 10.17 | 5.64 | 7.72 | 65 48 57 |
| 25.4 | 10.23 | 5.66 | 7.75 | 81 60 71 |
| 30.4 | 10.32 | 5.67 | 7.79 | 98 72 85 |
| 35.4 | 10.42 | 5.70 | 7.84 | 114 84 99 |
| 40.4 | 10.43 | 5.71 | 7.89 | 130 97 113 |
| 45.4 | 12.71 | 6.64 | 8.34 | 162 117 131 |
| 50.4 | 10.85 | 5.78 | 8.04 | 166 121 143 |
| 55.4 | 11.09 | 5.84 | 8.16 | 185 134 158 |
| 60.4 | 11.40 | 5.64 | 7.41 | 204 143 164 |
| 65.4 | 12.10 | 5.94 | 8.32 | 228 159 189 |
| 70.4 | 11.65 | 6.02 | 8.55 | 240 173 206 |
| 75.4 | 14.51 | 6.26 | 9.07 | 287 189 227 |
| 80.4 | 10.31 | 5.67 | 7.39 | 258 191 218 |
| 85.4 | 12.22 | 6.81 | 8.88 | 299 223 254 |
| 90.4 | 13.41 | 6.58 | 9.55 | 331 232 279 |
| 95.4 | 15.23 | 5.93 | 8.79 | 372 232 283 |
| 100.4 | 19.97 | 6.54 | 9.72 | 449 257 313 |
| 105.4 | 3.38 | 6.13 | 11.52 | 194 261 358 |
| 110.4 | -5.08 | 4.81 | 3.74 | – 242 213 |
| 115.4 | -34.21 | 6.48 | 9.26 | – 294 351 |
| 120.4 | 1.84 | 11.23 | 20.56 | 164 404 546 |
| 125.4 | 6.05 | 5.15 | 6.34 | 308 285 316 |
| 130.4 | 8.25 | 6.37 | 9.19 | 375 329 395 |
| 135.4 | 9.74 | 5.85 | 8.21 | 422 328 388 |
| 140.4 | 11.02 | 6.36 | 9.38 | 466 354 430 |
| 145.4 | 12.29 | 6.74 | 10.28 | 510 377 466 |
| 150.4 | 13.71 | 7.17 | 11.32 | 557 403 506 |
| 155.4 | 15.44 | 7.78 | 12.82 | 611 434 556 |
| 160.4 | 17.74 | 9.09 | 16.06 | 676 484 643 |
| 165.4 | 21.20 | 102.73 | 251.76 | 762 1676 2624 |
| 170.4 | 26.96 | 6.09 | 8.37 | 885 421 493 |
| 175.4 | 40.46 | 7.94 | 12.86 | 1116 494 629 |
| 180.4 | 130.44 | 9.68 | 16.75 | 2060 561 738 |
| 185.4 | -31.45 | 13.69 | 22.38 | – 686 877 |
| 190.4 | 4.36 | 15.11 | 36.02 | 398 740 1143 |
| 195.4 | -238.39 | 30.69 | 13.88 | – 1082 728 |
| 200.4 | 3.80 | -16.72 | -52.39 | 390 – – |
| 205.4 | -35.83 | -1.97 | -14.22 | – – – |
| 210.4 | -13.04 | 5.49 | 3.12 | – 493 371 |
| 215.4 | -6.46 | -8.13 | -24.53 | – – – |
| 220.4 | -2.26 | -0.53 | -8.26 | – – – |
| 225.4 | 1.99 | 1.29 | -4.23 | 318 256 – |
| 230.4 | 10.64 | 2.34 | -1.92 | 751 352 – |
| 235.4 | -72.95 | 3.00 | -0.23 | – 407 – |
| 240.4 | 4.94 | 3.83 | 2.91 | 534 471 410 |
| 245.4 | -10.56 | 4.46 | 1.53 | – 518 303 |
| 250.4 | -5.78 | 5.41 | 3.54 | – 582 471 |
| 255.4 | -3.70 | 7.31 | 6.75 | – 691 664 |
| 260.4 | -2.29 | 0.95 | 4.93 | – 253 578 |
| 265.4 | -2.38 | -3.30 | -32.86 | – – – |
| 270.4 | -0.92 | 5.38 | -4.07 | – 627 – |
| 275.4 | 0.02 | 9.96 | 0.65 | 43 869 222 |
| 280.4 | 4.21 | 55.88 | 21.15 | 575 2096 1290 |
| 285.4 | 0.11 | -3.91 | -3.65 | 94 – – |
| 290.4 | 4.24 | 14.57 | 2.69 | 598 1108 476 |
| 295.4 | -1.38 | -6.84 | -2.55 | – – – |
| 300.4 | -0.10 | -2.21 | -0.88 | – – – |
| 305.4 | 0.41 | -0.68 | -0.16 | 196 – – |
| 310.4 | 0.75 | 0.15 | 0.32 | 269 122 174 |
| 315.4 | 1.01 | 0.69 | 0.67 | 317 263 257 |
| 320.4 | 1.22 | 1.08 | 0.94 | 354 333 311 |
| 325.4 | 1.41 | 1.37 | 1.17 | 386 381 352 |
| 330.4 | 1.57 | 1.61 | 1.37 | 414 419 386 |
| 335.4 | 1.71 | 1.79 | 1.53 | 439 449 415 |
| 340.4 | 1.84 | 1.95 | 1.68 | 462 476 441 |
| 345.4 | 1.96 | 2.09 | 1.81 | 484 499 465 |
| 350.4 | 2.07 | 2.20 | 1.93 | 504 520 487 |
| 355.4 | 2.17 | 2.30 | 2.03 | 523 539 507 |
| 360.4 | 2.26 | 2.39 | 2.13 | 542 557 526 |
| 365.4 | 2.34 | 2.47 | 2.22 | 560 574 544 |
| 370.4 | 2.42 | 2.54 | 2.30 | 577 590 561 |
| 375.4 | 2.50 | 2.60 | 2.37 | 593 606 578 |
| 380.4 | 2.57 | 2.66 | 2.44 | 609 621 594 |
| 385.4 | 2.63 | 2.72 | 2.50 | 625 635 609 |

Where some of the whole tensor's principal values are negative and others positive the crystal is hyperbolic, and guides light on cones. These are the ranges over which the number of negative values stays the same, leaving out those narrower than 3 cm⁻¹:

| From (cm⁻¹) | To (cm⁻¹) | Signs |
| --- | --- | --- |
| 182 | 190 | one principal value negative |
| 200 | 203 | one principal value negative |
| 203 | 210 | two negative |
| 210 | 213 | one principal value negative |
| 213 | 223 | two negative |
| 223 | 235 | one principal value negative |
| 235 | 239 | two negative |
| 242 | 245 | two negative |
| 245 | 259 | one principal value negative |
| 261 | 264 | one principal value negative |
| 264 | 276 | two negative |
| 276 | 281 | one principal value negative |
| 281 | 292 | two negative |
| 292 | 299 | all three negative |
| 299 | 305 | two negative |
| 305 | 310 | one principal value negative |

A flat face binds a surface polariton near where ε rises through −1, and a small sphere resonates where it rises through −2. Taking each axis as if it were isotropic, and leaving out crossings that lie within 1 cm⁻¹ of a mode with strength along that axis:

| Axis | ε = −1 (cm⁻¹) | ε = −2 (cm⁻¹) |
| --- | --- | --- |
| x | 105, 190, 200, 222, 240, 270, 283, 296 | 105, 189, 200, 221, 240, 261, 266, 283, 295 |
| y | 167, 206, 220, 266, 287, 304 | 167, 205, 218, 266, 286, 301 |
| z | 122, 167, 209, 233, 243, 273, 288, 300 | 122, 167, 209, 230, 272, 287, 296 |

With a break of under 0.5 cm⁻¹ taken as none, the widest band in which ε is under −1 is 241.5–263.3 cm⁻¹ along x, 291.8–304.0 cm⁻¹ along y and 213.4–232.9 cm⁻¹ along z. Such a band can end within 1 cm⁻¹ of a mode, and so at a crossing that the table leaves out.

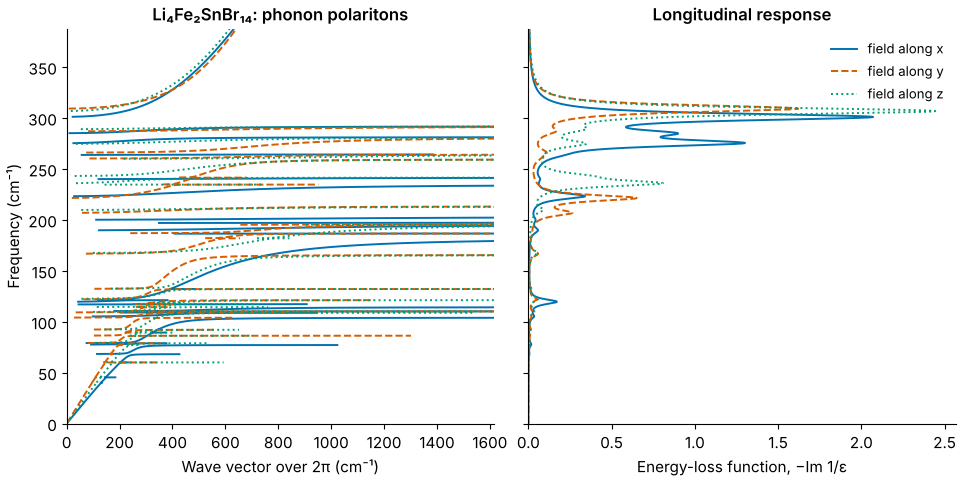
Left: the dispersion of light in polymorph F1 of Li4Fe2SnBr14, without damping, for a field along each Cartesian axis. No wave travels where a curve is missing. Right: the energy-loss function with the assumed widths, which peaks at the longitudinal frequencies.

The widest ranges over which it is hyperbolic without a break, on a grid with steps of 0.06 cm⁻¹, are 195–292, 299–310 and 182–190 cm⁻¹.

## Isotope shifts of the vibrations: polymorph F1 of Li4Fe2SnBr14

The state of this polymorph that was run is S1.

The modes are from r²SCAN+rVV10 with a Hubbard U of 4.07 eV on Fe, in our DFT code. The log of the vibrations tells of the spins and the U.

Changing an isotope changes the masses and leaves the force constants alone, so the shifts show which atoms each line belongs to. The dynamical matrix was built again from the force constants that were calculated for the vibrations at Γ, with each of the elements below in turn given another mass, and modes were paired by the overlap of their eigenvectors. A star marks a pair whose squared overlap is under 0.7, where the new mass mixes neighbouring modes and the shift means little. The masses are physical constants.

| Element | Usual mass (amu) | Substituted mass (amu) |
| --- | --- | --- |
| Li | 6.940 | 6.015 |
| Fe | 55.845 | 56.935 |
| Br | 79.904 | 80.916 |
| Sn | 118.710 | 123.905 |

| cm⁻¹ | Symmetry | Li's share (%), and shift with ⁶Li (cm⁻¹) | Fe's share (%), and shift with ⁵⁷Fe (cm⁻¹) | Br's share (%), and shift with ⁸¹Br (cm⁻¹) | Sn's share (%), and shift with ¹²⁴Sn (cm⁻¹) |
| --- | --- | --- | --- | --- | --- |
| 40.2 | Au | 0, 0.01 | 9, -0.04 | 76, -0.19 | 15, -0.13 |
| 40.4 | Ag | 4, 0.11 | 3, -0.01 | 93, -0.24 | 0, 0.00 |
| 45.4 | Au | 1, 0.03 | 9, -0.04 | 76, -0.22 | 13, -0.13 |
| 59.6 | Ag | 3, 0.10 | 2, -0.01 | 96, -0.36 | 0, 0.00 |
| 60.1 | Au | 0, 0.00 | 8, -0.05 | 75, -0.28 | 17, -0.22 |
| 68.2 | Au | 2, 0.11 | 0, 0.00 | 93, -0.40 | 5, -0.07 |
| 70.5 | Ag | 3, 0.14 | 2, -0.02 | 95, -0.42 | 0, 0.00 |
| 73.1 | Ag | 1, 0.05 | 5, -0.04 | 93, -0.43 | 0, 0.00 |
| 74.6 | Ag | 0, 0.01 | 0, 0.00 | 100, -0.47 | 0, 0.00 |
| 75.8 | Ag | 0, 0.01 | 0, 0.00 | 99, -0.47 | 0, 0.00 |
| 77.1 | Au | 3, 0.17 | 4, -0.03 | 92, -0.45 | 1, -0.02 |
| 79.0 | Au | 0, 0.02 | 1, -0.01 | 98, -0.49 | 1, -0.02 |
| 84.0 | Ag | 0, 0.03 | 28, -0.23 | 71, -0.38 | 0, 0.00 |
| 84.6 | Ag | 1, 0.08 | 14, -0.12 | 85, -0.45 | 0, 0.00 |
| 86.3 | Au | 3, 0.20 | 2, -0.01 | 84, -0.45 | 11, -0.21 |
| 89.4 | Au | 0, 0.02 | 2, -0.02 | 97, -0.55 | 0, -0.01 |
| 91.5 | Ag | 2, 0.11 | 4, -0.03 | 94, -0.54 | 0, 0.00 |
| 92.1 | Au | 1, 0.09 | 0, 0.00 | 97, -0.56 | 2, -0.04 |
| 100.7 | Ag | 2, 0.12 | 0, 0.00 | 98, -0.62 | 0, 0.00 |
| 103.9 | Au | 4, 0.26 | 3, -0.03 | 79, -0.52 | 15, -0.33 |
| 108.8 | Au | 1, 0.08 | 3, -0.04 | 85, -0.58 | 11, -0.26 |
| 109.5 | Ag | 0, 0.02 | 11, -0.12 | 88, -0.61 | 0, 0.00 |
| 110.2 | Au | 1, 0.06 | 10, -0.11 | 75, -0.52 | 15, -0.36 |
| 110.4 | Ag | 1, 0.08 | 2, -0.02 | 97, -0.67 | 0, 0.00 |
| 114.4 | Au | 2, 0.14 | 7, -0.08 | 81, -0.58 | 10, -0.23 |
| 115.5 | Ag | 1, 0.05 | 4, -0.04 | 96, -0.69 | 0, 0.00 |
| 117.3 | Au | 1, 0.05 | 4, -0.05 | 94, -0.69 | 1, -0.01 |
| 118.4 | Au | 1, 0.05 | 2, -0.02 | 96, -0.72 | 1, -0.02 |
| 119.5 | Ag | 0, 0.03 | 0, 0.00 | 99, -0.74 | 0, 0.00 |
| 121.3 | Au | 0, 0.01 | 0, -0.01 | 88, -0.67 | 12, -0.30 |
| 122.3 | Ag | 2, 0.17 | 2, -0.02 | 96, -0.74 | 0, 0.00 |
| 126.4 | Ag | 1, 0.11 | 25, -0.30 | 74, -0.59 | 0, 0.00 |
| 128.3 | Ag | 0, 0.02 | 3, -0.04 | 97, -0.78 | 0, 0.00 |
| 132.2 | Au | 0, 0.02 | 4, -0.05 | 96, -0.80 | 0, -0.01 |
| 142.8 | Ag | 6, 0.53 | 0, 0.00 | 94, -0.84 | 0, 0.00 |
| 148.3 | Ag | 2, 0.20 | 1, -0.01 | 97, -0.91 | 0, 0.00 |
| 164.3 | Ag | 0, 0.03 | 3, -0.05 | 97, -1.00 | 0, 0.00 |
| 165.5 | Au | 1, 0.12 | 8, -0.14 | 90, -0.94 | 0, -0.01 |
| 180.4 | Ag | 0, 0.00 | 0, 0.00 | 100, -1.13 | 0, 0.00 |
| 182.0 | Au | 16, 1.59 | 46, -0.81 | 37, -0.43 | 1, -0.03 |
| 185.0 | Ag | 22, 2.38 | 39, -0.70 | 38, -0.45 | 0, 0.00 |
| 186.7 | Au | 33, 3.58 | 10, -0.18 | 38, -0.45 | 20, -0.81 |
| 195.1 | Au | 40, 4.91* | 2, -0.04 | 38, -0.47 | 20, -0.82 |
| 197.3 | Au | 16, 1.51 | 12, -0.23 | 46, -0.57 | 26, -1.11 |
| 200.0 | Ag | 85, 10.29* | 6, -0.12 | 10, -0.12 | 0, 0.00 |
| 203.0 | Au | 30, 4.93 | 19, -0.38 | 31, -0.39 | 21, -0.85 |
| 207.2 | Ag | 49, 8.85* | 32, -0.65 | 19, -0.24 | 0, 0.00 |
| 213.4 | Au | 32, 4.17 | 25, -0.51 | 29, -0.38 | 14, -0.60 |
| 214.4 | Ag | 19, 2.28 | 48, -1.00 | 33, -0.45 | 0, 0.00 |
| 234.7 | Au | 69, 10.47 | 8, -0.18 | 13, -0.20 | 10, -0.49 |
| 236.3 | Ag | 74, 13.68 | 15, -0.34 | 11, -0.16 | 0, 0.00 |
| 241.5 | Au | 52, 12.08 | 25, -0.57 | 15, -0.22 | 8, -0.37 |
| 258.2 | Ag | 67, 13.06 | 21, -0.52 | 12, -0.20 | 0, 0.00 |
| 259.3 | Au | 55, 12.01 | 28, -0.70 | 13, -0.21 | 3, -0.18 |
| 264.3 | Au | 85, 17.08 | 2, -0.04 | 5, -0.08 | 8, -0.43 |
| 265.5 | Ag | 79, 16.30 | 13, -0.33 | 7, -0.12 | 0, 0.00 |
| 280.0 | Ag | 82, 17.66 | 12, -0.31 | 6, -0.11 | 0, 0.00 |
| 281.2 | Au | 60, 13.18 | 21, -0.56 | 13, -0.22 | 6, -0.34 |
| 288.4 | Ag | 92, 20.05 | 3, -0.09 | 4, -0.08 | 0, 0.00 |
| 291.8 | Au | 81, 18.08 | 2, -0.05 | 7, -0.13 | 10, -0.60 |

For a small change of mass, or a mode that the element dominates, and unless the mode mixes with a near one of its own symmetry, a shift is close to ω[√(1 − s(1 − m/m′)) − 1], where m and m′ are the two masses and s is the element's share of the kinetic energy. That is exact for a diatomic molecule, and for any mode to first order in the change of mass. For the mode at 288 cm⁻¹ (Ag) with ⁶Li that is 288.4 × [√(1 − 0.923 × -0.1538) − 1] = 19.78 cm⁻¹, against 20.05 from the whole matrix. The shifts are harmonic, and leave out the change of volume and the disorder of a mixture of isotopes.

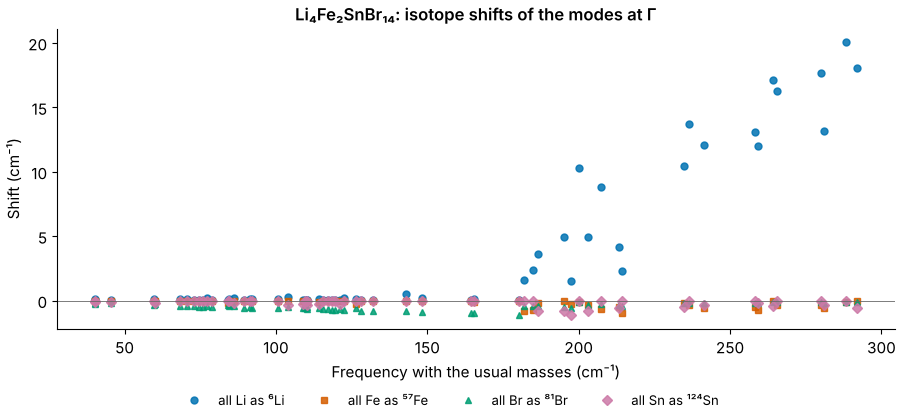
How far each real mode at Γ of polymorph F1 of Li4Fe2SnBr14 moves when all atoms of one element are given another isotope's mass.

## The vibrations under pressure: polymorph F1 of Li4Fe2SnBr14

The state of this polymorph that was run is S1.

The modes are from r²SCAN+rVV10 with a Hubbard U of 4.07 eV on Fe, in our DFT code. The log of the vibrations tells of the spins and the U.

Pressure shortens bonds and usually raises their frequencies, and a mode that falls instead may point to a coming distortion. The elastic constants and the atoms' shifts under strain, from strained cells, gave the cell and the atoms for a small pressure of each sign. Each of those cells then had its force constants calculated as the relaxed one had, by displacements of 0.015 Å in r²SCAN+rVV10 with a Hubbard U of 4.07 eV on Fe, in our DFT code.

### The squeezed cell

Its vectors, as rows in Å, are:

```
 6.5217  -0.0042  -0.0008
-0.0051   7.2519   0.0212
-3.2584  -0.2467  11.3116
```

It returned this stress in GPa, positive in tension:

```
-0.2080  -0.0008   0.0012
-0.0008  -0.2105  -0.0019
 0.0012  -0.0019  -0.2121
```

So its pressure is +0.2104 GPa from the relaxed cell's -0.0002, at a volume -1.20% from it. The largest force left on an atom is 4.7 meV/Å. Its displaced cells returned these forces in eV/Å, with the shifts in Å:

```
at rest
Li1 0.00032 -0.00043 0.00116
Li2 0.00000 0.00002 0.00104
Li3 0.00000 -0.00002 -0.00104
Li4 -0.00032 0.00043 -0.00116
Fe1 -0.00099 0.00095 -0.00140
Fe2 0.00099 -0.00095 0.00140
Br1 0.00119 -0.00114 0.00151
Br2 0.00102 0.00278 -0.00152
Br3 0.00082 0.00010 -0.00082
Br4 -0.00101 0.00097 0.00079
Br5 0.00021 -0.00103 -0.00114
Br6 0.00006 0.00380 -0.00278
Br7 0.00099 0.00159 0.00093
Br8 -0.00099 -0.00159 -0.00093
Br9 -0.00006 -0.00380 0.00278
Br10 -0.00021 0.00103 0.00114
Br11 0.00101 -0.00097 -0.00079
Br12 -0.00082 -0.00010 0.00082
Br13 -0.00102 -0.00278 0.00152
Br14 -0.00119 0.00114 -0.00151
Sn1 0.00000 0.00000 0.00000

Li1 moved by 0.01500 -0.00001 0.00000
Li1 -0.02140 -0.00214 0.00142
Li2 0.00345 0.00064 0.00057
Li3 0.00015 -0.00010 -0.00079
Li4 -0.00028 0.00034 -0.00095
Fe1 -0.00325 -0.00117 -0.00027
Fe2 0.01099 0.00301 -0.00126
Br1 0.00104 -0.00114 0.00162
Br2 0.00345 -0.00297 -0.00031
Br3 0.00187 0.00264 -0.00145
Br4 0.00255 0.00509 -0.00016
Br5 0.00234 -0.00455 0.00360
Br6 0.00021 0.00421 -0.00275
Br7 0.00448 0.00433 -0.00205
Br8 -0.00100 -0.00197 -0.00164
Br9 0.00018 -0.00362 0.00235
Br10 -0.00012 0.00142 0.00130
Br11 0.00106 -0.00043 -0.00038
Br12 -0.00102 -0.00018 0.00084
Br13 -0.00091 -0.00279 0.00105
Br14 -0.00022 0.00289 -0.00304
Sn1 -0.00355 -0.00352 0.00232

Li1 moved by -0.01500 0.00001 0.00000
Li1 0.02207 0.00126 0.00086
Li2 -0.00346 -0.00061 0.00147
Li3 -0.00015 0.00005 -0.00128
Li4 -0.00036 0.00051 -0.00137
Fe1 0.00126 0.00307 -0.00254
Fe2 -0.00901 -0.00486 0.00414
Br1 0.00134 -0.00115 0.00139
Br2 -0.00098 0.00828 -0.00255
Br3 -0.00020 -0.00240 -0.00016
Br4 -0.00459 -0.00324 0.00171
Br5 -0.00238 0.00278 -0.00603
Br6 -0.00008 0.00340 -0.00282
Br7 -0.00249 -0.00116 0.00383
Br8 -0.00097 -0.00121 -0.00023
Br9 -0.00031 -0.00399 0.00322
Br10 -0.00029 0.00063 0.00098
Br11 0.00097 -0.00151 -0.00120
Br12 -0.00062 -0.00002 0.00079
Br13 -0.00112 -0.00277 0.00199
Br14 -0.00219 -0.00061 0.00007
Sn1 0.00355 0.00354 -0.00230

Li1 moved by -0.00001 0.01500 0.00004
Li1 -0.00131 -0.02165 -0.00282
Li2 0.00087 -0.00205 0.00175
Li3 0.00016 -0.00003 -0.00033
Li4 -0.00040 0.00037 -0.00054
Fe1 -0.00331 -0.00028 0.00330
Fe2 0.00284 -0.00786 0.00464
Br1 0.00104 -0.00084 0.00109
Br2 -0.00049 0.00873 -0.00193
Br3 0.00217 0.00799 -0.00208
Br4 0.00355 0.01030 -0.00108
Br5 -0.00196 0.00290 -0.00353
Br6 0.00064 0.00404 -0.00354
Br7 0.00290 0.00488 -0.00091
Br8 -0.00106 -0.00232 -0.00241
Br9 -0.00036 -0.00316 0.00180
Br10 0.00010 0.00125 0.00048
Br11 0.00111 -0.00064 -0.00083
Br12 -0.00107 0.00031 0.00031
Br13 -0.00108 -0.00323 0.00065
Br14 -0.00062 0.00346 -0.00252
Sn1 -0.00371 -0.00218 0.00848

Li1 moved by 0.00001 -0.01500 -0.00004
Li1 0.00210 0.02099 0.00519
Li2 -0.00088 0.00212 0.00033
Li3 -0.00016 -0.00002 -0.00175
Li4 -0.00024 0.00048 -0.00178
Fe1 0.00131 0.00215 -0.00608
Fe2 -0.00082 0.00591 -0.00184
Br1 0.00133 -0.00144 0.00192
Br2 0.00264 -0.00320 -0.00107
Br3 -0.00031 -0.00734 0.00063
Br4 -0.00591 -0.00902 0.00244
Br5 0.00222 -0.00490 0.00121
Br6 -0.00052 0.00356 -0.00203
Br7 -0.00095 -0.00175 0.00283
Br8 -0.00091 -0.00085 0.00055
Br9 0.00024 -0.00446 0.00377
Br10 -0.00051 0.00080 0.00181
Br11 0.00092 -0.00130 -0.00075
Br12 -0.00058 -0.00050 0.00132
Br13 -0.00095 -0.00234 0.00238
Br14 -0.00174 -0.00115 -0.00055
Sn1 0.00373 0.00222 -0.00854

Li1 moved by -0.00415 -0.00031 0.01441
Li1 0.00659 -0.00330 -0.02182
Li2 -0.00151 0.00054 -0.00071
Li3 -0.00001 0.00067 0.00012
Li4 -0.00013 0.00104 -0.00011
Fe1 0.00072 0.00587 0.00218
Fe2 -0.00269 0.00158 -0.00228
Br1 0.00130 -0.00168 0.00148
Br2 0.00165 0.00257 0.00086
Br3 0.00053 0.00082 0.00035
Br4 -0.00210 0.00067 0.00311
Br5 0.00009 -0.00169 0.00269
Br6 0.00035 0.00266 -0.00304
Br7 -0.00368 -0.00384 0.00810
Br8 -0.00097 -0.00160 -0.00119
Br9 -0.00063 -0.00440 0.00234
Br10 0.00019 0.00041 -0.00066
Br11 0.00138 -0.00208 -0.00310
Br12 -0.00067 -0.00046 0.00081
Br13 -0.00134 -0.00340 0.00094
Br14 -0.00219 -0.00326 0.00471
Sn1 0.00313 0.00888 0.00524

Li1 moved by 0.00415 0.00031 -0.01441
Li1 -0.00606 0.00240 0.02443
Li2 0.00153 -0.00050 0.00281
Li3 0.00002 -0.00072 -0.00220
Li4 -0.00051 -0.00019 -0.00222
Fe1 -0.00267 -0.00392 -0.00499
Fe2 0.00460 -0.00348 0.00502
Br1 0.00108 -0.00061 0.00154
Br2 0.00034 0.00304 -0.00392
Br3 0.00110 -0.00066 -0.00199
Br4 0.00012 0.00134 -0.00153
Br5 0.00037 -0.00040 -0.00494
Br6 -0.00023 0.00496 -0.00253
Br7 0.00605 0.00715 -0.00709
Br8 -0.00101 -0.00158 -0.00069
Br9 0.00051 -0.00320 0.00322
Br10 -0.00060 0.00164 0.00295
Br11 0.00065 0.00015 0.00153
Br12 -0.00097 0.00027 0.00084
Br13 -0.00069 -0.00216 0.00210
Br14 -0.00045 0.00546 -0.00710
Sn1 -0.00318 -0.00898 -0.00525

Li2 moved by 0.01500 -0.00001 0.00000
Li1 0.00378 0.00046 0.00061
Li2 -0.02658 0.00180 0.00024
Li3 -0.00095 -0.00064 -0.00067
Li4 -0.00017 0.00059 -0.00114
Fe1 -0.00084 0.00095 -0.00099
Fe2 -0.00179 -0.00387 0.00318
Br1 0.00110 -0.00115 0.00115
Br2 0.00445 0.00505 -0.00440
Br3 0.00083 0.00025 -0.00077
Br4 0.00216 -0.00373 0.00630
Br5 0.00360 0.00247 -0.00185
Br6 -0.00014 0.00489 -0.00292
Br7 0.00410 -0.00538 0.00270
Br8 -0.00134 -0.00051 -0.00026
Br9 -0.00021 -0.00307 0.00163
Br10 -0.00006 0.00090 0.00080
Br11 0.00070 -0.00129 -0.00182
Br12 -0.00076 0.00018 0.00099
Br13 -0.00097 -0.00266 0.00163
Br14 -0.00122 0.00109 -0.00176
Sn1 0.01432 0.00365 -0.00266

Li2 moved by -0.01500 0.00001 0.00000
Li1 -0.00313 -0.00129 0.00175
Li2 0.02658 -0.00172 0.00192
Li3 0.00095 0.00059 -0.00140
Li4 -0.00047 0.00027 -0.00119
Fe1 -0.00114 0.00095 -0.00181
Fe2 0.00377 0.00195 -0.00040
Br1 0.00128 -0.00114 0.00187
Br2 -0.00242 0.00052 0.00143
Br3 0.00080 -0.00005 -0.00087
Br4 -0.00371 0.00536 -0.00453
Br5 -0.00318 -0.00446 -0.00041
Br6 0.00024 0.00268 -0.00267
Br7 -0.00260 0.00886 -0.00104
Br8 -0.00064 -0.00267 -0.00160
Br9 0.00012 -0.00454 0.00389
Br10 -0.00035 0.00115 0.00149
Br11 0.00133 -0.00064 0.00025
Br12 -0.00088 -0.00038 0.00065
Br13 -0.00107 -0.00291 0.00141
Br14 -0.00115 0.00120 -0.00126
Sn1 -0.01432 -0.00373 0.00253

Li2 moved by -0.00001 0.01500 0.00004
Li1 0.00095 -0.00252 0.00183
Li2 0.00169 -0.02110 -0.00084
Li3 -0.00061 -0.00051 0.00094
Li4 -0.00039 0.00042 -0.00046
Fe1 -0.00101 0.00079 -0.00032
Fe2 -0.00215 -0.00300 0.00760
Br1 0.00101 -0.00149 0.00060
Br2 0.00244 0.00572 -0.00284
Br3 0.00103 0.00032 -0.00133
Br4 -0.00405 0.00581 -0.00211
Br5 0.00462 0.00831 -0.00221
Br6 -0.00076 0.01123 -0.00382
Br7 -0.00222 0.00913 -0.00046
Br8 -0.00200 -0.00197 -0.00233
Br9 0.00069 -0.00145 0.00146
Br10 -0.00007 0.00100 0.00032
Br11 0.00055 -0.00014 -0.00150
Br12 -0.00052 0.00004 0.00037
Br13 -0.00105 -0.00272 0.00121
Br14 -0.00155 0.00144 -0.00205
Sn1 0.00340 -0.00930 0.00595

Li2 moved by 0.00001 -0.01500 -0.00004
Li1 -0.00029 0.00165 0.00049
Li2 -0.00181 0.02097 0.00284
Li3 0.00062 0.00047 -0.00303
Li4 -0.00025 0.00043 -0.00187
Fe1 -0.00097 0.00112 -0.00248
Fe2 0.00410 0.00106 -0.00477
Br1 0.00137 -0.00079 0.00242
Br2 -0.00037 -0.00012 -0.00027
Br3 0.00061 -0.00013 -0.00031
Br4 0.00219 -0.00393 0.00373
Br5 -0.00390 -0.00973 0.00017
Br6 0.00070 -0.00410 -0.00191
Br7 0.00405 -0.00591 0.00228
Br8 0.00004 -0.00120 0.00047
Br9 -0.00082 -0.00618 0.00417
Br10 -0.00035 0.00106 0.00197
Br11 0.00149 -0.00180 -0.00007
Br12 -0.00112 -0.00024 0.00127
Br13 -0.00099 -0.00285 0.00183
Br14 -0.00083 0.00085 -0.00097
Sn1 -0.00346 0.00937 -0.00595

Li2 moved by -0.00415 -0.00031 0.01441
Li1 -0.00109 0.00006 -0.00057
Li2 0.00656 -0.00170 -0.02252
Li3 0.00063 0.00205 0.00050
Li4 -0.00012 0.00107 0.00006
Fe1 -0.00095 0.00193 0.00091
Fe2 0.00372 0.00623 0.00513
Br1 0.00059 -0.00182 0.00098
Br2 -0.00436 -0.00243 0.00773
Br3 0.00130 -0.00054 -0.00135
Br4 -0.00053 -0.00015 0.00545
Br5 -0.00031 -0.00051 0.00093
Br6 -0.00099 0.00462 -0.00130
Br7 0.00215 0.00104 0.00370
Br8 -0.00076 -0.00285 -0.00100
Br9 0.00121 -0.00749 0.00974
Br10 0.00018 0.00089 -0.00012
Br11 0.00213 -0.00165 -0.00203
Br12 -0.00046 -0.00085 -0.00054
Br13 -0.00118 -0.00339 0.00055
Br14 -0.00156 0.00060 -0.00195
Sn1 -0.00616 0.00491 -0.00429

Li2 moved by 0.00415 0.00031 -0.01441
Li1 0.00171 -0.00092 0.00288
Li2 -0.00648 0.00177 0.02428
Li3 -0.00063 -0.00212 -0.00257
Li4 -0.00052 -0.00021 -0.00238
Fe1 -0.00103 -0.00003 -0.00371
Fe2 -0.00170 -0.00807 -0.00233
Br1 0.00178 -0.00046 0.00205
Br2 0.00599 0.00788 -0.00985
Br3 0.00035 0.00073 -0.00029
Br4 -0.00157 0.00213 -0.00391
Br5 0.00069 -0.00161 -0.00321
Br6 0.00113 0.00304 -0.00426
Br7 -0.00013 0.00207 -0.00180
Br8 -0.00122 -0.00031 -0.00088
Br9 -0.00108 -0.00001 -0.00486
Br10 -0.00059 0.00116 0.00240
Br11 -0.00011 -0.00028 0.00045
Br12 -0.00118 0.00066 0.00218
Br13 -0.00085 -0.00217 0.00250
Br14 -0.00082 0.00168 -0.00106
Sn1 0.00627 -0.00494 0.00438

Fe1 moved by 0.01500 -0.00001 0.00000
Li1 -0.00193 -0.00274 0.00223
Li2 0.00015 0.00001 0.00112
Li3 -0.00277 -0.00316 0.00091
Li4 0.00968 0.00230 -0.00200
Fe1 -0.10745 -0.00429 0.00181
Fe2 0.02813 0.00646 -0.00377
Br1 0.02084 -0.02188 0.00980
Br2 -0.00034 0.00369 -0.00074
Br3 0.00397 0.00398 -0.00881
Br4 -0.00074 0.00063 -0.00031
Br5 -0.00096 -0.00157 -0.00160
Br6 0.00021 0.00408 -0.00210
Br7 0.00114 0.00218 0.00129
Br8 -0.00152 -0.00191 -0.00199
Br9 -0.00037 -0.00364 0.00159
Br10 0.01461 0.00639 -0.01999
Br11 0.00032 0.00000 -0.00075
Br12 0.02078 -0.01858 0.01635
Br13 0.01383 0.01873 0.00663
Br14 0.00180 0.00943 -0.00112
Sn1 0.00064 -0.00011 0.00145

Fe1 moved by -0.01500 0.00001 0.00000
Li1 0.00258 0.00189 0.00011
Li2 -0.00015 0.00004 0.00096
Li3 0.00278 0.00310 -0.00299
Li4 -0.01032 -0.00139 -0.00024
Fe1 0.10546 0.00625 -0.00453
Fe2 -0.02615 -0.00848 0.00639
Br1 -0.02035 0.02078 -0.00766
Br2 0.00236 0.00187 -0.00228
Br3 -0.00224 -0.00376 0.00690
Br4 -0.00129 0.00130 0.00189
Br5 0.00139 -0.00046 -0.00068
Br6 -0.00009 0.00353 -0.00347
Br7 0.00083 0.00099 0.00058
Br8 -0.00046 -0.00128 0.00011
Br9 0.00023 -0.00396 0.00396
Br10 -0.01499 -0.00440 0.02273
Br11 0.00171 -0.00194 -0.00084
Br12 -0.02052 0.01706 -0.01405
Br13 -0.01591 -0.02385 -0.00345
Br14 -0.00424 -0.00741 -0.00199
Sn1 -0.00062 0.00012 -0.00144

Fe1 moved by -0.00001 0.01500 0.00004
Li1 -0.00179 -0.00163 0.00562
Li2 0.00000 -0.00014 0.00206
Li3 -0.00292 -0.00207 0.00558
Li4 0.00364 -0.00650 0.00245
Fe1 -0.00688 -0.11029 -0.00367
Fe2 0.00836 -0.01948 0.01259
Br1 -0.01048 0.01955 -0.00347
Br2 -0.00059 0.00232 -0.00332
Br3 0.00093 0.00734 -0.00409
Br4 -0.00091 0.00123 -0.00069
Br5 -0.00050 0.00042 -0.00265
Br6 -0.00006 0.00432 -0.00308
Br7 0.00105 0.00176 0.00004
Br8 -0.00197 -0.00057 -0.00311
Br9 -0.00002 -0.00427 0.00124
Br10 0.00487 0.01025 -0.00930
Br11 0.00039 0.00002 -0.00316
Br12 -0.01496 0.01841 -0.00879
Br13 0.02036 0.05282 0.01242
Br14 0.00102 0.02762 -0.00067
Sn1 0.00046 -0.00110 0.00402

Fe1 moved by 0.00001 -0.01500 -0.00004
Li1 0.00245 0.00079 -0.00332
Li2 0.00000 0.00019 0.00002
Li3 0.00288 0.00199 -0.00757
Li4 -0.00420 0.00728 -0.00475
Fe1 0.00374 0.11060 0.00047
Fe2 -0.00648 0.01768 -0.00982
Br1 0.01240 -0.02173 0.00632
Br2 0.00260 0.00322 0.00029
Br3 0.00063 -0.00722 0.00270
Br4 -0.00111 0.00071 0.00226
Br5 0.00093 -0.00248 0.00038
Br6 0.00018 0.00330 -0.00250
Br7 0.00092 0.00141 0.00182
Br8 -0.00002 -0.00259 0.00120
Br9 -0.00011 -0.00334 0.00431
Br10 -0.00513 -0.00798 0.01123
Br11 0.00165 -0.00195 0.00154
Br12 0.01404 -0.01882 0.01065
Br13 -0.02065 -0.05503 -0.00824
Br14 -0.00427 -0.02714 -0.00303
Sn1 -0.00045 0.00110 -0.00396

Fe1 moved by -0.00415 -0.00031 0.01441
Li1 0.00207 0.00472 0.00477
Li2 0.00035 0.00107 0.00345
Li3 0.00258 0.00687 0.00266
Li4 -0.00583 0.00320 -0.00537
Fe1 0.03218 0.00350 -0.11627
Fe2 -0.01146 0.00814 -0.00709
Br1 0.00633 -0.00422 0.01062
Br2 0.00147 0.00044 -0.00151
Br3 -0.00251 -0.01025 0.02753
Br4 -0.00051 0.00057 -0.00244
Br5 0.00146 -0.00221 -0.00252
Br6 -0.00035 0.00313 -0.00544
Br7 0.00089 0.00057 -0.00126
Br8 -0.00085 -0.00365 -0.00289
Br9 -0.00082 -0.00425 0.00198
Br10 -0.02561 -0.01317 0.06317
Br11 0.00205 -0.00262 -0.00261
Br12 -0.00118 -0.00147 0.01080
Br13 -0.00095 0.00183 0.00941
Br14 -0.00038 0.00496 0.00490
Sn1 0.00106 0.00283 0.00812

Fe1 moved by 0.00415 0.00031 -0.01441
Li1 -0.00145 -0.00561 -0.00245
Li2 -0.00035 -0.00101 -0.00135
Li3 -0.00253 -0.00680 -0.00470
Li4 0.00506 -0.00231 0.00296
Fe1 -0.03312 -0.00086 0.11149
Fe2 0.01363 -0.01009 0.01003
Br1 -0.00378 0.00177 -0.00739
Br2 0.00053 0.00512 -0.00155
Br3 0.00537 0.01081 -0.03186
Br4 -0.00151 0.00136 0.00399
Br5 -0.00102 0.00016 0.00019
Br6 0.00049 0.00446 -0.00015
Br7 0.00108 0.00261 0.00313
Br8 -0.00113 0.00044 0.00101
Br9 0.00067 -0.00335 0.00358
Br10 0.02307 0.01428 -0.05632
Br11 0.00000 0.00066 0.00103
Br12 -0.00072 0.00147 -0.00925
Br13 -0.00125 -0.00779 -0.00652
Br14 -0.00198 -0.00252 -0.00780
Sn1 -0.00106 -0.00280 -0.00807

Br1 moved by 0.01500 -0.00001 0.00000
Li1 0.00017 -0.00057 0.00123
Li2 -0.00009 -0.00015 0.00039
Li3 -0.00003 -0.00038 -0.00144
Li4 0.00064 0.00097 -0.00171
Fe1 0.02053 -0.01113 0.01003
Fe2 0.00393 0.00148 0.00308
Br1 -0.06582 0.00955 -0.01365
Br2 0.00276 0.00241 -0.00050
Br3 0.01967 -0.00137 -0.00188
Br4 -0.00075 0.00129 0.00045
Br5 -0.00050 -0.00060 0.00037
Br6 0.00007 0.00397 -0.00248
Br7 0.00093 0.00155 0.00134
Br8 -0.00101 -0.00158 -0.00075
Br9 -0.00005 -0.00363 0.00302
Br10 -0.00022 -0.00075 0.00606
Br11 0.00110 -0.00110 -0.00043
Br12 0.00866 0.00412 -0.00404
Br13 0.01202 0.00084 0.00506
Br14 -0.00211 -0.00489 -0.00284
Sn1 0.00010 -0.00006 -0.00132

Br1 moved by -0.01500 0.00001 0.00000
Li1 0.00047 -0.00028 0.00110
Li2 0.00009 0.00020 0.00169
Li3 0.00004 0.00033 -0.00064
Li4 -0.00133 -0.00014 -0.00049
Fe1 -0.02068 0.01184 -0.01187
Fe2 -0.00209 -0.00375 -0.00043
Br1 0.06656 -0.01020 0.01569
Br2 -0.00075 0.00320 -0.00256
Br3 -0.01803 0.00138 0.00001
Br4 -0.00128 0.00065 0.00113
Br5 0.00092 -0.00141 -0.00259
Br6 0.00005 0.00364 -0.00308
Br7 0.00104 0.00161 0.00052
Br8 -0.00096 -0.00159 -0.00112
Br9 -0.00008 -0.00398 0.00255
Br10 -0.00024 0.00281 -0.00378
Br11 0.00093 -0.00085 -0.00117
Br12 -0.01031 -0.00442 0.00573
Br13 -0.01394 -0.00627 -0.00181
Br14 -0.00031 0.00719 -0.00017
Sn1 -0.00010 0.00005 0.00131

Br1 moved by -0.00001 0.01500 0.00004
Li1 0.00033 -0.00013 0.00061
Li2 -0.00001 -0.00033 0.00032
Li3 -0.00005 0.00027 -0.00161
Li4 0.00142 0.00276 -0.00513
Fe1 -0.02191 0.02154 -0.01004
Fe2 0.00893 0.02553 0.00795
Br1 0.01112 -0.07844 0.00435
Br2 0.00044 0.00577 -0.00164
Br3 0.00086 -0.00143 0.00109
Br4 -0.00026 0.00098 -0.00031
Br5 -0.00030 0.00129 0.00619
Br6 0.00040 0.00367 -0.00232
Br7 0.00124 0.00219 0.00162
Br8 -0.00114 -0.00196 -0.00064
Br9 -0.00052 -0.00347 0.00279
Br10 -0.00137 0.00170 -0.00364
Br11 0.00034 -0.00059 0.00247
Br12 0.00535 0.00386 -0.00365
Br13 0.00183 -0.00321 0.00455
Br14 -0.00711 0.01953 -0.00163
Sn1 0.00041 0.00048 -0.00133

Br1 moved by 0.00001 -0.01500 -0.00004
Li1 0.00032 -0.00073 0.00170
Li2 0.00000 0.00037 0.00176
Li3 0.00006 -0.00031 -0.00046
Li4 -0.00208 -0.00186 0.00281
Fe1 0.02067 -0.01974 0.00752
Fe2 -0.00797 -0.02921 -0.00597
Br1 -0.00850 0.07842 -0.00086
Br2 0.00155 -0.00018 -0.00142
Br3 0.00077 0.00168 -0.00269
Br4 -0.00176 0.00096 0.00186
Br5 0.00071 -0.00334 -0.00855
Br6 -0.00026 0.00393 -0.00325
Br7 0.00074 0.00100 0.00025
Br8 -0.00083 -0.00122 -0.00124
Br9 0.00039 -0.00414 0.00277
Br10 0.00094 0.00039 0.00592
Br11 0.00167 -0.00135 -0.00401
Br12 -0.00711 -0.00413 0.00537
Br13 -0.00387 -0.00240 -0.00151
Br14 0.00495 -0.01766 -0.00137
Sn1 -0.00041 -0.00047 0.00135

Br1 moved by -0.00415 -0.00031 0.01441
Li1 0.00047 -0.00079 0.00114
Li2 -0.00032 -0.00079 0.00058
Li3 -0.00022 -0.00045 -0.00144
Li4 -0.00227 -0.00077 0.00485
Fe1 0.00209 -0.00099 0.00701
Fe2 0.00039 -0.00112 0.00729
Br1 0.00537 0.00046 -0.04273
Br2 0.00188 0.00344 -0.00102
Br3 -0.00281 0.00266 -0.00050
Br4 -0.00210 0.00060 0.00368
Br5 0.00055 0.00589 0.00895
Br6 0.00008 0.00394 -0.00254
Br7 0.00090 0.00175 0.00152
Br8 -0.00113 -0.00128 -0.00031
Br9 0.00015 -0.00366 0.00341
Br10 0.00442 -0.00373 0.00994
Br11 0.00066 0.00010 0.00210
Br12 -0.00507 -0.00548 0.00180
Br13 -0.00139 -0.00164 0.00245
Br14 -0.00211 0.00236 -0.00384
Sn1 0.00046 -0.00050 -0.00234

Br1 moved by 0.00415 0.00031 -0.01441
Li1 0.00017 -0.00006 0.00118
Li2 0.00032 0.00085 0.00149
Li3 0.00023 0.00040 -0.00064
Li4 0.00134 0.00156 -0.00656
Fe1 -0.00417 0.00300 -0.00994
Fe2 0.00158 -0.00072 -0.00444
Br1 -0.00267 -0.00267 0.04530
Br2 0.00015 0.00213 -0.00202
Br3 0.00457 -0.00251 -0.00112
Br4 0.00011 0.00138 -0.00221
Br5 -0.00017 -0.00813 -0.01148
Br6 0.00005 0.00366 -0.00302
Br7 0.00108 0.00143 0.00035
Br8 -0.00085 -0.00189 -0.00155
Br9 -0.00028 -0.00394 0.00215
Br10 -0.00473 0.00567 -0.00748
Br11 0.00137 -0.00200 -0.00362
Br12 0.00336 0.00521 -0.00015
Br13 -0.00069 -0.00393 0.00057
Br14 -0.00030 0.00004 0.00084
Sn1 -0.00046 0.00052 0.00233

Br2 moved by 0.01500 -0.00001 0.00000
Li1 0.00233 -0.00186 0.00235
Li2 0.00343 0.00145 -0.00340
Li3 0.00005 -0.00005 -0.00119
Li4 -0.00022 0.00036 -0.00147
Fe1 -0.00234 -0.00066 -0.00134
Fe2 0.01585 0.01981 0.00641
Br1 0.00295 -0.00172 0.00291
Br2 -0.04553 -0.02235 -0.00421
Br3 0.00097 -0.00381 -0.00206
Br4 0.00548 0.00182 -0.00010
Br5 0.00536 0.00608 -0.00609
Br6 0.00062 0.00404 -0.00208
Br7 0.00197 0.00102 0.00448
Br8 -0.00098 -0.00158 -0.00097
Br9 0.00011 -0.00387 0.00277
Br10 -0.00037 0.00115 0.00148
Br11 0.00102 -0.00083 -0.00038
Br12 -0.00155 -0.00048 0.00111
Br13 -0.00011 -0.00137 0.00035
Br14 0.01183 0.00409 0.00203
Sn1 -0.00088 -0.00123 -0.00059

Br2 moved by -0.01500 0.00001 0.00000
Li1 -0.00210 0.00128 -0.00022
Li2 -0.00344 -0.00139 0.00532
Li3 -0.00005 0.00000 -0.00089
Li4 -0.00042 0.00049 -0.00085
Fe1 0.00036 0.00253 -0.00147
Fe2 -0.01390 -0.02108 -0.00336
Br1 -0.00056 -0.00060 0.00012
Br2 0.04781 0.02694 0.00130
Br3 0.00070 0.00396 0.00042
Br4 -0.00751 0.00005 0.00154
Br5 -0.00494 -0.00804 0.00373
Br6 -0.00048 0.00358 -0.00348
Br7 0.00003 0.00216 -0.00260
Br8 -0.00100 -0.00159 -0.00090
Br9 -0.00023 -0.00374 0.00280
Br10 -0.00005 0.00090 0.00081
Br11 0.00100 -0.00110 -0.00119
Br12 -0.00007 0.00025 0.00046
Br13 -0.00192 -0.00420 0.00271
Br14 -0.01412 -0.00162 -0.00485
Sn1 0.00089 0.00122 0.00059

Br2 moved by -0.00001 0.01500 0.00004
Li1 -0.00542 0.00558 -0.00060
Li2 0.00227 0.00293 -0.00360
Li3 0.00013 0.00004 -0.00165
Li4 -0.00033 -0.00002 -0.00183
Fe1 -0.00008 0.00052 -0.00358
Fe2 0.02331 0.05467 0.01442
Br1 0.00083 0.00183 0.00216
Br2 -0.02455 -0.09299 -0.01305
Br3 -0.00412 0.01473 0.00053
Br4 -0.00040 0.00124 0.00454
Br5 0.00784 0.00573 -0.00790
Br6 0.00031 0.00509 0.00071
Br7 0.00042 0.00095 -0.00051
Br8 -0.00071 -0.00102 -0.00032
Br9 -0.00004 -0.00413 0.00320
Br10 -0.00030 0.00123 0.00165
Br11 0.00107 -0.00102 -0.00011
Br12 -0.00221 0.00372 0.00885
Br13 0.00039 -0.00097 0.00020
Br14 0.00238 0.00071 0.00069
Sn1 -0.00079 0.00117 -0.00380

Br2 moved by 0.00001 -0.01500 -0.00004
Li1 0.00582 -0.00635 0.00285
Li2 -0.00224 -0.00293 0.00564
Li3 -0.00012 -0.00009 -0.00044
Li4 -0.00031 0.00087 -0.00050
Fe1 -0.00191 0.00141 0.00077
Fe2 -0.01940 -0.05316 -0.01031
Br1 0.00161 -0.00412 0.00089
Br2 0.02486 0.09483 0.00879
Br3 0.00555 -0.01428 -0.00215
Br4 -0.00164 0.00073 -0.00296
Br5 -0.00727 -0.00769 0.00547
Br6 -0.00018 0.00252 -0.00633
Br7 0.00158 0.00222 0.00243
Br8 -0.00127 -0.00215 -0.00154
Br9 -0.00008 -0.00348 0.00237
Br10 -0.00012 0.00082 0.00065
Br11 0.00096 -0.00091 -0.00146
Br12 0.00056 -0.00390 -0.00710
Br13 -0.00244 -0.00461 0.00288
Br14 -0.00473 0.00151 -0.00373
Sn1 0.00078 -0.00122 0.00376

Br2 moved by -0.00415 -0.00031 0.01441
Li1 0.00090 -0.00055 0.00354
Li2 -0.00361 -0.00163 0.00984
Li3 0.00009 -0.00031 -0.00193
Li4 -0.00080 -0.00038 -0.00179
Fe1 0.00011 -0.00033 -0.00117
Fe2 0.00124 0.00203 0.00931
Br1 0.00170 -0.00116 0.00189
Br2 0.01166 0.00124 -0.04442
Br3 0.00025 0.00186 -0.00218
Br4 -0.00305 0.00169 0.00335
Br5 -0.00505 -0.00850 0.00050
Br6 0.00007 0.00556 -0.00014
Br7 0.00354 -0.00021 0.00675
Br8 -0.00075 -0.00119 -0.00033
Br9 -0.00009 -0.00365 0.00343
Br10 -0.00046 0.00106 0.00178
Br11 0.00085 -0.00070 0.00000
Br12 -0.00153 0.00797 0.01033
Br13 -0.00246 -0.00455 0.00475
Br14 -0.00159 0.00327 -0.00056
Sn1 -0.00100 -0.00151 -0.00295

Br2 moved by 0.00415 0.00031 -0.01441
Li1 -0.00025 -0.00033 -0.00120
Li2 0.00401 0.00180 -0.00867
Li3 -0.00008 0.00026 -0.00014
Li4 0.00016 0.00123 -0.00053
Fe1 -0.00208 0.00223 -0.00162
Fe2 0.00067 -0.00415 -0.00661
Br1 0.00067 -0.00113 0.00112
Br2 -0.00991 0.00432 0.04228
Br3 0.00141 -0.00175 0.00053
Br4 0.00109 0.00023 -0.00180
Br5 0.00553 0.00653 -0.00280
Br6 0.00006 0.00200 -0.00548
Br7 -0.00163 0.00345 -0.00501
Br8 -0.00122 -0.00198 -0.00153
Br9 -0.00004 -0.00396 0.00213
Br10 0.00005 0.00099 0.00050
Br11 0.00118 -0.00123 -0.00158
Br12 -0.00011 -0.00796 -0.00846
Br13 0.00037 -0.00110 -0.00161
Br14 -0.00087 -0.00098 -0.00248
Sn1 0.00099 0.00152 0.00295

Br3 moved by 0.01500 -0.00001 0.00000
Li1 0.00134 0.00075 0.00117
Li2 0.00002 0.00024 0.00154
Li3 0.00006 0.00027 -0.00064
Li4 -0.00052 0.00018 -0.00107
Fe1 0.00204 0.00109 -0.00438
Fe2 0.02256 -0.01617 0.00711
Br1 0.02004 -0.00102 0.00323
Br2 0.00113 -0.00205 -0.00219
Br3 -0.06659 0.01822 -0.00325
Br4 0.00012 -0.00040 0.00175
Br5 0.01311 -0.00265 -0.00588
Br6 0.00019 0.00410 -0.00394
Br7 0.00113 0.00160 0.00071
Br8 -0.00087 -0.00150 -0.00117
Br9 -0.00001 -0.00406 0.00277
Br10 0.00052 0.00122 -0.00005
Br11 0.00109 -0.00098 -0.00109
Br12 -0.00182 -0.00200 0.00747
Br13 -0.00175 -0.00419 0.00049
Br14 0.00829 0.00733 -0.00299
Sn1 -0.00006 0.00003 0.00040

Br3 moved by -0.01500 0.00001 0.00000
Li1 -0.00073 -0.00173 0.00112
Li2 -0.00002 -0.00018 0.00053
Li3 -0.00006 -0.00032 -0.00144
Li4 -0.00012 0.00067 -0.00126
Fe1 -0.00416 0.00078 0.00200
Fe2 -0.01874 0.01287 -0.00368
Br1 -0.01767 -0.00113 0.00006
Br2 0.00085 0.00763 -0.00085
Br3 0.06662 -0.01641 0.00059
Br4 -0.00216 0.00237 -0.00021
Br5 -0.01259 0.00047 0.00338
Br6 -0.00007 0.00351 -0.00163
Br7 0.00085 0.00159 0.00117
Br8 -0.00110 -0.00167 -0.00069
Br9 -0.00012 -0.00355 0.00279
Br10 -0.00094 0.00083 0.00234
Br11 0.00094 -0.00095 -0.00049
Br12 0.00013 0.00181 -0.00584
Br13 -0.00027 -0.00142 0.00247
Br14 -0.01068 -0.00514 0.00004
Sn1 0.00005 -0.00004 -0.00040

Br3 moved by -0.00001 0.01500 0.00004
Li1 0.00271 0.00700 0.00272
Li2 0.00015 0.00025 0.00042
Li3 0.00028 0.00012 -0.00174
Li4 -0.00040 0.00083 -0.00156
Fe1 0.00287 0.00833 -0.01104
Fe2 -0.01634 0.01755 -0.00469
Br1 -0.00021 -0.00272 0.00377
Br2 -0.00278 0.01716 -0.00045
Br3 0.01779 -0.05794 0.01295
Br4 -0.00211 0.00228 0.00040
Br5 -0.00157 -0.00148 0.00094
Br6 0.00030 0.00423 -0.00355
Br7 0.00100 0.00206 0.00205
Br8 -0.00090 -0.00161 -0.00057
Br9 -0.00002 -0.00365 0.00298
Br10 -0.00062 0.00094 0.00193
Br11 0.00100 -0.00097 -0.00057
Br12 -0.00270 0.00145 -0.00734
Br13 -0.00138 0.00103 0.00987
Br14 0.00302 0.00510 -0.00572
Sn1 -0.00009 0.00006 -0.00081

Br3 moved by 0.00001 -0.01500 -0.00004
Li1 -0.00234 -0.00832 -0.00062
Li2 -0.00015 -0.00020 0.00165
Li3 -0.00028 -0.00016 -0.00033
Li4 -0.00024 0.00003 -0.00077
Fe1 -0.00483 -0.00627 0.00815
Fe2 0.01919 -0.01966 0.00772
Br1 0.00257 0.00039 -0.00075
Br2 0.00498 -0.01186 -0.00260
Br3 -0.01683 0.05892 -0.01468
Br4 0.00004 -0.00030 0.00114
Br5 0.00201 -0.00056 -0.00320
Br6 -0.00017 0.00339 -0.00204
Br7 0.00098 0.00112 -0.00019
Br8 -0.00107 -0.00156 -0.00130
Br9 -0.00011 -0.00396 0.00258
Br10 0.00021 0.00111 0.00035
Br11 0.00103 -0.00097 -0.00101
Br12 0.00107 -0.00161 0.00902
Br13 -0.00066 -0.00658 -0.00672
Br14 -0.00548 -0.00289 0.00277
Sn1 0.00008 -0.00008 0.00083

Br3 moved by -0.00415 -0.00031 0.01441
Li1 -0.00065 -0.00224 0.00207
Li2 0.00004 -0.00053 0.00038
Li3 0.00014 -0.00054 -0.00245
Li4 -0.00024 0.00000 -0.00119
Fe1 -0.01011 -0.00276 0.02843
Fe2 0.01023 -0.00666 0.01401
Br1 -0.00499 0.00070 0.00109
Br2 -0.00015 0.00515 -0.00302
Br3 0.01768 0.01016 -0.07207
Br4 -0.00052 0.00101 0.00165
Br5 -0.00683 0.00235 0.00177
Br6 -0.00051 0.00281 0.00045
Br7 0.00144 0.00420 0.00362
Br8 -0.00103 -0.00131 -0.00039
Br9 0.00022 -0.00359 0.00352
Br10 -0.00121 0.00086 0.00315
Br11 0.00092 -0.00069 0.00070
Br12 0.00596 -0.00758 0.01110
Br13 -0.00048 0.00526 0.01139
Br14 -0.00865 -0.00506 -0.00148
Sn1 -0.00127 -0.00155 -0.00273

Br3 moved by 0.00415 0.00031 -0.01441
Li1 0.00128 0.00138 0.00024
Li2 -0.00004 0.00058 0.00168
Li3 -0.00014 0.00049 0.00038
Li4 -0.00039 0.00086 -0.00112
Fe1 0.00689 0.00434 -0.02864
Fe2 -0.00829 0.00482 -0.01131
Br1 0.00720 -0.00297 0.00189
Br2 0.00214 0.00050 -0.00001
Br3 -0.01479 -0.00970 0.06773
Br4 -0.00150 0.00093 -0.00006
Br5 0.00742 -0.00445 -0.00409
Br6 0.00068 0.00487 -0.00614
Br7 0.00051 -0.00109 -0.00181
Br8 -0.00095 -0.00186 -0.00148
Br9 -0.00035 -0.00402 0.00205
Br10 0.00078 0.00118 -0.00082
Br11 0.00110 -0.00125 -0.00229
Br12 -0.00745 0.00721 -0.00925
Br13 -0.00154 -0.01061 -0.00811
Br14 0.00618 0.00723 -0.00155
Sn1 0.00129 0.00156 0.00271

Br4 moved by 0.01500 -0.00001 0.00000
Li1 0.00388 0.00436 0.00116
Li2 0.00271 -0.00294 0.00227
Li3 -0.00032 -0.00050 0.00003
Li4 -0.00028 0.00052 -0.00077
Fe1 -0.00073 0.00105 -0.00079
Fe2 0.00031 -0.00159 0.00225
Br1 0.00146 -0.00040 0.00046
Br2 0.00751 0.00345 -0.00173
Br3 0.00197 -0.00100 0.00000
Br4 -0.05221 -0.00477 0.02668
Br5 0.00164 -0.00255 -0.00194
Br6 0.01506 0.00079 -0.00752
Br7 0.00591 0.00779 -0.00318
Br8 -0.00075 -0.00075 -0.00042
Br9 0.00006 -0.00569 0.00754
Br10 -0.00011 0.00094 0.00050
Br11 0.00109 -0.00098 -0.00186
Br12 -0.00075 -0.00011 0.00075
Br13 -0.00101 -0.00273 0.00135
Br14 -0.00109 0.00048 -0.00188
Sn1 0.01563 0.00464 -0.02291

Br4 moved by -0.01500 0.00001 0.00000
Li1 -0.00325 -0.00508 0.00121
Li2 -0.00316 0.00331 -0.00037
Li3 0.00031 0.00045 -0.00210
Li4 -0.00036 0.00033 -0.00156
Fe1 -0.00128 0.00085 -0.00201
Fe2 0.00169 -0.00032 0.00055
Br1 0.00092 -0.00190 0.00258
Br2 -0.00548 0.00220 -0.00118
Br3 -0.00032 0.00116 -0.00163
Br4 0.05041 0.00617 -0.02420
Br5 -0.00121 0.00048 -0.00035
Br6 -0.01479 0.00671 0.00171
Br7 -0.00391 -0.00450 0.00500
Br8 -0.00123 -0.00240 -0.00140
Br9 -0.00016 -0.00192 -0.00194
Br10 -0.00030 0.00111 0.00179
Br11 0.00092 -0.00095 0.00030
Br12 -0.00089 -0.00008 0.00089
Br13 -0.00102 -0.00283 0.00169
Br14 -0.00127 0.00180 -0.00116
Sn1 -0.01564 -0.00459 0.02218

Br4 moved by -0.00001 0.01500 0.00004
Li1 0.00468 0.00954 0.00237
Li2 -0.00463 0.00492 -0.00135
Li3 -0.00032 0.00080 -0.00184
Li4 0.00022 0.00076 -0.00217
Fe1 -0.00133 0.00121 -0.00192
Fe2 0.00195 0.00004 -0.00002
Br1 0.00151 -0.00114 0.00121
Br2 0.00189 0.00304 -0.00050
Br3 -0.00054 0.00137 -0.00113
Br4 -0.00644 -0.04670 0.01303
Br5 -0.00165 0.01006 0.00033
Br6 -0.00344 0.00321 0.00044
Br7 0.00741 0.00668 -0.00416
Br8 -0.00110 0.00150 0.00727
Br9 -0.00148 -0.00341 -0.00236
Br10 -0.00017 0.00104 0.00149
Br11 0.00099 -0.00157 -0.00084
Br12 -0.00084 -0.00010 0.00111
Br13 -0.00088 -0.00283 0.00184
Br14 -0.00131 0.00153 -0.00043
Sn1 0.00548 0.01006 -0.01235

Br4 moved by 0.00001 -0.01500 -0.00004
Li1 -0.00367 -0.00976 0.00021
Li2 0.00442 -0.00482 0.00339
Li3 0.00033 -0.00086 -0.00025
Li4 -0.00087 0.00010 -0.00016
Fe1 -0.00066 0.00070 -0.00090
Fe2 0.00001 -0.00193 0.00281
Br1 0.00087 -0.00116 0.00182
Br2 0.00013 0.00251 -0.00256
Br3 0.00223 -0.00121 -0.00047
Br4 0.00435 0.04804 -0.01176
Br5 0.00190 -0.01207 -0.00256
Br6 0.00357 0.00444 -0.00599
Br7 -0.00531 -0.00341 0.00594
Br8 -0.00088 -0.00469 -0.00922
Br9 0.00134 -0.00422 0.00791
Br10 -0.00024 0.00101 0.00081
Br11 0.00103 -0.00037 -0.00072
Br12 -0.00081 -0.00010 0.00053
Br13 -0.00115 -0.00273 0.00121
Br14 -0.00106 0.00075 -0.00258
Sn1 -0.00553 -0.01025 0.01254

Br4 moved by -0.00415 -0.00031 0.01441
Li1 -0.00165 -0.00363 0.00319
Li2 0.00446 -0.00203 0.00685
Li3 -0.00089 -0.00059 -0.00286
Li4 0.00004 0.00035 -0.00346
Fe1 -0.00213 -0.00049 -0.00510
Fe2 0.00119 -0.00305 -0.00064
Br1 0.00076 -0.00244 0.00469
Br2 -0.00165 0.00622 0.00097
Br3 0.00148 0.00001 0.00008
Br4 0.03662 0.01531 -0.09868
Br5 -0.00125 0.00029 -0.00205
Br6 -0.00692 0.00568 0.00041
Br7 -0.00416 -0.00425 0.00250
Br8 -0.00191 0.00288 0.00778
Br9 0.00316 -0.00782 0.01088
Br10 -0.00031 0.00092 0.00367
Br11 -0.00006 -0.00102 0.00186
Br12 -0.00113 0.00011 0.00225
Br13 -0.00063 -0.00215 0.00248
Br14 -0.00085 0.00446 0.00164
Sn1 -0.02419 -0.00878 0.06356

Br4 moved by 0.00415 0.00031 -0.01441
Li1 0.00230 0.00279 -0.00083
Li2 -0.00450 0.00209 -0.00476
Li3 0.00091 0.00054 0.00078
Li4 -0.00069 0.00049 0.00113
Fe1 0.00013 0.00238 0.00231
Fe2 0.00077 0.00115 0.00349
Br1 0.00157 0.00008 -0.00156
Br2 0.00356 -0.00062 -0.00399
Br3 0.00017 0.00018 -0.00173
Br4 -0.04093 -0.01414 0.10543
Br5 0.00171 -0.00238 -0.00029
Br6 0.00727 0.00186 -0.00597
Br7 0.00623 0.00756 -0.00062
Br8 -0.00009 -0.00623 -0.00986
Br9 -0.00344 0.00035 -0.00550
Br10 -0.00010 0.00114 -0.00137
Br11 0.00207 -0.00092 -0.00338
Br12 -0.00051 -0.00031 -0.00061
Br13 -0.00140 -0.00341 0.00056
Br14 -0.00152 -0.00210 -0.00458
Sn1 0.02650 0.00951 -0.06865

Br5 moved by 0.01500 -0.00001 0.00000
Li1 0.00289 -0.00267 0.00173
Li2 0.00339 0.00421 0.00156
Li3 0.00015 0.00012 -0.00060
Li4 -0.00024 0.00073 -0.00072
Fe1 -0.00216 0.00024 -0.00048
Fe2 0.01580 0.00408 -0.01919
Br1 0.00047 -0.00167 0.00163
Br2 0.00616 0.01030 -0.00535
Br3 0.01363 -0.00163 -0.00444
Br4 0.00040 -0.00080 -0.00038
Br5 -0.04660 -0.00909 0.02165
Br6 0.00158 0.00268 -0.00212
Br7 0.00700 0.00267 0.00066
Br8 -0.00064 -0.00129 -0.00214
Br9 0.00039 -0.00417 0.00206
Br10 0.00027 0.00104 0.00058
Br11 0.00111 -0.00093 -0.00087
Br12 -0.00009 -0.00051 -0.00002
Br13 -0.00118 -0.00287 0.00121
Br14 -0.00119 -0.00003 0.00322
Sn1 -0.00114 -0.00039 0.00200

Br5 moved by -0.01500 0.00001 0.00000
Li1 -0.00182 0.00151 0.00075
Li2 -0.00339 -0.00429 0.00046
Li3 -0.00014 -0.00016 -0.00149
Li4 -0.00041 0.00012 -0.00161
Fe1 0.00019 0.00168 -0.00236
Fe2 -0.01379 -0.00606 0.02269
Br1 0.00189 -0.00065 0.00133
Br2 -0.00413 -0.00483 0.00236
Br3 -0.01207 0.00191 0.00306
Br4 -0.00245 0.00276 0.00196
Br5 0.04675 0.00759 -0.02476
Br6 -0.00146 0.00497 -0.00347
Br7 -0.00503 0.00041 0.00109
Br8 -0.00132 -0.00186 0.00026
Br9 -0.00054 -0.00343 0.00351
Br10 -0.00068 0.00101 0.00172
Br11 0.00092 -0.00100 -0.00071
Br12 -0.00155 0.00032 0.00164
Br13 -0.00086 -0.00269 0.00183
Br14 -0.00121 0.00232 -0.00627
Sn1 0.00112 0.00039 -0.00201

Br5 moved by -0.00001 0.01500 0.00004
Li1 -0.00323 0.00344 -0.00044
Li2 0.00330 0.00872 0.00268
Li3 -0.00012 -0.00006 -0.00121
Li4 0.00008 0.00065 -0.00168
Fe1 -0.00155 0.00241 -0.00276
Fe2 0.00634 0.00829 -0.01101
Br1 0.00160 0.00118 0.00905
Br2 0.00799 0.00943 -0.00711
Br3 -0.00075 -0.00039 0.00226
Br4 -0.00245 0.01202 0.00197
Br5 -0.00804 -0.04770 0.01204
Br6 -0.00184 0.00514 -0.00307
Br7 0.00179 0.00232 0.00202
Br8 -0.00084 -0.00140 -0.00136
Br9 -0.00004 -0.00332 0.00429
Br10 -0.00019 0.00078 0.00149
Br11 0.00092 -0.00095 -0.00093
Br12 -0.00063 -0.00018 0.00071
Br13 -0.00089 -0.00257 0.00160
Br14 -0.00295 0.00181 -0.00687
Sn1 0.00148 0.00039 -0.00167

Br5 moved by 0.00001 -0.01500 -0.00004
Li1 0.00406 -0.00435 0.00281
Li2 -0.00364 -0.00930 -0.00088
Li3 0.00013 0.00001 -0.00086
Li4 -0.00072 0.00021 -0.00064
Fe1 -0.00044 -0.00049 -0.00003
Fe2 -0.00431 -0.00995 0.01367
Br1 0.00078 -0.00346 -0.00595
Br2 -0.00610 -0.00398 0.00416
Br3 0.00241 0.00054 -0.00391
Br4 0.00058 -0.01011 -0.00043
Br5 0.00851 0.04618 -0.01406
Br6 0.00191 0.00250 -0.00253
Br7 0.00019 0.00089 -0.00015
Br8 -0.00114 -0.00176 -0.00053
Br9 -0.00009 -0.00428 0.00127
Br10 -0.00021 0.00127 0.00079
Br11 0.00110 -0.00098 -0.00066
Br12 -0.00101 -0.00002 0.00092
Br13 -0.00115 -0.00299 0.00144
Br14 0.00059 0.00050 0.00386
Sn1 -0.00146 -0.00042 0.00168

Br5 moved by -0.00415 -0.00031 0.01441
Li1 0.00441 -0.00223 0.00617
Li2 -0.00172 -0.00252 0.00268
Li3 -0.00037 -0.00085 -0.00254
Li4 -0.00020 -0.00030 -0.00306
Fe1 -0.00110 -0.00033 -0.00315
Fe2 -0.02487 -0.01305 0.06337
Br1 0.00283 0.00611 0.01222
Br2 -0.00532 -0.00595 -0.00021
Br3 -0.00725 0.00261 0.00185
Br4 -0.00216 0.00264 0.00004
Br5 0.03672 0.01558 -0.10052
Br6 0.00128 0.00378 -0.00217
Br7 -0.00068 0.00451 0.00338
Br8 -0.00188 -0.00217 0.00215
Br9 -0.00040 -0.00097 0.00693
Br10 -0.00089 0.00136 0.00263
Br11 0.00037 -0.00066 0.00160
Br12 -0.00219 0.00077 0.00276
Br13 -0.00065 -0.00229 0.00235
Br14 0.00364 -0.00323 0.00734
Sn1 0.00044 -0.00282 -0.00382

Br5 moved by 0.00415 0.00031 -0.01441
Li1 -0.00369 0.00135 -0.00383
Li2 0.00168 0.00252 -0.00063
Li3 0.00037 0.00080 0.00044
Li4 -0.00044 0.00115 0.00072
Fe1 -0.00088 0.00223 0.00034
Fe2 0.02464 0.01024 -0.05596
Br1 -0.00040 -0.00818 -0.00894
Br2 0.00727 0.01138 -0.00287
Br3 0.00868 -0.00236 -0.00348
Br4 0.00009 -0.00066 0.00158
Br5 -0.03409 -0.01668 0.09339
Br6 -0.00115 0.00382 -0.00338
Br7 0.00275 -0.00134 -0.00152
Br8 -0.00005 -0.00095 -0.00411
Br9 0.00028 -0.00671 -0.00145
Br10 0.00047 0.00069 -0.00032
Br11 0.00165 -0.00127 -0.00315
Br12 0.00051 -0.00096 -0.00106
Br13 -0.00138 -0.00328 0.00069
Br14 -0.00588 0.00540 -0.01020
Sn1 -0.00043 0.00282 0.00375

Br6 moved by 0.01500 -0.00001 0.00000
Li1 0.00046 0.00014 0.00152
Li2 -0.00017 -0.00067 -0.00011
Li3 -0.00013 0.00072 0.00008
Li4 -0.00008 0.00012 -0.00169
Fe1 -0.00084 0.00083 -0.00179
Fe2 0.00070 -0.00090 0.00053
Br1 0.00120 -0.00081 0.00154
Br2 0.00156 0.00302 -0.00136
Br3 0.00096 0.00034 -0.00140
Br4 0.01384 -0.00244 -0.00224
Br5 0.00174 -0.00294 0.00055
Br6 -0.08519 0.03469 -0.02145
Br7 0.00120 -0.00165 0.00045
Br8 0.01479 -0.00053 0.00297
Br9 0.00574 -0.00022 0.00061
Br10 0.00025 0.00106 0.00093
Br11 0.00115 -0.00239 0.00265
Br12 -0.00077 -0.00005 0.00113
Br13 -0.00085 -0.00276 0.00154
Br14 -0.00117 0.00069 -0.00128
Sn1 0.04562 -0.02626 0.01681

Br6 moved by -0.01500 0.00001 0.00000
Li1 0.00017 -0.00101 0.00081
Li2 0.00022 0.00080 0.00224
Li3 0.00019 -0.00078 -0.00225
Li4 -0.00057 0.00072 -0.00062
Fe1 -0.00114 0.00107 -0.00100
Fe2 0.00130 -0.00100 0.00225
Br1 0.00118 -0.00147 0.00148
Br2 0.00046 0.00253 -0.00170
Br3 0.00069 -0.00014 -0.00025
Br4 -0.01601 0.00454 0.00409
Br5 -0.00130 0.00083 -0.00278
Br6 0.08820 -0.02933 0.01726
Br7 0.00085 0.00483 0.00143
Br8 -0.01690 -0.00283 -0.00512
Br9 -0.00578 -0.00732 0.00492
Br10 -0.00067 0.00100 0.00137
Br11 0.00093 0.00045 -0.00422
Br12 -0.00088 -0.00014 0.00050
Br13 -0.00119 -0.00280 0.00149
Br14 -0.00120 0.00160 -0.00173
Sn1 -0.04856 0.02845 -0.01817

Br6 moved by -0.00001 0.01500 0.00004
Li1 0.00073 -0.00018 0.00009
Li2 0.00122 0.00794 0.00245
Li3 0.00074 0.00232 -0.00465
Li4 -0.00014 0.00107 -0.00173
Fe1 -0.00072 0.00146 -0.00202
Fe2 0.00115 -0.00141 0.00096
Br1 0.00135 -0.00127 0.00170
Br2 0.00125 0.00407 0.00045
Br3 0.00111 0.00052 -0.00177
Br4 -0.00402 0.00033 0.00192
Br5 -0.00092 0.00027 -0.00144
Br6 0.03254 -0.05741 0.01239
Br7 -0.00253 0.01704 0.00266
Br8 0.00128 -0.00142 0.00256
Br9 0.00351 -0.00113 0.00036
Br10 -0.00058 0.00150 0.00403
Br11 -0.00086 -0.00058 -0.00558
Br12 -0.00108 0.00006 0.00097
Br13 -0.00108 -0.00310 0.00166
Br14 -0.00101 0.00147 -0.00130
Sn1 -0.03195 0.02845 -0.01371

Br6 moved by 0.00001 -0.01500 -0.00004
Li1 -0.00009 -0.00066 0.00223
Li2 -0.00100 -0.00738 -0.00017
Li3 -0.00073 -0.00242 0.00257
Li4 -0.00050 -0.00022 -0.00060
Fe1 -0.00126 0.00044 -0.00080
Fe2 0.00084 -0.00048 0.00183
Br1 0.00102 -0.00101 0.00132
Br2 0.00078 0.00149 -0.00347
Br3 0.00053 -0.00033 0.00016
Br4 0.00194 0.00155 -0.00035
Br5 0.00137 -0.00237 -0.00080
Br6 -0.03138 0.06396 -0.01763
Br7 0.00433 -0.01356 -0.00081
Br8 -0.00320 -0.00170 -0.00442
Br9 -0.00357 -0.00644 0.00517
Br10 0.00017 0.00055 -0.00177
Br11 0.00289 -0.00138 0.00395
Br12 -0.00056 -0.00025 0.00067
Br13 -0.00095 -0.00245 0.00139
Br14 -0.00136 0.00080 -0.00172
Sn1 0.03071 -0.02814 0.01326

Br6 moved by -0.00415 -0.00031 0.01441
Li1 0.00030 -0.00132 0.00083
Li2 -0.00008 -0.00086 0.00277
Li3 -0.00092 -0.00155 0.00533
Li4 -0.00081 -0.00045 -0.00159
Fe1 -0.00038 0.00070 -0.00374
Fe2 -0.00007 -0.00244 0.00049
Br1 0.00147 -0.00078 0.00183
Br2 0.00154 0.00610 0.00136
Br3 -0.00035 -0.00074 0.00237
Br4 -0.00958 0.00505 0.00363
Br5 0.00046 -0.00080 -0.00080
Br6 0.00461 0.01076 -0.04198
Br7 0.00059 0.00301 -0.00103
Br8 -0.00083 -0.00018 -0.00097
Br9 -0.00378 -0.00713 0.00343
Br10 -0.00102 0.00242 0.00512
Br11 0.00553 -0.00549 0.00766
Br12 -0.00084 0.00008 0.00147
Br13 -0.00107 -0.00238 0.00217
Br14 -0.00097 0.00127 -0.00088
Sn1 0.00620 -0.00526 0.01252

Br6 moved by 0.00415 0.00031 -0.01441
Li1 0.00033 0.00046 0.00151
Li2 0.00009 0.00089 -0.00068
Li3 0.00121 0.00160 -0.00809
Li4 0.00017 0.00130 -0.00075
Fe1 -0.00160 0.00119 0.00093
Fe2 0.00205 0.00052 0.00232
Br1 0.00090 -0.00150 0.00119
Br2 0.00051 -0.00046 -0.00434
Br3 0.00195 0.00088 -0.00390
Br4 0.00741 -0.00306 -0.00203
Br5 -0.00004 -0.00126 -0.00147
Br6 -0.00486 -0.00318 0.03693
Br7 0.00142 0.00009 0.00288
Br8 -0.00109 -0.00300 -0.00086
Br9 0.00371 -0.00043 0.00212
Br10 0.00061 -0.00042 -0.00291
Br11 -0.00359 0.00366 -0.00941
Br12 -0.00080 -0.00027 0.00018
Br13 -0.00095 -0.00318 0.00087
Br14 -0.00141 0.00101 -0.00214
Sn1 -0.00601 0.00513 -0.01234

Br7 moved by 0.01500 -0.00001 0.00000
Li1 0.00381 0.00150 -0.00277
Li2 0.00358 -0.00328 0.00323
Li3 -0.00035 -0.00104 -0.00092
Li4 -0.00034 0.00035 -0.00115
Fe1 -0.00084 0.00102 -0.00145
Fe2 0.00046 -0.00192 0.00137
Br1 0.00113 -0.00089 0.00140
Br2 0.00198 0.00220 0.00143
Br3 0.00096 0.00010 -0.00030
Br4 0.00388 0.00729 -0.00302
Br5 0.00623 -0.00019 -0.00111
Br6 0.00022 0.00040 -0.00324
Br7 -0.05150 -0.02179 -0.00655
Br8 0.00040 -0.00288 0.00052
Br9 0.01571 -0.00165 0.00743
Br10 0.00013 0.00118 0.00029
Br11 0.00126 -0.00106 -0.00166
Br12 -0.00071 -0.00001 0.00081
Br13 -0.00100 -0.00250 0.00177
Br14 -0.00121 0.00099 -0.00166
Sn1 0.01622 0.02218 0.00558

Br7 moved by -0.01500 0.00001 0.00000
Li1 -0.00316 -0.00238 0.00524
Li2 -0.00313 0.00301 -0.00094
Li3 0.00035 0.00100 -0.00116
Li4 -0.00030 0.00050 -0.00118
Fe1 -0.00115 0.00089 -0.00135
Fe2 0.00152 0.00003 0.00143
Br1 0.00124 -0.00139 0.00161
Br2 0.00004 0.00337 -0.00448
Br3 0.00068 0.00008 -0.00135
Br4 -0.00594 -0.00546 0.00468
Br5 -0.00580 -0.00179 -0.00104
Br6 -0.00013 0.00728 -0.00232
Br7 0.05324 0.02606 0.00834
Br8 -0.00238 -0.00025 -0.00241
Br9 -0.01598 -0.00613 -0.00207
Br10 -0.00055 0.00088 0.00199
Br11 0.00078 -0.00084 0.00011
Br12 -0.00093 -0.00018 0.00082
Br13 -0.00103 -0.00306 0.00127
Br14 -0.00116 0.00129 -0.00136
Sn1 -0.01621 -0.02290 -0.00586

Br7 moved by -0.00001 0.01500 0.00004
Li1 0.00305 0.00292 -0.00366
Li2 -0.00699 0.00750 -0.00133
Li3 0.00108 -0.00042 -0.00205
Li4 -0.00070 -0.00032 -0.00130
Fe1 -0.00039 0.00113 -0.00230
Fe2 0.00068 0.00008 -0.00079
Br1 0.00116 -0.00055 0.00168
Br2 0.00045 0.00216 -0.00360
Br3 0.00082 0.00056 0.00197
Br4 0.00504 0.00596 -0.00340
Br5 0.00134 -0.00034 0.00226
Br6 -0.00306 0.01897 -0.00186
Br7 -0.02212 -0.09583 -0.01026
Br8 -0.00233 0.00330 -0.00141
Br9 0.00108 -0.00361 0.00459
Br10 0.00008 0.00121 0.00060
Br11 0.00185 0.00214 0.00424
Br12 -0.00074 -0.00012 0.00113
Br13 -0.00101 -0.00222 0.00195
Br14 -0.00118 0.00077 -0.00120
Sn1 0.02190 0.05671 0.01476

Br7 moved by 0.00001 -0.01500 -0.00004
Li1 -0.00243 -0.00372 0.00601
Li2 0.00723 -0.00754 0.00350
Li3 -0.00108 0.00035 -0.00002
Li4 0.00006 0.00117 -0.00103
Fe1 -0.00159 0.00078 -0.00051
Fe2 0.00131 -0.00194 0.00361
Br1 0.00121 -0.00174 0.00134
Br2 0.00156 0.00342 0.00052
Br3 0.00082 -0.00036 -0.00357
Br4 -0.00722 -0.00412 0.00512
Br5 -0.00091 -0.00175 -0.00453
Br6 0.00341 -0.01163 -0.00369
Br7 0.02587 0.10279 0.01344
Br8 0.00029 -0.00634 -0.00050
Br9 -0.00122 -0.00391 0.00099
Br10 -0.00048 0.00085 0.00168
Br11 0.00019 -0.00408 -0.00591
Br12 -0.00090 -0.00008 0.00051
Br13 -0.00102 -0.00334 0.00109
Br14 -0.00119 0.00151 -0.00182
Sn1 -0.02392 -0.06031 -0.01622

Br7 moved by -0.00415 -0.00031 0.01441
Li1 -0.00373 -0.00291 0.00953
Li2 0.00100 -0.00056 0.00374
Li3 0.00072 -0.00108 -0.00096
Li4 -0.00099 -0.00095 -0.00164
Fe1 -0.00071 0.00008 -0.00349
Fe2 0.00014 -0.00277 -0.00084
Br1 0.00160 -0.00056 0.00224
Br2 0.00419 0.00150 0.00459
Br3 0.00056 0.00117 0.00167
Br4 -0.00647 -0.00580 0.00227
Br5 -0.00171 -0.00022 0.00123
Br6 -0.00040 0.00615 -0.00473
Br7 0.00899 -0.00090 -0.04132
Br8 0.00006 -0.00176 -0.00123
Br9 -0.00053 -0.00108 0.00258
Br10 -0.00144 0.00059 0.00414
Br11 0.00140 0.00681 0.00837
Br12 -0.00108 0.00023 0.00130
Br13 -0.00105 -0.00229 0.00205
Br14 -0.00100 0.00148 -0.00079
Sn1 0.00043 0.00290 0.01128

Br7 moved by 0.00415 0.00031 -0.01441
Li1 0.00397 0.00194 -0.00637
Li2 -0.00104 0.00066 -0.00168
Li3 -0.00071 0.00103 -0.00113
Li4 0.00035 0.00181 -0.00069
Fe1 -0.00128 0.00183 0.00068
Fe2 0.00185 0.00086 0.00363
Br1 0.00077 -0.00172 0.00077
Br2 -0.00209 0.00401 -0.00751
Br3 0.00108 -0.00094 -0.00327
Br4 0.00438 0.00765 -0.00068
Br5 0.00208 -0.00182 -0.00348
Br6 0.00050 0.00156 -0.00083
Br7 -0.00669 0.00415 0.04233
Br8 -0.00204 -0.00140 -0.00062
Br9 0.00051 -0.00654 0.00301
Br10 0.00106 0.00150 -0.00194
Br11 0.00061 -0.00891 -0.01016
Br12 -0.00056 -0.00042 0.00034
Br13 -0.00098 -0.00327 0.00100
Br14 -0.00137 0.00081 -0.00222
Sn1 -0.00041 -0.00277 -0.01117

Sn1 moved by 0.01500 -0.00001 0.00000
Li1 -0.00323 -0.00416 0.00333
Li2 0.01432 0.00352 -0.00117
Li3 0.01432 0.00339 -0.00337
Li4 -0.00387 -0.00330 0.00102
Fe1 -0.00037 0.00140 -0.00011
Fe2 0.00163 -0.00050 0.00269
Br1 0.00128 -0.00074 0.00202
Br2 0.00013 0.00199 -0.00284
Br3 0.00077 0.00002 -0.00217
Br4 0.01463 0.00651 -0.02069
Br5 -0.00092 0.00044 -0.00099
Br6 0.04868 -0.02864 0.01712
Br7 0.01718 0.02470 0.00662
Br8 0.01524 0.02099 0.00458
Br9 0.04550 -0.03413 0.02138
Br10 -0.00134 0.00250 0.00131
Br11 0.01664 0.00464 -0.02278
Br12 -0.00087 -0.00018 -0.00052
Br13 -0.00190 -0.00356 0.00022
Br14 -0.00109 0.00155 -0.00100
Sn1 -0.17673 0.00357 -0.00466

Sn1 moved by -0.00001 0.01500 0.00004
Li1 -0.00321 -0.00264 0.00944
Li2 0.00369 -0.00934 0.00702
Li3 0.00364 -0.00934 0.00492
Li4 -0.00383 -0.00176 0.00706
Fe1 -0.00111 -0.00015 0.00148
Fe2 0.00088 -0.00205 0.00431
Br1 0.00113 -0.00067 0.00097
Br2 -0.00021 0.00398 -0.00345
Br3 0.00086 0.00017 -0.00244
Br4 0.00362 0.01119 -0.00718
Br5 -0.00017 -0.00062 -0.00421
Br6 -0.02673 0.03198 -0.01521
Br7 0.02455 0.06194 0.01240
Br8 0.02066 0.05511 0.00916
Br9 -0.02788 0.02461 -0.01004
Br10 -0.00060 0.00144 -0.00189
Br11 0.00547 0.00909 -0.00834
Br12 -0.00078 -0.00003 -0.00079
Br13 -0.00223 -0.00159 -0.00038
Br14 -0.00124 0.00162 -0.00205
Sn1 0.00349 -0.17294 -0.00078

Sn1 moved by -0.00415 -0.00031 0.01441
Li1 0.00362 0.00886 0.00647
Li2 -0.00659 0.00501 -0.00342
Li3 -0.00647 0.00493 -0.00544
Li4 0.00295 0.00962 0.00410
Fe1 0.00023 0.00465 0.00675
Fe2 0.00222 0.00276 0.00957
Br1 -0.00011 -0.00254 -0.00135
Br2 0.00071 -0.00066 -0.00431
Br3 0.00121 -0.00066 -0.00304
Br4 -0.02828 -0.01332 0.06916
Br5 0.00246 -0.00305 -0.00438
Br6 0.00421 -0.00097 0.00902
Br7 0.00146 0.00869 0.01219
Br8 -0.00038 0.00586 0.01052
Br9 0.00446 -0.00885 0.01484
Br10 0.00203 -0.00098 -0.00210
Br11 -0.02394 -0.01451 0.06241
Br12 -0.00041 -0.00087 -0.00140
Br13 -0.00131 -0.00620 -0.00127
Br14 -0.00247 -0.00027 -0.00437
Sn1 0.04440 0.00249 -0.17395
```

### The stretched cell

Its vectors, as rows in Å, are:

```
 6.5505  -0.0031  -0.0012
-0.0039   7.3383  -0.0048
-3.2735  -0.2910  11.4008
```

It returned this stress in GPa, positive in tension:

```
 0.1977  -0.0008   0.0011
-0.0008   0.1954  -0.0020
 0.0011  -0.0020   0.1939
```

So its pressure is -0.1955 GPa from the relaxed cell's -0.0002, at a volume +1.20% from it. The largest force left on an atom is 4.6 meV/Å. Its displaced cells returned these forces in eV/Å, with the shifts in Å:

```
at rest
Li1 0.00032 -0.00042 0.00116
Li2 0.00000 0.00002 0.00103
Li3 0.00000 -0.00002 -0.00103
Li4 -0.00032 0.00042 -0.00116
Fe1 -0.00100 0.00094 -0.00140
Fe2 0.00100 -0.00094 0.00140
Br1 0.00119 -0.00102 0.00148
Br2 0.00098 0.00265 -0.00150
Br3 0.00082 0.00019 -0.00087
Br4 -0.00104 0.00088 0.00085
Br5 0.00022 -0.00094 -0.00119
Br6 0.00008 0.00370 -0.00273
Br7 0.00103 0.00173 0.00092
Br8 -0.00103 -0.00173 -0.00092
Br9 -0.00008 -0.00370 0.00273
Br10 -0.00022 0.00094 0.00119
Br11 0.00104 -0.00088 -0.00085
Br12 -0.00082 -0.00019 0.00087
Br13 -0.00098 -0.00265 0.00150
Br14 -0.00119 0.00102 -0.00148
Sn1 0.00000 0.00000 0.00000

Li1 moved by 0.01500 -0.00001 0.00000
Li1 -0.02005 -0.00205 0.00147
Li2 0.00345 0.00063 0.00057
Li3 0.00015 -0.00010 -0.00079
Li4 -0.00028 0.00033 -0.00096
Fe1 -0.00327 -0.00116 -0.00028
Fe2 0.01089 0.00303 -0.00125
Br1 0.00104 -0.00102 0.00159
Br2 0.00296 -0.00284 -0.00049
Br3 0.00178 0.00248 -0.00161
Br4 0.00243 0.00467 -0.00022
Br5 0.00191 -0.00418 0.00341
Br6 0.00023 0.00411 -0.00271
Br7 0.00444 0.00443 -0.00177
Br8 -0.00104 -0.00209 -0.00163
Br9 0.00017 -0.00351 0.00230
Br10 -0.00014 0.00133 0.00135
Br11 0.00109 -0.00034 -0.00044
Br12 -0.00101 -0.00028 0.00089
Br13 -0.00087 -0.00266 0.00104
Br14 -0.00030 0.00274 -0.00278
Sn1 -0.00356 -0.00353 0.00233

Li1 moved by -0.01500 0.00001 0.00000
Li1 0.02072 0.00117 0.00081
Li2 -0.00344 -0.00061 0.00145
Li3 -0.00015 0.00006 -0.00127
Li4 -0.00036 0.00051 -0.00136
Fe1 0.00126 0.00302 -0.00253
Fe2 -0.00889 -0.00485 0.00414
Br1 0.00134 -0.00102 0.00136
Br2 -0.00059 0.00791 -0.00234
Br3 -0.00011 -0.00205 -0.00011
Br4 -0.00452 -0.00299 0.00189
Br5 -0.00189 0.00256 -0.00592
Br6 -0.00007 0.00328 -0.00276
Br7 -0.00237 -0.00096 0.00353
Br8 -0.00102 -0.00138 -0.00021
Br9 -0.00033 -0.00389 0.00317
Br10 -0.00031 0.00055 0.00103
Br11 0.00099 -0.00142 -0.00126
Br12 -0.00063 -0.00011 0.00085
Br13 -0.00108 -0.00265 0.00197
Br14 -0.00211 -0.00070 -0.00012
Sn1 0.00356 0.00355 -0.00230

Li1 moved by -0.00001 0.01500 -0.00001
Li1 -0.00123 -0.02023 -0.00257
Li2 0.00087 -0.00207 0.00171
Li3 0.00016 -0.00002 -0.00029
Li4 -0.00041 0.00038 -0.00051
Fe1 -0.00331 -0.00029 0.00327
Fe2 0.00283 -0.00784 0.00463
Br1 0.00104 -0.00072 0.00107
Br2 -0.00022 0.00850 -0.00179
Br3 0.00187 0.00750 -0.00237
Br4 0.00320 0.00959 -0.00125
Br5 -0.00162 0.00290 -0.00350
Br6 0.00066 0.00392 -0.00349
Br7 0.00291 0.00509 -0.00083
Br8 -0.00110 -0.00249 -0.00241
Br9 -0.00038 -0.00304 0.00174
Br10 0.00009 0.00116 0.00050
Br11 0.00114 -0.00056 -0.00091
Br12 -0.00106 0.00022 0.00035
Br13 -0.00104 -0.00310 0.00063
Br14 -0.00066 0.00336 -0.00242
Sn1 -0.00373 -0.00225 0.00844

Li1 moved by 0.00001 -0.01500 0.00001
Li1 0.00201 0.01959 0.00495
Li2 -0.00088 0.00213 0.00035
Li3 -0.00016 -0.00002 -0.00177
Li4 -0.00023 0.00047 -0.00181
Fe1 0.00128 0.00214 -0.00605
Fe2 -0.00080 0.00592 -0.00183
Br1 0.00133 -0.00131 0.00189
Br2 0.00229 -0.00323 -0.00117
Br3 -0.00003 -0.00669 0.00080
Br4 -0.00560 -0.00845 0.00274
Br5 0.00192 -0.00472 0.00109
Br6 -0.00050 0.00347 -0.00197
Br7 -0.00088 -0.00167 0.00272
Br8 -0.00095 -0.00098 0.00058
Br9 0.00022 -0.00437 0.00373
Br10 -0.00054 0.00073 0.00187
Br11 0.00094 -0.00120 -0.00079
Br12 -0.00058 -0.00060 0.00138
Br13 -0.00091 -0.00220 0.00237
Br14 -0.00171 -0.00130 -0.00058
Sn1 0.00375 0.00230 -0.00850

Li1 moved by -0.00414 -0.00037 0.01441
Li1 0.00625 -0.00313 -0.02059
Li2 -0.00150 0.00051 -0.00076
Li3 -0.00002 0.00070 0.00015
Li4 -0.00013 0.00107 -0.00008
Fe1 0.00073 0.00585 0.00213
Fe2 -0.00266 0.00158 -0.00228
Br1 0.00131 -0.00155 0.00144
Br2 0.00156 0.00246 0.00092
Br3 0.00045 0.00077 0.00031
Br4 -0.00221 0.00048 0.00321
Br5 0.00006 -0.00157 0.00270
Br6 0.00038 0.00254 -0.00299
Br7 -0.00336 -0.00364 0.00752
Br8 -0.00101 -0.00178 -0.00120
Br9 -0.00067 -0.00431 0.00228
Br10 0.00018 0.00032 -0.00064
Br11 0.00141 -0.00200 -0.00318
Br12 -0.00067 -0.00055 0.00085
Br13 -0.00131 -0.00330 0.00090
Br14 -0.00193 -0.00335 0.00418
Sn1 0.00316 0.00889 0.00514

Li1 moved by 0.00414 0.00037 -0.01441
Li1 -0.00572 0.00224 0.02322
Li2 0.00153 -0.00048 0.00284
Li3 0.00002 -0.00075 -0.00221
Li4 -0.00051 -0.00023 -0.00225
Fe1 -0.00271 -0.00392 -0.00494
Fe2 0.00460 -0.00345 0.00501
Br1 0.00107 -0.00049 0.00152
Br2 0.00036 0.00289 -0.00395
Br3 0.00118 -0.00043 -0.00205
Br4 0.00017 0.00134 -0.00151
Br5 0.00043 -0.00035 -0.00504
Br6 -0.00022 0.00487 -0.00248
Br7 0.00580 0.00724 -0.00650
Br8 -0.00104 -0.00169 -0.00064
Br9 0.00051 -0.00308 0.00318
Br10 -0.00063 0.00156 0.00302
Br11 0.00067 0.00025 0.00148
Br12 -0.00096 0.00017 0.00090
Br13 -0.00064 -0.00200 0.00212
Br14 -0.00070 0.00530 -0.00655
Sn1 -0.00320 -0.00899 -0.00515

Li2 moved by 0.01500 -0.00001 0.00000
Li1 0.00377 0.00047 0.00061
Li2 -0.02524 0.00183 0.00016
Li3 -0.00095 -0.00063 -0.00066
Li4 -0.00017 0.00058 -0.00114
Fe1 -0.00084 0.00092 -0.00101
Fe2 -0.00176 -0.00384 0.00318
Br1 0.00111 -0.00101 0.00112
Br2 0.00431 0.00487 -0.00404
Br3 0.00084 0.00034 -0.00081
Br4 0.00172 -0.00355 0.00621
Br5 0.00353 0.00225 -0.00201
Br6 -0.00022 0.00457 -0.00295
Br7 0.00371 -0.00496 0.00251
Br8 -0.00138 -0.00069 -0.00023
Br9 -0.00032 -0.00300 0.00184
Br10 -0.00008 0.00083 0.00085
Br11 0.00072 -0.00120 -0.00188
Br12 -0.00076 0.00009 0.00103
Br13 -0.00093 -0.00253 0.00160
Br14 -0.00122 0.00096 -0.00172
Sn1 0.01418 0.00368 -0.00266

Li2 moved by -0.01500 0.00001 0.00000
Li1 -0.00312 -0.00129 0.00175
Li2 0.02524 -0.00175 0.00198
Li3 0.00095 0.00059 -0.00139
Li4 -0.00047 0.00026 -0.00119
Fe1 -0.00116 0.00095 -0.00180
Fe2 0.00377 0.00195 -0.00040
Br1 0.00127 -0.00102 0.00184
Br2 -0.00236 0.00044 0.00110
Br3 0.00080 0.00005 -0.00093
Br4 -0.00335 0.00501 -0.00433
Br5 -0.00307 -0.00408 -0.00034
Br6 0.00035 0.00279 -0.00254
Br7 -0.00212 0.00872 -0.00087
Br8 -0.00068 -0.00278 -0.00160
Br9 0.00020 -0.00440 0.00359
Br10 -0.00037 0.00106 0.00154
Br11 0.00137 -0.00056 0.00018
Br12 -0.00088 -0.00047 0.00071
Br13 -0.00103 -0.00278 0.00140
Br14 -0.00116 0.00107 -0.00124
Sn1 -0.01418 -0.00375 0.00253

Li2 moved by -0.00001 0.01500 -0.00001
Li1 0.00095 -0.00253 0.00180
Li2 0.00173 -0.01986 -0.00071
Li3 -0.00061 -0.00051 0.00095
Li4 -0.00040 0.00043 -0.00044
Fe1 -0.00101 0.00079 -0.00028
Fe2 -0.00214 -0.00302 0.00756
Br1 0.00101 -0.00137 0.00056
Br2 0.00236 0.00565 -0.00272
Br3 0.00103 0.00040 -0.00139
Br4 -0.00381 0.00567 -0.00198
Br5 0.00434 0.00781 -0.00250
Br6 -0.00099 0.01065 -0.00399
Br7 -0.00185 0.00917 -0.00033
Br8 -0.00206 -0.00212 -0.00233
Br9 0.00063 -0.00130 0.00148
Br10 -0.00007 0.00090 0.00035
Br11 0.00058 -0.00004 -0.00158
Br12 -0.00052 -0.00005 0.00041
Br13 -0.00102 -0.00261 0.00118
Br14 -0.00156 0.00131 -0.00202
Sn1 0.00341 -0.00937 0.00596

Li2 moved by 0.00001 -0.01500 0.00001
Li1 -0.00029 0.00167 0.00052
Li2 -0.00184 0.01971 0.00268
Li3 0.00061 0.00047 -0.00301
Li4 -0.00024 0.00042 -0.00189
Fe1 -0.00099 0.00108 -0.00252
Fe2 0.00412 0.00111 -0.00472
Br1 0.00137 -0.00067 0.00239
Br2 -0.00037 -0.00031 -0.00035
Br3 0.00060 -0.00001 -0.00036
Br4 0.00189 -0.00397 0.00373
Br5 -0.00360 -0.00909 0.00035
Br6 0.00098 -0.00370 -0.00164
Br7 0.00376 -0.00566 0.00212
Br8 0.00002 -0.00135 0.00050
Br9 -0.00080 -0.00613 0.00404
Br10 -0.00038 0.00098 0.00203
Br11 0.00151 -0.00173 -0.00012
Br12 -0.00112 -0.00033 0.00133
Br13 -0.00094 -0.00269 0.00182
Br14 -0.00082 0.00073 -0.00094
Sn1 -0.00346 0.00944 -0.00597

Li2 moved by -0.00414 -0.00037 0.01441
Li1 -0.00108 0.00004 -0.00061
Li2 0.00610 -0.00161 -0.02110
Li3 0.00062 0.00205 0.00050
Li4 -0.00013 0.00109 0.00008
Fe1 -0.00097 0.00197 0.00092
Fe2 0.00374 0.00621 0.00505
Br1 0.00059 -0.00169 0.00092
Br2 -0.00405 -0.00248 0.00698
Br3 0.00131 -0.00045 -0.00140
Br4 -0.00062 -0.00020 0.00556
Br5 -0.00037 -0.00053 0.00092
Br6 -0.00103 0.00439 -0.00126
Br7 0.00215 0.00121 0.00374
Br8 -0.00080 -0.00301 -0.00101
Br9 0.00149 -0.00736 0.00909
Br10 0.00017 0.00080 -0.00010
Br11 0.00218 -0.00158 -0.00211
Br12 -0.00045 -0.00095 -0.00048
Br13 -0.00115 -0.00330 0.00052
Br14 -0.00158 0.00046 -0.00192
Sn1 -0.00611 0.00493 -0.00431

Li2 moved by 0.00414 0.00037 -0.01441
Li1 0.00170 -0.00089 0.00291
Li2 -0.00601 0.00167 0.02285
Li3 -0.00064 -0.00211 -0.00256
Li4 -0.00051 -0.00024 -0.00240
Fe1 -0.00104 -0.00009 -0.00373
Fe2 -0.00170 -0.00802 -0.00224
Br1 0.00178 -0.00034 0.00204
Br2 0.00562 0.00768 -0.00911
Br3 0.00033 0.00082 -0.00034
Br4 -0.00152 0.00200 -0.00390
Br5 0.00078 -0.00142 -0.00330
Br6 0.00120 0.00305 -0.00421
Br7 -0.00005 0.00220 -0.00187
Br8 -0.00126 -0.00045 -0.00084
Br9 -0.00141 0.00006 -0.00427
Br10 -0.00061 0.00108 0.00247
Br11 -0.00010 -0.00017 0.00039
Br12 -0.00118 0.00057 0.00223
Br13 -0.00080 -0.00200 0.00248
Br14 -0.00080 0.00157 -0.00103
Sn1 0.00623 -0.00497 0.00440

Fe1 moved by 0.01500 -0.00001 0.00000
Li1 -0.00194 -0.00272 0.00225
Li2 0.00016 0.00001 0.00111
Li3 -0.00277 -0.00315 0.00092
Li4 0.00957 0.00227 -0.00201
Fe1 -0.10555 -0.00444 0.00186
Fe2 0.02810 0.00646 -0.00375
Br1 0.02009 -0.02120 0.00944
Br2 -0.00035 0.00350 -0.00070
Br3 0.00389 0.00401 -0.00844
Br4 -0.00078 0.00058 -0.00023
Br5 -0.00096 -0.00149 -0.00167
Br6 0.00021 0.00400 -0.00212
Br7 0.00118 0.00232 0.00125
Br8 -0.00155 -0.00202 -0.00197
Br9 -0.00038 -0.00354 0.00159
Br10 0.01447 0.00621 -0.01944
Br11 0.00039 0.00006 -0.00077
Br12 0.02004 -0.01808 0.01608
Br13 0.01377 0.01841 0.00644
Br14 0.00174 0.00897 -0.00124
Sn1 0.00067 -0.00016 0.00140

Fe1 moved by -0.01500 0.00001 0.00000
Li1 0.00259 0.00188 0.00009
Li2 -0.00016 0.00003 0.00096
Li3 0.00276 0.00310 -0.00298
Li4 -0.01021 -0.00137 -0.00023
Fe1 0.10354 0.00638 -0.00457
Fe2 -0.02610 -0.00845 0.00636
Br1 -0.01958 0.02032 -0.00735
Br2 0.00229 0.00180 -0.00229
Br3 -0.00216 -0.00360 0.00641
Br4 -0.00131 0.00117 0.00194
Br5 0.00142 -0.00038 -0.00070
Br6 -0.00005 0.00340 -0.00336
Br7 0.00087 0.00115 0.00059
Br8 -0.00051 -0.00146 0.00012
Br9 0.00021 -0.00385 0.00387
Br10 -0.01490 -0.00440 0.02227
Br11 0.00169 -0.00182 -0.00095
Br12 -0.01980 0.01639 -0.01369
Br13 -0.01577 -0.02328 -0.00329
Br14 -0.00420 -0.00721 -0.00181
Sn1 -0.00065 0.00017 -0.00139

Fe1 moved by -0.00001 0.01500 -0.00001
Li1 -0.00176 -0.00163 0.00560
Li2 -0.00001 -0.00012 0.00210
Li3 -0.00291 -0.00210 0.00553
Li4 0.00365 -0.00648 0.00242
Fe1 -0.00704 -0.10880 -0.00341
Fe2 0.00839 -0.01956 0.01250
Br1 -0.00994 0.01955 -0.00328
Br2 -0.00060 0.00228 -0.00333
Br3 0.00086 0.00758 -0.00411
Br4 -0.00093 0.00108 -0.00062
Br5 -0.00049 0.00053 -0.00270
Br6 -0.00005 0.00420 -0.00305
Br7 0.00107 0.00186 0.00002
Br8 -0.00199 -0.00073 -0.00307
Br9 -0.00004 -0.00416 0.00121
Br10 0.00483 0.01038 -0.00925
Br11 0.00045 0.00002 -0.00324
Br12 -0.01446 0.01811 -0.00855
Br13 0.01990 0.05220 0.01210
Br14 0.00064 0.02684 -0.00094
Sn1 0.00043 -0.00105 0.00409

Fe1 moved by 0.00001 -0.01500 0.00001
Li1 0.00242 0.00080 -0.00329
Li2 0.00001 0.00016 -0.00003
Li3 0.00288 0.00203 -0.00750
Li4 -0.00421 0.00726 -0.00473
Fe1 0.00388 0.10907 0.00020
Fe2 -0.00649 0.01778 -0.00972
Br1 0.01188 -0.02147 0.00607
Br2 0.00253 0.00301 0.00033
Br3 0.00071 -0.00727 0.00260
Br4 -0.00115 0.00067 0.00232
Br5 0.00095 -0.00243 0.00034
Br6 0.00021 0.00321 -0.00243
Br7 0.00098 0.00160 0.00181
Br8 -0.00007 -0.00273 0.00119
Br9 -0.00012 -0.00325 0.00425
Br10 -0.00513 -0.00828 0.01128
Br11 0.00163 -0.00178 0.00149
Br12 0.01352 -0.01870 0.01051
Br13 -0.02013 -0.05419 -0.00797
Br14 -0.00388 -0.02657 -0.00269
Sn1 -0.00041 0.00106 -0.00403

Fe1 moved by -0.00414 -0.00037 0.01441
Li1 0.00207 0.00470 0.00472
Li2 0.00034 0.00111 0.00345
Li3 0.00258 0.00685 0.00258
Li4 -0.00580 0.00321 -0.00536
Fe1 0.03160 0.00372 -0.11462
Fe2 -0.01142 0.00811 -0.00717
Br1 0.00625 -0.00407 0.01071
Br2 0.00145 0.00036 -0.00154
Br3 -0.00206 -0.00999 0.02649
Br4 -0.00053 0.00045 -0.00236
Br5 0.00151 -0.00215 -0.00254
Br6 -0.00032 0.00298 -0.00530
Br7 0.00092 0.00067 -0.00126
Br8 -0.00094 -0.00384 -0.00287
Br9 -0.00079 -0.00413 0.00186
Br10 -0.02510 -0.01308 0.06234
Br11 0.00205 -0.00260 -0.00270
Br12 -0.00123 -0.00157 0.01105
Br13 -0.00108 0.00171 0.00952
Br14 -0.00050 0.00460 0.00499
Sn1 0.00099 0.00298 0.00802

Fe1 moved by 0.00414 0.00037 -0.01441
Li1 -0.00145 -0.00559 -0.00239
Li2 -0.00033 -0.00106 -0.00137
Li3 -0.00254 -0.00678 -0.00461
Li4 0.00503 -0.00232 0.00295
Fe1 -0.03258 -0.00111 0.10983
Fe2 0.01361 -0.01003 0.01012
Br1 -0.00370 0.00188 -0.00755
Br2 0.00047 0.00495 -0.00149
Br3 0.00491 0.01072 -0.03087
Br4 -0.00155 0.00130 0.00404
Br5 -0.00103 0.00027 0.00011
Br6 0.00049 0.00440 -0.00019
Br7 0.00114 0.00281 0.00310
Br8 -0.00112 0.00034 0.00102
Br9 0.00061 -0.00326 0.00360
Br10 0.02255 0.01404 -0.05544
Br11 0.00005 0.00081 0.00099
Br12 -0.00067 0.00139 -0.00939
Br13 -0.00104 -0.00741 -0.00665
Br14 -0.00186 -0.00241 -0.00783
Sn1 -0.00099 -0.00295 -0.00797

Br1 moved by 0.01500 -0.00001 0.00000
Li1 0.00017 -0.00056 0.00124
Li2 -0.00008 -0.00016 0.00038
Li3 -0.00003 -0.00039 -0.00145
Li4 0.00057 0.00093 -0.00146
Fe1 0.01974 -0.01056 0.00967
Fe2 0.00390 0.00112 0.00294
Br1 -0.06373 0.00950 -0.01351
Br2 0.00245 0.00263 -0.00067
Br3 0.01924 -0.00127 -0.00196
Br4 -0.00084 0.00114 0.00073
Br5 -0.00050 -0.00050 0.00036
Br6 0.00009 0.00386 -0.00242
Br7 0.00097 0.00171 0.00131
Br8 -0.00104 -0.00170 -0.00072
Br9 -0.00006 -0.00354 0.00300
Br10 -0.00025 -0.00082 0.00608
Br11 0.00112 -0.00098 -0.00051
Br12 0.00864 0.00394 -0.00394
Br13 0.01172 0.00098 0.00508
Br14 -0.00218 -0.00524 -0.00284
Sn1 0.00008 -0.00009 -0.00131

Br1 moved by -0.01500 0.00001 0.00000
Li1 0.00047 -0.00027 0.00108
Li2 0.00008 0.00020 0.00167
Li3 0.00003 0.00034 -0.00061
Li4 -0.00125 -0.00011 -0.00074
Fe1 -0.01994 0.01127 -0.01153
Fe2 -0.00204 -0.00337 -0.00029
Br1 0.06450 -0.00992 0.01551
Br2 -0.00052 0.00271 -0.00235
Br3 -0.01761 0.00147 -0.00002
Br4 -0.00125 0.00062 0.00098
Br5 0.00096 -0.00133 -0.00267
Br6 0.00007 0.00354 -0.00305
Br7 0.00108 0.00175 0.00053
Br8 -0.00101 -0.00176 -0.00111
Br9 -0.00010 -0.00386 0.00247
Br10 -0.00024 0.00271 -0.00372
Br11 0.00097 -0.00078 -0.00122
Br12 -0.01030 -0.00442 0.00574
Br13 -0.01356 -0.00615 -0.00187
Br14 -0.00024 0.00729 -0.00011
Sn1 -0.00009 0.00009 0.00130

Br1 moved by -0.00001 0.01500 -0.00001
Li1 0.00033 -0.00013 0.00062
Li2 0.00000 -0.00033 0.00032
Li3 -0.00006 0.00027 -0.00161
Li4 0.00139 0.00278 -0.00511
Fe1 -0.02139 0.02139 -0.00981
Fe2 0.00861 0.02490 0.00766
Br1 0.01101 -0.07636 0.00429
Br2 0.00070 0.00529 -0.00145
Br3 0.00089 -0.00139 0.00098
Br4 -0.00043 0.00087 0.00006
Br5 -0.00028 0.00129 0.00600
Br6 0.00040 0.00357 -0.00227
Br7 0.00126 0.00231 0.00160
Br8 -0.00117 -0.00208 -0.00061
Br9 -0.00051 -0.00338 0.00278
Br10 -0.00137 0.00156 -0.00355
Br11 0.00040 -0.00055 0.00220
Br12 0.00525 0.00366 -0.00351
Br13 0.00188 -0.00317 0.00446
Br14 -0.00734 0.01908 -0.00164
Sn1 0.00043 0.00043 -0.00139

Br1 moved by 0.00001 -0.01500 0.00001
Li1 0.00033 -0.00072 0.00170
Li2 0.00000 0.00037 0.00174
Li3 0.00005 -0.00031 -0.00044
Li4 -0.00205 -0.00188 0.00279
Fe1 0.02012 -0.01962 0.00728
Fe2 -0.00761 -0.02852 -0.00566
Br1 -0.00839 0.07658 -0.00088
Br2 0.00122 0.00004 -0.00157
Br3 0.00075 0.00182 -0.00269
Br4 -0.00165 0.00089 0.00162
Br5 0.00073 -0.00317 -0.00844
Br6 -0.00023 0.00383 -0.00320
Br7 0.00080 0.00117 0.00024
Br8 -0.00088 -0.00139 -0.00123
Br9 0.00034 -0.00401 0.00269
Br10 0.00091 0.00036 0.00592
Br11 0.00166 -0.00121 -0.00387
Br12 -0.00701 -0.00411 0.00534
Br13 -0.00384 -0.00218 -0.00145
Br14 0.00517 -0.01749 -0.00129
Sn1 -0.00043 -0.00043 0.00140

Br1 moved by -0.00414 -0.00037 0.01441
Li1 0.00048 -0.00078 0.00113
Li2 -0.00032 -0.00080 0.00054
Li3 -0.00022 -0.00045 -0.00142
Li4 -0.00203 -0.00069 0.00430
Fe1 0.00205 -0.00099 0.00715
Fe2 0.00025 -0.00135 0.00733
Br1 0.00486 0.00069 -0.04104
Br2 0.00174 0.00340 -0.00104
Br3 -0.00269 0.00267 -0.00063
Br4 -0.00189 0.00071 0.00315
Br5 0.00061 0.00591 0.00877
Br6 0.00012 0.00383 -0.00247
Br7 0.00097 0.00193 0.00150
Br8 -0.00116 -0.00144 -0.00031
Br9 0.00010 -0.00355 0.00333
Br10 0.00443 -0.00377 0.00990
Br11 0.00070 0.00008 0.00181
Br12 -0.00505 -0.00550 0.00178
Br13 -0.00125 -0.00158 0.00235
Br14 -0.00210 0.00218 -0.00384
Sn1 0.00041 -0.00050 -0.00228

Br1 moved by 0.00414 0.00037 -0.01441
Li1 0.00017 -0.00006 0.00119
Li2 0.00033 0.00085 0.00151
Li3 0.00022 0.00041 -0.00063
Li4 0.00112 0.00148 -0.00604
Fe1 -0.00415 0.00297 -0.01008
Fe2 0.00174 -0.00046 -0.00447
Br1 -0.00216 -0.00264 0.04356
Br2 0.00021 0.00192 -0.00197
Br3 0.00444 -0.00233 -0.00109
Br4 -0.00016 0.00108 -0.00152
Br5 -0.00020 -0.00797 -0.01138
Br6 0.00005 0.00357 -0.00300
Br7 0.00109 0.00154 0.00034
Br8 -0.00090 -0.00203 -0.00153
Br9 -0.00026 -0.00385 0.00213
Br10 -0.00478 0.00554 -0.00735
Br11 0.00138 -0.00181 -0.00345
Br12 0.00334 0.00505 -0.00003
Br13 -0.00074 -0.00373 0.00063
Br14 -0.00031 -0.00003 0.00090
Sn1 -0.00041 0.00052 0.00227

Br2 moved by 0.01500 -0.00001 0.00000
Li1 0.00190 -0.00156 0.00217
Li2 0.00333 0.00139 -0.00308
Li3 0.00005 -0.00006 -0.00120
Li4 -0.00022 0.00036 -0.00148
Fe1 -0.00233 -0.00065 -0.00132
Fe2 0.01576 0.01936 0.00625
Br1 0.00268 -0.00129 0.00270
Br2 -0.04361 -0.02221 -0.00421
Br3 0.00092 -0.00393 -0.00214
Br4 0.00493 0.00169 0.00001
Br5 0.00534 0.00617 -0.00613
Br6 0.00063 0.00392 -0.00205
Br7 0.00199 0.00123 0.00437
Br8 -0.00102 -0.00172 -0.00093
Br9 0.00009 -0.00376 0.00273
Br10 -0.00039 0.00106 0.00153
Br11 0.00104 -0.00074 -0.00044
Br12 -0.00157 -0.00060 0.00116
Br13 -0.00014 -0.00142 0.00063
Br14 0.01149 0.00398 0.00205
Sn1 -0.00087 -0.00123 -0.00063

Br2 moved by -0.01500 0.00001 0.00000
Li1 -0.00165 0.00097 -0.00004
Li2 -0.00333 -0.00134 0.00499
Li3 -0.00005 0.00002 -0.00086
Li4 -0.00042 0.00049 -0.00084
Fe1 0.00032 0.00249 -0.00149
Fe2 -0.01378 -0.02060 -0.00321
Br1 -0.00029 -0.00077 0.00026
Br2 0.04580 0.02655 0.00133
Br3 0.00075 0.00427 0.00040
Br4 -0.00701 0.00001 0.00156
Br5 -0.00489 -0.00797 0.00369
Br6 -0.00045 0.00348 -0.00341
Br7 0.00008 0.00224 -0.00253
Br8 -0.00104 -0.00175 -0.00091
Br9 -0.00025 -0.00364 0.00275
Br10 -0.00006 0.00082 0.00085
Br11 0.00104 -0.00102 -0.00126
Br12 -0.00005 0.00018 0.00053
Br13 -0.00181 -0.00388 0.00239
Br14 -0.01378 -0.00176 -0.00482
Sn1 0.00088 0.00122 0.00063

Br2 moved by -0.00001 0.01500 -0.00001
Li1 -0.00517 0.00547 -0.00050
Li2 0.00224 0.00297 -0.00357
Li3 0.00012 0.00002 -0.00168
Li4 -0.00033 -0.00003 -0.00185
Fe1 -0.00016 0.00059 -0.00356
Fe2 0.02283 0.05394 0.01415
Br1 0.00118 0.00161 0.00232
Br2 -0.02429 -0.09076 -0.01311
Br3 -0.00426 0.01416 0.00046
Br4 -0.00048 0.00110 0.00449
Br5 0.00787 0.00581 -0.00796
Br6 0.00032 0.00488 0.00056
Br7 0.00050 0.00104 -0.00040
Br8 -0.00075 -0.00117 -0.00027
Br9 -0.00005 -0.00402 0.00316
Br10 -0.00034 0.00114 0.00172
Br11 0.00109 -0.00093 -0.00016
Br12 -0.00220 0.00352 0.00877
Br13 0.00024 -0.00102 0.00060
Br14 0.00238 0.00049 0.00065
Sn1 -0.00076 0.00116 -0.00382

Br2 moved by 0.00001 -0.01500 0.00001
Li1 0.00558 -0.00625 0.00275
Li2 -0.00220 -0.00298 0.00558
Li3 -0.00012 -0.00006 -0.00039
Li4 -0.00032 0.00087 -0.00048
Fe1 -0.00186 0.00132 0.00075
Fe2 -0.01893 -0.05245 -0.01005
Br1 0.00126 -0.00364 0.00067
Br2 0.02455 0.09236 0.00891
Br3 0.00571 -0.01350 -0.00219
Br4 -0.00161 0.00068 -0.00278
Br5 -0.00727 -0.00760 0.00544
Br6 -0.00017 0.00251 -0.00607
Br7 0.00158 0.00242 0.00230
Br8 -0.00131 -0.00230 -0.00156
Br9 -0.00011 -0.00338 0.00232
Br10 -0.00012 0.00074 0.00067
Br11 0.00099 -0.00082 -0.00153
Br12 0.00055 -0.00389 -0.00691
Br13 -0.00221 -0.00430 0.00244
Br14 -0.00474 0.00148 -0.00362
Sn1 0.00075 -0.00121 0.00379

Br2 moved by -0.00414 -0.00037 0.01441
Li1 0.00086 -0.00053 0.00359
Li2 -0.00326 -0.00151 0.00913
Li3 0.00008 -0.00032 -0.00192
Li4 -0.00080 -0.00039 -0.00181
Fe1 0.00010 -0.00038 -0.00121
Fe2 0.00106 0.00176 0.00942
Br1 0.00159 -0.00095 0.00182
Br2 0.01111 0.00104 -0.04229
Br3 0.00027 0.00191 -0.00223
Br4 -0.00295 0.00156 0.00329
Br5 -0.00507 -0.00849 0.00041
Br6 0.00010 0.00532 -0.00028
Br7 0.00352 0.00008 0.00652
Br8 -0.00081 -0.00133 -0.00031
Br9 -0.00009 -0.00353 0.00338
Br10 -0.00048 0.00099 0.00183
Br11 0.00087 -0.00061 -0.00004
Br12 -0.00155 0.00779 0.01021
Br13 -0.00210 -0.00395 0.00403
Br14 -0.00147 0.00308 -0.00060
Sn1 -0.00099 -0.00153 -0.00293

Br2 moved by 0.00414 0.00037 -0.01441
Li1 -0.00020 -0.00034 -0.00125
Li2 0.00364 0.00166 -0.00794
Li3 -0.00008 0.00027 -0.00013
Li4 0.00015 0.00123 -0.00051
Fe1 -0.00211 0.00225 -0.00157
Fe2 0.00088 -0.00386 -0.00672
Br1 0.00079 -0.00109 0.00113
Br2 -0.00943 0.00426 0.04016
Br3 0.00139 -0.00161 0.00047
Br4 0.00093 0.00018 -0.00162
Br5 0.00558 0.00669 -0.00281
Br6 0.00006 0.00204 -0.00523
Br7 -0.00153 0.00345 -0.00480
Br8 -0.00125 -0.00214 -0.00153
Br9 -0.00006 -0.00386 0.00209
Br10 0.00003 0.00089 0.00054
Br11 0.00121 -0.00115 -0.00167
Br12 -0.00009 -0.00796 -0.00823
Br13 0.00010 -0.00142 -0.00094
Br14 -0.00100 -0.00104 -0.00238
Sn1 0.00098 0.00154 0.00294

Br3 moved by 0.01500 -0.00001 0.00000
Li1 0.00125 0.00046 0.00106
Li2 0.00002 0.00024 0.00155
Li3 0.00005 0.00028 -0.00062
Li4 -0.00051 0.00018 -0.00108
Fe1 0.00194 0.00100 -0.00394
Fe2 0.02183 -0.01562 0.00679
Br1 0.01961 -0.00087 0.00319
Br2 0.00104 -0.00234 -0.00219
Br3 -0.06447 0.01814 -0.00331
Br4 -0.00019 -0.00016 0.00157
Br5 0.01281 -0.00259 -0.00597
Br6 0.00018 0.00389 -0.00366
Br7 0.00116 0.00173 0.00072
Br8 -0.00093 -0.00167 -0.00115
Br9 -0.00003 -0.00395 0.00269
Br10 0.00050 0.00115 -0.00001
Br11 0.00111 -0.00091 -0.00114
Br12 -0.00186 -0.00209 0.00757
Br13 -0.00174 -0.00405 0.00045
Br14 0.00827 0.00710 -0.00293
Sn1 -0.00005 0.00007 0.00043

Br3 moved by -0.01500 0.00001 0.00000
Li1 -0.00065 -0.00143 0.00123
Li2 -0.00002 -0.00019 0.00051
Li3 -0.00006 -0.00032 -0.00143
Li4 -0.00013 0.00067 -0.00126
Fe1 -0.00410 0.00085 0.00155
Fe2 -0.01801 0.01237 -0.00336
Br1 -0.01724 -0.00104 0.00003
Br2 0.00087 0.00765 -0.00082
Br3 0.06450 -0.01617 0.00056
Br4 -0.00191 0.00195 0.00011
Br5 -0.01225 0.00058 0.00338
Br6 -0.00002 0.00351 -0.00181
Br7 0.00090 0.00175 0.00114
Br8 -0.00112 -0.00180 -0.00069
Br9 -0.00013 -0.00345 0.00278
Br10 -0.00095 0.00074 0.00238
Br11 0.00097 -0.00085 -0.00056
Br12 0.00018 0.00171 -0.00583
Br13 -0.00021 -0.00130 0.00248
Br14 -0.01067 -0.00516 0.00004
Sn1 0.00004 -0.00007 -0.00044

Br3 moved by -0.00001 0.01500 -0.00001
Li1 0.00246 0.00646 0.00251
Li2 0.00015 0.00022 0.00041
Li3 0.00028 0.00012 -0.00173
Li4 -0.00041 0.00083 -0.00155
Fe1 0.00281 0.00844 -0.01095
Fe2 -0.01581 0.01736 -0.00452
Br1 -0.00020 -0.00265 0.00365
Br2 -0.00304 0.01634 -0.00050
Br3 0.01763 -0.05580 0.01284
Br4 -0.00183 0.00189 0.00067
Br5 -0.00154 -0.00142 0.00088
Br6 0.00024 0.00406 -0.00327
Br7 0.00104 0.00216 0.00193
Br8 -0.00094 -0.00176 -0.00057
Br9 -0.00004 -0.00355 0.00294
Br10 -0.00063 0.00084 0.00196
Br11 0.00102 -0.00087 -0.00064
Br12 -0.00272 0.00136 -0.00738
Br13 -0.00137 0.00106 0.00973
Br14 0.00295 0.00487 -0.00563
Sn1 -0.00006 0.00003 -0.00078

Br3 moved by 0.00001 -0.01500 0.00001
Li1 -0.00207 -0.00774 -0.00041
Li2 -0.00014 -0.00019 0.00164
Li3 -0.00028 -0.00016 -0.00032
Li4 -0.00024 0.00002 -0.00077
Fe1 -0.00480 -0.00640 0.00806
Fe2 0.01867 -0.01944 0.00754
Br1 0.00256 0.00057 -0.00069
Br2 0.00515 -0.01132 -0.00251
Br3 -0.01667 0.05697 -0.01469
Br4 -0.00028 -0.00009 0.00099
Br5 0.00201 -0.00045 -0.00324
Br6 -0.00008 0.00335 -0.00222
Br7 0.00102 0.00131 -0.00010
Br8 -0.00111 -0.00171 -0.00127
Br9 -0.00012 -0.00384 0.00252
Br10 0.00019 0.00104 0.00042
Br11 0.00106 -0.00089 -0.00107
Br12 0.00109 -0.00171 0.00918
Br13 -0.00060 -0.00636 -0.00662
Br14 -0.00541 -0.00291 0.00274
Sn1 0.00006 -0.00005 0.00080

Br3 moved by -0.00414 -0.00037 0.01441
Li1 -0.00073 -0.00239 0.00207
Li2 0.00005 -0.00054 0.00037
Li3 0.00013 -0.00055 -0.00245
Li4 -0.00024 -0.00001 -0.00120
Fe1 -0.00968 -0.00263 0.02740
Fe2 0.01021 -0.00664 0.01419
Br1 -0.00488 0.00077 0.00097
Br2 -0.00019 0.00500 -0.00300
Br3 0.01695 0.01017 -0.07008
Br4 -0.00066 0.00102 0.00169
Br5 -0.00675 0.00240 0.00162
Br6 -0.00030 0.00301 -0.00014
Br7 0.00149 0.00422 0.00341
Br8 -0.00105 -0.00144 -0.00035
Br9 0.00022 -0.00349 0.00348
Br10 -0.00122 0.00077 0.00319
Br11 0.00093 -0.00058 0.00063
Br12 0.00602 -0.00774 0.01128
Br13 -0.00044 0.00528 0.01120
Br14 -0.00861 -0.00508 -0.00151
Sn1 -0.00125 -0.00158 -0.00278

Br3 moved by 0.00414 0.00037 -0.01441
Li1 0.00135 0.00153 0.00023
Li2 -0.00004 0.00058 0.00168
Li3 -0.00013 0.00051 0.00039
Li4 -0.00039 0.00086 -0.00111
Fe1 0.00646 0.00420 -0.02767
Fe2 -0.00825 0.00483 -0.01148
Br1 0.00709 -0.00279 0.00194
Br2 0.00210 0.00038 0.00001
Br3 -0.01408 -0.00952 0.06566
Br4 -0.00142 0.00073 0.00002
Br5 0.00738 -0.00434 -0.00402
Br6 0.00049 0.00444 -0.00542
Br7 0.00055 -0.00081 -0.00162
Br8 -0.00100 -0.00203 -0.00149
Br9 -0.00038 -0.00391 0.00199
Br10 0.00075 0.00111 -0.00077
Br11 0.00115 -0.00118 -0.00234
Br12 -0.00751 0.00718 -0.00932
Br13 -0.00150 -0.01038 -0.00796
Br14 0.00613 0.00700 -0.00146
Sn1 0.00127 0.00160 0.00276

Br4 moved by 0.01500 -0.00001 0.00000
Li1 0.00379 0.00404 0.00105
Li2 0.00233 -0.00267 0.00207
Li3 -0.00033 -0.00049 0.00006
Li4 -0.00027 0.00052 -0.00077
Fe1 -0.00075 0.00105 -0.00079
Fe2 0.00037 -0.00153 0.00224
Br1 0.00140 -0.00042 0.00066
Br2 0.00695 0.00326 -0.00173
Br3 0.00168 -0.00060 -0.00025
Br4 -0.05043 -0.00466 0.02647
Br5 0.00155 -0.00269 -0.00198
Br6 0.01485 0.00062 -0.00755
Br7 0.00593 0.00796 -0.00320
Br8 -0.00082 -0.00092 -0.00041
Br9 0.00001 -0.00557 0.00750
Br10 -0.00012 0.00085 0.00055
Br11 0.00112 -0.00089 -0.00194
Br12 -0.00075 -0.00021 0.00078
Br13 -0.00097 -0.00260 0.00133
Br14 -0.00111 0.00038 -0.00183
Sn1 0.01559 0.00457 -0.02226

Br4 moved by -0.01500 0.00001 0.00000
Li1 -0.00316 -0.00475 0.00131
Li2 -0.00275 0.00303 -0.00018
Li3 0.00032 0.00044 -0.00211
Li4 -0.00036 0.00032 -0.00157
Fe1 -0.00128 0.00082 -0.00202
Fe2 0.00166 -0.00035 0.00057
Br1 0.00099 -0.00164 0.00232
Br2 -0.00500 0.00213 -0.00115
Br3 -0.00004 0.00096 -0.00149
Br4 0.04855 0.00589 -0.02386
Br5 -0.00109 0.00079 -0.00040
Br6 -0.01454 0.00667 0.00184
Br7 -0.00385 -0.00438 0.00498
Br8 -0.00124 -0.00253 -0.00138
Br9 -0.00014 -0.00183 -0.00200
Br10 -0.00032 0.00103 0.00184
Br11 0.00096 -0.00086 0.00025
Br12 -0.00089 -0.00017 0.00097
Br13 -0.00098 -0.00270 0.00168
Br14 -0.00126 0.00165 -0.00114
Sn1 -0.01559 -0.00451 0.02154

Br4 moved by -0.00001 0.01500 -0.00001
Li1 0.00433 0.00890 0.00217
Li2 -0.00438 0.00486 -0.00125
Li3 -0.00032 0.00082 -0.00184
Li4 0.00021 0.00074 -0.00217
Fe1 -0.00130 0.00114 -0.00194
Fe2 0.00193 -0.00002 -0.00008
Br1 0.00145 -0.00103 0.00136
Br2 0.00181 0.00286 -0.00055
Br3 -0.00022 0.00117 -0.00098
Br4 -0.00636 -0.04447 0.01327
Br5 -0.00186 0.00890 0.00035
Br6 -0.00347 0.00303 0.00044
Br7 0.00750 0.00683 -0.00420
Br8 -0.00114 0.00129 0.00721
Br9 -0.00152 -0.00334 -0.00247
Br10 -0.00020 0.00096 0.00155
Br11 0.00102 -0.00150 -0.00090
Br12 -0.00085 -0.00018 0.00118
Br13 -0.00083 -0.00270 0.00182
Br14 -0.00128 0.00135 -0.00051
Sn1 0.00547 0.01041 -0.01246

Br4 moved by 0.00001 -0.01500 0.00001
Li1 -0.00335 -0.00914 0.00040
Li2 0.00418 -0.00477 0.00326
Li3 0.00032 -0.00087 -0.00023
Li4 -0.00086 0.00010 -0.00016
Fe1 -0.00071 0.00073 -0.00089
Fe2 0.00006 -0.00183 0.00288
Br1 0.00093 -0.00101 0.00160
Br2 0.00013 0.00244 -0.00247
Br3 0.00189 -0.00081 -0.00073
Br4 0.00422 0.04564 -0.01183
Br5 0.00216 -0.01072 -0.00268
Br6 0.00363 0.00441 -0.00589
Br7 -0.00532 -0.00326 0.00595
Br8 -0.00092 -0.00477 -0.00913
Br9 0.00135 -0.00408 0.00793
Br10 -0.00025 0.00092 0.00084
Br11 0.00105 -0.00025 -0.00079
Br12 -0.00079 -0.00020 0.00057
Br13 -0.00112 -0.00260 0.00119
Br14 -0.00109 0.00068 -0.00244
Sn1 -0.00552 -0.01059 0.01263

Br4 moved by -0.00414 -0.00037 0.01441
Li1 -0.00174 -0.00377 0.00321
Li2 0.00445 -0.00205 0.00689
Li3 -0.00089 -0.00062 -0.00286
Li4 0.00005 0.00032 -0.00347
Fe1 -0.00212 -0.00052 -0.00509
Fe2 0.00124 -0.00307 -0.00064
Br1 0.00099 -0.00196 0.00403
Br2 -0.00149 0.00600 0.00089
Br3 0.00131 0.00023 -0.00002
Br4 0.03580 0.01509 -0.09629
Br5 -0.00119 0.00046 -0.00200
Br6 -0.00693 0.00564 0.00037
Br7 -0.00413 -0.00414 0.00241
Br8 -0.00193 0.00269 0.00767
Br9 0.00319 -0.00779 0.01088
Br10 -0.00038 0.00089 0.00368
Br11 -0.00004 -0.00091 0.00179
Br12 -0.00112 0.00002 0.00230
Br13 -0.00058 -0.00200 0.00249
Br14 -0.00086 0.00413 0.00143
Sn1 -0.02361 -0.00864 0.06232

Br4 moved by 0.00414 0.00037 -0.01441
Li1 0.00240 0.00294 -0.00085
Li2 -0.00449 0.00210 -0.00482
Li3 0.00090 0.00057 0.00080
Li4 -0.00069 0.00051 0.00114
Fe1 0.00009 0.00238 0.00229
Fe2 0.00076 0.00120 0.00350
Br1 0.00136 -0.00014 -0.00099
Br2 0.00333 -0.00066 -0.00388
Br3 0.00034 0.00015 -0.00174
Br4 -0.04015 -0.01409 0.10312
Br5 0.00168 -0.00238 -0.00043
Br6 0.00731 0.00169 -0.00583
Br7 0.00628 0.00775 -0.00056
Br8 -0.00015 -0.00634 -0.00972
Br9 -0.00349 0.00053 -0.00560
Br10 -0.00007 0.00100 -0.00129
Br11 0.00210 -0.00085 -0.00344
Br12 -0.00052 -0.00040 -0.00056
Br13 -0.00137 -0.00330 0.00051
Br14 -0.00151 -0.00203 -0.00432
Sn1 0.02590 0.00935 -0.06735

Br5 moved by 0.01500 -0.00001 0.00000
Li1 0.00242 -0.00234 0.00154
Li2 0.00330 0.00392 0.00145
Li3 0.00014 0.00013 -0.00058
Li4 -0.00024 0.00074 -0.00071
Fe1 -0.00219 0.00023 -0.00046
Fe2 0.01570 0.00400 -0.01868
Br1 0.00045 -0.00155 0.00164
Br2 0.00609 0.01017 -0.00536
Br3 0.01330 -0.00154 -0.00455
Br4 0.00027 -0.00113 -0.00032
Br5 -0.04462 -0.00890 0.02143
Br6 0.00127 0.00287 -0.00226
Br7 0.00659 0.00276 0.00063
Br8 -0.00074 -0.00155 -0.00192
Br9 0.00037 -0.00407 0.00205
Br10 0.00026 0.00095 0.00061
Br11 0.00114 -0.00085 -0.00099
Br12 -0.00010 -0.00060 0.00004
Br13 -0.00114 -0.00276 0.00119
Br14 -0.00121 -0.00011 0.00327
Sn1 -0.00108 -0.00036 0.00197

Br5 moved by -0.01500 0.00001 0.00000
Li1 -0.00137 0.00121 0.00093
Li2 -0.00330 -0.00401 0.00055
Li3 -0.00014 -0.00017 -0.00148
Li4 -0.00041 0.00011 -0.00161
Fe1 0.00019 0.00167 -0.00238
Fe2 -0.01367 -0.00595 0.02218
Br1 0.00191 -0.00053 0.00126
Br2 -0.00414 -0.00496 0.00240
Br3 -0.01175 0.00200 0.00306
Br4 -0.00237 0.00290 0.00202
Br5 0.04483 0.00757 -0.02462
Br6 -0.00112 0.00456 -0.00322
Br7 -0.00454 0.00062 0.00110
Br8 -0.00131 -0.00190 0.00007
Br9 -0.00054 -0.00332 0.00343
Br10 -0.00071 0.00093 0.00177
Br11 0.00094 -0.00091 -0.00072
Br12 -0.00155 0.00022 0.00169
Br13 -0.00081 -0.00254 0.00182
Br14 -0.00120 0.00216 -0.00625
Sn1 0.00106 0.00036 -0.00199

Br5 moved by -0.00001 0.01500 -0.00001
Li1 -0.00295 0.00336 -0.00032
Li2 0.00302 0.00817 0.00249
Li3 -0.00012 -0.00006 -0.00120
Li4 0.00007 0.00064 -0.00169
Fe1 -0.00156 0.00242 -0.00278
Fe2 0.00634 0.00851 -0.01102
Br1 0.00161 0.00121 0.00891
Br2 0.00798 0.00931 -0.00716
Br3 -0.00076 -0.00031 0.00216
Br4 -0.00271 0.01066 0.00206
Br5 -0.00799 -0.04525 0.01204
Br6 -0.00144 0.00475 -0.00284
Br7 0.00179 0.00237 0.00194
Br8 -0.00093 -0.00157 -0.00112
Br9 -0.00007 -0.00328 0.00410
Br10 -0.00021 0.00068 0.00154
Br11 0.00095 -0.00086 -0.00094
Br12 -0.00061 -0.00029 0.00075
Br13 -0.00086 -0.00245 0.00159
Br14 -0.00295 0.00163 -0.00682
Sn1 0.00140 0.00035 -0.00170

Br5 moved by 0.00001 -0.01500 0.00001
Li1 0.00378 -0.00426 0.00269
Li2 -0.00333 -0.00873 -0.00070
Li3 0.00011 0.00002 -0.00085
Li4 -0.00071 0.00021 -0.00063
Fe1 -0.00045 -0.00054 -0.00001
Fe2 -0.00429 -0.01014 0.01370
Br1 0.00078 -0.00325 -0.00587
Br2 -0.00617 -0.00411 0.00424
Br3 0.00241 0.00066 -0.00392
Br4 0.00077 -0.00896 -0.00040
Br5 0.00851 0.04391 -0.01418
Br6 0.00155 0.00268 -0.00266
Br7 0.00028 0.00113 -0.00009
Br8 -0.00112 -0.00189 -0.00074
Br9 -0.00009 -0.00412 0.00137
Br10 -0.00023 0.00120 0.00083
Br11 0.00113 -0.00090 -0.00077
Br12 -0.00102 -0.00010 0.00099
Br13 -0.00110 -0.00285 0.00141
Br14 0.00058 0.00043 0.00387
Sn1 -0.00138 -0.00039 0.00171

Br5 moved by -0.00414 -0.00037 0.01441
Li1 0.00440 -0.00224 0.00622
Li2 -0.00181 -0.00268 0.00270
Li3 -0.00037 -0.00087 -0.00256
Li4 -0.00020 -0.00033 -0.00308
Fe1 -0.00113 -0.00037 -0.00313
Fe2 -0.02432 -0.01284 0.06251
Br1 0.00286 0.00612 0.01204
Br2 -0.00537 -0.00611 -0.00022
Br3 -0.00719 0.00270 0.00169
Br4 -0.00214 0.00268 0.00020
Br5 0.03600 0.01546 -0.09850
Br6 0.00111 0.00379 -0.00216
Br7 -0.00052 0.00462 0.00327
Br8 -0.00171 -0.00205 0.00160
Br9 -0.00042 -0.00102 0.00658
Br10 -0.00092 0.00129 0.00270
Br11 0.00039 -0.00054 0.00151
Br12 -0.00219 0.00066 0.00280
Br13 -0.00061 -0.00212 0.00234
Br14 0.00363 -0.00328 0.00728
Sn1 0.00049 -0.00288 -0.00378

Br5 moved by 0.00414 0.00037 -0.01441
Li1 -0.00368 0.00137 -0.00388
Li2 0.00177 0.00267 -0.00066
Li3 0.00037 0.00082 0.00048
Li4 -0.00044 0.00117 0.00074
Fe1 -0.00088 0.00224 0.00032
Fe2 0.02415 0.01007 -0.05513
Br1 -0.00044 -0.00795 -0.00883
Br2 0.00724 0.01127 -0.00282
Br3 0.00862 -0.00226 -0.00342
Br4 0.00002 -0.00087 0.00155
Br5 -0.03335 -0.01640 0.09130
Br6 -0.00095 0.00360 -0.00330
Br7 0.00265 -0.00116 -0.00144
Br8 -0.00031 -0.00137 -0.00351
Br9 0.00026 -0.00644 -0.00119
Br10 0.00047 0.00060 -0.00031
Br11 0.00169 -0.00121 -0.00320
Br12 0.00051 -0.00104 -0.00100
Br13 -0.00134 -0.00318 0.00067
Br14 -0.00587 0.00521 -0.01008
Sn1 -0.00049 0.00287 0.00371

Br6 moved by 0.01500 -0.00001 0.00000
Li1 0.00047 0.00015 0.00154
Li2 -0.00025 -0.00093 -0.00022
Li3 -0.00023 0.00069 0.00039
Li4 -0.00008 0.00012 -0.00171
Fe1 -0.00088 0.00081 -0.00179
Fe2 0.00072 -0.00090 0.00059
Br1 0.00120 -0.00071 0.00153
Br2 0.00151 0.00289 -0.00133
Br3 0.00092 0.00035 -0.00125
Br4 0.01358 -0.00258 -0.00229
Br5 0.00143 -0.00246 0.00021
Br6 -0.08335 0.03449 -0.02143
Br7 0.00115 -0.00176 0.00041
Br8 0.01440 -0.00055 0.00316
Br9 0.00570 -0.00028 0.00064
Br10 0.00023 0.00096 0.00097
Br11 0.00114 -0.00231 0.00261
Br12 -0.00077 -0.00015 0.00120
Br13 -0.00081 -0.00262 0.00154
Br14 -0.00116 0.00060 -0.00129
Sn1 0.04508 -0.02578 0.01654

Br6 moved by -0.01500 0.00001 0.00000
Li1 0.00016 -0.00101 0.00079
Li2 0.00032 0.00105 0.00232
Li3 0.00029 -0.00074 -0.00253
Li4 -0.00057 0.00072 -0.00060
Fe1 -0.00114 0.00107 -0.00102
Fe2 0.00131 -0.00098 0.00221
Br1 0.00118 -0.00133 0.00143
Br2 0.00043 0.00240 -0.00169
Br3 0.00072 0.00003 -0.00050
Br4 -0.01581 0.00451 0.00427
Br5 -0.00096 0.00053 -0.00254
Br6 0.08641 -0.02932 0.01734
Br7 0.00097 0.00524 0.00144
Br8 -0.01660 -0.00310 -0.00528
Br9 -0.00578 -0.00705 0.00479
Br10 -0.00068 0.00093 0.00142
Br11 0.00099 0.00055 -0.00431
Br12 -0.00087 -0.00023 0.00054
Br13 -0.00115 -0.00268 0.00147
Br14 -0.00121 0.00145 -0.00165
Sn1 -0.04801 0.02795 -0.01788

Br6 moved by -0.00001 0.01500 -0.00001
Li1 0.00073 -0.00018 0.00008
Li2 0.00101 0.00744 0.00227
Li3 0.00070 0.00237 -0.00463
Li4 -0.00013 0.00108 -0.00173
Fe1 -0.00071 0.00143 -0.00206
Fe2 0.00116 -0.00138 0.00098
Br1 0.00134 -0.00115 0.00165
Br2 0.00120 0.00383 0.00030
Br3 0.00101 0.00055 -0.00154
Br4 -0.00409 0.00016 0.00202
Br5 -0.00060 0.00007 -0.00129
Br6 0.03253 -0.05556 0.01249
Br7 -0.00281 0.01649 0.00251
Br8 0.00138 -0.00166 0.00252
Br9 0.00334 -0.00120 0.00040
Br10 -0.00059 0.00136 0.00390
Br11 -0.00083 -0.00052 -0.00574
Br12 -0.00106 -0.00005 0.00103
Br13 -0.00104 -0.00297 0.00165
Br14 -0.00103 0.00133 -0.00127
Sn1 -0.03150 0.02855 -0.01353

Br6 moved by 0.00001 -0.01500 0.00001
Li1 -0.00009 -0.00064 0.00224
Li2 -0.00079 -0.00692 -0.00002
Li3 -0.00070 -0.00246 0.00257
Li4 -0.00051 -0.00024 -0.00060
Fe1 -0.00130 0.00044 -0.00077
Fe2 0.00085 -0.00047 0.00182
Br1 0.00103 -0.00089 0.00130
Br2 0.00076 0.00147 -0.00329
Br3 0.00063 -0.00017 -0.00018
Br4 0.00196 0.00154 -0.00032
Br5 0.00109 -0.00200 -0.00105
Br6 -0.03132 0.06191 -0.01762
Br7 0.00471 -0.01270 -0.00068
Br8 -0.00338 -0.00175 -0.00435
Br9 -0.00343 -0.00616 0.00503
Br10 0.00015 0.00052 -0.00154
Br11 0.00291 -0.00126 0.00399
Br12 -0.00057 -0.00034 0.00072
Br13 -0.00092 -0.00233 0.00136
Br14 -0.00135 0.00070 -0.00169
Sn1 0.03027 -0.02825 0.01308

Br6 moved by -0.00414 -0.00037 0.01441
Li1 0.00029 -0.00132 0.00082
Li2 -0.00013 -0.00102 0.00275
Li3 -0.00066 -0.00146 0.00474
Li4 -0.00082 -0.00047 -0.00160
Fe1 -0.00045 0.00066 -0.00368
Fe2 -0.00002 -0.00240 0.00042
Br1 0.00148 -0.00065 0.00182
Br2 0.00149 0.00577 0.00118
Br3 -0.00012 -0.00038 0.00166
Br4 -0.00960 0.00494 0.00362
Br5 0.00038 -0.00064 -0.00086
Br6 0.00392 0.01076 -0.04022
Br7 0.00064 0.00315 -0.00106
Br8 -0.00068 -0.00040 -0.00106
Br9 -0.00372 -0.00689 0.00327
Br10 -0.00100 0.00222 0.00488
Br11 0.00559 -0.00543 0.00765
Br12 -0.00087 0.00000 0.00152
Br13 -0.00103 -0.00224 0.00214
Br14 -0.00094 0.00117 -0.00086
Sn1 0.00625 -0.00536 0.01285

Br6 moved by 0.00414 0.00037 -0.01441
Li1 0.00035 0.00047 0.00152
Li2 0.00015 0.00104 -0.00068
Li3 0.00092 0.00151 -0.00744
Li4 0.00017 0.00131 -0.00074
Fe1 -0.00156 0.00121 0.00085
Fe2 0.00203 0.00052 0.00240
Br1 0.00090 -0.00138 0.00114
Br2 0.00048 -0.00041 -0.00412
Br3 0.00173 0.00072 -0.00332
Br4 0.00738 -0.00312 -0.00189
Br5 0.00007 -0.00125 -0.00151
Br6 -0.00412 -0.00340 0.03526
Br7 0.00145 0.00025 0.00288
Br8 -0.00133 -0.00308 -0.00074
Br9 0.00361 -0.00045 0.00219
Br10 0.00055 -0.00038 -0.00257
Br11 -0.00360 0.00378 -0.00953
Br12 -0.00077 -0.00038 0.00023
Br13 -0.00092 -0.00306 0.00086
Br14 -0.00143 0.00086 -0.00210
Sn1 -0.00607 0.00523 -0.01267

Br7 moved by 0.01500 -0.00001 0.00000
Li1 0.00373 0.00146 -0.00250
Li2 0.00313 -0.00294 0.00305
Li3 -0.00035 -0.00105 -0.00092
Li4 -0.00033 0.00035 -0.00116
Fe1 -0.00085 0.00098 -0.00147
Fe2 0.00048 -0.00189 0.00133
Br1 0.00113 -0.00079 0.00141
Br2 0.00192 0.00211 0.00138
Br3 0.00095 0.00020 -0.00035
Br4 0.00383 0.00723 -0.00295
Br5 0.00580 -0.00015 -0.00116
Br6 0.00015 -0.00004 -0.00322
Br7 -0.04945 -0.02149 -0.00639
Br8 0.00001 -0.00252 0.00028
Br9 0.01535 -0.00139 0.00748
Br10 0.00006 0.00104 0.00054
Br11 0.00125 -0.00098 -0.00171
Br12 -0.00072 -0.00011 0.00088
Br13 -0.00097 -0.00237 0.00174
Br14 -0.00120 0.00087 -0.00162
Sn1 0.01609 0.02148 0.00537

Br7 moved by -0.01500 0.00001 0.00000
Li1 -0.00308 -0.00233 0.00497
Li2 -0.00269 0.00268 -0.00078
Li3 0.00035 0.00102 -0.00114
Li4 -0.00031 0.00049 -0.00117
Fe1 -0.00116 0.00089 -0.00134
Fe2 0.00152 0.00003 0.00148
Br1 0.00124 -0.00125 0.00155
Br2 0.00002 0.00319 -0.00440
Br3 0.00069 0.00018 -0.00140
Br4 -0.00595 -0.00557 0.00474
Br5 -0.00533 -0.00167 -0.00110
Br6 -0.00003 0.00750 -0.00224
Br7 0.05129 0.02605 0.00816
Br8 -0.00207 -0.00092 -0.00213
Br9 -0.01565 -0.00617 -0.00221
Br10 -0.00051 0.00085 0.00183
Br11 0.00084 -0.00075 0.00004
Br12 -0.00092 -0.00028 0.00086
Br13 -0.00099 -0.00293 0.00127
Br14 -0.00118 0.00116 -0.00134
Sn1 -0.01608 -0.02218 -0.00565

Br7 moved by -0.00001 0.01500 -0.00001
Li1 0.00301 0.00299 -0.00363
Li2 -0.00672 0.00739 -0.00122
Li3 0.00104 -0.00042 -0.00207
Li4 -0.00068 -0.00033 -0.00133
Fe1 -0.00042 0.00107 -0.00235
Fe2 0.00073 0.00008 -0.00082
Br1 0.00117 -0.00045 0.00169
Br2 0.00046 0.00196 -0.00344
Br3 0.00081 0.00062 0.00177
Br4 0.00506 0.00588 -0.00337
Br5 0.00130 -0.00034 0.00214
Br6 -0.00331 0.01815 -0.00186
Br7 -0.02191 -0.09289 -0.01024
Br8 -0.00185 0.00262 -0.00106
Br9 0.00118 -0.00361 0.00450
Br10 -0.00005 0.00110 0.00089
Br11 0.00185 0.00215 0.00411
Br12 -0.00076 -0.00022 0.00120
Br13 -0.00096 -0.00208 0.00194
Br14 -0.00116 0.00067 -0.00117
Sn1 0.02122 0.05567 0.01432

Br7 moved by 0.00001 -0.01500 0.00001
Li1 -0.00239 -0.00377 0.00597
Li2 0.00696 -0.00743 0.00336
Li3 -0.00105 0.00035 0.00002
Li4 0.00004 0.00118 -0.00099
Fe1 -0.00159 0.00081 -0.00047
Fe2 0.00129 -0.00192 0.00364
Br1 0.00121 -0.00159 0.00126
Br2 0.00147 0.00335 0.00040
Br3 0.00083 -0.00023 -0.00348
Br4 -0.00729 -0.00421 0.00521
Br5 -0.00083 -0.00158 -0.00451
Br6 0.00368 -0.01105 -0.00361
Br7 0.02571 0.10013 0.01338
Br8 -0.00025 -0.00597 -0.00082
Br9 -0.00134 -0.00370 0.00099
Br10 -0.00040 0.00078 0.00148
Br11 0.00024 -0.00391 -0.00590
Br12 -0.00088 -0.00017 0.00055
Br13 -0.00099 -0.00321 0.00106
Br14 -0.00122 0.00136 -0.00179
Sn1 -0.02320 -0.05922 -0.01576

Br7 moved by -0.00414 -0.00037 0.01441
Li1 -0.00342 -0.00279 0.00894
Li2 0.00098 -0.00054 0.00379
Li3 0.00073 -0.00109 -0.00098
Li4 -0.00100 -0.00097 -0.00168
Fe1 -0.00075 0.00006 -0.00348
Fe2 0.00015 -0.00275 -0.00081
Br1 0.00158 -0.00044 0.00219
Br2 0.00408 0.00150 0.00438
Br3 0.00059 0.00117 0.00142
Br4 -0.00651 -0.00593 0.00226
Br5 -0.00158 -0.00019 0.00107
Br6 -0.00036 0.00596 -0.00469
Br7 0.00868 -0.00065 -0.03946
Br8 -0.00013 -0.00173 -0.00125
Br9 -0.00028 -0.00106 0.00246
Br10 -0.00125 0.00074 0.00362
Br11 0.00143 0.00685 0.00820
Br12 -0.00107 0.00012 0.00138
Br13 -0.00099 -0.00212 0.00205
Br14 -0.00100 0.00137 -0.00077
Sn1 0.00013 0.00249 0.01136

Br7 moved by 0.00414 0.00037 -0.01441
Li1 0.00369 0.00183 -0.00582
Li2 -0.00100 0.00062 -0.00175
Li3 -0.00073 0.00104 -0.00110
Li4 0.00035 0.00182 -0.00065
Fe1 -0.00126 0.00182 0.00066
Fe2 0.00186 0.00087 0.00361
Br1 0.00080 -0.00160 0.00076
Br2 -0.00205 0.00375 -0.00727
Br3 0.00106 -0.00076 -0.00313
Br4 0.00436 0.00760 -0.00054
Br5 0.00199 -0.00169 -0.00342
Br6 0.00050 0.00154 -0.00077
Br7 -0.00630 0.00420 0.04046
Br8 -0.00192 -0.00173 -0.00058
Br9 0.00022 -0.00635 0.00304
Br10 0.00082 0.00117 -0.00130
Br11 0.00064 -0.00877 -0.01011
Br12 -0.00057 -0.00051 0.00037
Br13 -0.00096 -0.00318 0.00096
Br14 -0.00138 0.00067 -0.00218
Sn1 -0.00011 -0.00236 -0.01125

Sn1 moved by 0.01500 -0.00001 0.00000
Li1 -0.00324 -0.00417 0.00335
Li2 0.01419 0.00350 -0.00117
Li3 0.01418 0.00339 -0.00336
Li4 -0.00388 -0.00331 0.00103
Fe1 -0.00035 0.00136 -0.00018
Fe2 0.00167 -0.00051 0.00263
Br1 0.00127 -0.00059 0.00194
Br2 0.00010 0.00189 -0.00281
Br3 0.00077 0.00013 -0.00221
Br4 0.01456 0.00634 -0.02002
Br5 -0.00084 0.00044 -0.00096
Br6 0.04814 -0.02823 0.01691
Br7 0.01710 0.02417 0.00632
Br8 0.01507 0.02017 0.00430
Br9 0.04494 -0.03352 0.02108
Br10 -0.00129 0.00234 0.00144
Br11 0.01662 0.00464 -0.02223
Br12 -0.00087 -0.00026 -0.00045
Br13 -0.00185 -0.00340 0.00022
Br14 -0.00110 0.00145 -0.00102
Sn1 -0.17519 0.00418 -0.00483

Sn1 moved by -0.00001 0.01500 -0.00001
Li1 -0.00323 -0.00271 0.00942
Li2 0.00374 -0.00941 0.00702
Li3 0.00368 -0.00940 0.00494
Li4 -0.00385 -0.00184 0.00703
Fe1 -0.00117 -0.00012 0.00158
Fe2 0.00084 -0.00199 0.00442
Br1 0.00110 -0.00059 0.00093
Br2 -0.00025 0.00385 -0.00343
Br3 0.00089 0.00023 -0.00251
Br4 0.00359 0.01146 -0.00716
Br5 -0.00013 -0.00057 -0.00429
Br6 -0.02628 0.03198 -0.01505
Br7 0.02383 0.06098 0.01186
Br8 0.01990 0.05390 0.00867
Br9 -0.02747 0.02482 -0.00997
Br10 -0.00059 0.00131 -0.00187
Br11 0.00550 0.00955 -0.00846
Br12 -0.00075 -0.00015 -0.00075
Br13 -0.00219 -0.00147 -0.00040
Br14 -0.00128 0.00145 -0.00202
Sn1 0.00413 -0.17128 0.00003

Sn1 moved by -0.00414 -0.00037 0.01441
Li1 0.00364 0.00886 0.00637
Li2 -0.00655 0.00504 -0.00345
Li3 -0.00644 0.00497 -0.00544
Li4 0.00296 0.00961 0.00400
Fe1 0.00016 0.00475 0.00666
Fe2 0.00217 0.00288 0.00947
Br1 -0.00009 -0.00248 -0.00130
Br2 0.00063 -0.00084 -0.00430
Br3 0.00124 -0.00055 -0.00314
Br4 -0.02766 -0.01330 0.06791
Br5 0.00244 -0.00298 -0.00442
Br6 0.00425 -0.00111 0.00939
Br7 0.00129 0.00848 0.01230
Br8 -0.00064 0.00535 0.01065
Br9 0.00445 -0.00878 0.01511
Br10 0.00197 -0.00108 -0.00205
Br11 -0.02329 -0.01432 0.06110
Br12 -0.00039 -0.00094 -0.00139
Br13 -0.00131 -0.00612 -0.00129
Br14 -0.00246 -0.00046 -0.00427
Sn1 0.04363 0.00304 -0.17191
```

### The modes' shifts

Each relaxed mode's eigenvector was applied to the two cells' dynamical matrices, which gives its frequency in each to first order and keeps the modes paired. The bulk modulus from the two cells is 0.4058/0.02400 = 16.9 GPa. For the highest mode the slope is (294.43 − 289.19)/0.4058 = 12.91 cm⁻¹ per GPa, and its Grüneisen parameter, the modulus times the slope over the frequency, is 16.9 × 12.91/291.8 = 0.75. An error bar is half the difference between the slopes from squeezing and from stretching, so it holds both the noise and the curvature.

| cm⁻¹ | Symmetry | Squeezed | Stretched | Slope (cm⁻¹ per GPa) | Grüneisen parameter | Kinetic energy and motion |
| --- | --- | --- | --- | --- | --- | --- |
| 40.23 | Au | 41.55 | 38.99 | 6.31 ± 0.03 | 2.65 | Br 76% |
| 40.36 | Ag | 41.81 | 39.01 | 6.91 ± 0.02 | 2.90 | Br 93% |
| 45.44 | Au | 46.28 | 44.64 | 4.05 ± 0.04 | 1.51 | Br 76% |
| 59.58 | Ag | 60.71 | 58.49 | 5.45 ± 0.09 | 1.55 | Br 96% |
| 60.08 | Au | 61.43 | 58.78 | 6.51 ± 0.10 | 1.83 | Br 75%, Sn 17% |
| 68.19 | Au | 69.22 | 67.21 | 4.96 ± 0.08 | 1.23 | Br 93% |
| 70.49 | Ag | 71.57 | 69.47 | 5.17 ± 0.03 | 1.24 | Br 95% |
| 73.07 | Ag | 74.53 | 71.67 | 7.04 ± 0.10 | 1.63 | Br 93% |
| 74.58 | Ag | 76.24 | 72.99 | 7.99 ± 0.11 | 1.81 | Br 100% |
| 75.81 | Ag | 77.01 | 74.67 | 5.76 ± 0.09 | 1.29 | Br 99% |
| 77.14 | Au | 78.05 | 76.30 | 4.32 ± 0.01 | 0.95 | Br 92% |
| 78.97 | Au | 80.16 | 77.84 | 5.72 ± 0.08 | 1.23 | Br 98% |
| 84.04 | Ag | 84.76 | 83.38 | 3.39 ± 0.03 | 0.68 | Br 71%, Fe 28% |
| 84.65 | Ag | 85.40 | 83.93 | 3.62 ± 0.03 | 0.72 | Br 85% |
| 86.28 | Au | 87.29 | 85.34 | 4.79 ± 0.01 | 0.94 | Br 84% |
| 89.39 | Au | 90.19 | 88.61 | 3.90 ± 0.08 | 0.74 | Br 97% |
| 91.46 | Ag | 92.48 | 90.48 | 4.91 ± 0.06 | 0.91 | Br 94% |
| 92.12 | Au | 93.03 | 91.27 | 4.36 ± 0.04 | 0.80 | Br 97% |
| 100.72 | Ag | 101.42 | 100.07 | 3.32 ± 0.03 | 0.56 | Br 98% |
| 103.93 | Au | 104.70 | 103.21 | 3.67 ± 0.04 | 0.60 | Br 79% |
| 108.85 | Au | 109.50 | 108.22 | 3.17 ± 0.04 | 0.49 | Br 85% |
| 109.53 | Ag | 110.37 | 108.72 | 4.05 ± 0.10 | 0.63 | Br 88% |
| 110.23 | Au | 110.91 | 109.57 | 3.30 ± 0.04 | 0.51 | Br 75% |
| 110.35 | Ag | 111.28 | 109.47 | 4.48 ± 0.05 | 0.69 | Br 97% |
| 114.38 | Au | 115.10 | 113.68 | 3.49 ± 0.09 | 0.52 | Br 81% |
| 115.54 | Ag | 116.45 | 114.64 | 4.47 ± 0.11 | 0.65 | Br 96% |
| 117.30 | Au | 118.05 | 116.58 | 3.62 ± 0.06 | 0.52 | Br 94% |
| 118.42 | Au | 119.36 | 117.52 | 4.53 ± 0.07 | 0.65 | Br 96% |
| 119.49 | Ag | 120.51 | 118.51 | 4.93 ± 0.06 | 0.70 | Br 99% |
| 121.25 | Au | 122.29 | 120.28 | 4.96 ± 0.03 | 0.69 | Br 88% |
| 122.32 | Ag | 123.27 | 121.41 | 4.58 ± 0.08 | 0.63 | Br 96% |
| 126.40 | Ag | 126.80 | 126.03 | 1.88 ± 0.03 | 0.25 | Br 74%, Fe 25% |
| 128.26 | Ag | 129.52 | 127.08 | 6.00 ± 0.05 | 0.79 | Br 97% |
| 132.17 | Au | 133.32 | 131.06 | 5.58 ± 0.11 | 0.71 | Br 96% |
| 142.83 | Ag | 144.30 | 141.41 | 7.14 ± 0.16 | 0.84 | Br 94%; stretches Sn–Br |
| 148.26 | Ag | 149.41 | 147.15 | 5.56 ± 0.11 | 0.63 | Br 97%; stretches Sn–Br |
| 164.29 | Ag | 165.31 | 163.32 | 4.92 ± 0.07 | 0.51 | Br 97% |
| 165.50 | Au | 166.43 | 164.59 | 4.51 ± 0.15 | 0.46 | Br 90%; stretches Fe–Br |
| 180.42 | Ag | 181.21 | 179.65 | 3.85 ± 0.10 | 0.36 | Br 100%; stretches Sn–Br |
| 181.99 | Au | 183.80 | 180.19 | 8.91 ± 0.30 | 0.83 | Fe 46%, Br 37%, Li 16%; stretches Fe–Br |
| 185.02 | Ag | 187.20 | 182.87 | 10.67 ± 0.34 | 0.98 | Fe 39%, Br 38%, Li 22%; stretches Fe–Br |
| 186.66 | Au | 189.15 | 184.21 | 12.18 ± 0.36 | 1.10 | Br 38%, Li 33%, Sn 20%; stretches Sn–Br |
| 195.12 | Au | 197.59 | 192.69 | 12.07 ± 0.36 | 1.05 | Li 40%, Br 38%, Sn 20%; stretches Sn–Br |
| 197.33 | Au | 198.95 | 195.72 | 7.96 ± 0.25 | 0.68 | Br 46%, Sn 26%, Li 16%; stretches Sn–Br |
| 200.00 | Ag | 204.09 | 195.95 | 20.05 ± 0.63 | 1.70 | Li 85% |
| 203.01 | Au | 205.03 | 201.03 | 9.84 ± 0.29 | 0.82 | Br 31%, Li 30%, Sn 21%; stretches Sn–Br and Fe–Br |
| 207.22 | Ag | 209.98 | 204.47 | 13.58 ± 0.47 | 1.11 | Li 49%, Fe 32%, Br 19%; stretches Fe–Br |
| 213.41 | Au | 215.58 | 211.25 | 10.66 ± 0.36 | 0.84 | Li 32%, Br 29%, Fe 25%; stretches Fe–Br and Sn–Br |
| 214.36 | Ag | 216.01 | 212.73 | 8.09 ± 0.28 | 0.64 | Fe 48%, Br 33%, Li 19%; stretches Fe–Br |
| 234.67 | Au | 237.73 | 231.63 | 15.01 ± 0.52 | 1.08 | Li 69% |
| 236.31 | Ag | 239.47 | 233.20 | 15.47 ± 0.47 | 1.11 | Li 74%, Fe 15% |
| 241.53 | Au | 243.87 | 239.22 | 11.44 ± 0.35 | 0.80 | Li 52%, Fe 25% |
| 258.21 | Ag | 260.74 | 255.71 | 12.40 ± 0.41 | 0.81 | Li 67%, Fe 21% |
| 259.33 | Au | 261.91 | 256.77 | 12.68 ± 0.42 | 0.83 | Li 55%, Fe 28%; stretches Fe–Br |
| 264.26 | Au | 267.75 | 260.78 | 17.16 ± 0.61 | 1.10 | Li 85% |
| 265.49 | Ag | 268.94 | 262.06 | 16.95 ± 0.57 | 1.08 | Li 79% |
| 280.05 | Ag | 282.87 | 277.23 | 13.89 ± 0.49 | 0.84 | Li 82% |
| 281.19 | Au | 283.46 | 278.95 | 11.12 ± 0.33 | 0.67 | Li 60%, Fe 21% |
| 288.42 | Ag | 291.46 | 285.39 | 14.96 ± 0.50 | 0.88 | Li 92% |
| 291.80 | Au | 294.43 | 289.19 | 12.91 ± 0.44 | 0.75 | Li 81% |

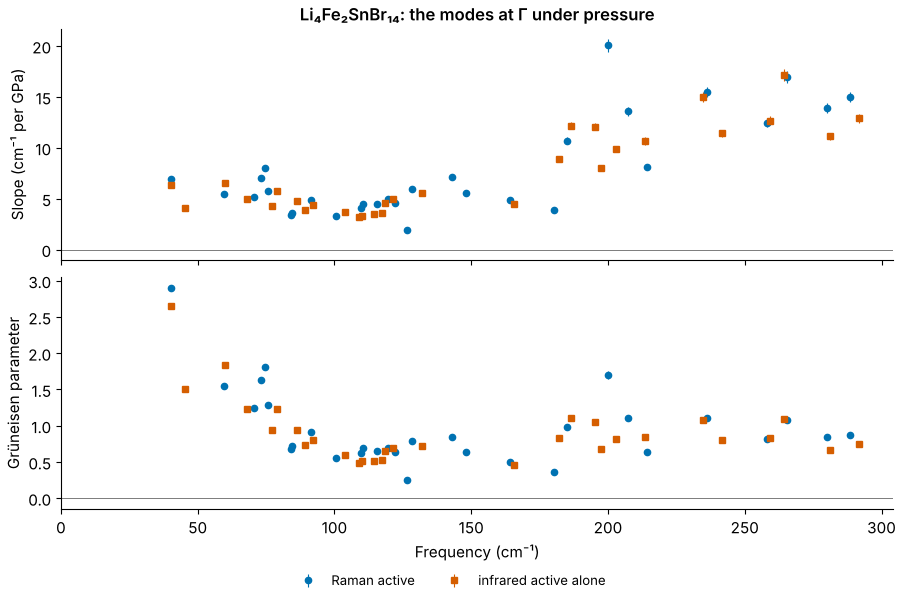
The slope with pressure (top) and the Grüneisen parameter (bottom) of each mode at Γ of polymorph F1 of Li4Fe2SnBr14. An error bar is half the difference between the slopes from squeezing and from stretching.

The error bars are numerical, and rounded up. They leave out the functional's own error, which is usually the larger, and all effects of temperature.


```
Our DFT code, r²SCAN+rVV10+U with spin, the forces in the squeezed cell: 21 atoms (P-1 at rest), 5×4×3 k-points, 500 eV, 124 s (median of 47 runs) on 16 CPU threads (Intel(R) Xeon(R) Processor @ 2.30GHz)
Our DFT code, r²SCAN+rVV10+U with spin, the forces in the squeezed cell: 21 atoms (P-1 at rest), 5×4×3 k-points, 500 eV, 126 s (median of 15 runs) on 16 CPU threads (Intel(R) Xeon(R) Processor)
Our DFT code, r²SCAN+rVV10+U with spin, the forces in the squeezed cell: 21 atoms (P-1 at rest), 5×4×3 k-points, 500 eV, 4.1 min (median of 2 runs) on 16 CPU threads (Intel(R) Xeon(R) Processor @ 2.50GHz)
Our DFT code, r²SCAN+rVV10+U with spin, the forces in the stretched cell: 21 atoms (P-1 at rest), 5×4×3 k-points, 500 eV, 128 s (median of 47 runs) on 16 CPU threads (Intel(R) Xeon(R) Processor @ 2.30GHz)
Our DFT code, r²SCAN+rVV10+U with spin, the forces in the stretched cell: 21 atoms (P-1 at rest), 5×4×3 k-points, 500 eV, 137 s (median of 15 runs) on 16 CPU threads (Intel(R) Xeon(R) Processor)
Our DFT code, r²SCAN+rVV10+U with spin, the forces in the stretched cell: 21 atoms (P-1 at rest), 5×4×3 k-points, 500 eV, 4.1 min (median of 2 runs) on 16 CPU threads (Intel(R) Xeon(R) Processor @ 2.50GHz)
```

## Thermal expansion and heat capacity of polymorph F1

The phonons here are calculated in the learned interatomic potential that was used for the structure search.

A harmonic crystal doesn't expand. A real one does because its frequencies change with strain, so that straining it can lower the phonons' free energy at the cost of some elastic energy. Two routes are taken. The first expands to first order about the static structure, which gives every direction. The second finds the least of the free energy over several volumes, which also gives the bulk modulus against temperature, but it keeps the static shape of the cell at each volume. Neither includes the change of frequency that the phonons' own amplitudes bring.

Polymorph F1's values are those of ordering F1-1 (P-1, 21 atoms) alone. It stands for 100% of the weight at 300 K, which is its own and that of any other orderings that weren't calculated and are assigned to it. It is periodic, so disorder among the sites isn't included.

### Polymorph F1

The ordering (P-1, 21 atoms) was taken from DFT and relaxed again in the learned potential, since phonons need a structure at rest in the forces that are used. Its volume went from 25.703 to 25.222 Å³ per atom, a change of −1.9%, and the furthest that an atom moved within the cell was 0.019 Å. The conventional cell is then a = 6.486, b = 7.238 and c = 11.742 Å, with α = 88.7°, β = 74.0° and γ = 90.0°.

The force constants come from moving each of the 21 atoms of the primitive cell by ±0.02 Å along three axes, in a supercell of 210 atoms whose shortest repeat is 18.4 Å. On a mesh of 12×10×6 wave vectors, which avoids Γ, the frequencies reach 9.64 THz and average 4.30 THz. The lowest is 0.14 THz, so none is imaginary.

The mesh's modes are spread as follows, per atom of the crystal. Each mode is divided among the elements by their shares of its kinetic energy.

| Frequency (THz) | All | Li | Fe | Br | Sn |
| --- | --- | --- | --- | --- | --- |
| 0.00 to 0.32 | 0.0020 | 0.0000 | 0.0002 | 0.0016 | 0.0002 |
| 0.32 to 0.64 | 0.0167 | 0.0003 | 0.0014 | 0.0135 | 0.0015 |
| 0.64 to 0.96 | 0.0427 | 0.0008 | 0.0036 | 0.0345 | 0.0038 |
| 0.96 to 1.29 | 0.0983 | 0.0017 | 0.0076 | 0.0793 | 0.0096 |
| 1.29 to 1.61 | 0.1173 | 0.0020 | 0.0100 | 0.0942 | 0.0112 |
| 1.61 to 1.93 | 0.1656 | 0.0031 | 0.0119 | 0.1415 | 0.0092 |
| 1.93 to 2.25 | 0.1603 | 0.0028 | 0.0089 | 0.1441 | 0.0045 |
| 2.25 to 2.57 | 0.2181 | 0.0036 | 0.0161 | 0.1961 | 0.0024 |
| 2.57 to 2.89 | 0.2032 | 0.0029 | 0.0080 | 0.1904 | 0.0019 |
| 2.89 to 3.21 | 0.1587 | 0.0026 | 0.0115 | 0.1406 | 0.0040 |
| 3.21 to 3.54 | 0.2111 | 0.0035 | 0.0090 | 0.1824 | 0.0162 |
| 3.54 to 3.86 | 0.2803 | 0.0031 | 0.0125 | 0.2563 | 0.0083 |
| 3.86 to 4.18 | 0.0876 | 0.0010 | 0.0067 | 0.0797 | 0.0002 |
| 4.18 to 4.50 | 0.0315 | 0.0018 | 0.0002 | 0.0294 | 0.0000 |
| 4.50 to 4.82 | 0.0996 | 0.0066 | 0.0080 | 0.0849 | 0.0001 |
| 4.82 to 5.14 | 0.0594 | 0.0024 | 0.0074 | 0.0495 | 0.0000 |
| 5.14 to 5.47 | 0.0624 | 0.0133 | 0.0167 | 0.0322 | 0.0003 |
| 5.47 to 5.79 | 0.1418 | 0.0276 | 0.0233 | 0.0897 | 0.0012 |
| 5.79 to 6.11 | 0.1104 | 0.0449 | 0.0161 | 0.0374 | 0.0120 |
| 6.11 to 6.43 | 0.1183 | 0.0450 | 0.0139 | 0.0385 | 0.0209 |
| 6.43 to 6.75 | 0.0847 | 0.0332 | 0.0174 | 0.0236 | 0.0104 |
| 6.75 to 7.07 | 0.0463 | 0.0228 | 0.0089 | 0.0107 | 0.0039 |
| 7.07 to 7.39 | 0.0811 | 0.0574 | 0.0100 | 0.0106 | 0.0030 |
| 7.39 to 7.72 | 0.0515 | 0.0352 | 0.0076 | 0.0065 | 0.0021 |
| 7.72 to 8.04 | 0.0519 | 0.0350 | 0.0093 | 0.0058 | 0.0017 |
| 8.04 to 8.36 | 0.0870 | 0.0568 | 0.0178 | 0.0097 | 0.0028 |
| 8.36 to 8.68 | 0.0821 | 0.0575 | 0.0125 | 0.0082 | 0.0040 |
| 8.68 to 9.00 | 0.0632 | 0.0476 | 0.0066 | 0.0052 | 0.0038 |
| 9.00 to 9.32 | 0.0396 | 0.0324 | 0.0017 | 0.0025 | 0.0030 |
| 9.32 to 9.64 | 0.0274 | 0.0243 | 0.0010 | 0.0014 | 0.0007 |

#### Heat capacity and entropy

With x = hν/kT, a mode adds k·x²eˣ/(eˣ − 1)² to the heat capacity, k[x/(eˣ − 1) − ln(1 − e⁻ˣ)] to the entropy, and hν/2 + kT ln(1 − e⁻ˣ) to the free energy. These are averaged over the mesh, and given per atom. The mean square frequency is 23.82 THz², which corresponds to a Debye temperature of (h/k)·√(5⟨ν²⟩/3) = 302 K.

| T (K) | Free energy (meV) | Energy (meV) | Entropy (k) | Cv (k) | Cv (J/(g K)) |
| --- | --- | --- | --- | --- | --- |
| 0 | 26.69 | 26.69 | 0.0000 | 0.0000 | 0.0000 |
| 30 | 26.48 | 27.19 | 0.2749 | 0.5829 | 0.0739 |
| 40 | 26.16 | 27.83 | 0.4863 | 0.8981 | 0.1139 |
| 50 | 25.64 | 28.73 | 0.7178 | 1.1814 | 0.1498 |
| 75 | 23.45 | 31.91 | 1.3083 | 1.7331 | 0.2198 |
| 100 | 20.03 | 36.07 | 1.8610 | 2.1016 | 0.2665 |
| 125 | 15.48 | 40.87 | 2.3579 | 2.3444 | 0.2973 |
| 150 | 9.91 | 46.11 | 2.8007 | 2.5069 | 0.3179 |
| 200 | −3.83 | 57.37 | 3.5511 | 2.6974 | 0.3421 |
| 250 | −20.50 | 69.23 | 4.1649 | 2.7978 | 0.3548 |
| 300 | −39.58 | 81.42 | 4.6806 | 2.8561 | 0.3622 |
| 350 | −60.73 | 93.81 | 5.1238 | 2.8927 | 0.3668 |
| 400 | −83.66 | 106.33 | 5.5118 | 2.9170 | 0.3699 |
| 450 | −108.16 | 118.94 | 5.8564 | 2.9340 | 0.3721 |
| 500 | −134.07 | 131.61 | 6.1662 | 2.9463 | 0.3736 |
| 600 | −189.60 | 157.07 | 6.7049 | 2.9625 | 0.3757 |
| 700 | −249.40 | 182.65 | 7.1624 | 2.9723 | 0.3769 |
| 800 | −312.87 | 208.29 | 7.5597 | 2.9787 | 0.3778 |
| 900 | −379.56 | 233.98 | 7.9109 | 2.9832 | 0.3783 |
| 1000 | −449.10 | 259.70 | 8.2253 | 2.9864 | 0.3787 |

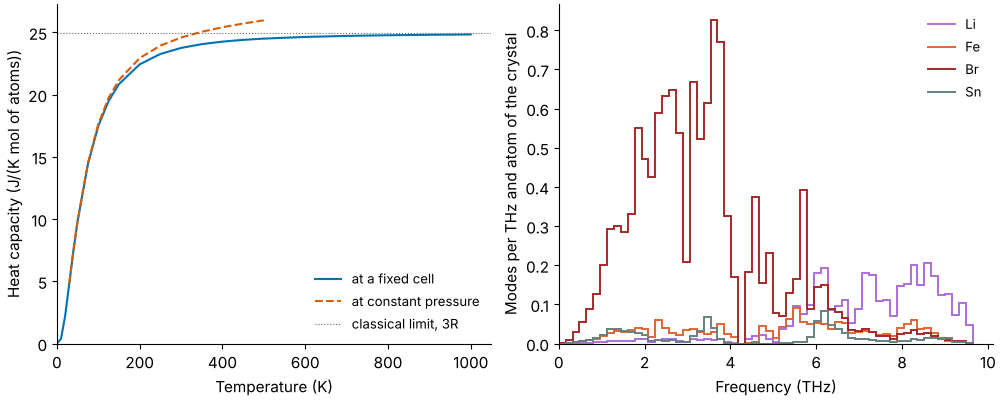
The lattice's heat capacity in F1 (left), and the density of the phonons from which it comes, divided among the elements by their shares of each mode's kinetic energy (right). The curve at constant pressure ends before the strain from warming passes 1.7% in the mean or 3% in one direction.

#### Stiffness

The cell was strained by ±0.6% in each of the six Voigt directions, with shears as engineering strains, and its atoms were relaxed each time. x, y and z are the Cartesian axes in which the conventional cell's unit vectors are a = (1.000, 0.000, 0.000), b = (−0.001, −1.000, 0.000), c = (0.276, −0.023, −0.961). Stresses are in GPa, and positive in tension.

| Strain | xx | yy | zz | yz | xz | xy | Energy (meV/atom) | Largest shift (Å) |
| --- | --- | --- | --- | --- | --- | --- | --- | --- |
| +xx | 0.317 | 0.051 | 0.074 | −0.022 | 0.003 | 0.005 | 0.151 | 0.008 |
| −xx | −0.333 | −0.054 | −0.078 | 0.023 | −0.004 | −0.006 | 0.156 | 0.008 |
| +yy | 0.051 | 0.129 | 0.079 | −0.008 | 0.004 | −0.001 | 0.062 | 0.012 |
| −yy | −0.055 | −0.143 | −0.082 | 0.006 | −0.004 | 0.003 | 0.067 | 0.012 |
| +zz | 0.074 | 0.078 | 0.193 | −0.053 | −0.005 | 0.000 | 0.092 | 0.013 |
| −zz | −0.077 | −0.083 | −0.204 | 0.053 | 0.007 | 0.001 | 0.096 | 0.013 |
| +yz | −0.023 | −0.007 | −0.055 | 0.078 | −0.001 | 0.003 | 0.037 | 0.007 |
| −yz | 0.022 | 0.006 | 0.051 | −0.078 | 0.001 | −0.003 | 0.037 | 0.007 |
| +xz | 0.002 | 0.003 | −0.007 | −0.001 | 0.091 | −0.034 | 0.043 | 0.007 |
| −xz | −0.005 | −0.004 | 0.005 | 0.002 | −0.091 | 0.033 | 0.043 | 0.006 |
| +xy | 0.005 | −0.003 | −0.002 | 0.003 | −0.034 | 0.057 | 0.027 | 0.008 |
| −xy | −0.007 | 0.001 | 0.000 | −0.004 | 0.033 | −0.058 | 0.028 | 0.008 |

Each column of the stiffness is the difference between two such stresses over 0.012. So C₁₁ = (0.317 − (−0.333))/0.012 = 54.1 GPa. Making the matrix symmetric and giving it the relaxed structure's symmetry changes no entry by more than 0.1 GPa.

| C (GPa) | xx | yy | zz | yz | xz | xy |
| --- | --- | --- | --- | --- | --- | --- |
| xx | 54.1 | 8.8 | 12.6 | −3.8 | 0.6 | 1.0 |
| yy | 8.8 | 22.7 | 13.4 | −1.2 | 0.6 | −0.4 |
| zz | 12.6 | 13.4 | 33.1 | −8.8 | −1.0 | −0.2 |
| yz | −3.8 | −1.2 | −8.8 | 13.0 | −0.2 | 0.5 |
| xz | 0.6 | 0.6 | −1.0 | −0.2 | 15.2 | −5.6 |
| xy | 1.0 | −0.4 | −0.2 | 0.5 | −5.6 | 9.6 |

Its least eigenvalue is 6.0 GPa, so it resists every strain. Its inverse is the compliance S, and one over the sum of S's upper left nine entries is the static bulk modulus under even pressure, 16.9 GPa.

#### Grüneisen parameters

The force constants were calculated again in each of the twelve strained cells. A mode with eigenvector e and angular frequency ω then has γᵢ = −⟨e|∂D/∂εᵢ|e⟩/(2ω²) = −∂ln ω/∂εᵢ, where D is the dynamical matrix, and its volume parameter is the mean of γ along x, y and z. The optical modes at Γ are these. Modes within 0.005 THz share their mean. No separate long-range electric term is added to the phonons, so the splitting of longitudinal from transverse optical modes is missing at Γ and rough near it.

| Mode | THz | Mostly | γ xx | γ yy | γ zz | γ volume |
| --- | --- | --- | --- | --- | --- | --- |
| 4 | 1.19 | Br 75% | 1.05 | 1.78 | 4.44 | 2.43 |
| 5 | 1.21 | Br 91% | 1.28 | 1.99 | 4.47 | 2.58 |
| 6 | 1.37 | Br 75% | 2.79 | 1.36 | 1.62 | 1.92 |
| 7 | 1.77 | Br 91% | 2.96 | 1.34 | 1.96 | 2.09 |
| 8 | 1.82 | Br 75% | 0.82 | 1.57 | 4.10 | 2.16 |
| 9 | 2.05 | Br 76% | 2.51 | 1.18 | 1.40 | 1.70 |
| 10 | 2.05 | Br 92% | 2.51 | 1.18 | 1.40 | 1.70 |
| 11 | 2.12 | Br 93% | 1.10 | 1.63 | 2.01 | 1.58 |
| 12 | 2.25 | Br 98% | 2.71 | 1.08 | 1.32 | 1.70 |
| 13 | 2.26 | Br 100% | 2.54 | 1.83 | 1.25 | 1.87 |
| 14 | 2.34 | Br 90% | 0.87 | 1.00 | 1.43 | 1.10 |
| 15 | 2.36 | Br 83% | 1.79 | 0.98 | 1.06 | 1.27 |
| 16 | 2.37 | Br 98% | 1.79 | 0.98 | 1.06 | 1.27 |
| 17 | 2.53 | Br 81% | 1.03 | 0.67 | 1.01 | 0.90 |
| 18 | 2.59 | Br 85% | 1.30 | 0.97 | 1.24 | 1.17 |
| 19 | 2.66 | Br 98% | 1.77 | 1.06 | 1.39 | 1.41 |
| 20 | 2.73 | Br 97% | 1.82 | 0.50 | 0.76 | 1.03 |
| 21 | 2.82 | Br 96% | 1.38 | 0.73 | 0.36 | 0.82 |
| 22 | 2.91 | Br 67% | 1.43 | 0.71 | 1.20 | 1.11 |
| 23 | 3.04 | Br 96% | 1.00 | 0.38 | 0.56 | 0.65 |
| 24 | 3.13 | Br 92% | 0.93 | 0.67 | 1.06 | 0.89 |
| 25 | 3.23 | Br 82% | 0.65 | 0.39 | 0.79 | 0.61 |
| 26 | 3.30 | Br 85% | 0.82 | 0.46 | 0.60 | 0.63 |
| 27 | 3.34 | Br 98% | 0.63 | 0.65 | 0.80 | 0.69 |
| 28 | 3.45 | Br 75% | 0.52 | 0.56 | 0.59 | 0.56 |
| 29 | 3.53 | Br 95% | 1.26 | 0.52 | 0.75 | 0.84 |
| 30 | 3.57 | Br 97% | 0.86 | 0.55 | 0.73 | 0.72 |
| 31 | 3.62 | Br 93% | 0.75 | 0.42 | 0.84 | 0.67 |
| 32 | 3.66 | Br 99% | 1.16 | 0.56 | 0.58 | 0.77 |
| 33 | 3.70 | Br 86% | 0.36 | 0.90 | 0.73 | 0.67 |
| 34 | 3.71 | Br 93% | 0.78 | 0.60 | 0.88 | 0.75 |
| 35 | 3.78 | Br 70% | −0.07 | 0.32 | 0.31 | 0.19 |
| 36 | 3.92 | Br 96% | 0.60 | 0.78 | 0.83 | 0.74 |
| 37 | 3.95 | Br 93% | 1.59 | 0.52 | 0.62 | 0.91 |
| 38 | 4.40 | Br 93% | 0.77 | 0.89 | 1.23 | 0.96 |
| 39 | 4.55 | Br 96% | 1.12 | 0.45 | 0.64 | 0.74 |
| 40 | 4.98 | Br 94% | 0.70 | 0.47 | 0.44 | 0.54 |
| 41 | 5.03 | Br 79% | 1.23 | 0.38 | 0.76 | 0.79 |
| 42 | 5.19 | Br 45% | 3.24 | 0.60 | 0.35 | 1.40 |
| 43 | 5.21 | Br 48% | 3.86 | 0.62 | 0.68 | 1.72 |
| 44 | 5.52 | Li 40% | 2.93 | 0.90 | 1.49 | 1.77 |
| 45 | 5.71 | Br 100% | 0.47 | 0.32 | 0.33 | 0.37 |
| 46 | 5.95 | Li 63% | 1.52 | 1.50 | 2.83 | 1.95 |
| 47 | 6.00 | Br 44% | 1.38 | 0.99 | 1.13 | 1.17 |
| 48 | 6.05 | Br 44% | 1.30 | 0.60 | 1.48 | 1.13 |
| 49 | 6.14 | Li 64% | 4.64 | 0.68 | 0.34 | 1.89 |
| 50 | 6.18 | Br 44% | 1.55 | 0.56 | 0.42 | 0.84 |
| 51 | 6.48 | Fe 40% | 0.32 | 0.67 | 1.37 | 0.79 |
| 52 | 6.49 | Br 36% | 0.47 | 0.81 | 1.64 | 0.98 |
| 53 | 7.15 | Li 76% | 1.33 | 1.12 | 2.18 | 1.55 |
| 54 | 7.25 | Li 61% | 2.75 | 0.62 | 0.65 | 1.34 |
| 55 | 7.34 | Li 59% | 1.83 | 0.71 | 1.19 | 1.24 |
| 56 | 7.89 | Li 56% | 0.50 | 0.82 | 1.73 | 1.02 |
| 57 | 7.97 | Li 67% | 3.06 | 0.37 | 0.07 | 1.17 |
| 58 | 8.07 | Li 81% | 0.25 | 1.19 | 2.72 | 1.39 |
| 59 | 8.12 | Li 77% | 0.47 | 0.98 | 2.20 | 1.22 |
| 60 | 8.60 | Li 80% | 2.52 | 0.53 | 0.66 | 1.24 |
| 61 | 8.62 | Li 56% | 1.18 | 0.47 | 1.10 | 0.92 |
| 62 | 8.85 | Li 90% | 0.37 | 1.00 | 2.03 | 1.13 |
| 63 | 8.97 | Li 80% | 2.56 | 0.42 | 0.38 | 1.12 |

Over the whole mesh, with the branches numbered by frequency at each wave vector:

| Branch | Range (THz) | Mean γ | Its standard deviation | Heat capacity at 300 K (k) | Mostly |
| --- | --- | --- | --- | --- | --- |
| 1 | 0.14 to 1.30 | 2.73 | 0.72 | 0.998 | Br 81% |
| 2 | 0.21 to 1.40 | 2.42 | 0.64 | 0.998 | Br 80% |
| 3 | 0.27 to 1.45 | 2.51 | 0.63 | 0.997 | Br 80% |
| 4 | 0.87 to 1.51 | 2.34 | 0.67 | 0.997 | Br 80% |
| 5 | 0.98 to 1.66 | 2.11 | 0.52 | 0.996 | Br 81% |
| 6 | 1.27 to 1.77 | 1.91 | 0.19 | 0.995 | Br 82% |
| 7 | 1.53 to 1.81 | 1.84 | 0.19 | 0.994 | Br 82% |
| 8 | 1.71 to 1.89 | 1.83 | 0.17 | 0.993 | Br 85% |
| 9 | 1.76 to 2.03 | 1.92 | 0.21 | 0.992 | Br 88% |
| 10 | 1.83 to 2.08 | 1.81 | 0.23 | 0.992 | Br 87% |
| 11 | 1.92 to 2.14 | 1.67 | 0.14 | 0.991 | Br 88% |
| 12 | 1.97 to 2.24 | 1.68 | 0.16 | 0.990 | Br 93% |
| 13 | 2.19 to 2.37 | 1.40 | 0.17 | 0.989 | Br 91% |
| 14 | 2.23 to 2.40 | 1.41 | 0.28 | 0.989 | Br 88% |
| 15 | 2.32 to 2.47 | 1.22 | 0.20 | 0.988 | Br 89% |
| 16 | 2.37 to 2.51 | 1.06 | 0.12 | 0.987 | Br 91% |
| 17 | 2.44 to 2.58 | 1.09 | 0.16 | 0.987 | Br 92% |
| 18 | 2.50 to 2.64 | 1.02 | 0.14 | 0.986 | Br 93% |
| 19 | 2.58 to 2.72 | 1.11 | 0.19 | 0.985 | Br 94% |
| 20 | 2.61 to 2.82 | 1.09 | 0.13 | 0.984 | Br 94% |
| 21 | 2.72 to 2.92 | 1.07 | 0.12 | 0.983 | Br 95% |
| 22 | 2.78 to 3.02 | 0.89 | 0.13 | 0.982 | Br 86% |
| 23 | 2.81 to 3.13 | 0.83 | 0.15 | 0.981 | Br 88% |
| 24 | 3.08 to 3.19 | 0.70 | 0.12 | 0.979 | Br 91% |
| 25 | 3.15 to 3.26 | 0.72 | 0.13 | 0.979 | Br 90% |
| 26 | 3.18 to 3.35 | 0.73 | 0.10 | 0.978 | Br 88% |
| 27 | 3.27 to 3.42 | 0.62 | 0.07 | 0.976 | Br 86% |
| 28 | 3.34 to 3.50 | 0.65 | 0.08 | 0.975 | Br 84% |
| 29 | 3.42 to 3.54 | 0.65 | 0.09 | 0.975 | Br 87% |
| 30 | 3.50 to 3.62 | 0.68 | 0.08 | 0.973 | Br 88% |
| 31 | 3.54 to 3.66 | 0.76 | 0.07 | 0.973 | Br 91% |
| 32 | 3.61 to 3.75 | 0.75 | 0.11 | 0.972 | Br 91% |
| 33 | 3.65 to 3.77 | 0.84 | 0.11 | 0.971 | Br 94% |
| 34 | 3.69 to 3.85 | 0.69 | 0.12 | 0.970 | Br 92% |
| 35 | 3.73 to 3.88 | 0.60 | 0.14 | 0.969 | Br 89% |
| 36 | 3.80 to 3.95 | 0.66 | 0.08 | 0.969 | Br 93% |
| 37 | 3.96 to 4.11 | 0.64 | 0.08 | 0.966 | Br 90% |
| 38 | 4.40 to 4.55 | 0.92 | 0.04 | 0.959 | Br 94% |
| 39 | 4.53 to 4.62 | 0.84 | 0.09 | 0.957 | Br 94% |
| 40 | 4.67 to 4.97 | 0.92 | 0.30 | 0.952 | Br 77% |
| 41 | 4.72 to 5.11 | 0.88 | 0.14 | 0.950 | Br 79% |
| 42 | 5.18 to 5.49 | 1.34 | 0.31 | 0.941 | Br 54% |
| 43 | 5.19 to 5.55 | 1.19 | 0.29 | 0.939 | Br 53% |
| 44 | 5.51 to 5.72 | 1.32 | 0.56 | 0.935 | Br 50% |
| 45 | 5.65 to 5.83 | 0.81 | 0.60 | 0.933 | Br 76% |
| 46 | 5.70 to 5.97 | 1.22 | 0.38 | 0.930 | Br 47% |
| 47 | 5.92 to 6.07 | 1.47 | 0.24 | 0.927 | Li 44% |
| 48 | 6.02 to 6.24 | 1.32 | 0.21 | 0.924 | Li 37% |
| 49 | 6.11 to 6.30 | 1.39 | 0.27 | 0.922 | Li 45% |
| 50 | 6.17 to 6.45 | 1.11 | 0.23 | 0.919 | Br 35% |
| 51 | 6.32 to 6.65 | 1.01 | 0.25 | 0.914 | Li 32% |
| 52 | 6.52 to 6.87 | 1.19 | 0.29 | 0.910 | Li 45% |
| 53 | 6.73 to 7.17 | 1.22 | 0.25 | 0.902 | Li 54% |
| 54 | 7.06 to 7.31 | 1.50 | 0.21 | 0.897 | Li 73% |
| 55 | 7.23 to 7.69 | 1.33 | 0.19 | 0.891 | Li 67% |
| 56 | 7.47 to 7.94 | 1.27 | 0.12 | 0.883 | Li 69% |
| 57 | 7.83 to 8.15 | 1.19 | 0.14 | 0.874 | Li 67% |
| 58 | 7.96 to 8.37 | 1.11 | 0.10 | 0.868 | Li 66% |
| 59 | 8.11 to 8.61 | 1.04 | 0.10 | 0.864 | Li 65% |
| 60 | 8.36 to 8.76 | 1.08 | 0.10 | 0.857 | Li 72% |
| 61 | 8.50 to 8.98 | 1.03 | 0.07 | 0.852 | Li 74% |
| 62 | 8.65 to 9.17 | 1.08 | 0.08 | 0.845 | Li 78% |
| 63 | 9.01 to 9.64 | 1.04 | 0.05 | 0.833 | Li 87% |

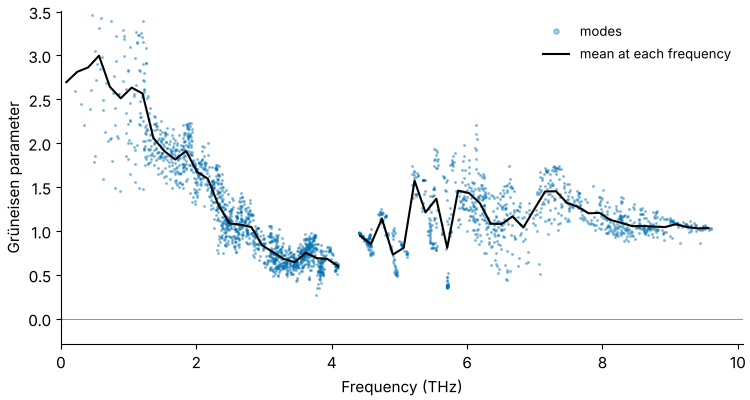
The volume Grüneisen parameters of 2,500 modes of F1 picked at random from the mesh, of which 14 lie outside the plot. A positive one softens as the crystal swells. Modes with a negative one hold 0.0% of the heat capacity at 300 K.

#### Expansion to first order

Warming at a fixed cell builds up a thermal pressure, positive in compression, whose slope with temperature is Σ c·γᵢ/V over the modes, where c is a mode's heat capacity. Letting the cell yield turns that into α = S·Σ c·γ/V. At 300 K, Cv = 2.8561 k per atom and V = 25.222 Å³ per atom, so Cv/V = 1.5635 MPa/K.

| Direction | γ, weighted by heat capacity | Thermal pressure's slope (MPa/K) | α (10⁻⁶/K) |
| --- | --- | --- | --- |
| xx | 1.469 | 2.297 | 29.23 |
| yy | 0.958 | 1.498 | 35.05 |
| zz | 1.229 | 1.921 | 33.48 |
| yz | −0.262 | −0.410 | 3.00 |
| xz | 0.004 | 0.006 | −1.38 |
| xy | −0.014 | −0.022 | −4.31 |

The first three add up to a volume coefficient of 97.8×10⁻⁶/K, and the shears are engineering strains. The tensor's principal values are 28.5, 32.6, 36.6×10⁻⁶/K. Zero-point motion alone swells the static cell by 0.89% in volume. The heat capacity at constant pressure adds T·V·α·C·α, which is 0.1002 k per atom at 300 K.

| T (K) | γ = αBV/Cv | α along a (10⁻⁶/K) | along b | along c | α volume | Volume over the static one (%) | Cp (J/(K mol of atoms)) |
| --- | --- | --- | --- | --- | --- | --- | --- |
| 30 | 1.662 | 6.09 | 15.23 | 10.28 | 31.48 | 0.932 | 4.854 |
| 40 | 1.444 | 9.19 | 19.20 | 13.89 | 42.13 | 0.969 | 7.486 |
| 50 | 1.323 | 11.95 | 22.16 | 16.83 | 50.75 | 1.016 | 9.856 |
| 75 | 1.182 | 17.48 | 27.01 | 22.30 | 66.56 | 1.164 | 14.500 |
| 100 | 1.126 | 21.28 | 29.83 | 25.97 | 76.87 | 1.344 | 17.637 |
| 125 | 1.098 | 23.82 | 31.58 | 28.42 | 83.62 | 1.545 | 19.738 |
| 150 | 1.082 | 25.53 | 32.71 | 30.06 | 88.12 | 1.760 | 21.174 |
| 200 | 1.066 | 27.55 | 34.00 | 32.00 | 93.38 | 2.216 | 22.929 |
| 250 | 1.058 | 28.61 | 34.67 | 33.02 | 96.16 | 2.690 | 23.931 |
| 300 | 1.054 | 29.23 | 35.05 | 33.61 | 97.76 | 3.175 | 24.580 |
| 350 | 1.051 | 29.62 | 35.29 | 33.99 | 98.77 | 3.667 | 25.046 |
| 400 | 1.049 | 29.88 | 35.45 | 34.23 | 99.44 | 4.162 | 25.407 |
| 450 | 1.048 | 30.06 | 35.56 | 34.41 | 99.91 | 4.661 | 25.706 |
| 500 | 1.047 | 30.19 | 35.64 | 34.53 | 100.25 | 5.161 | 25.965 |

Under 30 K the mesh is too coarse for the few modes that count. By 600 K the strain from warming has passed 1.7% in the mean or 3% in one direction, and a theory of first order gives no value.

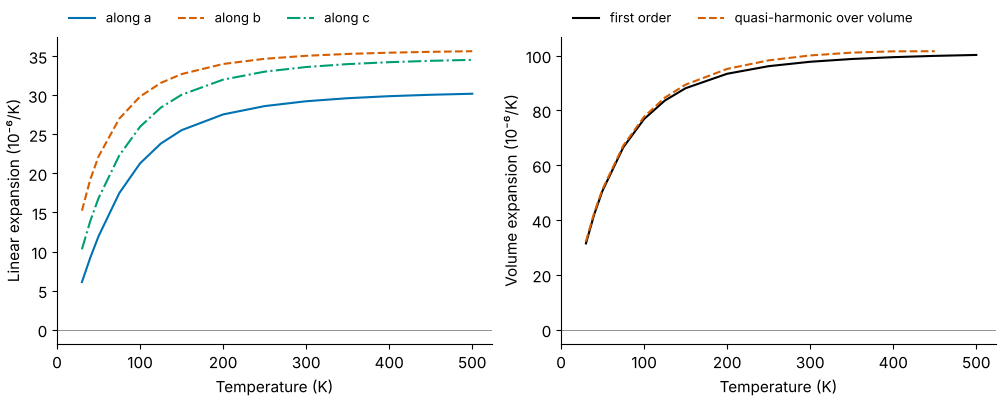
The coefficients of thermal expansion of F1, along the conventional cell's axes to first order (left) and of its volume (right). The first-order curves end before the strain from warming passes 1.7% in the mean or 3% in one direction. The quasi-harmonic curve ends where its least free energy leaves the volumes in the fit, or at 1,000 K.

#### The quasi-harmonic approximation over volume

At each of these volumes the cell's shape and the atoms were relaxed in the static potential, and the phonons were calculated again. Energies are in meV per atom, the static one being measured from the static minimum.

| Change (%) | Volume (Å³/atom) | Static energy | Static pressure (GPa) | Lowest mode (THz) | Mean (THz) | Phonons' free energy at 0 K | 300 K | 600 K | 900 K | In the fit |
| --- | --- | --- | --- | --- | --- | --- | --- | --- | --- | --- |
| −3.5 | 24.339 | 1.84 | 0.708 | 0.16 | 4.449 | 27.60 | −36.48 | −183.59 | −370.60 | yes |
| −2.0 | 24.717 | 0.57 | 0.374 | 0.15 | 4.383 | 27.19 | −37.85 | −186.24 | −374.55 | yes |
| −1.0 | 24.969 | 0.14 | 0.178 | 0.15 | 4.342 | 26.94 | −38.73 | −187.94 | −377.09 | yes |
| 0.0 | 25.222 | 0.00 | 0.000 | 0.14 | 4.303 | 26.69 | −39.58 | −189.60 | −379.56 | yes |
| 1.0 | 25.474 | 0.13 | −0.160 | 0.13 | 4.266 | 26.46 | −40.41 | −191.21 | −381.96 | yes |
| 2.0 | 25.726 | 0.49 | −0.302 | 0.13 | 4.231 | 26.25 | −41.19 | −192.73 | −384.23 | yes |
| 3.5 | 26.104 | 1.43 | −0.484 | 0.12 | 4.184 | 25.96 | −42.30 | −194.88 | −387.43 | yes |
| 5.0 | 26.483 | 2.75 | −0.633 | 0.11 | 4.144 | 25.71 | −43.29 | −196.82 | −390.34 | yes |
| 7.0 | 26.987 | 4.99 | −0.782 | 0.01 | 4.100 | 25.43 | −44.43 | −199.04 | −393.64 | no |
| 9.5 | 27.618 | 8.33 | −0.899 | 0.22i | 4.060 | 25.19 | −45.54 | −201.19 | −396.82 | no |

Modes that are imaginary or under 0.1 THz are left out of the sums, and take their entropy with them. So the fit uses the longest run of volumes round the static one in which a real lowest mode keeps a third of its frequency, the share that is left out changes by under 0.05%, the cell relaxed, and the results lie on smooth curves.

The static energy is fitted by a third-order Birch–Murnaghan curve, which gives the calculated pressures within 0.01 GPa, and the phonons' free energy by a parabola, which misses it at 300 K by at most 0.014 meV per atom. Their sum F is least at the equilibrium volume. There B = V·∂²F/∂V², α = (∂s/∂V)/B with s the entropy, and Cp = Cv + T·V·B·α².

| T (K) | Volume (Å³/atom) | B (GPa) | α volume (10⁻⁶/K) | The same to first order | Cp (J/(K mol of atoms)) |
| --- | --- | --- | --- | --- | --- |
| 0 | 25.4430 | 16.3 | 0.0 | 0.0 | 0.000 |
| 50 | 25.4746 | 16.1 | 51.3 | 50.8 | 9.952 |
| 75 | 25.5127 | 15.9 | 67.2 | 66.6 | 14.601 |
| 100 | 25.5593 | 15.7 | 77.7 | 76.9 | 17.728 |
| 125 | 25.6113 | 15.5 | 84.7 | 83.6 | 19.809 |
| 150 | 25.6670 | 15.3 | 89.4 | 88.1 | 21.221 |
| 200 | 25.7860 | 14.9 | 95.2 | 93.4 | 22.924 |
| 250 | 25.9114 | 14.5 | 98.3 | 96.2 | 23.874 |
| 300 | 26.0400 | 14.1 | 100.1 | 97.8 | 24.468 |
| 350 | 26.1719 | 13.8 | 101.1 | 98.8 | 24.876 |
| 400 | 26.3048 | 13.5 | 101.6 | 99.4 | 25.174 |
| 450 | 26.4388 | 13.2 | 101.6 | 99.9 | 25.404 |

By 500 K the least free energy has left the volumes in the fit, and no value is given.

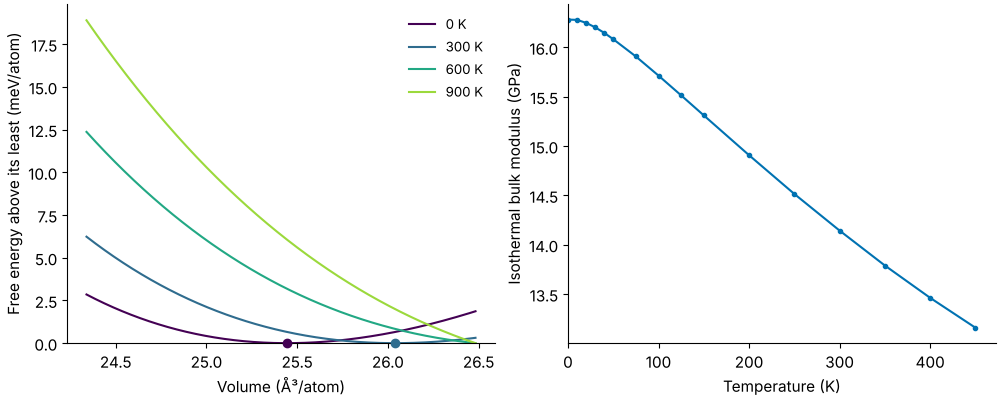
The fitted quasi-harmonic free energy of F1 against volume, each curve measured from its own lowest value, with a dot on each minimum that lies inside the range (left). The bulk modulus is the curvature at the minimum (right).

#### Error bars

The first-order calculation was repeated with a supercell of 84 atoms, a mesh of 8×8×4 and strains of ±1.0%. Its lowest mode is 0.54i THz. At 300 K the two runs give the following.

| Run | α along a (10⁻⁶/K) | along b | along c | α volume | γ = αBV/Cv | Static B (GPa) | Cp (J/(K mol of atoms)) | Entropy (J/(K mol of atoms)) |
| --- | --- | --- | --- | --- | --- | --- | --- | --- |
| Main | 29.23 | 35.05 | 33.61 | 97.76 | 1.05 | 16.85 | 24.58 | 38.92 |
| Repeated | 28.44 | 36.41 | 34.98 | 99.61 | 1.08 | 16.88 | 24.56 | 38.85 |

The fit over volume was repeated without an outer volume.

| Fit | B (GPa) | α volume (10⁻⁶/K) |
| --- | --- | --- |
| All volumes | 14.14 | 100.07 |
| Without the smallest | 14.32 | 98.38 |
| Without the largest | 13.99 | 102.66 |

The potential was tested against r²SCAN+rVV10 (with parallel spins, and no U) in a cell of 21 atoms of F1, at rest and with every atom moved at random by about 0.06 Å along each axis, one way and then the opposite way. The part of the forces that changes sign is harmonic, and the part that keeps its sign is anharmonic.

| Part | DFT's rms force (eV/Å) | The potential's over DFT's, by least squares | Rms miss |
| --- | --- | --- | --- |
| Harmonic | 0.2946 | 1.01 | 5% |
| Anharmonic | 0.0495 | 1.00 | 6% |

Scaling each set of constants to match DFT gives a further row. The expansion goes as the cubic constants over the square of the harmonic ones, γ as their plain ratio, B as the harmonic ones, and the entropy as −1.5R times their logarithm.

| Value | Source | Arithmetic | Change |
| --- | --- | --- | --- |
| Volume expansion, first order (10⁻⁶/K) | supercell, mesh and strain | 99.61 − 97.76 | 1.85 |
| Volume expansion, first order (10⁻⁶/K) | the two theories | 100.07 − 97.76 | 2.31 |
| Volume expansion, first order (10⁻⁶/K) | the potential against DFT | 97.76 × (1.01²/1.00 − 1) | 1.96 |
| Volume expansion, quasi-harmonic over volume (10⁻⁶/K) | the two theories | 97.76 − 100.07 | −2.31 |
| Volume expansion, quasi-harmonic over volume (10⁻⁶/K) | the fit's range | 102.66 − 100.07 | 2.59 |
| Volume expansion, quasi-harmonic over volume (10⁻⁶/K) | the potential against DFT | 100.07 × (1.01²/1.00 − 1) | 2.01 |
| Grüneisen parameter, αBV/Cv | supercell, mesh and strain | 1.08 − 1.05 | 0.03 |
| Grüneisen parameter, αBV/Cv | the two theories | 2.31 × 0.0108, which is BV/Cv in 10⁶ K | 0.02 |
| Grüneisen parameter, αBV/Cv | the potential against DFT | 1.05 × (1.01/1.00 − 1) | 0.01 |
| Cp (J/(K mol of atoms)) | supercell, mesh and strain | 24.56 − 24.58 | −0.02 |
| Cp (J/(K mol of atoms)) | the expansion's bar | 2 × 3.55/97.76 × 0.83, which is Cp − Cv | 0.06 |
| Vibrational entropy (J/(K mol of atoms)) | supercell, mesh and strain | 38.85 − 38.92 | −0.07 |
| Vibrational entropy (J/(K mol of atoms)) | the potential against DFT | 1.5R × ln 1.01 | 0.12 |
| Static bulk modulus (GPa) | supercell, mesh and strain | 16.88 − 16.85 | 0.03 |
| Static bulk modulus (GPa) | the potential against DFT | 16.85 × (1/1.01 − 1) | −0.17 |
| Bulk modulus, quasi-harmonic over volume (GPa) | the fit's range | 14.32 − 14.14 | 0.18 |
| Bulk modulus, quasi-harmonic over volume (GPa) | the potential against DFT | 14.14 × (1/1.01 − 1) | −0.14 |

A value's bar is the root of the sum of the squares of its changes, and at least one in the last place that is printed.

### The polymorph's values

| At 300 K | Value | Error bar | The bar covers |
| --- | --- | --- | --- |
| Volume expansion, first order (10⁻⁶/K) | 97.8 | ±3.5 | supercell, mesh and strain; the two theories; the potential against DFT |
| Volume expansion, quasi-harmonic over volume (10⁻⁶/K) | 100.1 | ±4.0 | the two theories; the fit's range; the potential against DFT |
| Grüneisen parameter, αBV/Cv | 1.05 | ±0.04 | supercell, mesh and strain; the two theories; the potential against DFT |
| Cp (J/(K mol of atoms)) | 24.58 | ±0.06 | supercell, mesh and strain; the expansion's bar |
| Vibrational entropy (J/(K mol of atoms)) | 38.92 | ±0.14 | supercell, mesh and strain; the potential against DFT |
| Static bulk modulus (GPa) | 16.9 | ±0.2 | supercell, mesh and strain; the potential against DFT |
| Bulk modulus, quasi-harmonic over volume (GPa) | 14.1 | ±0.2 | the fit's range; the potential against DFT |
| Cp (J/(g K)) | 0.375 | ±0.001 | supercell, mesh and strain; the expansion's bar |
| Debye temperature of the hot limit, from the mean square frequency (K) | 302 | not calculated | nothing |

The linear expansion of F1 at 300 K, to first order and in 10⁻⁶/K, is:

| Run | Along a | Along b | Along c | Least principal value | Middle | Greatest |
| --- | --- | --- | --- | --- | --- | --- |
| Main | 29.2 | 35.1 | 33.6 | 28.5 | 32.6 | 36.6 |
| Repeated with other settings | 28.4 | 36.4 | 35.0 | 27.9 | 33.6 | 38.1 |

As a test, six supercells were drawn from the harmonic phonons' own distribution of displacements, with zero-point motion. This is the rms force that the harmonic constants miss in them, as a share of the whole, at the first of 100, 300 and 600 K where it passes 40%. A large share need not shift an element's mean frequency much.

| T (K) | All atoms of F1 | Li | Fe | Br | Sn |
| --- | --- | --- | --- | --- | --- |
| 300 | 33% | 47% | 31% | 32% | 24% |
| 600 | 44% | 62% | 43% | 42% | 31% |

No bar covers anharmonicity beyond the quasi-harmonic level or the functional's error. The test against DFT enters only as overall ratios of the forces in a fixed cell, and strains nothing, so the potential's error can be far over these bars, most of all in the bulk modulus. The potential has no spins, so magnetic order, its heat capacity and its coupling to the lattice are left out. In F1 44% of the rms force at 600 K isn't harmonic, so its values at that temperature and above are rough. For Li in F1 47% of the rms force isn't harmonic at 300 K, so that element's motion is rough from there. No separate long-range electric term is added to the phonons, so the splitting of longitudinal from transverse optical modes is missing at Γ and rough near it. Values above room temperature assume that the phase survives.

The route over volume fits a parabola to the phonons' free energy and entropy. On the same volumes, other polynomials give:

| T (K) | Fit | Volume expansion (10⁻⁶/K) | Bulk modulus (GPa) |
| --- | --- | --- | --- |
| 300 | Parabola, as above | 100.1 | 14.1 |
| 300 | Cubic | 94.7 | 14.9 |
| 300 | Quartic | 94.7 | 14.9 |



The scan over volume keeps the shape of least static energy at each volume, and not that of least free energy. In this polymorph, where that was tested by freeing all six strains, it had left the expansion above 300 K too low. So the quasi-harmonic values are rough, most of all when hot.

Further known sources of error: the form of the fit or interpolation.

## Thermal conductivity of the lattice of polymorph F1

The phonons here are calculated in the learned interatomic potential that was used for the structure search.

Phonons carry heat in two ways. Each mode travels as a particle until it is scattered, which gives κ = Σ c·v·v·τ/V from its heat capacity c, group velocity v and lifetime τ. Where branches lie closer together than their widths, heat also passes between them like a wave. That second part, the coherence, comes from the terms of the Green–Kubo formula that join two different branches at one wave vector, each weighted by a Lorentzian of their difference in frequency with the sum of their widths. It is negligible in simple crystals, but its share grows with temperature, and it can dominate in large or soft cells. Both need the modes' widths, and so the cubic part of the energy.

Polymorph F1's values are those of ordering F1-1 (P-1, 21 atoms) alone. It stands for 100% of the weight at 300 K, which is its own and that of any other orderings that weren't calculated and are assigned to it. It is periodic, so disorder among the sites isn't included.

### Polymorph F1

The structure (21 atoms in the primitive cell) is at rest in the potential, and its harmonic constants come from a supercell of 210 atoms.

#### How anharmonic it is

Six supercells were drawn at each temperature from the harmonic phonons' own distribution of displacements, with zero-point motion and without modes under 0.3 THz. The measure is the rms of the force that the harmonic constants miss, over the rms of the whole force. Perturbation theory is taken here to be rough where that passes 0.4.

| T (K) | All atoms | Li | Fe | Br | Sn |
| --- | --- | --- | --- | --- | --- |
| 100 | 0.214 | 0.289 | 0.195 | 0.219 | 0.129 |
| 300 | 0.330 | 0.469 | 0.306 | 0.322 | 0.235 |
| 600 | 0.442 | 0.624 | 0.429 | 0.419 | 0.314 |

#### Third-order force constants

Each atom of the primitive cell was moved by ±0.03 Å along each axis, together with each atom within 6.73 Å of it, in a supercell of 126 atoms. That took 41,148 supercells. From the force F on a third atom, Φ = −[F(+,+) − F(+,−) − F(−,+) + F(−,−)]/(4h²), where h is the step. The constants were kept for the 32,973 ordered sets of three atoms, the first in the primitive cell, that all lie within that range of one another. They should not depend on the order of the three, and averaging over the orders changed them by 1.12%. They should also sum to zero over any one atom, since moving the whole crystal costs nothing. The cut-off breaks that rule slightly, and restoring it changed them by 0.73%.

#### Widths

A mode decays into two others, or merges with one, at a rate given by the golden rule, and its width is that rate over 2π. The sum runs over a mesh of 280 wave vectors, of which 141 are distinct, with tetrahedra for the conservation of energy. Natural isotopes add a width that doesn't depend on temperature. Widths here are full widths in THz, and a lifetime is τ = 1/(2π × width). These are the optical modes at Γ. The rule fails for a mode that is wider than its frequency, and overstates the isotopes' width in a flat branch. No separate long-range electric term is added to the phonons, so the splitting of longitudinal from transverse optical modes is missing at Γ and rough near it.

| Mode | THz | Width at 100 K | 300 K | 600 K | From isotopes | Lifetime at 300 K (ps) |
| --- | --- | --- | --- | --- | --- | --- |
| 4 | 1.19 | 0.0104 | 0.0534 | 0.1136 | 0.0001 | 2.97 |
| 5 | 1.21 | 0.0075 | 0.0289 | 0.0595 | 0.0001 | 5.50 |
| 6 | 1.37 | 0.0060 | 0.0270 | 0.0568 | 0.0001 | 5.86 |
| 7 | 1.77 | 0.0228 | 0.0971 | 0.2021 | 0.0002 | 1.64 |
| 8 | 1.82 | 0.0138 | 0.0654 | 0.1379 | 0.0003 | 2.42 |
| 9 | 2.05 | 0.0183 | 0.0753 | 0.1560 | 0.0004 | 2.10 |
| 10 | 2.05 | 0.0199 | 0.1013 | 0.2150 | 0.0005 | 1.56 |
| 11 | 2.12 | 0.0189 | 0.0924 | 0.1957 | 0.0002 | 1.72 |
| 12 | 2.25 | 0.0297 | 0.1443 | 0.3048 | 0.0007 | 1.10 |
| 13 | 2.26 | 0.0233 | 0.1146 | 0.2431 | 0.0001 | 1.39 |
| 14 | 2.34 | 0.0149 | 0.0659 | 0.1378 | 0.0005 | 2.40 |
| 15 | 2.36 | 0.0255 | 0.1203 | 0.2536 | 0.0016 | 1.31 |
| 16 | 2.37 | 0.0263 | 0.1238 | 0.2605 | 0.0018 | 1.27 |
| 17 | 2.53 | 0.0160 | 0.0659 | 0.1367 | 0.0009 | 2.38 |
| 18 | 2.59 | 0.0150 | 0.0663 | 0.1388 | 0.0013 | 2.35 |
| 19 | 2.66 | 0.0257 | 0.1131 | 0.2364 | 0.0019 | 1.38 |
| 20 | 2.73 | 0.0206 | 0.1012 | 0.2141 | 0.0009 | 1.56 |
| 21 | 2.82 | 0.0132 | 0.0525 | 0.1087 | 0.0008 | 2.99 |
| 22 | 2.91 | 0.0606 | 0.2257 | 0.4614 | 0.0003 | 0.704 |
| 23 | 3.04 | 0.0183 | 0.0681 | 0.1395 | 0.0003 | 2.33 |
| 24 | 3.13 | 0.0277 | 0.1033 | 0.2117 | 0.0011 | 1.52 |
| 25 | 3.23 | 0.0174 | 0.0732 | 0.1523 | 0.0008 | 2.15 |
| 26 | 3.30 | 0.0175 | 0.0642 | 0.1316 | 0.0013 | 2.43 |
| 27 | 3.34 | 0.0176 | 0.0637 | 0.1300 | 0.0018 | 2.43 |
| 28 | 3.45 | 0.0200 | 0.0737 | 0.1508 | 0.0013 | 2.12 |
| 29 | 3.53 | 0.0265 | 0.0919 | 0.1873 | 0.0015 | 1.70 |
| 30 | 3.57 | 0.0226 | 0.0799 | 0.1630 | 0.0011 | 1.96 |
| 31 | 3.62 | 0.0233 | 0.0851 | 0.1741 | 0.0026 | 1.82 |
| 32 | 3.66 | 0.0251 | 0.0808 | 0.1631 | 0.0028 | 1.90 |
| 33 | 3.70 | 0.0256 | 0.0876 | 0.1782 | 0.0025 | 1.77 |
| 34 | 3.71 | 0.0335 | 0.1217 | 0.2487 | 0.0014 | 1.29 |
| 35 | 3.78 | 0.0142 | 0.0492 | 0.0999 | 0.0010 | 3.17 |
| 36 | 3.92 | 0.0266 | 0.0851 | 0.1718 | 0.0004 | 1.86 |
| 37 | 3.95 | 0.0394 | 0.1347 | 0.2734 | 0.0009 | 1.17 |
| 38 | 4.40 | 0.0459 | 0.1619 | 0.3296 | 0.0040 | 0.960 |
| 39 | 4.55 | 0.0442 | 0.1538 | 0.3127 | 0.0134 | 0.952 |
| 40 | 4.98 | 0.0724 | 0.2083 | 0.4153 | 0.0006 | 0.762 |
| 41 | 5.03 | 0.1621 | 0.4797 | 0.9596 | 0.0021 | 0.330 |
| 42 | 5.19 | 0.1772 | 0.5883 | 1.1910 | 0.0038 | 0.269 |
| 43 | 5.21 | 0.2274 | 0.7692 | 1.5607 | 0.0064 | 0.205 |
| 44 | 5.52 | 0.2298 | 0.8069 | 1.6446 | 0.0222 | 0.192 |
| 45 | 5.71 | 0.0116 | 0.0328 | 0.0652 | 0.0234 | 2.83 |
| 46 | 5.95 | 0.4329 | 1.5587 | 3.1848 | 0.0525 | 0.0988 |
| 47 | 6.00 | 0.2125 | 0.7265 | 1.4769 | 0.0159 | 0.214 |
| 48 | 6.05 | 0.2060 | 0.7086 | 1.4413 | 0.0046 | 0.223 |
| 49 | 6.14 | 0.5345 | 1.7289 | 3.4941 | 0.0400 | 0.0900 |
| 50 | 6.18 | 0.1649 | 0.5493 | 1.1139 | 0.0101 | 0.285 |
| 51 | 6.48 | 0.1780 | 0.5561 | 1.1196 | 0.0073 | 0.283 |
| 52 | 6.49 | 0.1783 | 0.5789 | 1.1705 | 0.0130 | 0.269 |
| 53 | 7.15 | 0.4413 | 1.3856 | 2.7907 | 0.0565 | 0.110 |
| 54 | 7.25 | 0.5519 | 1.5505 | 3.0832 | 0.0566 | 0.0990 |
| 55 | 7.34 | 0.3218 | 0.9583 | 1.9187 | 0.0376 | 0.160 |
| 56 | 7.89 | 0.6612 | 1.7185 | 3.3832 | 0.0048 | 0.0924 |
| 57 | 7.97 | 0.5550 | 1.4854 | 2.9357 | 0.0402 | 0.104 |
| 58 | 8.07 | 0.6239 | 1.6403 | 3.2339 | 0.0607 | 0.0936 |
| 59 | 8.12 | 0.9140 | 2.3247 | 4.5642 | 0.0248 | 0.0677 |
| 60 | 8.60 | 0.6252 | 1.5678 | 3.0717 | 0.0739 | 0.0969 |
| 61 | 8.62 | 0.6640 | 1.6452 | 3.2188 | 0.0266 | 0.0952 |
| 62 | 8.85 | 0.9941 | 2.4631 | 4.8180 | 0.0809 | 0.0626 |
| 63 | 8.97 | 0.4748 | 1.1885 | 2.3273 | 0.0479 | 0.129 |

Over the whole mesh at 300 K, with the branches numbered by frequency and the means weighted by heat capacity:

| Branch | Mean THz | Heat capacity (kJ/(m³ K)) | Mean speed (km/s) | Mean width (THz) | Particle conductivity (mW/(m K)) |
| --- | --- | --- | --- | --- | --- |
| 1 | 0.85 | 25.9 | 1.347 | 0.0183 | 237.4 |
| 2 | 0.98 | 25.9 | 1.345 | 0.0239 | 214.0 |
| 3 | 1.14 | 25.9 | 1.241 | 0.0313 | 171.7 |
| 4 | 1.27 | 26.0 | 0.981 | 0.0402 | 58.0 |
| 5 | 1.40 | 26.0 | 1.188 | 0.0406 | 73.5 |
| 6 | 1.54 | 25.9 | 0.939 | 0.0509 | 33.4 |
| 7 | 1.68 | 25.9 | 0.774 | 0.0552 | 19.3 |
| 8 | 1.80 | 25.9 | 0.570 | 0.0649 | 9.9 |
| 9 | 1.89 | 25.9 | 0.475 | 0.0787 | 6.2 |
| 10 | 1.95 | 25.9 | 0.385 | 0.0743 | 4.1 |
| 11 | 2.03 | 25.8 | 0.375 | 0.0787 | 3.5 |
| 12 | 2.14 | 25.8 | 0.522 | 0.1005 | 5.1 |
| 13 | 2.25 | 25.8 | 0.259 | 0.0973 | 2.1 |
| 14 | 2.32 | 25.8 | 0.271 | 0.1163 | 1.3 |
| 15 | 2.38 | 25.8 | 0.192 | 0.0976 | 0.7 |
| 16 | 2.45 | 25.7 | 0.261 | 0.0910 | 1.3 |
| 17 | 2.51 | 25.7 | 0.262 | 0.0823 | 1.3 |
| 18 | 2.59 | 25.7 | 0.273 | 0.0830 | 1.5 |
| 19 | 2.65 | 25.7 | 0.248 | 0.0974 | 1.2 |
| 20 | 2.72 | 25.7 | 0.400 | 0.0881 | 4.3 |
| 21 | 2.81 | 25.6 | 0.364 | 0.0992 | 3.0 |
| 22 | 2.90 | 25.6 | 0.404 | 0.1227 | 4.0 |
| 23 | 3.04 | 25.6 | 0.591 | 0.0955 | 14.7 |
| 24 | 3.14 | 25.5 | 0.238 | 0.0758 | 1.3 |
| 25 | 3.20 | 25.5 | 0.303 | 0.0802 | 2.2 |
| 26 | 3.27 | 25.5 | 0.426 | 0.0838 | 4.1 |
| 27 | 3.35 | 25.5 | 0.291 | 0.0733 | 2.2 |
| 28 | 3.42 | 25.4 | 0.349 | 0.0810 | 2.9 |
| 29 | 3.48 | 25.4 | 0.273 | 0.0811 | 1.6 |
| 30 | 3.56 | 25.4 | 0.241 | 0.0904 | 1.1 |
| 31 | 3.61 | 25.4 | 0.240 | 0.1018 | 1.0 |
| 32 | 3.67 | 25.3 | 0.285 | 0.1070 | 1.8 |
| 33 | 3.70 | 25.3 | 0.244 | 0.1123 | 1.1 |
| 34 | 3.78 | 25.3 | 0.195 | 0.1180 | 0.5 |
| 35 | 3.82 | 25.3 | 0.241 | 0.1139 | 0.9 |
| 36 | 3.88 | 25.2 | 0.207 | 0.1163 | 0.6 |
| 37 | 4.03 | 25.2 | 0.260 | 0.1227 | 0.9 |
| 38 | 4.47 | 25.0 | 0.177 | 0.1898 | 0.3 |
| 39 | 4.57 | 24.9 | 0.118 | 0.2072 | 0.1 |
| 40 | 4.84 | 24.8 | 0.400 | 0.3936 | 0.7 |
| 41 | 4.92 | 24.8 | 0.441 | 0.3877 | 0.7 |
| 42 | 5.36 | 24.5 | 0.473 | 0.6284 | 0.7 |
| 43 | 5.43 | 24.5 | 0.496 | 0.4849 | 1.0 |
| 44 | 5.62 | 24.4 | 0.595 | 0.7193 | 0.8 |
| 45 | 5.71 | 24.3 | 0.309 | 0.3675 | 0.6 |
| 46 | 5.83 | 24.3 | 0.522 | 0.7871 | 0.6 |
| 47 | 5.99 | 24.2 | 0.307 | 1.1745 | 0.2 |
| 48 | 6.10 | 24.1 | 0.395 | 1.0004 | 0.3 |
| 49 | 6.20 | 24.0 | 0.387 | 1.0658 | 0.3 |
| 50 | 6.31 | 24.0 | 0.682 | 0.8191 | 1.1 |
| 51 | 6.50 | 23.8 | 0.772 | 0.7654 | 2.0 |
| 52 | 6.66 | 23.7 | 0.704 | 0.9257 | 1.1 |
| 53 | 6.97 | 23.5 | 1.075 | 1.1385 | 1.8 |
| 54 | 7.20 | 23.4 | 0.624 | 1.5697 | 0.4 |
| 55 | 7.41 | 23.2 | 0.999 | 1.4418 | 1.2 |
| 56 | 7.68 | 23.0 | 1.133 | 1.6349 | 1.3 |
| 57 | 8.00 | 22.8 | 0.801 | 1.7297 | 0.8 |
| 58 | 8.19 | 22.6 | 0.820 | 1.7586 | 0.7 |
| 59 | 8.35 | 22.5 | 0.910 | 1.8984 | 0.7 |
| 60 | 8.56 | 22.4 | 0.829 | 1.9826 | 0.5 |
| 61 | 8.75 | 22.2 | 0.824 | 1.7937 | 0.6 |
| 62 | 8.95 | 22.0 | 0.818 | 1.8130 | 0.6 |
| 63 | 9.34 | 21.7 | 0.775 | 1.9867 | 0.4 |

The heat capacity comes to 1.56 MJ/(m³ K), and the last column to 0.914 W/(m K). The mean mode moves at 0.53 km/s and has a width of 0.48 THz, against a mean spacing between branches of 9.64/63 = 0.15 THz. Weighted by the particle conductivity, the median speed is 1.64 km/s, the median lifetime 9.6 ps and the median mean free path 17 nm.

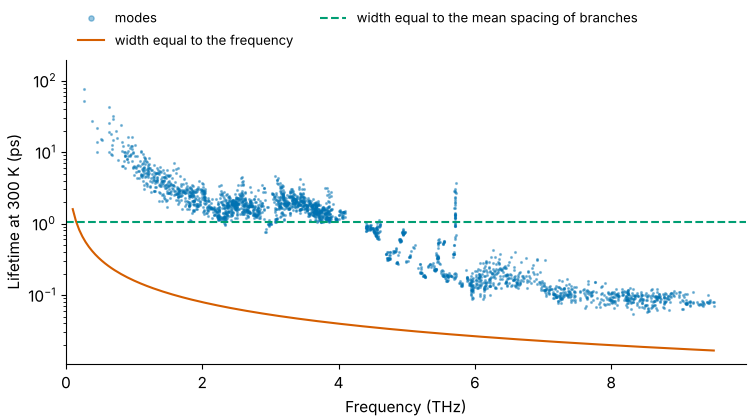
The lifetimes at 300 K of 2,500 modes of F1, picked at random from the mesh's distinct wave vectors. Modes below the dashed line overlap their neighbours, as do some above it where branches crowd. Below the solid line a mode would hardly oscillate, and none of those drawn lies there.

#### The conductivity

Conductivities are in W/(m K). x, y and z are the Cartesian axes in which the conventional cell's unit vectors are a = (1.000, 0.000, 0.000), b = (−0.001, −1.000, 0.000), c = (0.276, −0.023, −0.961).

| T (K) | xx | yy | zz | yz | xz | xy | Mean as particles | Mean between branches | Mean in total | Width ÷ frequency, capped at 100%, mean by heat capacity |
| --- | --- | --- | --- | --- | --- | --- | --- | --- | --- | --- |
| 50 | 14.680 | 6.714 | 10.116 | −3.394 | −0.239 | 0.195 | 10.472 | 0.031 | 10.503 | 0.4% |
| 100 | 4.994 | 2.416 | 3.417 | −1.035 | −0.044 | 0.064 | 3.497 | 0.112 | 3.609 | 1.8% |
| 150 | 3.017 | 1.479 | 2.062 | −0.609 | −0.020 | 0.038 | 2.025 | 0.161 | 2.186 | 3.3% |
| 200 | 2.234 | 1.095 | 1.530 | −0.454 | −0.013 | 0.027 | 1.433 | 0.187 | 1.620 | 4.9% |
| 300 | 1.547 | 0.757 | 1.066 | −0.324 | −0.007 | 0.016 | 0.914 | 0.210 | 1.123 | 7.7% |
| 400 | 1.227 | 0.601 | 0.852 | −0.263 | −0.005 | 0.011 | 0.674 | 0.219 | 0.894 | 10.6% |
| 500 | 1.039 | 0.512 | 0.728 | −0.226 | −0.005 | 0.008 | 0.535 | 0.224 | 0.760 | 13.3% |
| 600 | 0.914 | 0.455 | 0.646 | −0.201 | −0.004 | 0.006 | 0.444 | 0.227 | 0.671 | 16.1% |
| 750 | 0.787 | 0.399 | 0.565 | −0.174 | −0.004 | 0.003 | 0.354 | 0.229 | 0.584 | 20.2% |
| 900 | 0.701 | 0.363 | 0.511 | −0.155 | −0.004 | 0.002 | 0.295 | 0.230 | 0.525 | 24.3% |

At 300 K the principal values are 0.552, 1.27 and 1.55, and the terms between branches give 19% of the mean. From 300 to 600 K the mean goes as T to the power −0.74, where particles with a classical heat capacity would give −1. The value at 50 K hangs on few modes, and is the least sure.

With the heat capacity C, the mean conductivity gives the diffusivity κ/C, which sets how fast a change of temperature spreads, and the effusivity √(κC), which sets how much heat a surface takes up.

| T (K) | κ (W/(m K)) | C (MJ/(m³ K)) | Diffusivity (mm²/s) | Effusivity (W √s/(m² K)) |
| --- | --- | --- | --- | --- |
| 100 | 3.61 | 1.15 | 3.14 | 2040 |
| 300 | 1.12 | 1.56 | 0.719 | 1330 |
| 600 | 0.671 | 1.62 | 0.414 | 1040 |

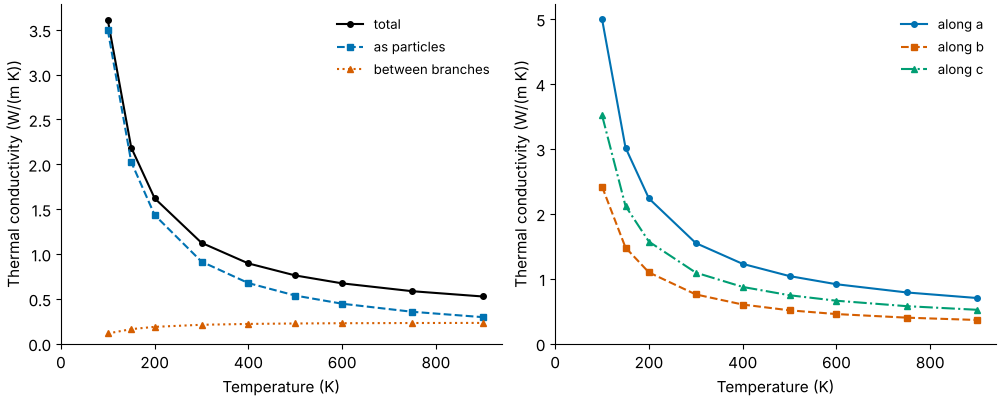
The lattice's thermal conductivity of F1, from the first run (on a mesh, with Lorentzian lines), as the mean over directions with its two parts (left), and in total along the conventional cell's axes (right).

#### Which phonons carry it

| Frequency (THz) | Particle conductivity at 300 K (mW/(m K)) |
| --- | --- |
| 0.00 to 0.48 | 130.0 |
| 0.48 to 0.96 | 396.4 |
| 0.96 to 1.45 | 218.3 |
| 1.45 to 1.93 | 79.7 |
| 1.93 to 2.41 | 16.0 |
| 2.41 to 2.89 | 14.0 |
| 2.89 to 3.38 | 27.2 |
| 3.38 to 3.86 | 11.3 |
| 3.86 to 4.34 | 1.4 |
| 4.34 to 4.82 | 0.7 |
| 4.82 to 5.30 | 1.3 |
| 5.30 to 5.79 | 3.1 |
| 5.79 to 6.27 | 1.6 |
| 6.27 to 6.75 | 3.7 |
| 6.75 to 7.23 | 2.4 |
| 7.23 to 7.71 | 2.0 |
| 7.71 to 8.20 | 1.9 |
| 8.20 to 8.68 | 1.6 |
| 8.68 to 9.16 | 1.1 |
| 9.16 to 9.64 | 0.4 |

| Mean free path up to (nm) | Share of the particle conductivity |
| --- | --- |
| 0.12 | 0.5% |
| 0.24 | 1.4% |
| 0.48 | 2.8% |
| 0.96 | 5.0% |
| 1.9 | 8.5% |
| 3.9 | 14.9% |
| 7.7 | 28.6% |
| 15 | 48.2% |
| 31 | 68.9% |
| 62 | 86.7% |
| 124 | 95.8% |

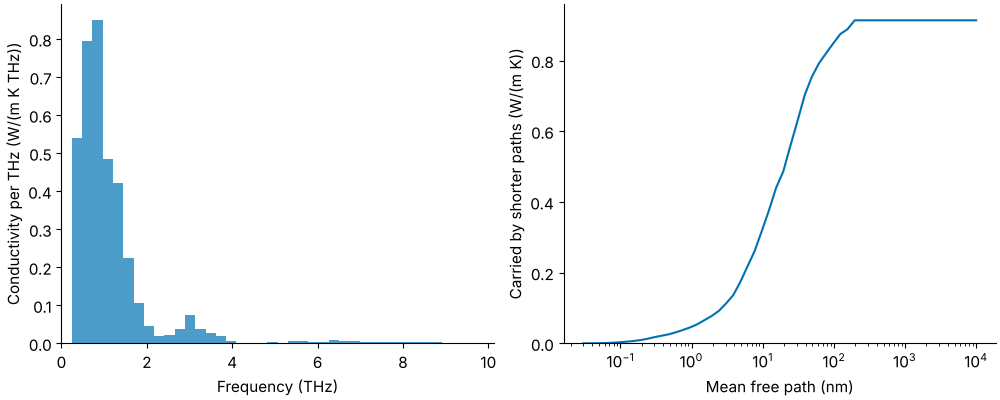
Which phonons of F1 carry the particle part of the conductivity at 300 K, by frequency (left) and accumulated over mean free path (right). Half of it comes from under 0.9 THz, and half from paths shorter than 17 nm.

Walls a distance L apart add a rate of about v/L to each mode. This is the mean conductivity with them, taking the terms between branches as unchanged, beside that of an isotopically pure crystal.

| T (K) | Large crystal | L = 10 nm | L = 30 nm | L = 100 nm | L = 1,000 nm | No isotopes |
| --- | --- | --- | --- | --- | --- | --- |
| 100 | 3.61 | 0.807 | 1.39 | 2.20 | 3.30 | 3.64 |
| 300 | 1.12 | 0.594 | 0.779 | 0.952 | 1.10 | 1.13 |
| 600 | 0.671 | 0.474 | 0.558 | 0.622 | 0.665 | 0.672 |

#### Convergence

At 300 K, as means over directions in W/(m K):

| Run | Wave vectors | Range of the constants (Å) | As particles | Between branches | Total |
| --- | --- | --- | --- | --- | --- |
| Main | 280 | 6.73 | 0.914 | 0.210 | 1.123 |
| Coarser mesh | 144 | 6.73 | 0.841 | 0.226 | 1.068 |
| Coarser mesh and shorter range | 144 | 5.67 | 0.777 | 0.226 | 1.003 |

The bar below also uses the test against r²SCAN+rVV10 that was made for the thermal expansion, in which the potential's harmonic forces were 1.01 times DFT's, and its anharmonic ones 1.00 times.

The runs' differences give an error bar on the mean at 300 K. Where the finer mesh gives more, what a mesh misses is taken to go as its spacing. The particle part goes as the harmonic constants to the power 3.5, over the square of the cubic ones, and the coherence roughly as the root of the harmonic ones. Scaling each set to match DFT's forces gives the last two rows.

| Source | Arithmetic | Change (W/(m K)) |
| --- | --- | --- |
| Mesh, carried on to an endless one | (1.123 − 1.068)/(∛(280/144) − 1) | 0.222 |
| Range of the constants | 1.003 − 1.068 | −0.065 |
| The potential against DFT, in the particle part | 0.914 × (1.00²/1.01^3.5 − 1) | −0.031 |
| The potential against DFT, in the coherence | 0.210 × (1/√1.01 − 1) | −0.001 |

The root of the sum of their squares is 0.233 W/(m K).

A finite mesh misses the longest sound waves, and relaxation times treat collisions that keep the crystal momentum as if they resisted the flow. Both tend to make the value too low, and leaving out four-phonon scattering and defects makes it too high.

### The polymorph's values

At 300 K the mean is 1.12 ± 0.23 W/(m K). That bar is the mean's alone, and covers the mesh and the range of the third-order constants, and the potential's difference from DFT. It doesn't cover the harmonic supercell's size, four-phonon scattering, the shift of frequencies with temperature or defects, which may matter more.

At 300 K F1 conducts 1.55, 0.757 and 1.09 W/(m K) along its conventional axes a, b and c. Half of its particle part comes from mean free paths under 17 nm, and grains of 30 nm would bring the mean down to 0.779 W/(m K).

The potential has no spins, so magnetic order, its heat capacity and its coupling to the lattice are left out. In F1 44% of the rms force at 600 K isn't harmonic, so its values at that temperature and above are rough. For Li in F1 47% of the rms force isn't harmonic at 300 K, so that element's motion is rough from there. No separate long-range electric term is added to the phonons, so the splitting of longitudinal from transverse optical modes is missing at Γ and rough near it. The values are for a perfect crystal, and assume that the phase survives at each temperature.



Further known sources of error: the mesh of k-points or wave vectors.

## Inelastic neutron scattering of polymorph F1

The phonons here are calculated in the learned interatomic potential that was used for the structure search.

A neutron that creates a phonon loses that phonon's energy, so the scattering at each momentum transfer Q maps the spectrum. For one mode of angular frequency ω and eigenvector e, the strength is |Σ b·exp(−Q·U·Q/2)·(Q·e)/√m|²·(n + 1)·ħ/(2ω). Σ runs over the primitive cell's N atoms, b is the natural element's coherent scattering length in pymatgen's table, U the atom's mean square displacement, m its mass and n the mode's occupation. The dynamical matrix is taken at Q with the atoms' positions in its phases, so e already holds the phase factor through which the atoms interfere. S(Q, E) is the sum of the strengths in an energy bin, averaged over the directions of Q, and divided by N and by the bin's width. Modes under 0.1 THz are left out.

Polymorph F1's values are those of ordering F1-1 (P-1, 21 atoms) alone. It stands for 100% of the weight at 300 K, which is its own and that of any other orderings that weren't calculated and are assigned to it. It is periodic, so disorder among the sites isn't included.

### Polymorph F1

The phonons are the learned potential's, from a supercell of 210 atoms. In each of 40 shells of Q, 0.25 1/Å thick, 100 vectors were drawn at random. The table gives S(Q, E) in thousandths of fm² per meV and atom, averaged over ranges of Q in 1/Å. Empty rows are skipped. Below the optical modes the scattering comes from few of the vectors, and is the least sure. Warming fills the low modes, but its thermal factor also weakens every one-phonon line, so the warm spectrum can lie under the cold one at high energies.

| Energy (meV) | 20 K, Q 0 to 2 | 20 K, Q 2 to 4 | 20 K, Q 4 to 6 | 20 K, Q 6 to 8 | 20 K, Q 8 to 10 | 300 K, Q 2 to 10 |
| --- | --- | --- | --- | --- | --- | --- |
| 0.0 to 1.0 | 0.4 | 8.5 | 146.0 | 17.2 | 91.1 | 433.5 |
| 1.0 to 2.1 | 2.2 | 26.1 | 82.4 | 78.9 | 169.9 | 421.0 |
| 2.1 to 3.1 | 3.0 | 42.1 | 130.0 | 162.6 | 312.9 | 588.0 |
| 3.1 to 4.2 | 4.5 | 57.6 | 134.4 | 201.0 | 330.8 | 541.0 |
| 4.2 to 5.2 | 7.6 | 72.4 | 192.9 | 322.4 | 482.2 | 663.6 |
| 5.2 to 6.2 | 7.6 | 68.8 | 186.2 | 338.4 | 402.9 | 553.4 |
| 6.2 to 7.3 | 6.3 | 59.4 | 161.9 | 283.6 | 423.0 | 438.4 |
| 7.3 to 8.3 | 9.4 | 82.0 | 192.4 | 361.7 | 510.3 | 479.1 |
| 8.3 to 9.3 | 6.7 | 56.3 | 138.0 | 243.3 | 363.9 | 299.8 |
| 9.3 to 10.4 | 9.3 | 74.8 | 185.8 | 336.0 | 508.9 | 376.0 |
| 10.4 to 11.4 | 9.4 | 60.4 | 157.1 | 275.5 | 375.0 | 279.1 |
| 11.4 to 12.5 | 4.5 | 38.4 | 91.0 | 155.0 | 255.7 | 163.7 |
| 12.5 to 13.5 | 6.0 | 44.8 | 106.0 | 204.7 | 321.9 | 188.3 |
| 13.5 to 14.5 | 5.3 | 44.6 | 108.2 | 200.9 | 315.6 | 176.3 |
| 14.5 to 15.6 | 6.9 | 49.0 | 125.6 | 242.4 | 376.8 | 194.1 |
| 15.6 to 16.6 | 3.5 | 33.9 | 89.9 | 156.0 | 238.9 | 128.8 |
| 16.6 to 17.6 | 0.7 | 6.8 | 17.8 | 42.0 | 53.7 | 29.3 |
| 17.6 to 18.7 | 0.8 | 7.5 | 17.9 | 35.6 | 56.3 | 25.9 |
| 18.7 to 19.7 | 2.3 | 15.7 | 43.3 | 74.6 | 107.1 | 54.6 |
| 19.7 to 20.8 | 2.4 | 12.5 | 32.5 | 54.4 | 102.0 | 42.9 |
| 20.8 to 21.8 | 1.4 | 6.8 | 16.5 | 31.9 | 55.2 | 21.6 |
| 21.8 to 22.8 | 3.3 | 13.5 | 37.3 | 74.7 | 101.2 | 44.2 |
| 22.8 to 23.9 | 3.8 | 19.1 | 50.5 | 90.5 | 148.0 | 57.3 |
| 23.9 to 24.9 | 2.9 | 11.4 | 34.3 | 58.8 | 81.4 | 34.1 |
| 24.9 to 25.9 | 3.3 | 16.9 | 42.5 | 72.4 | 107.7 | 42.5 |
| 25.9 to 27.0 | 2.2 | 8.6 | 24.3 | 46.4 | 66.8 | 25.7 |
| 27.0 to 28.0 | 1.7 | 9.2 | 23.6 | 43.8 | 64.4 | 24.4 |
| 28.0 to 29.1 | 1.1 | 4.8 | 11.6 | 23.8 | 33.6 | 12.0 |
| 29.1 to 30.1 | 1.2 | 8.0 | 22.6 | 31.9 | 40.7 | 16.5 |
| 30.1 to 31.1 | 1.0 | 5.6 | 17.0 | 25.5 | 30.9 | 12.2 |
| 31.1 to 32.2 | 0.9 | 4.7 | 10.9 | 20.4 | 29.0 | 9.5 |
| 32.2 to 33.2 | 0.8 | 5.6 | 12.3 | 21.1 | 29.6 | 10.5 |
| 33.2 to 34.2 | 1.5 | 8.2 | 21.4 | 37.4 | 52.2 | 17.8 |
| 34.2 to 35.3 | 1.1 | 8.0 | 16.5 | 30.7 | 42.2 | 14.3 |
| 35.3 to 36.3 | 1.1 | 6.9 | 17.2 | 32.0 | 32.8 | 13.1 |
| 36.3 to 37.4 | 0.7 | 4.4 | 10.2 | 15.6 | 20.1 | 7.2 |
| 37.4 to 38.4 | 0.4 | 2.6 | 6.5 | 9.0 | 13.4 | 4.3 |
| 38.4 to 39.4 | 0.4 | 2.2 | 4.8 | 8.3 | 11.3 | 3.5 |
| 39.4 to 40.5 | 0.0 | 0.3 | 1.1 | 1.2 | 1.3 | 0.6 |

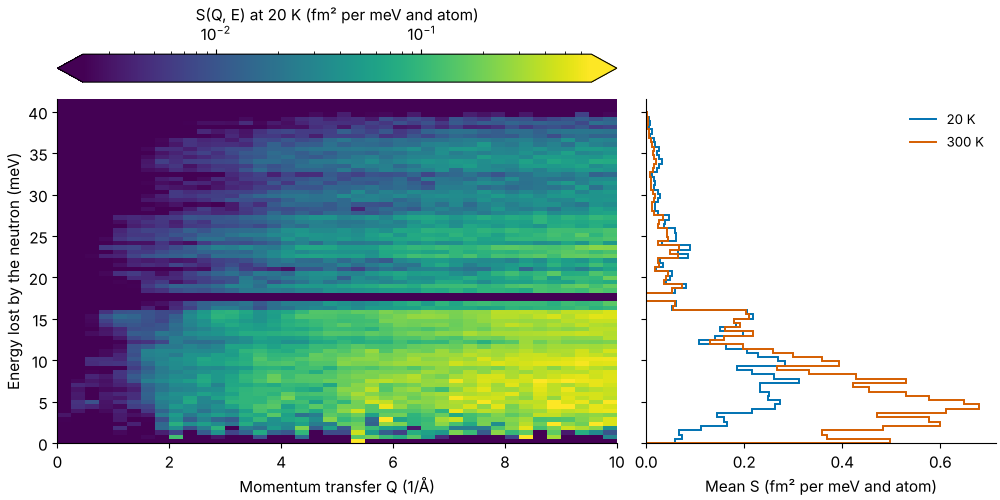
The coherent one-phonon scattering by a powder of F1 at 20 K (left, on a logarithmic scale), and its mean over Q from 2 to 10 1/Å at two temperatures (right). The speckle comes from sampling 100 vectors in each shell of Q.

These are the peaks of the mean spectrum at 20 K. A peak is a bin, 0.52 meV wide, that stands over three combined standard errors above the dip between it and any higher one. The search starts after the first bin that lies wholly above 0.1 THz, and at most the ten highest are listed.

| Energy (meV) | THz | S (fm² per meV and atom) | Standard error of S over ten batches of directions |
| --- | --- | --- | --- |
| 7.5 | 1.82 | 0.3121 | ±0.0072 |
| 9.6 | 2.32 | 0.2839 | ±0.0060 |
| 13.2 | 3.20 | 0.1979 | ±0.0043 |
| 15.3 | 3.70 | 0.2174 | ±0.0057 |
| 18.9 | 4.58 | 0.0805 | ±0.0013 |
| 20.5 | 4.96 | 0.0526 | ±0.0017 |
| 22.6 | 5.46 | 0.0844 | ±0.0019 |
| 23.6 | 5.71 | 0.0890 | ±0.0018 |
| 24.6 | 5.96 | 0.0602 | ±0.0014 |
| 27.2 | 6.59 | 0.0472 | ±0.0017 |

### Limits

As a test, six supercells were drawn from the harmonic phonons' own distribution of displacements, with zero-point motion. This is the rms force that the harmonic constants miss in them, as a share of the whole, at the first of 100, 300 and 600 K where it passes 40%. A large share need not shift an element's mean frequency much.

| T (K) | All atoms of F1 | Li | Fe | Br | Sn |
| --- | --- | --- | --- | --- | --- |
| 300 | 33% | 47% | 31% | 32% | 24% |
| 600 | 44% | 62% | 43% | 42% | 31% |

The bars cover the sampling alone. Incoherent scattering, absorption, scattering by several phonons and the modes' widths are left out, as is which Q and E an instrument can reach. In F1 44% of the rms force at 600 K isn't harmonic, so its values at that temperature and above are rough. For Li in F1 47% of the rms force isn't harmonic at 300 K, so that element's motion is rough from there. No separate long-range electric term is added to the phonons, so the splitting of longitudinal from transverse optical modes is missing at Γ and rough near it. The potential has no spins, and magnetic scattering is left out.

## Powder patterns and thermal motion of polymorph F1

DFT here is VASP in r²SCAN+rVV10.

The phonons here are calculated in the learned interatomic potential that was used for the structure search.

A powder pattern is how a laboratory would recognise the phase. The lines' places follow from the cell by Bragg's law, λ = 2d sin θ, and their strengths from the structure factor F = Σ f·exp(−2π² g·U·g)·exp(2πi g·r), summed over the atoms. Here g is the reciprocal vector of length 1/d, r an atom's place, U its tensor of mean square displacements, and f its scattering strength. For X-rays f starts at the atomic number and falls with sin θ/λ, and for neutrons it's a fixed length, which doesn't grow with the atomic number. Both come from standard tables for neutral, natural atoms. The wavelength is set to λ = 1.5406 Å (copper Kα₁) throughout.

Polymorph F1's values are those of ordering F1-1 (P-1, 21 atoms) alone. It stands for 100% of the weight at 300 K, which is its own and that of any other orderings that weren't calculated and are assigned to it. It is periodic, so disorder among the sites isn't included.

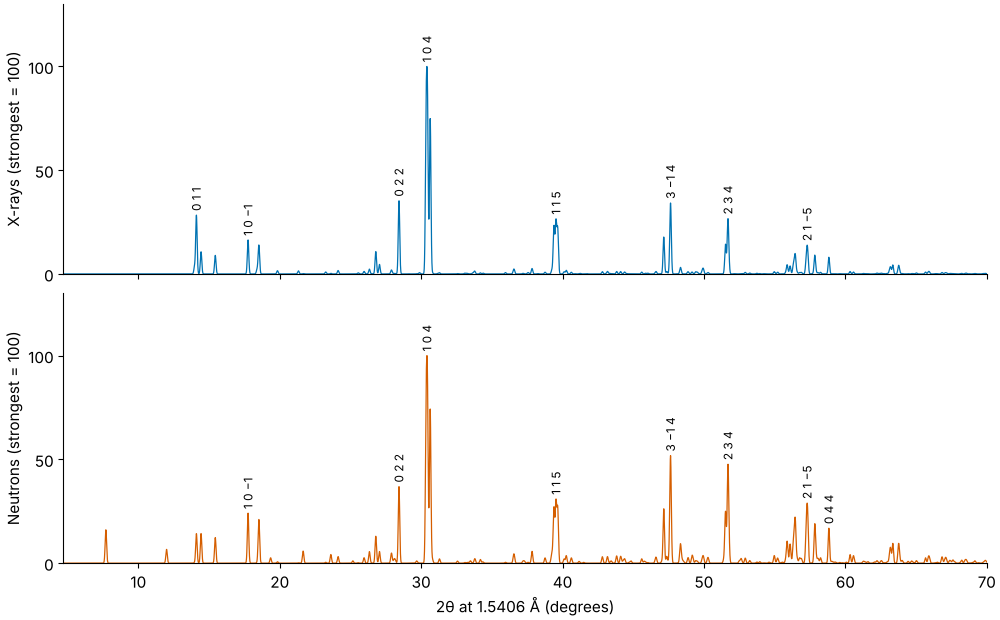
The calculated powder pattern of F1, for X-rays (top) and neutrons (bottom). Lines are given a full width of 0.12°, and some strong peaks are labelled, in the conventional cell of F1, by the reflection that adds the most at their top.

### Polymorph F1

DFT's static cell, in P-1, has a = 6.524, b = 7.293 and c = 11.806 Å, with α = 88.6°, β = 74.0° and γ = 90.0°. The thermal strain comes from the learned potential's phonons in twelve strained cells. To first order it is the elastic compliance times Σ E·γ/V, where E is a mode's energy with its zero-point part, γ its Grüneisen tensor and V the volume. At 300 K that gives 0.97%, 1.11% and 1.10% along a, b and c. The cell then has a = 6.587, b = 7.374 and c = 11.935 Å, with α = 88.6°, β = 74.0° and γ = 89.9°, which is 3.2% larger in volume. The fractional coordinates are left as DFT's.

#### Thermal motion

An atom of mass m has U = Σ E·e·e*/(m·ω²), averaged over the mesh's wave vectors and summed over the branches, where E is a mode's energy with its zero-point part and e the atom's part of its eigenvector. These come from the learned potential's harmonic phonons, on a mesh of 12×10×6. A finite mesh misses a little of the longest waves' motion. At 300 K the distinct sites have the following, in Å², with B = 8π²U for the mean.

| Element and Wyckoff letter | x | y | z | Least U | Middle | Greatest | Mean U | B |
| --- | --- | --- | --- | --- | --- | --- | --- | --- |
| Li i | 0.5744 | 0.1465 | 0.3529 | 0.0248 | 0.0283 | 0.0453 | 0.0328 | 2.59 |
| Li i | 0.1440 | 0.2884 | 0.2134 | 0.0261 | 0.0292 | 0.0491 | 0.0348 | 2.75 |
| Fe i | 0.2908 | 0.5826 | 0.9187 | 0.0135 | 0.0153 | 0.0230 | 0.0173 | 1.36 |
| Br i | 0.1992 | 0.3134 | 0.4307 | 0.0142 | 0.0189 | 0.0219 | 0.0184 | 1.45 |
| Br i | 0.3606 | 0.6010 | 0.1306 | 0.0139 | 0.0155 | 0.0211 | 0.0168 | 1.33 |
| Br i | 0.2348 | 0.5312 | 0.7253 | 0.0153 | 0.0196 | 0.0223 | 0.0190 | 1.50 |
| Br i | 0.6395 | 0.1756 | 0.5702 | 0.0130 | 0.0210 | 0.0219 | 0.0186 | 1.47 |
| Br i | 0.0555 | 0.0321 | 0.7111 | 0.0142 | 0.0195 | 0.0217 | 0.0185 | 1.46 |
| Br i | 0.4707 | 0.8787 | 0.8645 | 0.0161 | 0.0194 | 0.0225 | 0.0193 | 1.53 |
| Br i | 0.0747 | 0.2699 | 0.9979 | 0.0140 | 0.0164 | 0.0204 | 0.0169 | 1.34 |
| Sn b | 0.0000 | 0.0000 | 0.5000 | 0.0116 | 0.0131 | 0.0171 | 0.0139 | 1.10 |

| T (K) | Mean U of Li | Mean U of Fe | Mean U of Br | Mean U of Sn |
| --- | --- | --- | --- | --- |
| 0 | 0.0113 | 0.0026 | 0.0025 | 0.0016 |
| 100 | 0.0155 | 0.0063 | 0.0065 | 0.0049 |
| 200 | 0.0240 | 0.0117 | 0.0123 | 0.0094 |
| 300 | 0.0338 | 0.0173 | 0.0182 | 0.0139 |
| 400 | 0.0440 | 0.0229 | 0.0242 | 0.0185 |
| 600 | 0.0647 | 0.0342 | 0.0362 | 0.0277 |
| 900 | 0.0963 | 0.0512 | 0.0542 | 0.0415 |

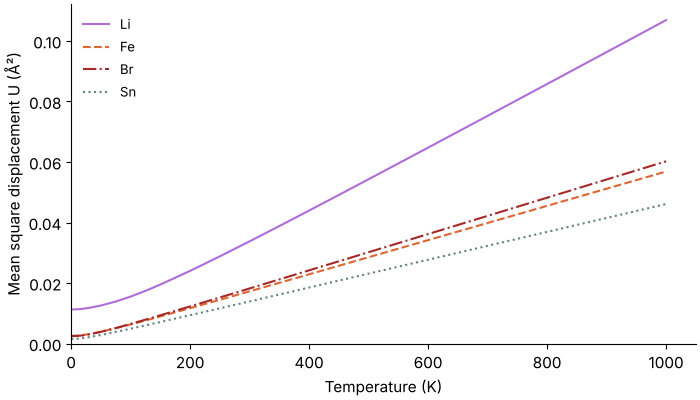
The harmonic mean square displacement along one direction in F1, averaged over directions and over each element's atoms. What remains at 0 K is zero-point motion.

#### The strongest X-ray line, worked through

For 2 −1 0, d = 2.9149 Å, so 2θ = 30.65° and sin θ/λ = 0.1715 per Å. Each element's sum is over its atoms in the calculated cell of 21, and holds their phases and thermal factors.

| Element | f (electrons) | Sum, real part | Imaginary part |
| --- | --- | --- | --- |
| Li | 1.82 | 3.719 | 0.000 |
| Fe | 21.04 | 1.928 | 0.000 |
| Br | 29.06 | 11.210 | 0.000 |
| Sn | 42.00 | 0.971 | 0.000 |

Adding f times each sum gives |F| = 413.9 electrons. The line's strength is |F|² times the number of equivalent reflections, 2, times the Lorentz and polarisation factor (1 + cos²2θ)/(sin²θ·cos θ) = 25.8. Neutrons have the same form without the factor 1 + cos²2θ.

#### Lines

From 2θ = 3.1° to 70°, 202 distinct reflections reach 1% of the strongest for X-rays or for neutrons. These are the 150 strongest. Reflections that overlap are listed apart.

| h k l | d (Å) | 2θ (°) | Equivalents | X-ray F (electrons) | X-ray strength (strongest = 100) | Neutron F (fm) | Neutron strength (strongest = 100) |
| --- | --- | --- | --- | --- | --- | --- | --- |
| 0 0 1 | 11.4685 | 7.70 | 2 | 2.3 | 0.1 | 13.5 | 31.1 |
| 0 1 0 | 7.3717 | 12.00 | 2 | 2.8 | 0.0 | 13.4 | 12.8 |
| 1 0 0 | 6.3316 | 13.98 | 2 | 32.2 | 3.1 | 2.2 | 0.2 |
| 1 0 1 | 6.3311 | 13.98 | 2 | 32.0 | 3.0 | 2.1 | 0.2 |
| 0 1 1 | 6.2735 | 14.11 | 2 | 132.3 | 51.3 | 23.1 | 27.4 |
| 0 1 −1 | 6.1313 | 14.43 | 2 | 83.4 | 19.4 | 23.6 | 27.5 |
| 0 0 2 | 5.7342 | 15.44 | 2 | 81.7 | 16.3 | 23.5 | 23.8 |
| 1 0 −1 | 4.9909 | 17.76 | 2 | 92.9 | 15.8 | 27.2 | 24.2 |
| 1 0 2 | 4.9901 | 17.76 | 2 | 87.5 | 14.0 | 26.1 | 22.3 |
| 1 1 1 | 4.8226 | 18.38 | 2 | 32.1 | 1.8 | 2.3 | 0.2 |
| 1 −1 0 | 4.8166 | 18.41 | 2 | 34.8 | 2.1 | 2.9 | 0.3 |
| 1 1 0 | 4.7898 | 18.51 | 2 | 84.3 | 12.0 | 25.5 | 19.7 |
| 1 −1 1 | 4.7834 | 18.53 | 2 | 91.4 | 14.0 | 27.1 | 22.1 |
| 0 1 2 | 4.5825 | 19.35 | 2 | 2.2 | 0.0 | 13.4 | 5.0 |
| 0 1 −2 | 4.4718 | 19.84 | 2 | 44.1 | 2.8 | 7.0 | 1.3 |
| 1 1 −1 | 4.1035 | 21.64 | 2 | 1.5 | 0.0 | 14.5 | 4.7 |
| 1 −1 2 | 4.0992 | 21.66 | 2 | 16.0 | 0.3 | 17.5 | 6.9 |
| 0 0 3 | 3.8228 | 23.25 | 2 | 40.6 | 1.7 | 6.4 | 0.8 |
| 1 0 −2 | 3.7648 | 23.61 | 2 | 17.0 | 0.3 | 17.8 | 6.0 |
| 1 0 3 | 3.7642 | 23.62 | 2 | 16.0 | 0.3 | 10.5 | 2.1 |
| 0 2 0 | 3.6859 | 24.13 | 2 | 55.7 | 3.0 | 18.4 | 6.1 |
| 0 2 1 | 3.5351 | 25.17 | 2 | 6.0 | 0.0 | 11.2 | 2.1 |
| 0 1 3 | 3.4292 | 25.96 | 2 | 51.8 | 2.2 | 17.9 | 5.0 |
| 1 1 3 | 3.3820 | 26.33 | 2 | 51.5 | 2.1 | 18.9 | 5.4 |
| −1 1 2 | 3.3802 | 26.35 | 2 | 51.4 | 2.1 | 18.8 | 5.4 |
| 1 1 −2 | 3.3261 | 26.78 | 2 | 116.5 | 10.6 | 30.1 | 13.4 |
| 1 −1 3 | 3.3237 | 26.80 | 2 | 110.3 | 9.4 | 28.7 | 12.1 |
| 2 0 1 | 3.2936 | 27.05 | 2 | 104.9 | 8.4 | 27.3 | 10.8 |
| 1 2 1 | 3.1969 | 27.89 | 2 | 53.5 | 2.0 | 19.6 | 5.3 |
| 1 −2 0 | 3.1933 | 27.92 | 2 | 47.5 | 1.6 | 18.3 | 4.6 |
| 1 −2 1 | 3.1740 | 28.09 | 2 | 1.9 | 0.0 | 13.5 | 2.5 |
| 0 2 2 | 3.1368 | 28.43 | 2 | 305.9 | 64.2 | 73.4 | 71.2 |
| 1 2 −1 | 2.9433 | 30.34 | 2 | 406.4 | 98.5 | 91.1 | 97.1 |
| 1 −2 2 | 2.9403 | 30.37 | 2 | 258.3 | 39.7 | 63.9 | 47.6 |
| 1 0 −3 | 2.9340 | 30.44 | 2 | 254.9 | 38.5 | 63.1 | 46.3 |
| 1 0 4 | 2.9336 | 30.45 | 2 | 410.0 | 99.5 | 92.1 | 98.5 |
| 2 1 2 | 2.9174 | 30.62 | 2 | 262.1 | 40.2 | 64.7 | 48.0 |
| 2 −1 0 | 2.9149 | 30.65 | 2 | 413.9 | 100.0 | 93.4 | 100.0 |
| 2 1 0 | 2.9029 | 30.78 | 2 | 31.2 | 0.6 | 13.4 | 2.0 |
| 2 −1 2 | 2.9000 | 30.81 | 2 | 26.9 | 0.4 | 12.3 | 1.7 |
| 2 0 −1 | 2.8562 | 31.29 | 2 | 30.0 | 0.5 | 13.2 | 1.9 |
| 2 0 3 | 2.8558 | 31.30 | 2 | 31.6 | 0.6 | 13.6 | 2.0 |
| 0 1 −4 | 2.6497 | 33.80 | 2 | 40.4 | 0.8 | 17.9 | 3.0 |
| 0 2 −3 | 2.6206 | 34.19 | 2 | 45.1 | 0.9 | 19.1 | 3.4 |
| 2 2 1 | 2.4576 | 36.53 | 2 | 71.2 | 2.0 | 23.2 | 4.5 |
| 2 −2 1 | 2.4543 | 36.58 | 2 | 77.0 | 2.4 | 24.6 | 5.0 |
| 2 1 4 | 2.3760 | 37.83 | 2 | 73.0 | 2.0 | 24.1 | 4.5 |
| −2 1 2 | 2.3748 | 37.85 | 2 | 79.8 | 2.3 | 25.8 | 5.2 |
| 1 2 4 | 2.3217 | 38.75 | 2 | 54.2 | 1.0 | 20.2 | 3.0 |
| −1 2 3 | 2.3205 | 38.78 | 2 | 38.7 | 0.5 | 16.2 | 2.0 |
| 0 0 5 | 2.2937 | 39.25 | 2 | 90.8 | 2.8 | 30.6 | 6.8 |
| 1 3 0 | 2.2864 | 39.38 | 2 | 290.9 | 28.6 | 70.1 | 35.5 |
| 1 −3 1 | 2.2844 | 39.41 | 2 | 213.0 | 15.3 | 50.4 | 18.4 |
| 1 1 5 | 2.2781 | 39.53 | 2 | 286.0 | 27.4 | 69.0 | 34.2 |
| −1 1 4 | 2.2777 | 39.53 | 2 | 218.6 | 16.0 | 52.0 | 19.4 |
| 2 2 3 | 2.2727 | 39.62 | 2 | 211.0 | 14.8 | 50.3 | 18.1 |
| 1 2 −3 | 2.2713 | 39.65 | 2 | 63.8 | 1.4 | 20.5 | 3.0 |
| −2 2 1 | 2.2702 | 39.67 | 2 | 282.2 | 26.5 | 68.3 | 33.3 |
| 1 −1 5 | 2.2464 | 40.11 | 2 | 71.7 | 1.7 | 22.6 | 3.6 |
| 0 3 −2 | 2.2383 | 40.26 | 2 | 92.7 | 2.8 | 31.5 | 6.9 |
| 1 3 2 | 2.2199 | 40.61 | 2 | 55.9 | 1.0 | 21.1 | 3.0 |
| −1 3 1 | 2.2181 | 40.64 | 2 | 41.8 | 0.6 | 17.5 | 2.1 |
| 3 0 0 | 2.1105 | 42.81 | 2 | 81.1 | 1.8 | 27.9 | 4.9 |
| 3 −1 2 | 2.0934 | 43.18 | 2 | 84.3 | 2.0 | 29.0 | 5.1 |
| 2 −1 5 | 2.0639 | 43.83 | 2 | 85.3 | 1.9 | 30.2 | 5.4 |
| 2 2 −2 | 2.0517 | 44.10 | 2 | 87.0 | 2.0 | 30.7 | 5.6 |
| 0 3 −3 | 2.0438 | 44.28 | 2 | 17.6 | 0.1 | 18.8 | 2.1 |
| 1 3 −2 | 2.0392 | 44.39 | 2 | 80.6 | 1.7 | 25.2 | 3.7 |
| 1 2 5 | 2.0197 | 44.84 | 2 | 16.4 | 0.1 | 17.4 | 1.7 |
| 1 0 6 | 1.9879 | 45.60 | 2 | 80.0 | 1.6 | 25.5 | 3.6 |
| 2 3 2 | 1.9489 | 46.56 | 2 | 66.3 | 1.0 | 22.9 | 2.8 |
| 2 −3 0 | 1.9465 | 46.62 | 2 | 81.7 | 1.5 | 26.9 | 3.9 |
| 0 2 −5 | 1.9258 | 47.16 | 2 | 378.9 | 32.3 | 98.0 | 50.6 |
| −3 1 1 | 1.9175 | 47.37 | 2 | 92.3 | 1.9 | 31.4 | 5.1 |
| 0 0 6 | 1.9114 | 47.53 | 2 | 35.5 | 0.3 | 23.5 | 2.9 |
| 3 1 −1 | 1.9082 | 47.62 | 2 | 385.4 | 32.7 | 100.7 | 52.6 |
| 3 −1 4 | 1.9069 | 47.65 | 2 | 385.5 | 32.7 | 100.8 | 52.6 |
| 2 0 6 | 1.8821 | 48.32 | 2 | 90.2 | 1.7 | 32.0 | 5.2 |
| 2 2 5 | 1.8815 | 48.33 | 2 | 68.5 | 1.0 | 24.1 | 2.9 |
| 3 −2 1 | 1.8809 | 48.35 | 2 | 90.3 | 1.7 | 31.3 | 4.9 |
| −2 2 3 | 1.8803 | 48.37 | 2 | 78.3 | 1.3 | 26.7 | 3.6 |
| 0 1 6 | 1.8617 | 48.88 | 2 | 80.4 | 1.3 | 29.1 | 4.2 |
| 2 3 −1 | 1.8524 | 49.15 | 2 | 84.5 | 1.5 | 30.7 | 4.6 |
| 2 2 −3 | 1.8507 | 49.19 | 2 | 22.9 | 0.1 | 20.5 | 2.1 |
| 0 3 −4 | 1.8430 | 49.41 | 2 | 91.4 | 1.7 | 21.3 | 2.2 |
| 3 2 0 | 1.8271 | 49.87 | 2 | 98.2 | 1.9 | 23.9 | 2.7 |
| 3 −2 3 | 1.8249 | 49.93 | 2 | 84.9 | 1.4 | 20.3 | 2.0 |
| 3 0 5 | 1.8239 | 49.96 | 2 | 93.1 | 1.7 | 22.6 | 2.4 |
| 2 −1 6 | 1.8143 | 50.25 | 2 | 31.6 | 0.2 | 22.7 | 2.4 |
| 0 4 −1 | 1.8124 | 50.30 | 2 | 73.7 | 1.1 | 27.7 | 3.6 |
| 1 4 1 | 1.7734 | 51.49 | 2 | 158.7 | 4.6 | 46.7 | 9.9 |
| 1 −4 0 | 1.7722 | 51.53 | 2 | 346.8 | 22.2 | 93.6 | 39.8 |
| 1 2 6 | 1.7678 | 51.67 | 2 | 161.3 | 4.8 | 47.3 | 10.1 |
| −1 2 5 | 1.7673 | 51.68 | 2 | 344.8 | 21.8 | 93.3 | 39.4 |
| 2 3 4 | 1.7663 | 51.71 | 2 | 353.4 | 22.8 | 95.9 | 41.5 |
| −2 3 2 | 1.7645 | 51.77 | 2 | 161.9 | 4.8 | 47.4 | 10.1 |
| 0 4 −2 | 1.7418 | 52.49 | 2 | 27.1 | 0.1 | 21.3 | 2.0 |
| 1 3 5 | 1.7292 | 52.91 | 2 | 62.3 | 0.7 | 23.3 | 2.4 |
| −1 3 4 | 1.7285 | 52.93 | 2 | 64.7 | 0.7 | 23.9 | 2.5 |
| 1 −4 2 | 1.7191 | 53.24 | 2 | 62.2 | 0.7 | 21.0 | 1.9 |
| 1 4 3 | 1.6694 | 54.96 | 2 | 57.7 | 0.5 | 22.7 | 2.1 |
| −1 1 6 | 1.6694 | 54.96 | 2 | 67.6 | 0.7 | 23.2 | 2.2 |
| −1 4 2 | 1.6684 | 54.99 | 2 | 67.9 | 0.7 | 25.5 | 2.7 |
| 2 2 −4 | 1.6631 | 55.19 | 2 | 68.5 | 0.7 | 22.9 | 2.1 |
| 2 −2 6 | 1.6618 | 55.23 | 2 | 77.1 | 0.9 | 25.4 | 2.6 |
| 4 0 2 | 1.6468 | 55.78 | 2 | 82.6 | 1.1 | 26.2 | 2.7 |
| 3 2 5 | 1.6447 | 55.86 | 2 | 74.0 | 0.8 | 27.4 | 3.0 |
| 0 4 −3 | 1.6440 | 55.88 | 2 | 213.5 | 7.0 | 64.4 | 16.5 |
| 0 0 7 | 1.6384 | 56.09 | 2 | 213.7 | 6.9 | 64.4 | 16.4 |
| 3 3 1 | 1.6323 | 56.32 | 2 | 216.5 | 7.1 | 64.7 | 16.5 |
| 3 −3 2 | 1.6301 | 56.40 | 2 | 213.6 | 6.8 | 64.0 | 16.1 |
| 3 1 6 | 1.6287 | 56.45 | 2 | 216.5 | 7.0 | 64.7 | 16.4 |
| −3 1 3 | 1.6282 | 56.47 | 2 | 213.8 | 6.8 | 64.0 | 16.0 |
| 3 −2 5 | 1.6250 | 56.59 | 2 | 92.9 | 1.3 | 30.6 | 3.7 |
| −2 1 5 | 1.6206 | 56.76 | 2 | 83.9 | 1.0 | 31.2 | 3.8 |
| 3 1 −3 | 1.6175 | 56.88 | 2 | 89.7 | 1.2 | 29.9 | 3.5 |
| 2 3 −3 | 1.6091 | 57.20 | 2 | 187.8 | 5.1 | 57.6 | 12.7 |
| 3 3 3 | 1.6075 | 57.26 | 2 | 71.3 | 0.7 | 27.1 | 2.8 |
| 2 −3 5 | 1.6075 | 57.26 | 2 | 289.0 | 12.1 | 80.3 | 24.7 |
| 2 1 −5 | 1.6060 | 57.32 | 2 | 294.3 | 12.5 | 81.9 | 25.7 |
| 2 −1 7 | 1.6053 | 57.35 | 2 | 182.9 | 4.8 | 56.1 | 12.0 |
| 4 1 3 | 1.5933 | 57.82 | 2 | 294.1 | 12.3 | 83.0 | 26.0 |
| 4 −1 1 | 1.5924 | 57.86 | 2 | 179.6 | 4.6 | 54.5 | 11.2 |
| 4 1 1 | 1.5909 | 57.92 | 2 | 91.5 | 1.2 | 32.0 | 3.8 |
| 2 −4 2 | 1.5870 | 58.08 | 2 | 86.7 | 1.1 | 32.5 | 4.0 |
| 4 0 4 | 1.5828 | 58.24 | 2 | 93.1 | 1.2 | 32.5 | 3.9 |
| 0 4 4 | 1.5684 | 58.83 | 2 | 327.7 | 14.6 | 94.0 | 32.5 |
| 1 2 −6 | 1.5330 | 60.33 | 2 | 99.8 | 1.3 | 37.5 | 5.0 |
| 1 −2 7 | 1.5325 | 60.35 | 2 | 54.8 | 0.4 | 24.2 | 2.1 |
| 1 3 −5 | 1.5280 | 60.55 | 2 | 48.9 | 0.3 | 22.5 | 1.8 |
| 1 −3 6 | 1.5273 | 60.58 | 2 | 100.3 | 1.3 | 37.7 | 5.0 |
| 0 3 −6 | 1.4906 | 62.23 | 2 | 73.9 | 0.7 | 24.3 | 2.0 |
| 2 4 −2 | 1.4717 | 63.12 | 2 | 149.0 | 2.6 | 42.0 | 5.8 |
| 2 −4 4 | 1.4702 | 63.20 | 2 | 210.5 | 5.2 | 60.5 | 12.1 |
| 2 0 −6 | 1.4670 | 63.35 | 2 | 203.2 | 4.8 | 58.5 | 11.3 |
| 2 0 8 | 1.4668 | 63.36 | 2 | 157.5 | 2.9 | 44.8 | 6.6 |
| 4 2 4 | 1.4587 | 63.75 | 2 | 223.6 | 5.7 | 65.7 | 14.1 |
| 4 −2 0 | 1.4574 | 63.81 | 2 | 166.3 | 3.2 | 48.3 | 7.6 |
| 1 1 −7 | 1.4532 | 64.02 | 2 | 55.8 | 0.4 | 24.7 | 2.0 |
| 1 5 2 | 1.4207 | 65.67 | 2 | 123.5 | 1.6 | 39.4 | 4.8 |
| 1 3 7 | 1.4169 | 65.87 | 2 | 119.8 | 1.5 | 38.1 | 4.5 |
| −2 4 3 | 1.4154 | 65.94 | 2 | 115.0 | 1.4 | 36.6 | 4.2 |
| 4 1 −2 | 1.3991 | 66.81 | 2 | 79.8 | 0.7 | 31.9 | 3.1 |
| 4 −1 6 | 1.3983 | 66.86 | 2 | 82.6 | 0.7 | 32.8 | 3.3 |
| 4 2 −1 | 1.3950 | 67.03 | 2 | 78.5 | 0.6 | 31.6 | 3.0 |
| 4 −2 5 | 1.3937 | 67.11 | 2 | 78.4 | 0.6 | 31.6 | 3.0 |
| 1 −3 7 | 1.3845 | 67.61 | 2 | 36.6 | 0.1 | 24.9 | 1.9 |
| −2 2 6 | 1.3734 | 68.23 | 2 | 67.7 | 0.5 | 27.5 | 2.2 |
| 1 2 −7 | 1.3696 | 68.45 | 2 | 43.5 | 0.2 | 27.1 | 2.2 |
| 2 −5 1 | 1.3450 | 69.88 | 2 | 61.9 | 0.4 | 26.2 | 2.0 |

### Limits

As a test, six supercells were drawn from the harmonic phonons' own distribution of displacements, with zero-point motion. This is the rms force that the harmonic constants miss in them, as a share of the whole, at the first of 100, 300 and 600 K where it passes 40%. A large share need not shift an element's mean frequency much.

| T (K) | All atoms of F1 | Li | Fe | Br | Sn |
| --- | --- | --- | --- | --- | --- |
| 300 | 33% | 47% | 31% | 32% | 24% |
| 600 | 44% | 62% | 43% | 42% | 31% |

Texture, absorption, anomalous scattering and diffuse scattering are left out. Each ordering is periodic, so lines that come only from its order would be weaker, broader or absent in a disordered sample. The neutron pattern is the nuclei's alone, with no magnetic lines. In F1 44% of the rms force at 600 K isn't harmonic, so its values at that temperature and above are rough. For Li in F1 47% of the rms force isn't harmonic at 300 K, so that element's motion is rough from there. No separate long-range electric term is added to the phonons, so the splitting of longitudinal from transverse optical modes is missing at Γ and rough near it. Fluorescence from Fe would raise the background at this wavelength (copper Kα₁).

## Local structure and the atoms' vibrations of polymorph F1

The phonons here are calculated in the learned interatomic potential that was used for the structure search.

Total scattering and X-ray absorption fine structure see distances between atoms, blurred by vibration. Neighbours tend to move together, so the blur is less than their separate motions would give. For two atoms joined by the unit vector d, the mean square relative displacement is σ² = d·U₁·d + d·U₂·d − 2⟨(d·u₁)(d·u₂)⟩, where U is an atom's own mean square displacement and the last term is summed over all the phonons with their phases.

Polymorph F1's values are those of ordering F1-1 (P-1, 21 atoms) alone. It stands for 100% of the weight at 300 K, which is its own and that of any other orderings that weren't calculated and are assigned to it. It is periodic, so disorder among the sites isn't included.

### Polymorph F1

The phonons are the learned potential's, from a supercell of 210 atoms and a mesh of 12×10×6 wave vectors. Distances are those of its static structure, with no thermal expansion.

#### Near contacts

Each row is a set of contacts that symmetry makes equal, in the first shell of its two elements. Two elements are listed if their shortest distance is within 1.25 times the larger of their nearest-neighbour distances. A shell ends at the widest gap in their distances that begins within 1.35 times the shortest. σ² is in Å². The last column is the share of the two atoms' separate motion at 300 K that their moving together removes.

| Pair | Length (Å) | In the primitive cell | σ² at 20 K | σ² at 100 K | σ² at 200 K | σ² at 300 K | σ² at 450 K | σ² at 600 K | Correlation |
| --- | --- | --- | --- | --- | --- | --- | --- | --- | --- |
| Li–Br | 2.654 | 2 | 0.0108 | 0.0124 | 0.0175 | 0.0238 | 0.0341 | 0.0446 | 51% |
| Li–Br | 2.655 | 2 | 0.0117 | 0.0136 | 0.0196 | 0.0270 | 0.0387 | 0.0509 | 50% |
| Li–Br | 2.660 | 2 | 0.0108 | 0.0126 | 0.0179 | 0.0244 | 0.0349 | 0.0458 | 50% |
| Li–Br | 2.661 | 2 | 0.0120 | 0.0140 | 0.0202 | 0.0278 | 0.0400 | 0.0526 | 49% |
| Li–Br | 2.663 | 2 | 0.0113 | 0.0131 | 0.0187 | 0.0256 | 0.0367 | 0.0481 | 52% |
| Li–Br | 2.678 | 2 | 0.0118 | 0.0138 | 0.0199 | 0.0274 | 0.0394 | 0.0518 | 50% |
| Li–Br | 2.696 | 2 | 0.0116 | 0.0140 | 0.0204 | 0.0281 | 0.0405 | 0.0532 | 46% |
| Li–Br | 2.701 | 2 | 0.0132 | 0.0160 | 0.0240 | 0.0336 | 0.0486 | 0.0640 | 43% |
| Li–Br | 2.703 | 2 | 0.0132 | 0.0161 | 0.0243 | 0.0339 | 0.0492 | 0.0648 | 43% |
| Li–Br | 2.708 | 2 | 0.0121 | 0.0146 | 0.0215 | 0.0298 | 0.0431 | 0.0566 | 43% |
| Li–Br | 2.714 | 2 | 0.0123 | 0.0149 | 0.0221 | 0.0308 | 0.0444 | 0.0584 | 44% |
| Li–Br | 2.725 | 2 | 0.0126 | 0.0154 | 0.0230 | 0.0320 | 0.0463 | 0.0610 | 43% |
| Fe–Br | 2.444 | 2 | 0.0024 | 0.0027 | 0.0040 | 0.0055 | 0.0079 | 0.0103 | 84% |
| Fe–Br | 2.445 | 2 | 0.0024 | 0.0027 | 0.0040 | 0.0055 | 0.0079 | 0.0103 | 83% |
| Fe–Br | 2.558 | 2 | 0.0030 | 0.0039 | 0.0062 | 0.0088 | 0.0128 | 0.0169 | 72% |
| Fe–Br | 2.558 | 2 | 0.0030 | 0.0039 | 0.0062 | 0.0088 | 0.0128 | 0.0169 | 72% |
| Fe–Br | 2.647 | 2 | 0.0035 | 0.0051 | 0.0086 | 0.0124 | 0.0182 | 0.0242 | 61% |
| Fe–Br | 2.656 | 2 | 0.0036 | 0.0053 | 0.0091 | 0.0131 | 0.0193 | 0.0256 | 61% |
| Sn–Br | 2.585 | 2 | 0.0018 | 0.0020 | 0.0030 | 0.0042 | 0.0061 | 0.0080 | 84% |
| Sn–Br | 2.599 | 2 | 0.0018 | 0.0021 | 0.0032 | 0.0044 | 0.0064 | 0.0084 | 85% |
| Sn–Br | 2.601 | 2 | 0.0018 | 0.0021 | 0.0032 | 0.0045 | 0.0065 | 0.0085 | 84% |

Where a shell is narrow, a measurement sees its thermal σ² and the static variance of its lengths added together. By kind, and split at any gap of over 0.2 Å, these are:

| Pair | Contacts in the primitive cell | Mean length (Å) | Static variance (Å²) | Thermal σ² at 20 K (Å²) | At 300 K | Range of lengths (Å) | Range of σ² at 300 K |
| --- | --- | --- | --- | --- | --- | --- | --- |
| Li–Br | 24 | 2.685 | 0.0006 | 0.0119 | 0.0287 | 2.654 to 2.725 | 0.0238 to 0.0339 |
| Fe–Br | 12 | 2.551 | 0.0072 | 0.0030 | 0.0090 | 2.444 to 2.656 | 0.0055 to 0.0131 |
| Sn–Br | 6 | 2.595 | 0.0001 | 0.0018 | 0.0044 | 2.585 to 2.601 | 0.0042 to 0.0045 |

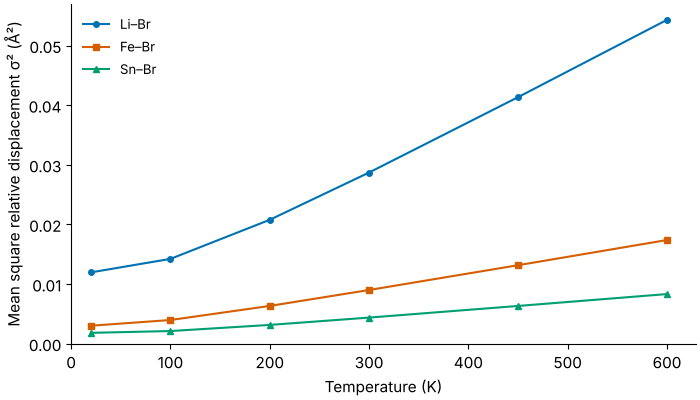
The mean σ² of each kind of near contact in F1. A stiff bond has a small value that rises slowly.

#### Pair distribution

Every pair within 13.5 Å adds a Gaussian of variance σ² at its distance. With ρᵢⱼ(r) the pairs of two elements per Å and per atom, each counted from both of its atoms, ρ the atoms per Å³ and w an element's weight, G(r) = Σ wᵢ·wⱼ·ρᵢⱼ(r)/(⟨w⟩²·r) − 4πr·ρ. Here ρ = 1/25.222. For X-rays w is taken as the atomic number, and for neutrons it is the natural element's scattering length in pymatgen's table. That length is negative for Li, whose pairs with the other elements give negative peaks. At 300 K, in 1/Å²:

| r (Å) | X-rays | neutrons |
| --- | --- | --- |
| 1.20 | −0.60 | −0.60 |
| 1.30 | −0.65 | −0.65 |
| 1.40 | −0.70 | −0.70 |
| 1.50 | −0.75 | −0.75 |
| 1.60 | −0.80 | −0.80 |
| 1.70 | −0.85 | −0.85 |
| 1.80 | −0.90 | −0.90 |
| 1.90 | −0.95 | −0.95 |
| 2.00 | −1.00 | −1.00 |
| 2.10 | −1.05 | −1.05 |
| 2.20 | −1.09 | −1.10 |
| 2.30 | −0.96 | −0.89 |
| 2.40 | −0.07 | 0.64 |
| 2.50 | 1.47 | 2.01 |
| 2.60 | 2.95 | 2.31 |
| 2.70 | 0.38 | −0.25 |
| 2.80 | −0.94 | −1.56 |
| 2.90 | −1.29 | −1.72 |
| 3.00 | −1.45 | −1.63 |
| 3.10 | −1.53 | −1.59 |
| 3.20 | −1.57 | −1.59 |
| 3.30 | −1.45 | −1.46 |
| 3.40 | −0.72 | −0.72 |
| 3.50 | 1.16 | 1.20 |
| 3.60 | 3.65 | 3.76 |
| 3.70 | 4.79 | 4.97 |
| 3.80 | 4.11 | 4.44 |
| 3.90 | 2.79 | 3.22 |
| 4.00 | 1.13 | 1.41 |
| 4.10 | −0.46 | −0.39 |
| 4.20 | −1.46 | −1.53 |
| 4.30 | −1.82 | −1.98 |
| 4.40 | −1.70 | −1.88 |
| 4.50 | −1.28 | −1.37 |
| 4.60 | −0.91 | −0.92 |
| 4.70 | −0.93 | −1.02 |
| 4.80 | −1.29 | −1.50 |
| 4.90 | −1.44 | −1.66 |
| 5.00 | −0.97 | −1.07 |
| 5.10 | −0.06 | −0.03 |
| 5.20 | 0.50 | 0.60 |
| 5.30 | 0.30 | 0.41 |
| 5.40 | −0.22 | −0.13 |
| 5.50 | −0.92 | −0.88 |
| 5.60 | −1.53 | −1.55 |
| 5.70 | −1.59 | −1.64 |
| 5.80 | −1.07 | −1.12 |
| 5.90 | −0.45 | −0.63 |
| 6.00 | −0.17 | −0.51 |
| 6.10 | −0.03 | −0.35 |
| 6.20 | 0.57 | 0.45 |
| 6.30 | 1.82 | 1.97 |
| 6.40 | 3.16 | 3.53 |
| 6.50 | 3.52 | 3.97 |
| 6.60 | 2.44 | 2.80 |
| 6.70 | 0.60 | 0.81 |
| 6.80 | −0.95 | −0.84 |
| 6.90 | −1.50 | −1.39 |
| 7.00 | −0.87 | −0.70 |
| 7.10 | 0.51 | 0.76 |
| 7.20 | 1.78 | 2.02 |
| 7.30 | 2.19 | 2.29 |
| 7.40 | 1.64 | 1.55 |
| 7.50 | 0.55 | 0.34 |
| 7.60 | −0.52 | −0.75 |
| 7.70 | −1.16 | −1.36 |
| 7.80 | −1.28 | −1.48 |
| 7.90 | −1.22 | −1.44 |
| 8.00 | −1.34 | −1.55 |

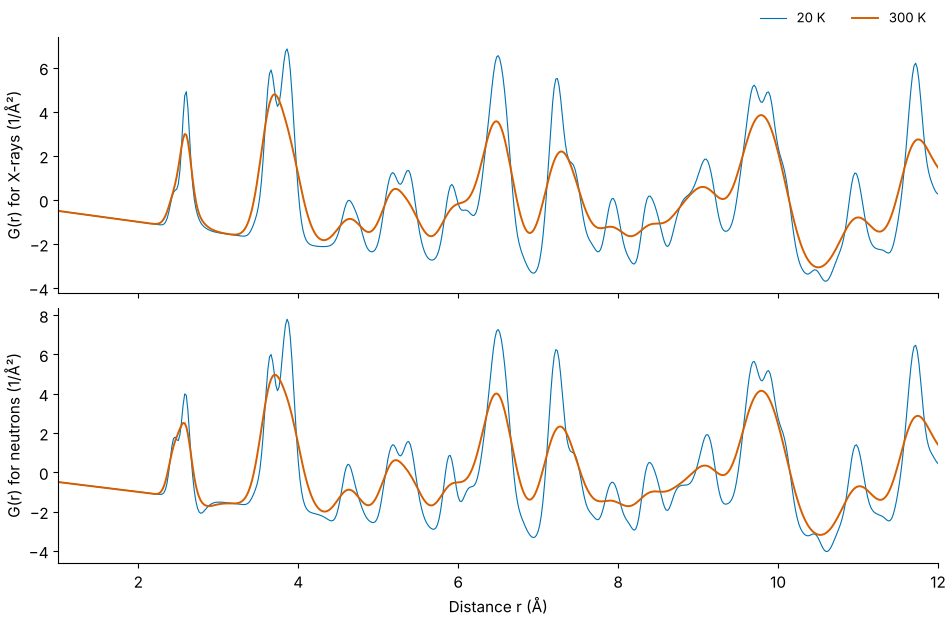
The reduced pair distribution function of F1 at 20 and 300 K, weighted for X-rays and for neutrons. The peaks' widths come from harmonic vibration alone, with no instrument's blur.

#### Kinetic energies and isotopes

An atom's kinetic energy K is half of its share of every mode's energy, and its mean force constant is its mass times its mean square angular frequency. K exceeds the classical 3kT/2 by an amount that, when hot, goes as the force constant over the mass, so among one element's sites the stiffest draws the heavy isotopes most. Modes too soft to count elsewhere are given their classical energy here. For a nominal isotope one unit heavier than the element's mean mass m, whether or not it has one, ln β = (K/kT − 3/2)/(m + 1), to first order in the mass. For the first site below at 300 K that is (43.380/25.852 − 1.5)/(6.94 + 1) = 22.42×10⁻³. Between two phases at equilibrium the difference of their 1000 ln β is the vibrational part of the fractionation, per thousand. In the heaviest elements the nucleus's size matters more.

| Element | Atoms | Nearest neighbour (Å) | K at 20 K (meV) | K at 300 K | K at 600 K | Force constant (N/m) | 1000 ln β at 300 K | At 600 K |
| --- | --- | --- | --- | --- | --- | --- | --- | --- |
| Li | 2 | 2.654 | 22.915 | 43.380 | 79.904 | 26 | 22.42 | 5.72 |
| Li | 2 | 2.663 | 21.965 | 43.027 | 79.720 | 24 | 20.70 | 5.27 |
| Fe | 2 | 2.444 | 15.881 | 41.330 | 78.852 | 115 | 1.74 | 0.44 |
| Br | 2 | 2.599 | 10.585 | 39.931 | 78.138 | 74 | 0.55 | 0.14 |
| Br | 2 | 2.558 | 10.658 | 39.884 | 78.113 | 71 | 0.53 | 0.13 |
| Br | 2 | 2.445 | 10.048 | 39.849 | 78.097 | 69 | 0.51 | 0.13 |
| Br | 2 | 2.585 | 10.530 | 39.930 | 78.137 | 74 | 0.55 | 0.14 |
| Br | 2 | 2.601 | 10.562 | 39.925 | 78.135 | 74 | 0.55 | 0.14 |
| Br | 2 | 2.444 | 10.045 | 39.852 | 78.098 | 69 | 0.51 | 0.13 |
| Br | 2 | 2.558 | 10.568 | 39.865 | 78.103 | 69 | 0.52 | 0.13 |
| Sn | 1 | 2.585 | 14.190 | 40.967 | 78.667 | 210 | 0.71 | 0.18 |

### Limits

As a test, six supercells were drawn from the harmonic phonons' own distribution of displacements, with zero-point motion. This is the rms force that the harmonic constants miss in them, as a share of the whole, at the first of 100, 300 and 600 K where it passes 40%. A large share need not shift an element's mean frequency much.

| T (K) | All atoms of F1 | Li | Fe | Br | Sn |
| --- | --- | --- | --- | --- | --- |
| 300 | 33% | 47% | 31% | 32% | 24% |
| 600 | 44% | 62% | 43% | 42% | 31% |

The motion is harmonic, so the peaks are symmetric. These values have no error bar of their own. The potential has no spins, so magnetic order, its heat capacity and its coupling to the lattice are left out. In F1 44% of the rms force at 600 K isn't harmonic, so its values at that temperature and above are rough. For Li in F1 47% of the rms force isn't harmonic at 300 K, so that element's motion is rough from there. No separate long-range electric term is added to the phonons, so the splitting of longitudinal from transverse optical modes is missing at Γ and rough near it.

## Optical properties of Li4Fe2SnBr14 in polymorph F1

Values are for ordering S1 (P-1) alone. It stands for 100% of this polymorph's weight at 300 K, which includes any orderings that have no DFT of their own or relax to nearly the same structure.

#### Set-up

The cell has 21 atoms, and these vectors in Å, which fix the axes x, y and z and all fractional coordinates: a₁ = (6.5249, 0.0002, -0.0023); a₂ = (0.0001, 7.2979, -0.0068); a₃ = (-3.2622, -0.2732, 11.3474). The ground state is that of r²SCAN+rVV10 in VASP, at 600 eV on a 4×3×2 mesh, with 156 valence electrons. A Hubbard U − J of 2.2 eV on the d shell of Fe is added, as calculated in VASP for this composition, chosen within the range tried to match HSE06's moment, and the structure is kept as it was relaxed, without a U and with the relaxation's own spins. The spins are in the lowest collinear order that was found for a cell of 21 atoms, with all parallel.

```
       N       E                     dE             d eps       ncg     rms          rms(c)
DAV:   1     0.169594999551E+04    0.16959E+04   -0.75167E+04 11750   0.421E+03
DAV:   2     0.128094018876E+02   -0.16831E+04   -0.15809E+04 11440   0.122E+03
DAV:   3    -0.298441450862E+03   -0.31125E+03   -0.30252E+03 11750   0.322E+02
DAV:   4    -0.326786996299E+03   -0.28346E+02   -0.27910E+02 11740   0.923E+01
DAV:   5    -0.328376415704E+03   -0.15894E+01   -0.15684E+01 11490   0.244E+01
DAV:   6    -0.328514876631E+03   -0.13846E+00   -0.13690E+00 11630   0.743E+00    0.395E+01
DAV:   7    -0.275624391603E+03    0.52890E+02   -0.58059E+01 10360   0.160E+02    0.152E+01
DAV:   8    -0.275875154690E+03   -0.25076E+00   -0.98188E+00 11720   0.419E+01    0.140E+01
DAV:   9    -0.275618135542E+03    0.25702E+00   -0.11357E+00 10820   0.985E+00    0.119E+01
DAV:  10    -0.275307485757E+03    0.31065E+00   -0.36736E+00 10070   0.338E+01    0.349E+00
DAV:  11    -0.275385240562E+03   -0.77755E-01   -0.46497E-01 10785   0.685E+00    0.218E+00
DAV:  12    -0.275379329334E+03    0.59112E-02   -0.58095E-02 11320   0.414E+00    0.138E+00
DAV:  13    -0.275372316135E+03    0.70132E-02   -0.45159E-02 11410   0.360E+00    0.783E-01
DAV:  14    -0.275373873083E+03   -0.15569E-02   -0.97399E-03 10680   0.111E+00    0.669E-01
DAV:  15    -0.275374103827E+03   -0.23074E-03   -0.83942E-03 10650   0.206E+00    0.313E-01
DAV:  16    -0.275374514049E+03   -0.41022E-03   -0.17955E-03 11280   0.504E-01    0.116E-01
DAV:  17    -0.275374535350E+03   -0.21301E-04   -0.12132E-04 10470   0.132E-01    0.729E-02
DAV:  18    -0.275374535538E+03   -0.18819E-06   -0.11017E-04  8940   0.135E-01    0.412E-02
DAV:  19    -0.275374577381E+03   -0.41843E-04   -0.23018E-05  6320   0.104E-01    0.218E-02
DAV:  20    -0.275374588280E+03   -0.10899E-04   -0.89608E-06  5140   0.510E-02    0.666E-03
DAV:  21    -0.275374585681E+03    0.25997E-05   -0.28566E-06  4820   0.358E-02
   1 F= -.27537459E+03 E0= -.27537459E+03  d E =-.889161E-32  mag=    10.0000
```

Its density was then held while many empty bands were found on other meshes. ε₂ is the sum of the squared dipoles of all the vertical transitions at each energy, integrated by tetrahedra, and ε₁ follows from it by the Kramers–Kronig relation. This treats electrons and holes as independent, so it has no excitons, no local fields and no transitions that need a phonon. These are the optical run's main settings.

```
ENCUT = 600
NBANDS = 243
ISMEAR = -5
SIGMA = 0.03
ISPIN = 2
LDAU = True
LDAUL = -1 2 -1 -1
LDAUU = 0.0 2.2 0.0 0.0
METAGGA = R2SCAN
LUSE_VDW = True
BPARAM = 11.95
CPARAM = 0.0093
ICHARG = 11
LOPTICS = True
OMEGAMAX = 120
NEDOS = 12001
CSHIFT = 1e-06
```

#### Convergence

On the 4×3×2 mesh VASP's real part begins with the static tensor:

```
  frequency dependent      REAL DIELECTRIC FUNCTION (independent particle, no local field effects) density-density
     E(ev)        X           Y           Z          XY          YZ          ZX
    0.000000    4.765051    4.542360    4.618059   -0.062836    0.072969    0.036436
```

On the 4×4×3 mesh VASP's real part begins with the static tensor:

```
  frequency dependent      REAL DIELECTRIC FUNCTION (independent particle, no local field effects) density-density
     E(ev)        X           Y           Z          XY          YZ          ZX
    0.000000    4.766801    4.541999    4.620920   -0.063166    0.073204    0.037058
```

| Mesh | Distinct points | Bands | Complete to (eV) | Least direct gap (eV) | ε₁(0) along x | Along y | Along z | Mean |
| --- | --- | --- | --- | --- | --- | --- | --- | --- |
| 4×3×2 | 14 | 270 | 28.04 | 1.882 | 4.765 | 4.542 | 4.618 | 4.642 |
| 4×4×3 | 26 | 300 | 30.7 | 1.882 | 4.767 | 4.542 | 4.621 | 4.643 |

A run is complete up to its top band's lowest level, measured from the valence top. VASP rounds the number of bands up to suit its processors, so two meshes can have unlike numbers. The finer mesh is the one used from here on. As a check, the static limit was also summed directly from the dipoles at the mesh's points, as ε = 1 + (8π e²/V) Σ w r²/ΔE, where r² is the squared dipole as a mean over x, y and z, with e² = 14.400 eV Å, V = 540.27 Å³ and w each point's weight with its spins. That gives 4.646, against 4.643 from VASP. Up to 26 eV, where both runs are complete, this sum is 4.622 on the coarser mesh and 4.618 on the finer. The table shows how this sum and the oscillator strengths build up with the transitions' energy.

| Up to (eV) | ε₁(0) so far | Electrons' worth of strength |
| --- | --- | --- |
| 2 | 1.011 | 0.02 |
| 3 | 1.644 | 1.60 |
| 4 | 2.051 | 3.48 |
| 5 | 2.197 | 4.64 |
| 6 | 2.365 | 6.71 |
| 7 | 2.600 | 10.69 |
| 8 | 2.944 | 18.29 |
| 9 | 3.254 | 27.08 |
| 10 | 3.632 | 40.46 |
| 12 | 4.154 | 64.55 |
| 14 | 4.376 | 78.90 |
| 16 | 4.473 | 87.41 |
| 18 | 4.532 | 94.03 |
| 20 | 4.569 | 99.20 |
| 22 | 4.593 | 103.34 |
| 24 | 4.609 | 106.47 |
| 26 | 4.618 | 108.85 |
| 28 | 4.626 | 111.06 |
| 30 | 4.631 | 112.69 |
| all | 4.646 | 125.72 |

A complete set of bands would give about the cell's 156 electrons, so 30 are missing, all in transitions above 30.7 eV. One electron's strength at the energy ΔE adds (4π e² ħ²/mV)/ΔE² = 2.55 eV²/ΔE² to the static permittivity. So the permittivity here is too low, by at most 30 × 2.55/30.7² = 0.08, and by less as far as those transitions lie higher.

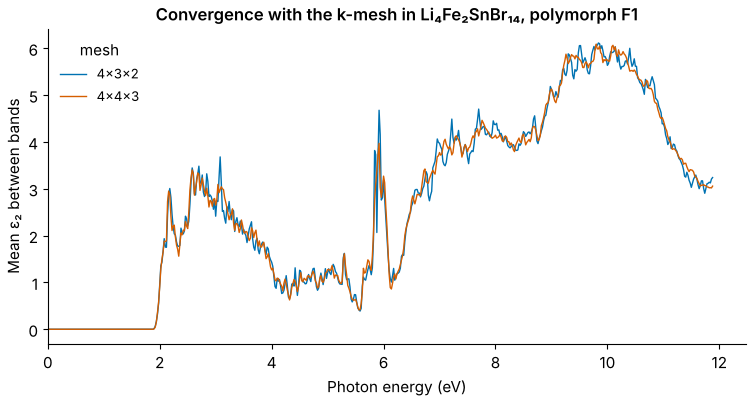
The mean ε₂ of transitions between bands on each k-mesh, as calculated, with no shift and no further smoothing.

#### The gap

The band edges were sought on the finer mesh and in a further run at the held density, at Γ and at the points where the band edges lay without a U. These are VASP's levels in eV round the gap, where the edges and the least direct gap lie.

```
 spin component 2
 k-point     1 :       0.0000    0.0000    0.0000
  band No.  band energies     occupation
     72      -0.0643      1.00000
     73       0.0510      1.00000
     74       1.9327      0.00000
     75       1.9753      0.00000
 spin component 2
 k-point    25 :       0.5000   -0.2500    0.3333
  band No.  band energies     occupation
     72      -0.1602      1.00000
     73      -0.1011      1.00000
     74       1.9089      0.00000
     75       1.9776      0.00000
```

So r²SCAN+rVV10+U has the valence top at Γ, spin 2 and the conduction bottom at (0.5, -0.25, 0.333), spin 2, and its gap is 1.9089 − 0.0510 = 1.858 eV. The least direct gap is 1.882 eV, at Γ, spin 2.

A semilocal functional tends to make gaps too narrow, so the levels were calculated again in the hybrid HSE06, with no U. A gap needs fewer k-points than a spectrum does. It was run at 500 eV on a 2×2×2 mesh, with the points where the band edges lay without a U added at no weight where the mesh lacks them. r²SCAN+U was run first with the same settings and no rVV10, to give the starting orbitals and a gap to compare with.

```
 spin component 1
 k-point     1 :       0.0000    0.0000    0.0000
  band No.  band energies     occupation
     82      -0.0400      1.00000
     83       0.0048      1.00000
     84       2.5705      0.00000
     85       5.7695      0.00000
 k-point     2 :       0.5000    0.0000    0.0000
  band No.  band energies     occupation
     82      -0.0822      1.00000
     83      -0.0407      1.00000
     84       2.5431      0.00000
     85       5.9253      0.00000
 k-point     3 :       0.0000    0.5000    0.0000
  band No.  band energies     occupation
     82      -0.0842      1.00000
     83      -0.0673      1.00000
     84       2.6514      0.00000
     85       5.8686      0.00000
 k-point     4 :       0.5000    0.5000    0.0000
  band No.  band energies     occupation
     82      -0.0856      1.00000
     83      -0.0784      1.00000
     84       2.6107      0.00000
     85       5.9849      0.00000
 k-point     5 :       0.0000    0.0000    0.5000
  band No.  band energies     occupation
     82      -0.0593      1.00000
     83       0.0204      1.00000
     84       2.6345      0.00000
     85       5.9693      0.00000
 k-point     6 :       0.5000    0.0000    0.5000
  band No.  band energies     occupation
     82      -0.0854      1.00000
     83      -0.0623      1.00000
     84       2.5515      0.00000
     85       5.9245      0.00000
 k-point     7 :       0.0000    0.5000    0.5000
  band No.  band energies     occupation
     82      -0.0540      1.00000
     83       0.0377      1.00000
     84       2.6524      0.00000
     85       5.8378      0.00000
 k-point     8 :       0.5000    0.5000    0.5000
  band No.  band energies     occupation
     82      -0.1376      1.00000
     83      -0.0714      1.00000
     84       2.5989      0.00000
     85       5.9630      0.00000
 spin component 2
 k-point     1 :       0.0000    0.0000    0.0000
  band No.  band energies     occupation
     72      -0.0593      1.00000
     73       0.0552      1.00000
     74       1.9518      0.00000
     75       1.9852      0.00000
 k-point     2 :       0.5000    0.0000    0.0000
  band No.  band energies     occupation
     72      -0.1324      1.00000
     73      -0.0572      1.00000
     74       1.9474      0.00000
     75       1.9608      0.00000
 k-point     3 :       0.0000    0.5000    0.0000
  band No.  band energies     occupation
     72      -0.1323      1.00000
     73      -0.1323      1.00000
     74       1.9569      0.00000
     75       1.9772      0.00000
 k-point     4 :       0.5000    0.5000    0.0000
  band No.  band energies     occupation
     72      -0.1770      1.00000
     73      -0.1348      1.00000
     74       1.9379      0.00000
     75       1.9694      0.00000
 k-point     5 :       0.0000    0.0000    0.5000
  band No.  band energies     occupation
     72      -0.0657      1.00000
     73       0.0277      1.00000
     74       1.9679      0.00000
     75       1.9799      0.00000
 k-point     6 :       0.5000    0.0000    0.5000
  band No.  band energies     occupation
     72      -0.1139      1.00000
     73      -0.1029      1.00000
     74       1.9352      0.00000
     75       1.9692      0.00000
 k-point     7 :       0.0000    0.5000    0.5000
  band No.  band energies     occupation
     72      -0.1235      1.00000
     73      -0.0263      1.00000
     74       1.9719      0.00000
     75       1.9747      0.00000
 k-point     8 :       0.5000    0.5000    0.5000
  band No.  band energies     occupation
     72      -0.1701      1.00000
     73      -0.1443      1.00000
     74       1.9411      0.00000
     75       1.9642      0.00000
```

Its gap is 1.9352 − 0.0552 = 1.880 eV, and its least direct gap among these few points 1.897 eV. The hybrid then took these settings and cycles.

```
ENCUT = 500
NBANDS = 90
ISPIN = 2
GGA = PE
LHFCALC = True
HFSCREEN = 0.20787
PRECFOCK = Fast
```

```
       N       E                     dE             d eps       ncg     rms          rms(c)
DAV:   1    -0.985166101441E+02   -0.98517E+02   -0.26250E+00  4200   0.164E+01    0.146E+00
DAV:   2    -0.985340226273E+02   -0.17412E-01   -0.17976E-01  5475   0.519E+00    0.108E+00
DAV:   3    -0.985312806219E+02    0.27420E-02   -0.10643E-02  5040   0.187E+00    0.764E-01
DAV:   4    -0.985292616619E+02    0.20190E-02   -0.39687E-03  4200   0.519E-01    0.540E-01
DAV:   5    -0.985287272983E+02    0.53436E-03   -0.28332E-03  3825   0.546E-01    0.385E-01
DAV:   6    -0.985287990285E+02   -0.71730E-04   -0.64909E-04  2400   0.234E-01    0.286E-01
DAV:   7    -0.985288240469E+02   -0.25018E-04   -0.31968E-04  2010   0.427E-01
   1 F= -.98528824E+02 E0= -.98528824E+02  d E =-.757208E-21  mag=    10.0000
```

These are its levels at every point that was run.

```
 spin component 1
 k-point     1 :       0.0000    0.0000    0.0000
  band No.  band energies     occupation
     82      -0.4993      1.00000
     83      -0.4641      1.00000
     84       2.8063      0.00000
     85       5.9104      0.00000
 k-point     2 :       0.5000    0.0000    0.0000
  band No.  band energies     occupation
     82      -0.5443      1.00000
     83      -0.4995      1.00000
     84       2.7878      0.00000
     85       6.1642      0.00000
 k-point     3 :       0.0000    0.5000    0.0000
  band No.  band energies     occupation
     82      -0.5472      1.00000
     83      -0.5220      1.00000
     84       2.9057      0.00000
     85       6.1398      0.00000
 k-point     4 :       0.5000    0.5000    0.0000
  band No.  band energies     occupation
     82      -0.5471      1.00000
     83      -0.5403      1.00000
     84       2.8599      0.00000
     85       6.2433      0.00000
 k-point     5 :       0.0000    0.0000    0.5000
  band No.  band energies     occupation
     82      -0.5128      1.00000
     83      -0.4356      1.00000
     84       2.8767      0.00000
     85       6.1288      0.00000
 k-point     6 :       0.5000    0.0000    0.5000
  band No.  band energies     occupation
     82      -0.5430      1.00000
     83      -0.5222      1.00000
     84       2.7958      0.00000
     85       6.1232      0.00000
 k-point     7 :       0.0000    0.5000    0.5000
  band No.  band energies     occupation
     82      -0.5102      1.00000
     83      -0.4203      1.00000
     84       2.9082      0.00000
     85       6.0897      0.00000
 k-point     8 :       0.5000    0.5000    0.5000
  band No.  band energies     occupation
     82      -0.5955      1.00000
     83      -0.5302      1.00000
     84       2.8471      0.00000
     85       6.1779      0.00000
 spin component 2
 k-point     1 :       0.0000    0.0000    0.0000
  band No.  band energies     occupation
     72      -0.4492      1.00000
     73      -0.3370      1.00000
     74       2.1828      0.00000
     75       2.2400      0.00000
 k-point     2 :       0.5000    0.0000    0.0000
  band No.  band energies     occupation
     72      -0.5581      1.00000
     73      -0.4896      1.00000
     74       2.1825      0.00000
     75       2.1969      0.00000
 k-point     3 :       0.0000    0.5000    0.0000
  band No.  band energies     occupation
     72      -0.5746      1.00000
     73      -0.5389      1.00000
     74       2.1958      0.00000
     75       2.2116      0.00000
 k-point     4 :       0.5000    0.5000    0.0000
  band No.  band energies     occupation
     72      -0.6028      1.00000
     73      -0.5789      1.00000
     74       2.1803      0.00000
     75       2.2157      0.00000
 k-point     5 :       0.0000    0.0000    0.5000
  band No.  band energies     occupation
     72      -0.4602      1.00000
     73      -0.3733      1.00000
     74       2.2019      0.00000
     75       2.2318      0.00000
 k-point     6 :       0.5000    0.0000    0.5000
  band No.  band energies     occupation
     72      -0.5503      1.00000
     73      -0.5301      1.00000
     74       2.1705      0.00000
     75       2.2056      0.00000
 k-point     7 :       0.0000    0.5000    0.5000
  band No.  band energies     occupation
     72      -0.5280      1.00000
     73      -0.4589      1.00000
     74       2.2090      0.00000
     75       2.2124      0.00000
 k-point     8 :       0.5000    0.5000    0.5000
  band No.  band energies     occupation
     72      -0.5948      1.00000
     73      -0.5820      1.00000
     74       2.1834      0.00000
     75       2.2092      0.00000
```

The valence top lies at Γ in spin 2 and the conduction bottom at (0.5, 0, 0.5) in spin 2, so the gap is 2.1705 − (-0.3370) = 2.508 eV. Among these points the least direct gap is 2.520 eV, at Γ. At the same settings the hybrid thus changes the gap by +0.627 eV. Those settings, with no rVV10, a lower cutoff and fewer points, take the gap from r²SCAN+rVV10+U's 1.858 to 1.880 eV, which no error bar here covers. Against the gap of the spectrum's own bands, HSE06's lies 2.5075 − 1.8579 = 0.6496 eV higher. Moving all their empty levels up by that puts their least direct gap at 1.882 + 0.650 = 2.53 eV.

These are the gaps within each spin, from the levels of those two runs.

| Spin | r²SCAN+U (eV) | HSE06 (eV) | Change |
| --- | --- | --- | --- |
| 1 | 2.506 | 3.208 | +0.702 |
| 2 | 1.880 | 2.508 | +0.628 |

For an error bar both were run again on a 2×2×1 mesh. First r²SCAN+U, then HSE06:

```
 spin component 2
 k-point     1 :       0.0000    0.0000    0.0000
  band No.  band energies     occupation
     72      -0.0585      1.00000
     73       0.0561      1.00000
     74       1.9554      0.00000
     75       1.9849      0.00000
 spin component 2
 k-point     4 :       0.5000    0.5000    0.0000
  band No.  band energies     occupation
     72      -0.1763      1.00000
     73      -0.1336      1.00000
     74       1.9411      0.00000
     75       1.9710      0.00000
```

```
 spin component 2
 k-point     1 :       0.0000    0.0000    0.0000
  band No.  band energies     occupation
     72      -0.4494      1.00000
     73      -0.3367      1.00000
     74       2.1870      0.00000
     75       2.2410      0.00000
 spin component 2
 k-point     2 :       0.5000    0.0000    0.0000
  band No.  band energies     occupation
     72      -0.5600      1.00000
     73      -0.4900      1.00000
     74       2.1841      0.00000
     75       2.2012      0.00000
```

Here the gaps are 1.9411 − 0.0561 = 1.885 eV and 2.1841 − (-0.3367) = 2.521 eV, so the hybrid's change is +0.636 eV. HSE06's gaps on the two meshes differ by |2.5075 − 2.5208| = 0.0133 eV.

Heavy atoms' orbitals make up part of the band edges, so r²SCAN+U was also run with spinors and spin–orbit coupling, self-consistently on a 2×2×1 mesh with the points where the band edges lay without a U added, and with the spins along z. Without the coupling it gave edges that are already printed above. These are the edges with it, where each level holds one electron.

```
 k-point     1 :       0.0000    0.0000    0.0000
  band No.  band energies     occupation
    153       0.0515      1.00000
    154       0.0846      1.00000
    155       0.1396      1.00000
    156       0.1859      1.00000
    157       1.9611      0.00000
    158       1.9868      0.00000
    159       2.0456      0.00000
    160       2.0899      0.00000
 k-point     4 :       0.5000    0.5000    0.0000
  band No.  band energies     occupation
    153      -0.0950      1.00000
    154      -0.0804      1.00000
    155      -0.0242      1.00000
    156      -0.0045      1.00000
    157       1.9450      0.00000
    158       1.9763      0.00000
    159       2.0688      0.00000
    160       2.1000      0.00000
```

The gap goes from 1.9411 − 0.0561 = 1.885 eV to 1.9450 − 0.1859 = 1.759 eV, a change of -0.126 eV. Added to HSE06's gap, that gives 2.38 eV. The spectrum below leaves the coupling out.

#### Which transitions are allowed

A transition's oscillator strength along an axis is f = ΔE |r|² / (ħ²/2m), with r the dipole between its two states, read from VASP's file WAVEDER. It is added up over degenerate levels, for one spin. ħ²/2m is 3.810 eV Å². Here and below, physical constants are CODATA's. V1 is the highest filled band and C1 the lowest empty one. Here a transition counts as allowed if f reaches 0.05 along some axis, as forbidden if it stays under 0.001, and as weak in between. These are the lowest at the points of the further run, among those from at most the 11 highest filled bands to at most the 7 lowest empty ones, with r²SCAN+rVV10+U's own energies.

At Γ:

| ΔE (eV) | Spin | From | To | r² along x, y, z (Å²) | f along x | f along y | f along z | Kind |
| --- | --- | --- | --- | --- | --- | --- | --- | --- |
| 1.882 | 2 | V1 (Br p 97%) | C1 (Fe d 92%) | 0.1109, 0.0929, 0.0254 | 0.0548 | 0.0459 | 0.0126 | allowed |
| 1.924 | 2 | V1 (Br p 97%) | C2 (Fe d 90%) | 0.0000, 0.0000, 0.0000 | 0.0000 | 0.0000 | 0.0000 | forbidden |
| 1.986 | 2 | V1 (Br p 97%) | C3 (Fe d 91%) | 0.0000, 0.0000, 0.0000 | 0.0000 | 0.0000 | 0.0000 | forbidden |
| 1.997 | 2 | V2 (Br p 95%) | C1 (Fe d 92%) | 0.1476, 0.1701, 0.0002 | 0.0774 | 0.0892 | 0.0001 | allowed |
| 2.013 | 2 | V3 (Br p 96%) | C1 (Fe d 92%) | 0.0665, 0.0134, 0.1893 | 0.0351 | 0.0071 | 0.1000 | allowed |
| 2.023 | 2 | V1 (Br p 97%) | C4 (Fe d 86% and Br p 13%) | 0.0028, 0.0208, 0.0195 | 0.0015 | 0.0111 | 0.0104 | weak |
| 2.040 | 2 | V2 (Br p 95%) | C2 (Fe d 90%) | 0.0000, 0.0000, 0.0000 | 0.0000 | 0.0000 | 0.0000 | forbidden |
| 2.056 | 2 | V3 (Br p 96%) | C2 (Fe d 90%) | 0.0000, 0.0000, 0.0000 | 0.0000 | 0.0000 | 0.0000 | forbidden |
| 2.088 | 2 | V1 (Br p 97%) | C5 (Fe d 93%) | 0.0000, 0.0000, 0.0000 | 0.0000 | 0.0000 | 0.0000 | forbidden |
| 2.101 | 2 | V2 (Br p 95%) | C3 (Fe d 91%) | 0.0000, 0.0000, 0.0000 | 0.0000 | 0.0000 | 0.0000 | forbidden |
| 2.107 | 2 | V4 (Br p 98%) | C1 (Fe d 92%) | 0.0000, 0.0000, 0.0000 | 0.0000 | 0.0000 | 0.0000 | forbidden |
| 2.111 | 2 | V1 (Br p 97%) | C6 (Fe d 91%) | 0.0422, 0.4207, 0.0678 | 0.0234 | 0.2330 | 0.0376 | allowed |

At (0, -0.5, 0.5):

| ΔE (eV) | Spin | From | To | r² along x, y, z (Å²) | f along x | f along y | f along z | Kind |
| --- | --- | --- | --- | --- | --- | --- | --- | --- |
| 1.987 | 2 | V1 (Br p 98%) | C1 (Fe d 94%) | 0.0000, 0.0000, 0.0000 | 0.0000 | 0.0000 | 0.0000 | forbidden |
| 1.995 | 2 | V1 (Br p 98%) | C2 (Fe d 91%) | 0.0001, 0.2190, 0.0001 | 0.0001 | 0.1147 | 0.0001 | allowed |
| 2.026 | 2 | V1 (Br p 98%) | C3 (Fe d 90%) | 0.0033, 0.0027, 0.0972 | 0.0018 | 0.0014 | 0.0517 | allowed |
| 2.085 | 2 | V2 (Br p 98%) | C1 (Fe d 94%) | 0.0267, 0.0014, 0.1097 | 0.0146 | 0.0008 | 0.0600 | allowed |
| 2.092 | 2 | V2 (Br p 98%) | C2 (Fe d 91%) | 0.0000, 0.0000, 0.0000 | 0.0000 | 0.0000 | 0.0000 | forbidden |
| 2.107 | 2 | V1 (Br p 98%) | C4 (Fe d 85% and Br p 13%) | 0.0000, 0.0000, 0.0000 | 0.0000 | 0.0000 | 0.0000 | forbidden |
| 2.123 | 2 | V3 (Br p 96%) | C1 (Fe d 94%) | 0.7786, 0.0240, 0.0078 | 0.4338 | 0.0134 | 0.0043 | allowed |
| 2.124 | 2 | V2 (Br p 98%) | C3 (Fe d 90%) | 0.0000, 0.0000, 0.0000 | 0.0000 | 0.0000 | 0.0000 | forbidden |
| 2.130 | 2 | V3 (Br p 96%) | C2 (Fe d 91%) | 0.0000, 0.0000, 0.0000 | 0.0000 | 0.0000 | 0.0000 | forbidden |
| 2.141 | 2 | V1 (Br p 98%) | C5 (Fe d 91%) | 0.1275, 0.0475, 0.0024 | 0.0716 | 0.0267 | 0.0014 | allowed |
| 2.162 | 2 | V3 (Br p 96%) | C3 (Fe d 90%) | 0.0000, 0.0000, 0.0000 | 0.0000 | 0.0000 | 0.0000 | forbidden |
| 2.197 | 2 | V4 (Br p 96%) | C1 (Fe d 94%) | 0.1700, 0.0028, 0.0005 | 0.0980 | 0.0016 | 0.0003 | allowed |

The lowest transition, at Γ, goes from Br p 97% to Fe d 92%. It is allowed, with f = 0.055 along x.

#### The spectrum

These are rows of VASP's imaginary part, every 0.1 eV and then every 0.5, on the 4×4×3 mesh, from just under the gap, before any shift.

```
  frequency dependent IMAGINARY DIELECTRIC FUNCTION (independent particle, no local field effects) density-density
     E(ev)      X         Y         Z        XY        YZ        ZX
    1.600000    0.000000    0.000000    0.000000    0.000000    0.000000    0.000000
    1.700000    0.000000    0.000000    0.000000    0.000000    0.000000    0.000000
    1.800000    0.000000    0.000000    0.000000    0.000000    0.000000    0.000000
    1.900000    0.016268    0.005071    0.003272    0.005098   -0.001738   -0.001743
    2.000000    0.979097    1.224506    0.401329   -0.093579   -0.121149   -0.031154
    2.100000    2.304320    1.833654    1.532002   -0.225737    0.431628    0.109354
    2.200000    1.995454    2.428766    2.813435   -0.588231   -0.217920    0.384714
    2.300000    1.885845    1.675199    1.859532   -0.396723    0.215702    0.114929
    2.400000    2.487187    1.519868    2.038606   -0.235588    0.290845    0.168205
    2.500000    2.241133    1.918042    2.201773   -0.140817    0.233974    0.242654
    2.600000    3.633212    2.931034    3.234634   -0.389210   -0.439486    0.169180
    2.700000    4.116018    3.001135    2.880267   -0.514310   -0.060628    0.079186
    2.800000    3.449080    2.658051    2.837192   -0.159645    0.157374    0.006706
    2.900000    2.793641    2.651351    2.956712    0.127934    0.196022    0.170689
    3.000000    2.757652    2.207856    2.975390   -0.101756    0.200330    0.021241
    3.100000    4.027655    2.522715    2.540450   -0.513671    0.256726    0.262087
    3.200000    2.980195    2.459495    2.263401    0.060840   -0.001200    0.129536
    3.300000    2.447946    2.788993    2.573821    0.113730    0.393027   -0.010005
    3.400000    2.226290    1.754365    2.602115    0.102103    0.265896   -0.042936
    3.500000    1.878054    2.180120    2.145325    0.007534    0.380366   -0.197972
    3.600000    2.150430    1.889256    1.652589   -0.017419    0.172819   -0.161454
    3.700000    2.466853    1.860725    1.866599   -0.022420    0.075144    0.188510
    3.800000    1.737233    1.676549    1.783616   -0.067444    0.157837    0.106402
    3.900000    1.669054    1.249944    1.570069   -0.104952    0.324232   -0.046209
    4.000000    1.363934    1.219171    1.196404   -0.030122    0.031714   -0.085523
    4.100000    1.293841    0.870486    1.101803   -0.126846   -0.057195    0.063452
    4.200000    0.814197    0.806486    0.758273   -0.002936    0.045593    0.044967
    4.300000    0.606979    0.982075    0.622283   -0.030298    0.013381   -0.040942
    4.400000    0.769540    1.444446    1.069351    0.214218   -0.229788   -0.155759
    4.500000    0.638021    1.403810    0.926269    0.169607   -0.206415   -0.150277
    4.600000    0.795857    1.252125    1.142464   -0.107944   -0.102290    0.015396
    4.700000    0.969955    1.226973    1.087773   -0.186776    0.089163    0.045219
    4.800000    0.915765    1.143000    0.950780   -0.074504    0.129850    0.119014
    4.900000    1.058988    1.074267    0.933162   -0.005513   -0.049532    0.035662
    5.000000    1.141005    1.138690    1.555547   -0.088577    0.052333    0.056144
    5.100000    1.410778    0.952263    1.366716   -0.058787   -0.127075    0.279659
    5.200000    1.060845    0.908252    1.149863   -0.134138   -0.112367    0.322421
    5.300000    1.966269    1.590584    1.084324    0.721102   -0.505145   -0.493847
    5.400000    0.640257    0.849289    0.902271   -0.220263   -0.044082    0.112922
    5.500000    0.562345    0.769234    0.606589   -0.103659   -0.093417    0.072930
    5.600000    0.830954    0.507042    0.292175    0.249621   -0.044365   -0.166787
    5.700000    1.821999    1.578481    0.641797   -0.131920   -0.267241   -0.278598
    5.800000    1.916281    1.671531    1.111991   -0.146623    0.133361   -0.748331
    5.900000    1.694205    2.650781    5.466712    0.009033    0.962727    1.274364
    6.000000    3.170225    3.048740    3.275233    0.408788   -0.603570   -0.080334
    6.100000    1.464216    1.155020    0.846580    0.262477   -0.040471   -0.049887
    6.200000    1.328119    1.093745    1.188298    0.274428    0.059464   -0.240351
    6.300000    1.374534    1.269006    1.510238   -0.001546    0.215743   -0.106381
    6.400000    2.350199    1.890200    2.127218    0.139649    0.236178    0.057662
    6.500000    3.348174    2.212875    2.697475   -0.054179    0.353564   -0.312579
    6.600000    3.422484    2.468531    2.720503    0.038393    0.135156   -0.083573
    6.700000    3.328026    3.043196    3.199725   -0.041720    0.044673    0.450613
    6.800000    2.833447    3.320044    3.086351   -0.258395    0.123907    0.223631
    6.900000    2.688707    3.720665    3.606764   -0.377548   -0.054268    0.043648
    7.000000    3.119942    4.077833    4.163446   -0.250913    0.152880    0.206999
    7.100000    3.935959    3.926615    4.383817    0.283307   -0.229615   -0.196048
    7.200000    4.078101    3.361288    4.142652    0.046790    0.538257   -0.075538
    7.300000    4.546998    3.708861    4.238406    0.583790    0.610416   -0.244416
    7.400000    4.284570    2.909226    3.787671    0.116183    0.048053    0.079994
    7.500000    4.464548    3.333710    3.505707    0.131146    0.198449    0.049148
    7.600000    4.877711    3.840382    3.691563   -0.439879    0.566408   -0.132564
    7.700000    4.013077    3.694126    4.562010   -0.208625    0.160458   -0.088171
    7.800000    4.349987    4.222933    4.488878   -0.097923    0.474374    0.255004
    7.900000    4.271935    3.864622    4.298136    0.046156    0.260083    0.165491
    8.000000    4.073593    4.496583    3.929415   -0.037889    0.114860    0.125737
    8.100000    4.219442    4.237249    3.849794   -0.055898    0.015795   -0.036762
    8.200000    4.196539    4.082723    4.034880    0.139958   -0.202756   -0.130500
    8.300000    3.491187    4.122700    4.189147    0.149440   -0.016251   -0.279072
    8.400000    3.662599    4.070611    4.415669    0.056351   -0.195007   -0.107782
    8.500000    3.922751    4.368935    4.202710    0.065529   -0.161498   -0.033952
    8.600000    4.215030    4.099409    3.865323    0.212770   -0.100726    0.137575
    8.700000    4.543658    4.305862    4.105207    0.160849   -0.150233    0.121548
    8.800000    4.166523    3.993353    4.163386    0.035904   -0.133087    0.000834
    8.900000    5.140333    4.689646    4.591057    0.205538   -0.050704   -0.071671
    9.000000    4.953018    5.497269    4.919468    0.299590   -0.160953   -0.403590
    9.100000    4.902262    4.965936    4.981344   -0.021651    0.194281   -0.012141
    9.200000    5.334509    5.588596    5.581806   -0.007497    0.303227    0.080696
    9.300000    5.651984    5.666629    5.678903    0.007997    0.483523   -0.050485
    9.400000    5.918699    5.449318    6.148987   -0.165261    0.719142   -0.093552
    9.500000    5.623510    5.380619    6.209044   -0.022335    0.339973    0.086390
    9.600000    5.858502    5.402306    5.814905   -0.166789    0.256234    0.401885
    9.700000    5.450151    5.741720    5.727028    0.088169    0.121391    0.041712
    9.800000    5.924739    6.277543    6.167628   -0.085594    0.013807   -0.056828
    9.900000    6.008892    5.889121    5.836700    0.242123   -0.074237   -0.069375
   10.000000    5.679821    5.824833    5.756870    0.183088   -0.237695   -0.089845
   10.100000    6.094690    6.109026    6.033093    0.037124   -0.506560   -0.037068
   10.200000    5.751771    6.320490    5.976817    0.142919   -0.484198   -0.095541
   10.300000    5.542828    6.239234    5.746476   -0.081422   -0.287258   -0.039056
   10.400000    5.407968    5.813875    5.250471    0.031725   -0.415179    0.005468
   10.500000    5.452060    5.672708    5.358328   -0.206343   -0.512160   -0.147704
   10.600000    5.296015    5.377250    5.268714    0.016581   -0.539899   -0.115768
   10.700000    5.427785    5.521331    4.981444    0.290646   -0.432071   -0.236087
   10.800000    5.117972    5.427790    4.755129    0.092203   -0.273786    0.073104
   10.900000    4.605424    4.851162    4.603901   -0.105808   -0.239114   -0.015222
   11.000000    4.503070    4.587576    4.314436   -0.007163   -0.193427   -0.050267
   11.100000    4.069521    4.078115    4.005661    0.027825   -0.042049   -0.037495
   11.200000    3.815073    3.981173    3.751040    0.027619   -0.082012    0.059327
   11.300000    3.536444    3.768042    3.591473    0.088872   -0.087396    0.031074
   11.400000    3.361062    3.647863    3.650974    0.007903   -0.038522   -0.021156
   11.500000    3.189358    3.457236    3.538508    0.042432   -0.048194   -0.037239
   11.600000    3.045370    3.355383    3.258656    0.014816   -0.125789   -0.043224
   11.700000    2.973411    3.078028    3.159707   -0.053229   -0.136523    0.070107
   11.800000    3.038080    3.024436    3.042335    0.026052   -0.145263    0.006190
   12.000000    3.185081    3.164538    2.954446   -0.025602    0.017388    0.040133
   12.500000    2.676545    2.513412    2.810962    0.055829    0.123195    0.017414
   13.000000    2.285619    2.103105    2.256519    0.026954    0.128773   -0.029451
   13.500000    1.704628    1.801334    1.775602   -0.048130   -0.076328    0.074231
   14.000000    1.450588    1.514145    1.501285   -0.031322   -0.001727   -0.011507
   14.500000    1.223486    1.251701    1.220955   -0.015421   -0.013265   -0.006866
   15.000000    1.128749    1.159986    1.187909   -0.003005   -0.053827    0.029179
   15.500000    1.042054    1.056941    1.057477    0.024643   -0.012794   -0.020201
   16.000000    0.973057    0.963814    0.935426    0.026804   -0.022378   -0.006955
   16.500000    0.849829    0.939178    0.927759    0.000897   -0.040499   -0.013050
   17.000000    0.715804    0.774911    0.732844   -0.013748   -0.033745    0.004276
   17.500000    0.647778    0.714836    0.650594    0.010366   -0.034948   -0.005280
   18.000000    0.641778    0.654247    0.642829    0.007677   -0.039446    0.004648
   18.500000    0.570636    0.577256    0.580555    0.006704   -0.003460   -0.008192
   19.000000    0.561795    0.518943    0.546127    0.003682    0.020563    0.004608
   19.500000    0.534309    0.458356    0.489853    0.009040    0.023074    0.016478
   20.000000    0.475701    0.454424    0.477043    0.009371    0.019610   -0.004349
   20.500000    0.415992    0.428697    0.412076    0.002301   -0.014314    0.005681
   21.000000    0.389853    0.395853    0.384801   -0.003233   -0.001689   -0.006903
   21.500000    0.381456    0.382401    0.383148    0.013149   -0.002266    0.008166
   22.000000    0.316942    0.329368    0.329176   -0.005499   -0.002516   -0.006065
   22.500000    0.279813    0.315101    0.277371   -0.005893   -0.012986    0.003791
   23.000000    0.275688    0.285469    0.272561   -0.010071   -0.009064   -0.002936
   23.500000    0.259032    0.260400    0.253600    0.008143   -0.014210    0.000746
   24.000000    0.216228    0.232824    0.219571    0.006129   -0.009763    0.003530
```

Every transition under 30 eV was moved up by the 0.650 eV that brings the gap to HSE06's, with its dipole kept, and ε₁ was found again. That takes the mean static permittivity from 4.64 to 4.26, with principal values from 4.13 to 4.38.

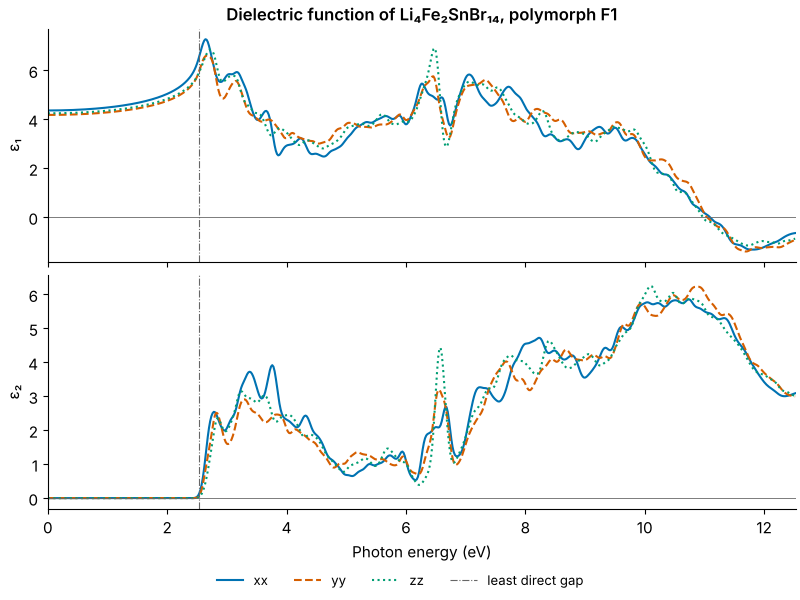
The real (top) and imaginary (bottom) diagonal parts of the dielectric tensor from independent transitions in r²SCAN+rVV10+U, moved up by 0.65 eV to HSE06's gap, smoothed by 0.05 eV.

The table gives the tensor that results, in the axes above, each value as a mean over 0.02 eV. The complex index is n + ik = √ε, the absorption coefficient is α = 4πk/λ, and the reflectance face on is |(√ε − 1)/(√ε + 1)|². In the table n, k and α are those of the mean of the tensor's diagonal, and R is the mean over its three principal polarisations.

| Energy (eV) | ε₁ xx | ε₁ yy | ε₁ zz | ε₁ xy | ε₁ xz | ε₁ yz | ε₂ xx | ε₂ yy | ε₂ zz | ε₂ xy | ε₂ xz | ε₂ yz | n | k | α (1/µm) | R (%) |
| --- | --- | --- | --- | --- | --- | --- | --- | --- | --- | --- | --- | --- | --- | --- | --- | --- |
| 0.0 | 4.36 | 4.18 | 4.25 | -0.05 | 0.03 | 0.06 | 0.00 | 0.00 | 0.00 | 0.00 | 0.00 | 0.00 | 2.065 | 0.000 | 0.00 | 12.1 |
| 0.5 | 4.39 | 4.21 | 4.27 | -0.05 | 0.03 | 0.06 | 0.00 | 0.00 | 0.00 | 0.00 | 0.00 | 0.00 | 2.071 | 0.000 | 0.00 | 12.2 |
| 1.0 | 4.49 | 4.29 | 4.36 | -0.06 | 0.03 | 0.07 | 0.00 | 0.00 | 0.00 | 0.00 | 0.00 | 0.00 | 2.092 | 0.000 | 0.00 | 12.5 |
| 1.5 | 4.67 | 4.44 | 4.52 | -0.07 | 0.04 | 0.07 | 0.00 | 0.00 | 0.00 | 0.00 | 0.00 | 0.00 | 2.132 | 0.000 | 0.00 | 13.1 |
| 1.6 | 4.72 | 4.49 | 4.57 | -0.07 | 0.04 | 0.07 | 0.00 | 0.00 | 0.00 | 0.00 | 0.00 | 0.00 | 2.143 | 0.000 | 0.00 | 13.2 |
| 1.7 | 4.79 | 4.54 | 4.62 | -0.08 | 0.04 | 0.08 | 0.00 | 0.00 | 0.00 | 0.00 | 0.00 | 0.00 | 2.156 | 0.000 | 0.00 | 13.4 |
| 1.8 | 4.86 | 4.60 | 4.68 | -0.08 | 0.05 | 0.08 | 0.00 | 0.00 | 0.00 | 0.00 | 0.00 | 0.00 | 2.171 | 0.000 | 0.00 | 13.6 |
| 1.9 | 4.94 | 4.67 | 4.75 | -0.09 | 0.05 | 0.08 | 0.00 | 0.00 | 0.00 | 0.00 | 0.00 | 0.00 | 2.188 | 0.000 | 0.00 | 13.9 |
| 2.0 | 5.04 | 4.75 | 4.84 | -0.10 | 0.05 | 0.09 | 0.00 | 0.00 | 0.00 | 0.00 | 0.00 | 0.00 | 2.208 | 0.000 | 0.00 | 14.2 |
| 2.1 | 5.16 | 4.85 | 4.93 | -0.11 | 0.06 | 0.09 | 0.00 | 0.00 | 0.00 | 0.00 | 0.00 | 0.00 | 2.232 | 0.000 | 0.00 | 14.5 |
| 2.2 | 5.31 | 4.97 | 5.06 | -0.12 | 0.07 | 0.09 | 0.00 | 0.00 | 0.00 | 0.00 | 0.00 | 0.00 | 2.261 | 0.000 | 0.00 | 14.9 |
| 2.3 | 5.50 | 5.13 | 5.21 | -0.14 | 0.07 | 0.10 | 0.00 | 0.00 | 0.00 | 0.00 | 0.00 | 0.00 | 2.298 | 0.000 | 0.00 | 15.5 |
| 2.4 | 5.76 | 5.35 | 5.41 | -0.17 | 0.09 | 0.11 | 0.00 | 0.00 | 0.00 | 0.00 | 0.00 | 0.00 | 2.347 | 0.000 | 0.00 | 16.2 |
| 2.5 | 6.20 | 5.69 | 5.71 | -0.21 | 0.10 | 0.12 | 0.00 | 0.00 | 0.00 | 0.00 | 0.00 | 0.00 | 2.422 | 0.000 | 0.00 | 17.3 |
| 2.6 | 7.19 | 6.57 | 6.32 | -0.33 | 0.12 | 0.14 | 0.52 | 0.14 | 0.12 | 0.08 | -0.06 | 0.01 | 2.588 | 0.051 | 1.33 | 19.6 |
| 2.7 | 7.07 | 6.52 | 6.95 | -0.44 | 0.28 | 0.36 | 2.45 | 1.28 | 0.99 | -0.17 | 0.09 | 0.11 | 2.633 | 0.299 | 8.19 | 20.8 |
| 2.8 | 5.90 | 6.25 | 6.94 | -0.23 | 0.37 | -0.23 | 3.03 | 3.12 | 2.37 | -1.29 | 0.47 | -0.29 | 2.582 | 0.550 | 15.62 | 21.5 |
| 2.9 | 5.54 | 4.86 | 5.47 | 0.24 | -0.03 | 0.55 | 2.22 | 2.26 | 2.15 | -0.24 | 0.23 | -0.05 | 2.348 | 0.471 | 13.85 | 17.9 |
| 3.0 | 6.04 | 5.12 | 5.76 | 0.27 | 0.05 | 0.26 | 1.82 | 1.39 | 1.86 | -0.26 | 0.18 | 0.24 | 2.400 | 0.353 | 10.72 | 17.8 |
| 3.1 | 5.75 | 5.53 | 5.74 | 0.17 | 0.02 | 0.07 | 2.35 | 1.85 | 2.41 | 0.02 | 0.28 | 0.57 | 2.425 | 0.454 | 14.28 | 18.8 |
| 3.2 | 6.21 | 5.61 | 5.66 | 0.03 | -0.19 | -0.44 | 3.01 | 2.81 | 3.53 | 0.12 | -0.15 | 0.21 | 2.493 | 0.625 | 20.26 | 20.9 |
| 3.3 | 5.52 | 4.81 | 4.75 | 0.12 | -0.01 | 0.21 | 3.23 | 3.01 | 3.03 | -0.39 | 0.33 | -0.17 | 2.338 | 0.661 | 22.11 | 19.3 |
| 3.4 | 4.60 | 4.18 | 4.58 | 0.34 | -0.10 | 0.28 | 3.83 | 2.51 | 3.14 | -0.45 | -0.23 | 0.27 | 2.227 | 0.710 | 24.46 | 18.4 |
| 3.5 | 3.80 | 4.08 | 4.17 | 0.33 | 0.14 | 0.17 | 3.47 | 2.58 | 2.73 | 0.13 | 0.34 | 0.33 | 2.119 | 0.690 | 24.49 | 16.9 |
| 3.6 | 4.27 | 3.92 | 4.09 | 0.04 | -0.11 | 0.05 | 2.89 | 2.14 | 3.07 | 0.14 | 0.40 | 0.25 | 2.121 | 0.637 | 23.24 | 16.4 |
| 3.7 | 4.40 | 4.05 | 3.31 | -0.08 | 0.09 | -0.09 | 3.81 | 2.22 | 2.98 | -0.03 | -0.04 | 0.28 | 2.104 | 0.713 | 26.74 | 17.1 |
| 3.8 | 2.58 | 3.87 | 3.50 | 0.43 | -0.26 | -0.06 | 4.17 | 2.49 | 2.02 | -0.27 | 0.34 | -0.06 | 1.964 | 0.736 | 28.36 | 16.5 |
| 3.9 | 2.64 | 3.61 | 3.69 | 0.23 | -0.29 | 0.29 | 2.33 | 2.43 | 2.39 | 0.17 | 0.09 | -0.07 | 1.923 | 0.620 | 24.51 | 14.0 |
| 4.0 | 3.05 | 3.16 | 3.54 | 0.15 | -0.24 | 0.09 | 2.32 | 1.86 | 2.39 | -0.08 | -0.21 | 0.35 | 1.893 | 0.578 | 23.43 | 13.0 |
| 4.1 | 3.04 | 3.71 | 3.13 | 0.00 | -0.18 | 0.04 | 2.28 | 1.98 | 2.47 | 0.06 | -0.17 | 0.33 | 1.907 | 0.588 | 24.43 | 13.4 |
| 4.2 | 3.22 | 3.28 | 2.86 | -0.04 | 0.00 | -0.13 | 2.07 | 1.92 | 2.26 | 0.29 | -0.14 | 0.22 | 1.854 | 0.562 | 23.91 | 12.5 |
| 4.3 | 3.06 | 3.16 | 3.18 | 0.04 | 0.15 | -0.13 | 2.71 | 1.88 | 1.81 | 0.07 | 0.01 | -0.04 | 1.860 | 0.574 | 25.02 | 12.6 |
| 4.4 | 2.40 | 3.10 | 3.14 | -0.01 | -0.02 | -0.01 | 2.08 | 1.57 | 1.86 | 0.03 | 0.05 | 0.22 | 1.775 | 0.517 | 23.05 | 11.1 |
| 4.5 | 2.68 | 2.97 | 2.97 | -0.06 | -0.12 | -0.06 | 1.98 | 1.68 | 1.86 | -0.13 | 0.11 | 0.26 | 1.773 | 0.519 | 23.65 | 11.0 |
| 4.6 | 2.50 | 3.04 | 2.70 | 0.15 | -0.17 | -0.35 | 1.69 | 1.33 | 1.62 | -0.17 | -0.06 | 0.06 | 1.718 | 0.450 | 20.99 | 9.6 |
| 4.7 | 2.57 | 3.01 | 2.91 | 0.10 | -0.02 | -0.21 | 1.05 | 1.08 | 1.22 | 0.03 | 0.02 | -0.02 | 1.714 | 0.326 | 15.55 | 8.2 |
| 4.8 | 2.66 | 3.47 | 3.01 | 0.22 | -0.10 | -0.14 | 1.07 | 0.83 | 1.08 | -0.05 | 0.06 | 0.11 | 1.768 | 0.281 | 13.68 | 8.7 |
| 4.9 | 2.84 | 3.61 | 3.20 | 0.08 | -0.09 | -0.15 | 0.97 | 1.17 | 0.92 | 0.30 | -0.13 | -0.06 | 1.815 | 0.281 | 13.95 | 9.3 |
| 5.0 | 3.32 | 3.95 | 3.77 | 0.14 | -0.13 | -0.22 | 0.69 | 0.92 | 0.82 | 0.17 | -0.14 | -0.10 | 1.930 | 0.211 | 10.67 | 10.5 |
| 5.1 | 3.42 | 3.70 | 3.72 | -0.01 | -0.02 | -0.05 | 0.54 | 1.09 | 0.95 | 0.16 | -0.14 | -0.12 | 1.914 | 0.225 | 11.63 | 10.4 |
| 5.2 | 3.72 | 3.62 | 3.77 | -0.26 | 0.16 | 0.14 | 0.80 | 1.29 | 0.98 | 0.07 | -0.09 | -0.31 | 1.943 | 0.264 | 13.89 | 11.1 |
| 5.3 | 3.88 | 3.68 | 3.83 | -0.12 | 0.14 | 0.15 | 0.85 | 1.34 | 1.24 | -0.15 | -0.07 | 0.22 | 1.970 | 0.289 | 15.53 | 11.5 |
| 5.4 | 3.79 | 3.64 | 3.68 | 0.10 | 0.11 | 0.01 | 1.13 | 1.35 | 1.13 | -0.18 | -0.04 | 0.05 | 1.949 | 0.309 | 16.90 | 11.4 |
| 5.5 | 4.12 | 3.79 | 4.06 | 0.09 | 0.04 | -0.13 | 0.96 | 1.13 | 0.90 | 0.03 | 0.04 | 0.07 | 2.013 | 0.248 | 13.82 | 11.9 |
| 5.6 | 4.10 | 3.81 | 4.38 | 0.05 | 0.06 | -0.07 | 1.00 | 1.20 | 1.20 | -0.09 | 0.07 | -0.05 | 2.044 | 0.278 | 15.76 | 12.5 |
| 5.7 | 4.19 | 3.81 | 3.96 | 0.08 | 0.14 | -0.18 | 1.26 | 1.01 | 1.52 | 0.07 | -0.03 | -0.05 | 2.021 | 0.313 | 18.06 | 12.4 |
| 5.8 | 3.99 | 3.99 | 3.85 | 0.08 | -0.03 | -0.05 | 1.16 | 0.98 | 1.32 | -0.06 | 0.35 | -0.15 | 2.007 | 0.288 | 16.91 | 12.1 |
| 5.9 | 4.43 | 4.40 | 3.91 | 0.41 | -0.48 | -0.15 | 1.05 | 0.95 | 1.00 | -0.10 | 0.20 | -0.14 | 2.074 | 0.241 | 14.43 | 12.8 |
| 6.0 | 3.46 | 3.74 | 3.94 | -0.45 | 0.15 | 0.32 | 0.99 | 1.07 | 1.09 | 0.03 | 0.09 | -0.19 | 1.946 | 0.269 | 16.38 | 11.1 |
| 6.1 | 4.22 | 4.25 | 4.03 | 0.09 | -0.13 | 0.14 | 0.63 | 0.72 | 0.54 | -0.18 | 0.01 | 0.01 | 2.047 | 0.154 | 9.53 | 12.0 |
| 6.2 | 4.97 | 4.56 | 4.47 | 0.29 | -0.32 | 0.14 | 0.31 | 0.71 | 0.31 | 0.06 | 0.03 | -0.06 | 2.163 | 0.102 | 6.43 | 13.6 |
| 6.3 | 5.35 | 5.47 | 5.28 | -0.23 | -0.18 | 0.09 | 2.19 | 1.00 | 0.56 | 0.63 | -0.44 | -0.14 | 2.332 | 0.268 | 17.10 | 16.9 |
| 6.4 | 4.86 | 5.28 | 6.01 | -0.04 | -0.12 | 0.52 | 1.91 | 1.48 | 0.76 | 0.03 | -0.47 | -0.23 | 2.339 | 0.296 | 19.18 | 16.9 |
| 6.5 | 4.73 | 5.99 | 7.52 | 0.08 | 1.03 | 0.56 | 2.37 | 3.46 | 3.00 | -0.09 | -0.87 | 0.49 | 2.534 | 0.581 | 38.25 | 21.0 |
| 6.6 | 5.07 | 3.97 | 3.16 | 0.34 | -0.47 | -0.78 | 1.73 | 2.63 | 4.40 | 0.02 | 0.85 | 0.74 | 2.130 | 0.686 | 45.88 | 18.6 |
| 6.7 | 3.51 | 2.87 | 2.67 | 0.10 | -0.12 | 0.25 | 3.11 | 2.47 | 1.63 | -0.06 | -0.12 | -0.51 | 1.854 | 0.648 | 43.97 | 13.5 |
| 6.8 | 4.29 | 4.00 | 4.40 | 0.01 | -0.13 | 0.23 | 1.10 | 0.78 | 0.89 | 0.17 | 0.01 | 0.09 | 2.069 | 0.223 | 15.36 | 12.6 |
| 6.9 | 5.01 | 4.83 | 5.04 | -0.11 | 0.03 | 0.22 | 1.22 | 1.04 | 1.38 | -0.06 | -0.11 | 0.19 | 2.243 | 0.270 | 18.90 | 15.3 |
| 7.0 | 5.86 | 5.39 | 5.50 | 0.01 | 0.12 | 0.12 | 1.63 | 1.57 | 1.76 | -0.03 | -0.05 | 0.21 | 2.388 | 0.346 | 24.58 | 17.6 |
| 7.1 | 5.82 | 5.38 | 5.56 | -0.12 | -0.10 | 0.09 | 2.62 | 2.05 | 2.38 | 0.06 | -0.07 | 0.31 | 2.414 | 0.487 | 35.03 | 18.8 |
| 7.2 | 5.15 | 5.39 | 5.27 | -0.05 | 0.27 | -0.10 | 3.19 | 2.37 | 2.60 | -0.05 | -0.13 | 0.13 | 2.366 | 0.575 | 41.94 | 18.9 |
| 7.3 | 4.79 | 5.60 | 5.47 | -0.16 | 0.46 | -0.07 | 3.09 | 2.53 | 2.97 | 0.01 | 0.34 | 0.11 | 2.378 | 0.602 | 44.53 | 19.2 |
| 7.4 | 4.38 | 5.39 | 4.99 | -0.19 | -0.02 | 0.06 | 3.20 | 3.34 | 3.31 | -0.19 | 0.28 | 0.11 | 2.328 | 0.706 | 52.92 | 19.5 |
| 7.5 | 4.64 | 5.21 | 5.31 | -0.12 | -0.17 | -0.07 | 2.96 | 3.71 | 3.27 | -0.35 | 0.25 | -0.07 | 2.356 | 0.703 | 53.46 | 19.8 |
| 7.6 | 5.10 | 4.95 | 5.23 | 0.29 | -0.07 | 0.14 | 2.86 | 3.88 | 4.06 | -0.30 | 0.20 | 0.10 | 2.380 | 0.756 | 58.25 | 20.7 |
| 7.7 | 5.47 | 4.25 | 4.82 | 0.48 | -0.26 | -0.01 | 3.20 | 4.15 | 4.09 | -0.01 | 0.10 | 0.01 | 2.347 | 0.812 | 63.39 | 21.1 |
| 7.8 | 5.16 | 3.86 | 4.18 | 0.15 | -0.16 | 0.46 | 3.97 | 3.55 | 4.09 | -0.05 | -0.03 | 0.39 | 2.265 | 0.855 | 67.58 | 20.4 |
| 7.9 | 5.03 | 4.26 | 4.19 | 0.38 | -0.21 | 0.10 | 4.16 | 3.45 | 4.00 | 0.34 | -0.19 | 0.44 | 2.283 | 0.848 | 67.90 | 20.5 |
| 8.0 | 4.40 | 3.74 | 3.86 | -0.29 | 0.22 | -0.32 | 4.63 | 3.39 | 4.03 | 0.45 | -0.18 | 0.37 | 2.199 | 0.914 | 74.08 | 20.6 |
| 8.1 | 4.22 | 4.36 | 3.77 | -0.15 | -0.07 | 0.04 | 4.74 | 3.17 | 3.82 | 0.09 | 0.13 | -0.11 | 2.213 | 0.883 | 72.52 | 20.3 |
| 8.2 | 4.02 | 4.48 | 4.01 | -0.48 | -0.09 | 0.20 | 4.65 | 3.54 | 3.60 | -0.12 | -0.13 | 0.38 | 2.225 | 0.883 | 73.41 | 20.4 |
| 8.3 | 3.25 | 4.25 | 4.56 | 0.07 | 0.04 | -0.27 | 4.65 | 3.86 | 4.13 | -0.46 | -0.06 | 0.46 | 2.218 | 0.950 | 79.91 | 21.4 |
| 8.4 | 3.52 | 4.32 | 3.69 | 0.17 | 0.24 | -0.05 | 4.25 | 4.12 | 4.83 | -0.23 | 0.10 | 0.30 | 2.200 | 1.000 | 85.10 | 21.8 |
| 8.5 | 3.28 | 3.79 | 3.26 | 0.23 | -0.06 | -0.38 | 4.46 | 3.97 | 4.31 | -0.07 | 0.23 | 0.41 | 2.111 | 1.006 | 86.67 | 21.2 |
| 8.6 | 3.08 | 4.09 | 3.09 | 0.10 | -0.13 | -0.42 | 4.07 | 4.18 | 4.01 | 0.11 | 0.16 | 0.09 | 2.091 | 0.977 | 85.15 | 20.5 |
| 8.7 | 3.26 | 3.58 | 3.30 | 0.10 | -0.25 | -0.38 | 4.08 | 4.48 | 3.76 | -0.02 | 0.10 | 0.09 | 2.086 | 0.984 | 86.78 | 20.5 |
| 8.8 | 3.07 | 3.47 | 3.49 | 0.20 | -0.21 | -0.41 | 4.28 | 4.09 | 3.83 | -0.02 | -0.19 | -0.16 | 2.074 | 0.980 | 87.40 | 20.4 |
| 8.9 | 2.69 | 3.47 | 3.48 | 0.14 | -0.18 | -0.06 | 3.80 | 4.06 | 4.04 | 0.04 | -0.18 | -0.12 | 2.039 | 0.972 | 87.72 | 19.9 |
| 9.0 | 3.26 | 3.52 | 3.46 | 0.05 | 0.10 | -0.24 | 3.44 | 4.04 | 4.10 | -0.02 | -0.25 | -0.06 | 2.069 | 0.933 | 85.10 | 19.6 |
| 9.1 | 3.49 | 3.54 | 3.12 | 0.10 | 0.15 | -0.11 | 3.64 | 4.18 | 4.17 | 0.15 | -0.03 | -0.11 | 2.076 | 0.963 | 88.77 | 20.1 |
| 9.2 | 3.67 | 3.33 | 3.09 | 0.13 | 0.12 | -0.06 | 3.88 | 4.12 | 3.89 | 0.07 | 0.16 | -0.12 | 2.069 | 0.958 | 89.35 | 20.0 |
| 9.3 | 3.67 | 3.59 | 3.53 | 0.00 | -0.03 | -0.03 | 4.47 | 4.17 | 3.93 | 0.22 | 0.21 | -0.14 | 2.135 | 0.982 | 92.56 | 20.9 |
| 9.4 | 3.25 | 3.38 | 3.52 | -0.05 | -0.17 | 0.04 | 4.31 | 3.98 | 3.95 | 0.07 | 0.01 | -0.08 | 2.084 | 0.979 | 93.24 | 20.4 |
| 9.5 | 3.79 | 3.89 | 3.70 | 0.09 | -0.14 | 0.01 | 4.55 | 4.40 | 4.46 | 0.04 | -0.13 | -0.12 | 2.197 | 1.017 | 97.96 | 21.9 |
| 9.6 | 3.29 | 3.97 | 3.67 | -0.02 | -0.17 | 0.05 | 5.14 | 4.99 | 4.63 | 0.40 | -0.37 | -0.32 | 2.210 | 1.113 | 108.30 | 23.4 |
| 9.7 | 3.03 | 3.20 | 3.41 | -0.22 | 0.23 | 0.34 | 4.87 | 4.98 | 4.89 | 0.03 | -0.13 | 0.21 | 2.131 | 1.153 | 113.34 | 23.5 |
| 9.8 | 3.21 | 3.49 | 3.60 | -0.10 | 0.10 | 0.32 | 5.25 | 5.32 | 5.04 | 0.06 | -0.06 | 0.13 | 2.199 | 1.183 | 117.53 | 24.4 |
| 9.9 | 3.05 | 3.05 | 3.32 | -0.06 | 0.12 | 0.30 | 5.77 | 5.82 | 5.84 | -0.05 | -0.04 | 0.55 | 2.207 | 1.316 | 132.05 | 26.5 |
| 10.0 | 2.65 | 2.46 | 3.03 | -0.16 | 0.11 | -0.02 | 5.72 | 5.75 | 6.04 | 0.09 | -0.10 | 0.81 | 2.138 | 1.364 | 138.28 | 26.9 |
| 10.1 | 2.12 | 2.37 | 2.44 | 0.00 | 0.20 | -0.47 | 5.68 | 5.37 | 6.43 | -0.02 | 0.12 | 0.53 | 2.071 | 1.407 | 144.03 | 27.4 |
| 10.2 | 2.03 | 2.28 | 1.73 | -0.10 | 0.20 | -0.51 | 5.79 | 5.32 | 5.81 | -0.03 | 0.21 | 0.35 | 1.999 | 1.410 | 145.76 | 27.3 |
| 10.3 | 1.64 | 2.37 | 1.78 | 0.18 | -0.20 | -0.56 | 5.62 | 5.47 | 5.77 | -0.13 | 0.14 | 0.17 | 1.984 | 1.416 | 147.86 | 27.4 |
| 10.4 | 1.78 | 2.22 | 1.82 | 0.03 | -0.12 | -0.49 | 5.72 | 5.69 | 5.82 | -0.01 | -0.07 | 0.04 | 2.000 | 1.435 | 151.30 | 27.8 |
| 10.5 | 1.47 | 1.66 | 1.20 | 0.21 | -0.04 | -0.54 | 5.83 | 6.04 | 6.18 | 0.06 | -0.01 | 0.10 | 1.953 | 1.540 | 163.90 | 29.7 |
| 10.6 | 1.09 | 1.54 | 1.08 | -0.08 | -0.04 | -0.61 | 5.73 | 5.87 | 5.64 | 0.27 | -0.03 | -0.06 | 1.886 | 1.523 | 163.65 | 29.3 |
| 10.7 | 1.13 | 1.51 | 1.05 | -0.13 | -0.04 | -0.61 | 5.78 | 5.80 | 5.78 | -0.11 | 0.05 | -0.39 | 1.891 | 1.530 | 165.96 | 29.5 |
| 10.8 | 0.40 | 1.12 | 0.56 | -0.01 | -0.04 | -0.36 | 5.69 | 6.31 | 5.85 | 0.05 | -0.13 | -0.35 | 1.828 | 1.627 | 178.11 | 31.4 |
| 10.9 | 0.44 | 0.72 | 0.26 | -0.13 | -0.02 | -0.18 | 5.62 | 6.22 | 5.75 | -0.05 | 0.10 | -0.51 | 1.783 | 1.645 | 181.69 | 31.8 |
| 11.0 | 0.16 | 0.07 | -0.19 | -0.03 | -0.06 | -0.30 | 5.47 | 6.08 | 5.68 | -0.05 | -0.11 | -0.31 | 1.697 | 1.693 | 188.75 | 33.1 |
| 11.1 | 0.02 | -0.08 | -0.16 | -0.13 | -0.10 | -0.23 | 5.44 | 5.78 | 5.33 | -0.10 | -0.05 | -0.49 | 1.650 | 1.672 | 188.05 | 32.8 |
| 11.2 | -0.25 | -0.38 | -0.37 | 0.17 | -0.02 | -0.05 | 5.19 | 5.63 | 5.30 | -0.14 | -0.09 | -0.62 | 1.590 | 1.691 | 191.97 | 33.5 |
| 11.3 | -0.32 | -0.34 | -0.70 | 0.18 | -0.03 | 0.12 | 5.25 | 5.29 | 5.05 | 0.20 | -0.13 | -0.47 | 1.543 | 1.684 | 192.84 | 33.6 |
| 11.4 | -0.82 | -0.69 | -0.77 | -0.13 | 0.21 | 0.24 | 5.23 | 5.42 | 4.78 | 0.13 | -0.04 | -0.31 | 1.490 | 1.726 | 199.37 | 35.0 |
| 11.5 | -1.09 | -1.19 | -0.87 | -0.12 | -0.02 | 0.15 | 4.72 | 5.20 | 4.63 | 0.02 | 0.02 | -0.30 | 1.398 | 1.734 | 202.06 | 36.1 |
| 11.6 | -1.11 | -1.31 | -1.03 | 0.00 | 0.01 | 0.19 | 4.47 | 4.66 | 4.41 | -0.08 | 0.01 | -0.22 | 1.324 | 1.705 | 200.44 | 36.2 |
| 11.7 | -1.32 | -1.44 | -1.15 | 0.02 | 0.05 | 0.26 | 4.29 | 4.33 | 4.17 | 0.03 | -0.11 | -0.15 | 1.255 | 1.697 | 201.26 | 36.9 |
| 11.8 | -1.32 | -1.28 | -1.14 | -0.01 | 0.12 | 0.14 | 3.93 | 3.92 | 3.79 | 0.06 | 0.03 | -0.06 | 1.190 | 1.631 | 195.11 | 36.2 |
| 11.9 | -1.31 | -1.26 | -1.03 | -0.01 | 0.04 | 0.13 | 3.64 | 3.96 | 3.68 | 0.06 | 0.06 | -0.13 | 1.172 | 1.604 | 193.40 | 35.7 |
| 12.0 | -1.25 | -1.25 | -0.97 | -0.07 | -0.01 | 0.14 | 3.38 | 3.67 | 3.66 | 0.00 | 0.02 | -0.05 | 1.139 | 1.567 | 190.61 | 35.2 |
| 12.1 | -1.10 | -1.24 | -0.98 | -0.04 | -0.02 | 0.11 | 3.22 | 3.51 | 3.43 | 0.04 | -0.02 | -0.08 | 1.108 | 1.528 | 187.41 | 34.6 |
| 12.2 | -1.04 | -1.22 | -1.12 | -0.07 | 0.03 | 0.08 | 3.11 | 3.41 | 3.42 | 0.01 | -0.08 | -0.05 | 1.090 | 1.522 | 188.15 | 34.7 |
| 12.3 | -0.86 | -1.24 | -1.01 | -0.09 | 0.12 | 0.08 | 2.99 | 3.15 | 3.11 | -0.03 | -0.02 | -0.06 | 1.053 | 1.464 | 182.56 | 33.7 |
| 12.4 | -0.72 | -1.06 | -0.97 | -0.02 | 0.01 | 0.13 | 3.00 | 3.04 | 3.16 | 0.00 | 0.06 | -0.13 | 1.069 | 1.435 | 180.30 | 32.5 |
| 12.5 | -0.64 | -0.93 | -0.87 | -0.06 | 0.04 | 0.20 | 3.08 | 2.98 | 3.00 | 0.00 | 0.00 | -0.12 | 1.075 | 1.405 | 177.98 | 31.5 |
| 13.0 | -1.15 | -1.10 | -0.92 | 0.05 | 0.01 | 0.14 | 2.90 | 2.73 | 3.15 | -0.01 | 0.10 | 0.09 | 1.013 | 1.443 | 190.18 | 34.1 |
| 13.5 | -1.20 | -1.23 | -1.24 | 0.05 | -0.03 | -0.05 | 2.58 | 2.29 | 2.42 | -0.09 | -0.04 | 0.21 | 0.865 | 1.404 | 192.04 | 36.6 |
| 14.0 | -1.12 | -0.96 | -1.05 | 0.00 | 0.04 | -0.14 | 1.80 | 1.91 | 1.83 | -0.06 | 0.09 | -0.01 | 0.734 | 1.259 | 178.60 | 36.1 |
| 14.5 | -0.93 | -0.89 | -0.93 | 0.01 | -0.01 | 0.00 | 1.53 | 1.58 | 1.60 | -0.03 | -0.02 | -0.04 | 0.671 | 1.168 | 171.71 | 35.4 |
| 15.0 | -0.77 | -0.79 | -0.78 | 0.03 | -0.03 | -0.03 | 1.25 | 1.29 | 1.24 | -0.01 | 0.00 | -0.01 | 0.592 | 1.063 | 161.67 | 35.4 |
| 15.5 | -0.60 | -0.55 | -0.54 | 0.01 | 0.02 | -0.04 | 1.19 | 1.26 | 1.19 | 0.00 | 0.00 | -0.03 | 0.623 | 0.975 | 153.19 | 30.5 |
| 16.0 | -0.41 | -0.47 | -0.43 | 0.03 | -0.02 | 0.01 | 1.02 | 1.07 | 1.04 | 0.03 | -0.01 | -0.02 | 0.589 | 0.887 | 143.77 | 28.8 |
| 16.5 | -0.36 | -0.32 | -0.36 | -0.01 | 0.01 | -0.02 | 1.00 | 0.98 | 0.97 | 0.01 | 0.01 | 0.01 | 0.588 | 0.834 | 139.40 | 26.9 |
| 17.0 | -0.30 | -0.32 | -0.35 | 0.00 | -0.02 | -0.03 | 0.93 | 1.00 | 0.93 | -0.02 | -0.01 | -0.04 | 0.584 | 0.816 | 140.52 | 26.5 |
| 17.5 | -0.27 | -0.29 | -0.29 | -0.02 | 0.01 | 0.02 | 0.77 | 0.80 | 0.76 | 0.00 | -0.01 | -0.05 | 0.522 | 0.747 | 132.45 | 27.4 |
| 18.0 | -0.18 | -0.18 | -0.19 | 0.01 | 0.01 | 0.01 | 0.67 | 0.72 | 0.67 | 0.01 | -0.01 | -0.02 | 0.514 | 0.669 | 122.01 | 24.9 |
| 18.5 | -0.10 | -0.14 | -0.12 | 0.02 | 0.00 | 0.02 | 0.67 | 0.70 | 0.69 | 0.00 | 0.02 | -0.05 | 0.536 | 0.639 | 119.86 | 22.5 |
| 19.0 | -0.10 | -0.11 | -0.07 | -0.01 | -0.01 | 0.03 | 0.61 | 0.62 | 0.61 | 0.01 | 0.01 | -0.01 | 0.511 | 0.598 | 115.17 | 22.6 |
| 19.5 | -0.01 | -0.06 | 0.00 | -0.01 | 0.00 | 0.03 | 0.54 | 0.54 | 0.53 | 0.00 | 0.00 | 0.01 | 0.507 | 0.530 | 104.67 | 20.6 |
| 20.0 | 0.04 | 0.03 | 0.00 | 0.00 | 0.02 | 0.00 | 0.51 | 0.46 | 0.51 | 0.00 | -0.01 | 0.04 | 0.507 | 0.485 | 98.28 | 19.2 |
| 20.5 | 0.06 | 0.07 | 0.06 | 0.01 | 0.00 | -0.02 | 0.46 | 0.46 | 0.48 | 0.00 | 0.01 | 0.02 | 0.517 | 0.454 | 94.32 | 17.5 |
| 21.0 | 0.07 | 0.10 | 0.09 | 0.00 | 0.01 | -0.03 | 0.43 | 0.44 | 0.43 | -0.01 | 0.00 | 0.00 | 0.514 | 0.421 | 89.65 | 16.8 |
| 21.5 | 0.15 | 0.14 | 0.13 | 0.00 | 0.00 | 0.00 | 0.37 | 0.42 | 0.40 | 0.00 | 0.00 | -0.01 | 0.528 | 0.374 | 81.44 | 14.7 |
| 22.0 | 0.16 | 0.16 | 0.16 | 0.01 | 0.00 | 0.00 | 0.38 | 0.39 | 0.39 | 0.00 | 0.01 | 0.00 | 0.538 | 0.359 | 80.02 | 13.7 |
| 22.5 | 0.18 | 0.19 | 0.17 | -0.01 | -0.01 | -0.01 | 0.35 | 0.34 | 0.36 | 0.00 | 0.00 | 0.00 | 0.535 | 0.325 | 74.02 | 13.1 |
| 23.0 | 0.22 | 0.23 | 0.21 | 0.00 | 0.00 | -0.01 | 0.28 | 0.31 | 0.30 | 0.00 | -0.01 | -0.01 | 0.543 | 0.271 | 63.25 | 11.5 |
| 23.5 | 0.27 | 0.25 | 0.26 | 0.00 | 0.00 | 0.00 | 0.27 | 0.29 | 0.28 | -0.01 | 0.00 | -0.01 | 0.565 | 0.247 | 58.78 | 10.0 |
| 24.0 | 0.27 | 0.28 | 0.28 | 0.01 | 0.00 | 0.00 | 0.27 | 0.27 | 0.26 | 0.00 | 0.00 | -0.01 | 0.574 | 0.230 | 55.86 | 9.2 |
| 24.5 | 0.30 | 0.30 | 0.30 | 0.00 | 0.00 | 0.01 | 0.23 | 0.24 | 0.23 | 0.00 | 0.00 | -0.01 | 0.584 | 0.199 | 49.34 | 8.3 |
| 25.0 | 0.35 | 0.33 | 0.34 | 0.00 | 0.00 | 0.01 | 0.20 | 0.21 | 0.20 | 0.00 | 0.00 | 0.00 | 0.605 | 0.168 | 42.44 | 7.1 |

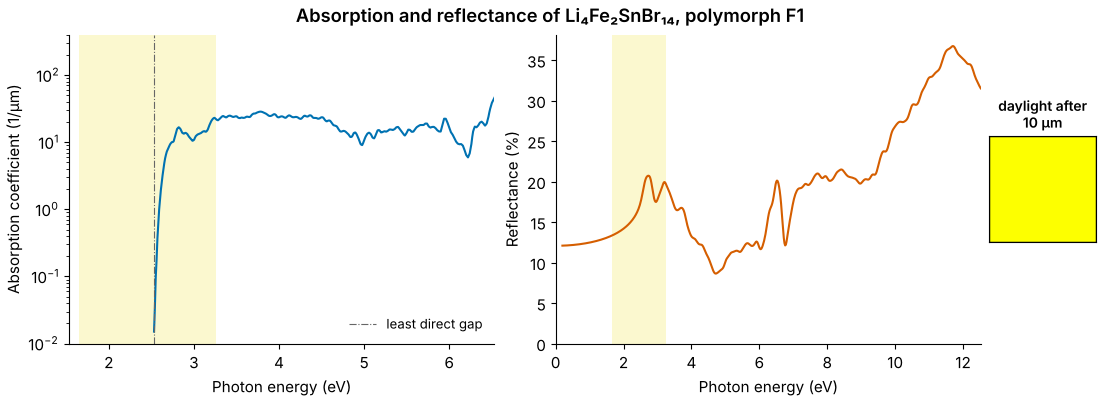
The absorption coefficient of the mean permittivity (left), and the reflectance face on as a mean over polarisations, smoothed by 0.05 eV (middle), moved up by 0.65 eV to HSE06's gap. Yellow marks the visible range. The square is the colour of daylight after 10 µm of the crystal, with no loss to reflection.

Daylight that has passed 10 µm of the crystal has the CIELAB coordinates L* 98, a* -26, b* 106, which is yellow. With no shift it has L* 11, a* 49, b* 19, which is dark red. Daylight and the eye are the CIE's standards, D65 and the observer of 1931.

These are the most prominent peaks of the mean ε₂ between bands below 13 eV, after smoothing by 0.1 eV. The shares are those of the transitions within 0.25 eV of each, by the shells on which they start and end.

| Energy (eV) | ε₂ | Largest shares |
| --- | --- | --- |
| 3.34 | 3.06 | Br p → Fe d 63% and Br p → Br p 25% |
| 5.72 | 1.19 | Br p → Fe d 54% and Br p → Br p 24% |
| 6.58 | 2.75 | Br p → Br p 43%, Br p → Sn s 18% and Sn p → Br p 8% |
| 10.80 | 5.89 | Br p → Br d 36%, Br p → Br p 24% and Br p → Fe p 9% |

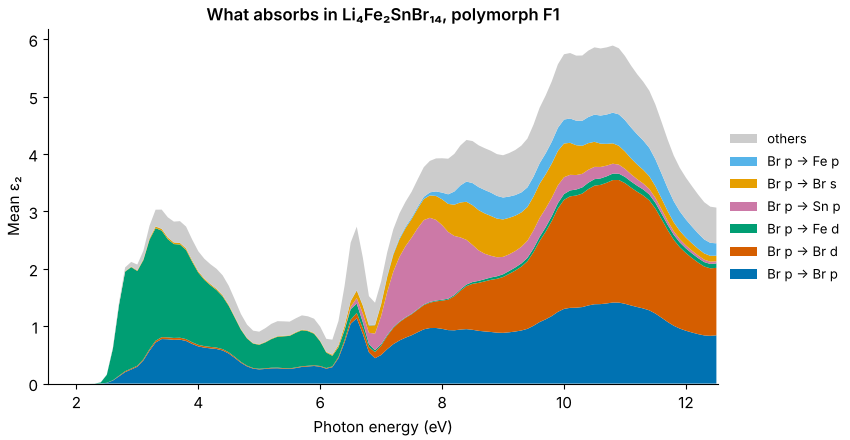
The mean ε₂, moved up by 0.65 eV to HSE06's gap, smoothed by 0.1 eV and split by the shells on which its transitions start and end. The shares are those at the coarser mesh's points, by the states' weights in the atoms' spheres.

#### Energy loss and films

A fast electron loses energy in proportion to −Im(1/ε), which peaks at a plasmon, where ε₁ passes through zero. A peak at which ε₁ stays far from zero comes from transitions between bands, and the main plasmon can lie above the range shown. Local fields, which are left out, move such peaks, and transitions above 30 eV count here only by their static part.

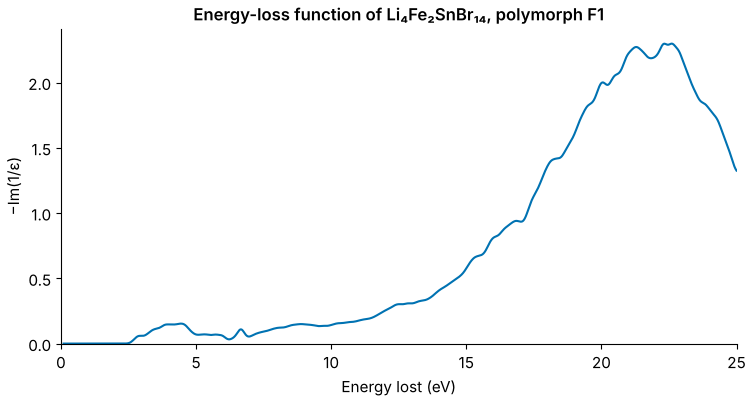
The loss function of the mean permittivity, as fast electrons would see it at small angles, moved up by 0.65 eV to HSE06's gap, smoothed by 0.1 eV.

| Peak (eV) | −Im(1/ε) | ε₁ there | ε₂ there |
| --- | --- | --- | --- |
| 22.60 | 2.30 | 0.18 | 0.33 |

A free-standing film of thickness d passes the share |(1 − r²) e^(iδ) / (1 − r² e^(2iδ))|² of the light, with r = (√ε − 1)/(√ε + 1) and δ = 2π √ε d/λ. The table gives it in %, for the mean permittivity.

| Wavelength (nm) | 50 nm | 200 nm | 1000 nm |
| --- | --- | --- | --- |
| 193 | 27.4 | 2.0 | 0.0 |
| 248 | 50.3 | 9.8 | 0.0 |
| 355 | 21.8 | 0.6 | 0.0 |
| 405 | 31.5 | 4.7 | 0.0 |
| 486 | 47.7 | 94.7 | 58.7 |
| 589 | 59.3 | 55.7 | 57.4 |
| 656 | 64.1 | 64.1 | 64.0 |
| 1064 | 81.7 | 80.1 | 98.5 |
| 1550 | 90.3 | 61.3 | 69.2 |
| 2500 | 96.0 | 68.0 | 67.1 |

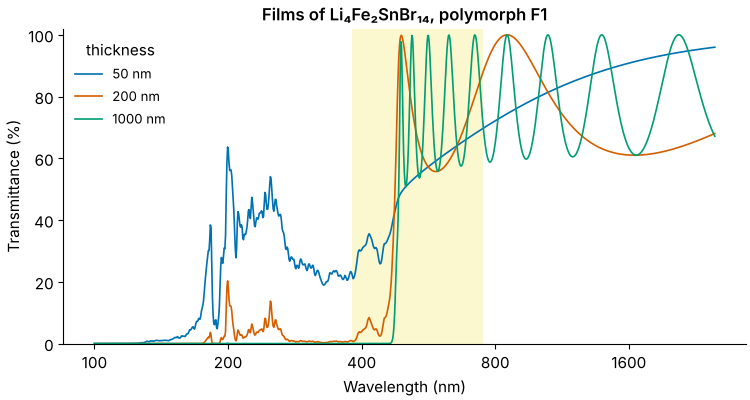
The transmittance of free-standing films of fine grains, with their interference fringes, moved up by 0.65 eV to HSE06's gap. Yellow marks the visible range.

#### Refractive index

Under the gap the principal indices are the roots of the tensor's eigenvalues, and the birefringence is the greatest less the least. The lattice's part, which lowers the index in the infrared, is left out.

| Wavelength (nm) | Least | Middle | Greatest | Mean | Birefringence |
| --- | --- | --- | --- | --- | --- |
| 589 | 2.182 | 2.236 | 2.281 | 2.233 | 0.098 |
| 656 | 2.141 | 2.190 | 2.227 | 2.186 | 0.086 |
| 1064 | 2.066 | 2.107 | 2.133 | 2.102 | 0.067 |
| 1550 | 2.048 | 2.087 | 2.111 | 2.082 | 0.063 |
| 2500 | 2.038 | 2.076 | 2.099 | 2.071 | 0.061 |
| 5000 | 2.034 | 2.071 | 2.094 | 2.066 | 0.060 |

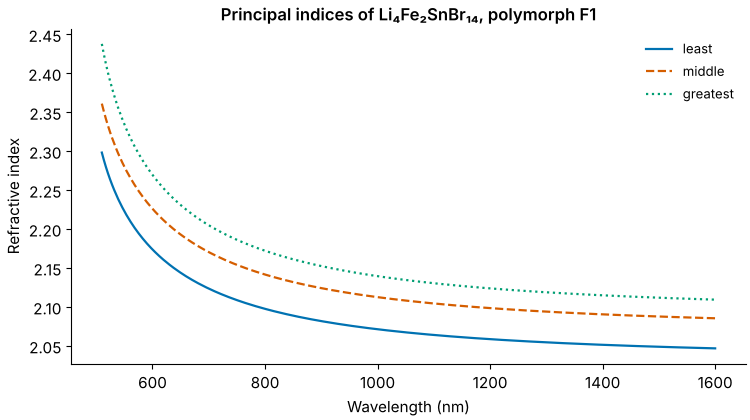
The three principal refractive indices where the crystal doesn't absorb by direct transitions, moved up by 0.65 eV to HSE06's gap. The lattice's part is left out.

Up to 1.90 eV the mean permittivity fits Sellmeier's form n² = 3.0444 + 1.2207 λ²/(λ² − 0.12750), with λ in µm, and misses by 4.2e-04 as a root mean square. From it come the group index, n − λ dn/dλ, and the dispersion of the group velocity, λ³/(2πc²) d²n/dλ². The lattice's part, which turns the dispersion negative in the infrared, is left out.

| Wavelength (nm) | Index | Group index | Dispersion (fs²/mm) |
| --- | --- | --- | --- |
| 656 | 2.186 | 2.520 | 1758 |
| 1064 | 2.102 | 2.185 | 543 |
| 1550 | 2.082 | 2.116 | 306 |
| 2500 | 2.071 | 2.084 | 171 |

#### As a solar absorber

A film of thickness d with a mirror behind it absorbs the share 1 − exp(−2αd) of each energy in the standard spectrum AM1.5G (ASTM G173, 1000 W/m²), which gives its short-circuit current J. Its dark current is taken as the emission of a perfect absorber with its gap of 2.5075 eV, without spin–orbit coupling, at 300 K: J₀ = 2πq (kT)³ (x² + 2x + 2) exp(−x)/(h³c²) = 1.97e-36 mA/cm², with q the electron's charge and x the gap over kT. So a weak edge lowers the current, and isn't allowed to raise the open-circuit voltage, V = kT ln(J/J₀ + 1)/q. The efficiency is the greatest power on the diode's curve, J × V × the fill factor, over the sunlight's. All the sunlight above the gap would give 6.1 mA/cm² and 12.4%, which is Shockley and Queisser's limit. Defects, reflection and transport are left out.

| Thickness (nm) | J (mA/cm²) | Share of the light above the gap (%) | V (V) | Fill factor | Efficiency (%) |
| --- | --- | --- | --- | --- | --- |
| 50 | 3.46 | 57 | 2.157 | 0.936 | 7.0 |
| 100 | 4.39 | 72 | 2.164 | 0.936 | 8.9 |
| 200 | 4.90 | 80 | 2.166 | 0.936 | 9.9 |
| 500 | 5.21 | 85 | 2.168 | 0.936 | 10.6 |
| 1000 | 5.37 | 88 | 2.169 | 0.936 | 10.9 |
| 2000 | 5.50 | 90 | 2.169 | 0.936 | 11.2 |
| 5000 | 5.63 | 92 | 2.170 | 0.936 | 11.4 |

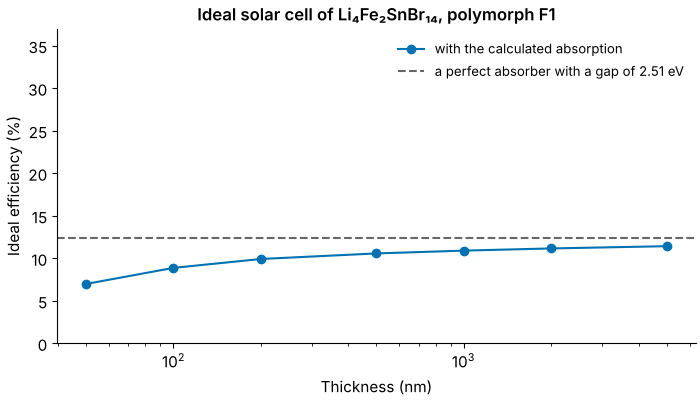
An ideal solar cell's efficiency against the film's thickness, with two passes of the light and a perfect absorber's dark current.

#### Error bars

Each value was found again from the coarser mesh's spectrum, and with the gap raised by its own error bar. Its error bar is the root of the sum of the two changes' squares. That covers the sampling of the Brillouin zone alone, and not along a₁, where both meshes have the same count. The last column has each value with r²SCAN+rVV10+U's own gap, and so shows how much it hangs on the functional. Neither covers excitons, local fields or the lattice's motion.

|  | Finer mesh | Coarser mesh | Gap raised by its error bar | ± | With no shift |
| --- | --- | --- | --- | --- | --- |
| Mean electronic permittivity after the shift | 4.265 | 4.268 | 4.258 | 0.007 | 4.643 |
| Least principal permittivity | 4.132 | 4.136 | 4.126 | 0.007 | 4.480 |
| Greatest principal permittivity | 4.377 | 4.380 | 4.370 | 0.008 | 4.786 |
| Mean index at 589 nm | 2.2330 | 2.2343 | 2.2287 | 0.0044 | – |
| Birefringence at 589 nm without local fields | 0.0985 | 0.0978 | 0.0975 | 0.0012 | – |
| Energy at which absorption first reaches 1 per µm (eV) | 2.592 | 2.592 | 2.606 | 0.014 | 1.951 |
| Absorption 0.5 eV above the least direct gap (1/µm) | 12.67 | 13.07 | 12.90 | 0.47 | 10.11 |
| Absorption 1 eV above the least direct gap (1/µm) | 22.96 | 24.93 | 22.76 | 1.98 | 17.96 |
| Ideal solar efficiency of a 500 nm film (%) | 10.58 | 10.61 | 10.32 | 0.26 | 22.74 |
| Ideal solar efficiency of a 2 µm film (%) | 11.16 | 11.25 | 10.89 | 0.29 | 23.71 |
| Solar limit of a perfect absorber with the same gap (%) | 12.41 | 12.41 | 12.15 | 0.26 | 25.90 |
| Reflectance at 589 nm (%) | 14.54 | 14.56 | 14.48 | 0.06 | 20.89 |

The error bar of HSE06's gaps is the 0.0133 eV between its two meshes, and covers the mesh alone.

#### Limits

The shift rests on HSE06. Another hybrid can give another gap, which the error bars don't cover.

Local fields differ between the axes, so they can change the birefringence by far more than its error bar here. A self-consistent response to a field includes them, and this spectrum doesn't.

Transitions within an open shell (d–d or f–f), which are weak but can set a crystal's colour, aren't described by independent electrons. Nor are the multiplets and the pull of a hole left in such a shell, so an edge that starts on one is rough.

```

mean index at 589 nm: 2.237, not 2.233 (0.2% more)
local fields are still left out, and the other values, tables and pictures keep the first bands
```

Further known sources of error: the limited number of empty bands.

## Carrier masses and polarons of Li4Fe2SnBr14 (F1)

The bands are VASP's, in r²SCAN, with a Hubbard U where the polymorph has one.

The values are those of state S1, which stands for the polymorph. The share of S1 includes that of F1-1, which relaxed to nearly the same energy, volume and gap.

### The bands

The cell, in Å, is the one relaxed in r²SCAN+rVV10, with 21 atoms. Tensors below are in its Cartesian frame, directions in square brackets are the nearest short multiples of its vectors, within 8°, and k-points are fractions of its reciprocal vectors.

```
    6.5249     0.0002    -0.0023
    0.0001     7.2979    -0.0068
   -3.2622    -0.2732    11.3474
```

The density was found in r²SCAN+U without spin–orbit coupling, in VASP, with plane waves to 500 eV on a 4×4×3 mesh. rVV10, which serves the forces, is left out. U − J is 2.2 eV on Fe d, as fixed by matching HSE06's moment in this compound. The moments were started parallel, as in the lowest of the calculated orders that fit this cell, and the cell ended with 10.0 μB. That state is kept at every temperature. That parts the two spins' edges by 5 meV for holes and 622 meV for electrons. Once heat disorders the moments both spins would count alike, which can double a band's effective density of states and add up to (k/e) ln 2 to the size of its Seebeck coefficient.

VASP printed these iterations, with the energy, its change and the residuals:

```
       N       E                     dE             d eps       ncg     rms          rms(c)
DAV:   1     0.148224362830E+04    0.14822E+04   -0.69761E+04 21820   0.380E+03
DAV:   2    -0.519302334647E+02   -0.15342E+04   -0.14407E+04 21220   0.111E+03
DAV:   3    -0.313612097403E+03   -0.26168E+03   -0.25534E+03 21710   0.272E+02
DAV:   4    -0.332278183193E+03   -0.18666E+02   -0.18466E+02 21700   0.724E+01
DAV:   5    -0.333146112122E+03   -0.86793E+00   -0.85761E+00 20690   0.163E+01
DAV:   6    -0.333228726723E+03   -0.82615E-01   -0.81767E-01 21160   0.537E+00    0.371E+01
DAV:   7    -0.279309102962E+03    0.53920E+02   -0.68512E+01 19100   0.141E+02    0.174E+01
DAV:   8    -0.280259048843E+03   -0.94995E+00   -0.91227E+00 21180   0.357E+01    0.142E+01
DAV:   9    -0.279843054324E+03    0.41599E+00   -0.16848E+00 19930   0.152E+01    0.977E+00
DAV:  10    -0.279625888161E+03    0.21717E+00   -0.17700E+00 18260   0.162E+01    0.414E+00
DAV:  11    -0.279716186896E+03   -0.90299E-01   -0.40540E-01 20160   0.973E+00    0.194E+00
DAV:  12    -0.279717190460E+03   -0.10036E-02   -0.23641E-02 18910   0.969E-01    0.193E+00
DAV:  13    -0.279717360339E+03   -0.16988E-03   -0.13190E-03 19110   0.310E-01    0.192E+00
DAV:  14    -0.279718971555E+03   -0.16112E-02   -0.16188E-02 20190   0.182E+00    0.151E+00
DAV:  15    -0.279708548479E+03    0.10423E-01   -0.31679E-02 18790   0.183E+00    0.189E+00
DAV:  16    -0.279714902479E+03   -0.63540E-02   -0.10326E-02 20520   0.126E+00    0.149E+00
DAV:  17    -0.279714719593E+03    0.18289E-03   -0.27527E-03 19890   0.414E-01    0.123E+00
DAV:  18    -0.279714086988E+03    0.63260E-03   -0.94026E-04 19950   0.344E-01    0.103E+00
DAV:  19    -0.279714531449E+03   -0.44446E-03   -0.16377E-03 19260   0.405E-01    0.697E-01
DAV:  20    -0.279714804555E+03   -0.27311E-03   -0.14450E-03 19200   0.300E-01    0.403E-01
DAV:  21    -0.279714969376E+03   -0.16482E-03   -0.33836E-04 15860   0.207E-01    0.206E-01
DAV:  22    -0.279714972960E+03   -0.35837E-05   -0.16598E-04 11145   0.123E-01    0.130E-01
DAV:  23    -0.279714983112E+03   -0.10151E-04   -0.53567E-05  8180   0.879E-02    0.939E-02
DAV:  24    -0.279714979344E+03    0.37678E-05   -0.43914E-05  8010   0.870E-02    0.582E-02
DAV:  25    -0.279714983009E+03   -0.36655E-05   -0.29814E-05  8030   0.963E-02
   1 F= -.27971498E+03 E0= -.27971498E+03  d E =-.103827E-65  mag=    10.0001
```

Transport needs the bands' slopes within a few kT of each edge, which a uniform mesh smooths over where a valley is narrow. So the levels were found on an 8×6×4 mesh, and its spacing was then halved, up to three times, wherever a band bends sharply near an edge. That gave 121 distinct k-points, 100 of them on the uniform mesh. 38 valence and 12 conduction levels come within 1.2 eV of the edges, and BoltzTraP2 fitted each by a Fourier series that reaches 93 Å in real space.

These are the levels in eV that VASP returned at those k-points, beginning with the nearest to either edge. V1 is the highest valence level and C1 the lowest conduction level.

| k | V3 | V2 | V1 | C1 | C2 | C3 |
| --- | --- | --- | --- | --- | --- | --- |
| (0.125, 0.167, 0.375) | −0.0023 | 0.0281 | 0.0587 | 1.9611 | 2.0053 | 2.0308 |
| (0.062, 0.167, 0.375) | −0.0230 | 0.0365 | 0.0555 | 1.9572 | 1.9983 | 2.0146 |
| (0, 0, 0) | −0.0407 | 0.0044 | 0.0541 | 1.9483 | 1.9854 | 2.0498 |
| (0.125, 0.167, 0.25) | 0.0062 | 0.0376 | 0.0532 | 1.9629 | 2.0056 | 2.0261 |
| (0.375, −0.167, 0.5) | −0.1133 | −0.0769 | −0.0579 | 1.9209 | 2.0057 | 2.0479 |
| (0.125, 0.25, 0.25) | 0.0037 | 0.0114 | 0.0507 | 1.9639 | 1.9993 | 2.0317 |
| (0.062, 0, −0.125) | −0.0430 | 0.0055 | 0.0501 | 1.9555 | 1.9871 | 2.0437 |
| (0.062, 0, 0) | −0.0319 | −0.0006 | 0.0496 | 1.9525 | 1.9888 | 2.0470 |
| (0.125, 0.167, 0.5) | −0.0230 | 0.0033 | 0.0484 | 1.9597 | 2.0057 | 2.0309 |
| (0.375, −0.167, 0.25) | −0.0721 | −0.0513 | −0.0400 | 1.9246 | 2.0078 | 2.0503 |
| (0.375, −0.333, 0.5) | −0.1174 | −0.1058 | −0.0793 | 1.9248 | 1.9934 | 2.0622 |
| (0.5, 0.167, −0.25) | −0.0806 | −0.0674 | −0.0545 | 1.9248 | 1.9881 | 2.0610 |
| (0.5, 0.167, 0.5) | −0.1122 | −0.0991 | −0.0779 | 1.9251 | 1.9844 | 2.0610 |
| (0, 0.167, 0.5) | −0.0544 | 0.0264 | 0.0471 | 1.9612 | 1.9883 | 2.0130 |
| (0.375, −0.333, −0.25) | −0.1474 | −0.0964 | −0.0517 | 1.9266 | 1.9962 | 2.0551 |
| (0, 0.333, 0.5) | −0.0589 | 0.0059 | 0.0454 | 1.9645 | 1.9835 | 2.0046 |
| (0.5, 0.333, 0.5) | −0.1500 | −0.1226 | −0.0848 | 1.9272 | 1.9838 | 2.0613 |
| (0.188, 0.167, 0.25) | −0.0039 | 0.0287 | 0.0451 | 1.9711 | 2.0027 | 2.0314 |
| (0.125, 0.083, 0.375) | −0.0014 | 0.0265 | 0.0450 | 1.9633 | 2.0085 | 2.0281 |
| (0.5, 0.333, −0.25) | −0.0975 | −0.0921 | −0.0862 | 1.9276 | 1.9849 | 2.0614 |
| (0.375, −0.167, −0.25) | −0.0738 | −0.0423 | −0.0353 | 1.9277 | 2.0032 | 2.0384 |
| (0, 0, 0.125) | −0.0426 | 0.0025 | 0.0446 | 1.9510 | 1.9846 | 2.0466 |
| (0.062, 0.167, 0.25) | −0.0177 | 0.0374 | 0.0435 | 1.9572 | 1.9986 | 2.0140 |
| (0.375, −0.333, 0.25) | −0.0822 | −0.0465 | −0.0437 | 1.9293 | 1.9928 | 2.0632 |
| (0.5, 0.333, 0) | −0.0862 | −0.0828 | −0.0698 | 1.9299 | 1.9859 | 2.0596 |
| (0.5, 0.333, 0.25) | −0.1410 | −0.1326 | −0.0783 | 1.9300 | 1.9843 | 2.0598 |
| (0.375, −0.333, 0) | −0.1034 | −0.0400 | −0.0147 | 1.9310 | 1.9956 | 2.0568 |
| (0.375, −0.167, 0) | −0.0817 | 0.0000 | 0.0146 | 1.9312 | 2.0065 | 2.0386 |
| (0.25, −0.167, 0) | −0.0768 | 0.0151 | 0.0409 | 1.9737 | 1.9900 | 2.0310 |
| (0.5, 0.167, 0) | −0.0718 | −0.0440 | −0.0436 | 1.9318 | 1.9823 | 2.0607 |
| (0.125, 0, 0) | −0.0176 | −0.0040 | 0.0396 | 1.9636 | 1.9973 | 2.0314 |
| (0.5, 0.167, 0.25) | −0.0939 | −0.0605 | −0.0572 | 1.9328 | 1.9780 | 2.0610 |
| (0.125, −0.167, 0.5) | −0.0458 | 0.0194 | 0.0395 | 1.9754 | 2.0123 | 2.0214 |
| (0.125, 0.083, 0.25) | −0.0042 | 0.0337 | 0.0393 | 1.9638 | 2.0082 | 2.0255 |
| (0.125, 0, 0.5) | −0.0116 | 0.0199 | 0.0390 | 1.9685 | 2.0082 | 2.0259 |
| (0.062, 0.083, 0.375) | −0.0254 | 0.0374 | 0.0386 | 1.9589 | 1.9954 | 2.0244 |
| (0.188, 0.167, 0.125) | −0.0271 | 0.0273 | 0.0382 | 1.9739 | 2.0035 | 2.0229 |
| (0.125, −0.333, 0.25) | −0.1073 | 0.0092 | 0.0381 | 1.9682 | 2.0180 | 2.0245 |
| (0.125, 0, −0.25) | −0.0534 | 0.0115 | 0.0377 | 1.9689 | 1.9982 | 2.0268 |
| (0, 0.5, 0.5) | −0.0558 | −0.0273 | 0.0370 | 1.9706 | 1.9758 | 2.0050 |
| (0.125, 0.333, 0.5) | −0.0691 | −0.0263 | 0.0356 | 1.9612 | 2.0021 | 2.0363 |
| (0.188, 0.083, 0.25) | −0.0196 | 0.0239 | 0.0354 | 1.9726 | 2.0030 | 2.0288 |
| (0.5, 0, 0.5) | −0.1039 | −0.0861 | −0.0635 | 1.9374 | 1.9704 | 2.0775 |
| (0.062, 0.25, 0.25) | −0.0208 | 0.0082 | 0.0342 | 1.9588 | 1.9913 | 2.0127 |
| (0.375, 0, 0.5) | −0.0975 | −0.0439 | −0.0437 | 1.9384 | 1.9923 | 2.0567 |
| (0.125, 0.167, 0.125) | −0.0036 | 0.0260 | 0.0334 | 1.9640 | 2.0066 | 2.0198 |
| (0.188, 0.25, 0.125) | −0.0171 | −0.0112 | 0.0333 | 1.9751 | 2.0037 | 2.0262 |
| (0.375, 0, 0.25) | −0.0692 | −0.0438 | −0.0424 | 1.9393 | 1.9963 | 2.0590 |
| (0.125, 0.333, 0.25) | −0.0229 | −0.0122 | 0.0328 | 1.9658 | 1.9948 | 2.0373 |
| (0, 0.167, 0.25) | −0.0555 | 0.0281 | 0.0316 | 1.9588 | 1.9910 | 2.0117 |
| (0.125, −0.167, 0.25) | −0.0746 | −0.0092 | 0.0316 | 1.9695 | 2.0113 | 2.0341 |
| (0.5, 0.5, 0) | −0.1356 | −0.0862 | −0.0794 | 1.9412 | 1.9722 | 2.0787 |
| (0, 0, 0.25) | −0.0505 | 0.0101 | 0.0311 | 1.9569 | 1.9828 | 2.0393 |
| (0.25, 0, 0) | −0.0204 | 0.0036 | 0.0307 | 1.9762 | 1.9977 | 2.0167 |
| (0.5, 0, 0.25) | −0.0794 | −0.0489 | −0.0276 | 1.9418 | 1.9680 | 2.0785 |
| (0.5, 0.5, 0.25) | −0.1386 | −0.1038 | −0.0813 | 1.9428 | 1.9698 | 2.0786 |
| (0.25, −0.333, 0.25) | −0.0890 | 0.0069 | 0.0292 | 1.9764 | 1.9815 | 2.0632 |
| (0.125, 0.25, 0.125) | −0.0166 | −0.0021 | 0.0290 | 1.9654 | 1.9992 | 2.0264 |
| (0.5, 0.5, 0.5) | −0.1453 | −0.1388 | −0.0728 | 1.9444 | 1.9671 | 2.0786 |
| (0, 0, 0.5) | −0.0610 | 0.0198 | 0.0267 | 1.9644 | 1.9803 | 2.0300 |
| (0.25, −0.167, 0.25) | −0.0532 | 0.0036 | 0.0267 | 1.9707 | 1.9900 | 2.0511 |
| (0.375, 0, −0.25) | −0.0534 | −0.0323 | −0.0053 | 1.9473 | 1.9833 | 2.0528 |
| (0.375, 0, 0) | −0.0674 | −0.0298 | −0.0006 | 1.9477 | 1.9867 | 2.0539 |
| (0.25, 0.333, 0.25) | −0.0606 | −0.0551 | 0.0245 | 1.9816 | 1.9959 | 2.0467 |
| (0.375, 0.5, −0.25) | −0.1324 | −0.1242 | −0.0769 | 1.9481 | 1.9868 | 2.0760 |
| (0.5, 0, 0) | −0.0830 | −0.0580 | −0.0415 | 1.9495 | 1.9620 | 2.0795 |
| (0, 0.083, 0) | −0.0350 | −0.0239 | 0.0214 | 1.9501 | 1.9864 | 2.0409 |
| (0.125, −0.333, 0.5) | −0.1126 | −0.0090 | 0.0219 | 1.9706 | 2.0130 | 2.0248 |
| (0.375, 0.5, 0) | −0.1093 | −0.1061 | −0.0476 | 1.9506 | 1.9877 | 2.0771 |
| (0.375, 0.5, 0.5) | −0.1421 | −0.0982 | −0.0609 | 1.9508 | 1.9837 | 2.0725 |
| (0.25, 0.167, 0) | −0.0854 | 0.0080 | 0.0210 | 1.9797 | 1.9903 | 2.0339 |
| (0, 0.083, −0.125) | −0.0741 | −0.0209 | −0.0124 | 1.9518 | 1.9848 | 2.0407 |
| (0.375, 0.5, 0.25) | −0.1215 | −0.0771 | −0.0327 | 1.9533 | 1.9845 | 2.0736 |
| (0, 0.167, 0) | −0.0520 | −0.0350 | −0.0272 | 1.9540 | 1.9895 | 2.0213 |
| (0.062, −0.083, 0) | −0.0502 | −0.0276 | −0.0013 | 1.9541 | 1.9907 | 2.0451 |
| (0.25, 0.167, 0.25) | −0.0368 | 0.0088 | 0.0176 | 1.9729 | 1.9927 | 2.0437 |
| (0.062, 0.083, −0.125) | −0.0410 | −0.0194 | 0.0119 | 1.9551 | 1.9881 | 2.0359 |
| (0.125, 0.5, 0.5) | −0.1047 | −0.0416 | 0.0156 | 1.9654 | 2.0056 | 2.0361 |
| (0, 0.167, −0.25) | −0.0715 | −0.0307 | 0.0116 | 1.9568 | 1.9866 | 2.0224 |
| (0.25, 0.5, 0.25) | −0.1036 | −0.0448 | 0.0148 | 1.9797 | 1.9964 | 2.0580 |
| (0.25, 0, 0.25) | −0.0533 | −0.0337 | 0.0145 | 1.9693 | 1.9968 | 2.0412 |
| (0.375, 0.167, 0.5) | −0.0953 | −0.0717 | −0.0510 | 1.9586 | 1.9746 | 2.0650 |
| (0.25, 0, −0.25) | −0.0308 | −0.0023 | 0.0129 | 1.9749 | 1.9939 | 2.0254 |
| (0.125, 0.5, 0.25) | −0.0823 | −0.0480 | 0.0127 | 1.9667 | 2.0018 | 2.0382 |
| (0.25, 0.333, 0.5) | −0.0963 | −0.0586 | 0.0126 | 1.9770 | 1.9993 | 2.0525 |
| (0.375, 0.333, −0.25) | −0.1071 | −0.0950 | −0.0556 | 1.9600 | 1.9825 | 2.0752 |
| (0.375, 0.333, 0) | −0.1113 | −0.0728 | −0.0376 | 1.9604 | 1.9844 | 2.0786 |
| (0.375, 0.167, −0.25) | −0.0715 | −0.0433 | −0.0270 | 1.9605 | 1.9736 | 2.0649 |
| (0.375, 0.167, 0.25) | −0.0942 | −0.0456 | −0.0423 | 1.9609 | 1.9730 | 2.0693 |
| (0.125, 0.167, −0.25) | −0.0736 | −0.0427 | 0.0021 | 1.9610 | 2.0063 | 2.0238 |
| (0, 0.5, 0) | −0.1333 | −0.0852 | −0.0691 | 1.9621 | 1.9731 | 2.0057 |
| (0.125, 0.333, −0.25) | −0.0901 | −0.0769 | −0.0183 | 1.9624 | 1.9995 | 2.0320 |
| (0.125, −0.167, −0.25) | −0.0475 | −0.0255 | 0.0097 | 1.9738 | 2.0059 | 2.0213 |
| (0.375, 0.333, 0.5) | −0.1261 | −0.0852 | −0.0492 | 1.9628 | 1.9791 | 2.0720 |
| (0, 0.333, −0.25) | −0.0616 | −0.0267 | 0.0039 | 1.9629 | 1.9840 | 2.0031 |
| (0.125, 0, 0.25) | −0.0248 | 0.0087 | 0.0089 | 1.9661 | 2.0071 | 2.0300 |
| (0.375, 0.333, 0.25) | −0.1210 | −0.1003 | −0.0405 | 1.9635 | 1.9805 | 2.0757 |
| (0.25, −0.167, 0.5) | −0.0438 | −0.0343 | −0.0141 | 1.9638 | 1.9906 | 2.0498 |
| (0, 0.333, 0) | −0.0780 | −0.0703 | −0.0434 | 1.9641 | 1.9790 | 2.0022 |
| (0.125, 0.167, 0) | −0.0399 | −0.0024 | 0.0043 | 1.9641 | 2.0064 | 2.0180 |
| (0, 0.333, 0.25) | −0.0749 | −0.0387 | −0.0045 | 1.9646 | 1.9791 | 2.0031 |
| (0.25, −0.333, −0.25) | −0.1099 | −0.0956 | −0.0913 | 1.9654 | 1.9867 | 2.0485 |
| (0.375, 0.167, 0) | −0.1004 | −0.0220 | −0.0102 | 1.9656 | 1.9685 | 2.0687 |
| (0.25, −0.167, −0.25) | −0.0774 | −0.0512 | −0.0282 | 1.9660 | 1.9924 | 2.0330 |
| (0.125, −0.167, 0) | −0.0972 | −0.0234 | −0.0077 | 1.9661 | 2.0065 | 2.0330 |
| (0.125, 0.333, 0) | −0.0707 | −0.0532 | 0.0058 | 1.9670 | 1.9921 | 2.0319 |
| (0.125, 0.5, −0.25) | −0.1014 | −0.0793 | −0.0392 | 1.9674 | 1.9960 | 2.0359 |
| (0.25, 0, 0.5) | −0.0676 | −0.0088 | 0.0008 | 1.9676 | 1.9929 | 2.0497 |
| (0.25, 0.167, 0.5) | −0.0646 | −0.0321 | 0.0047 | 1.9719 | 1.9927 | 2.0544 |
| (0.125, 0.5, 0) | −0.0966 | −0.0715 | −0.0390 | 1.9682 | 1.9934 | 2.0367 |
| (0, 0.5, 0.25) | −0.0608 | −0.0578 | −0.0179 | 1.9689 | 1.9721 | 2.0046 |
| (0.125, −0.333, 0) | −0.1012 | −0.0574 | −0.0489 | 1.9696 | 2.0116 | 2.0224 |
| (0.25, −0.333, 0.5) | −0.0839 | −0.0516 | −0.0407 | 1.9697 | 1.9819 | 2.0559 |
| (0.25, −0.333, 0) | −0.1382 | −0.0280 | −0.0023 | 1.9716 | 1.9864 | 2.0548 |
| (0.125, −0.333, −0.25) | −0.0928 | −0.0639 | −0.0418 | 1.9720 | 2.0044 | 2.0241 |
| (0.25, 0.167, −0.25) | −0.0568 | −0.0382 | −0.0019 | 1.9776 | 1.9938 | 2.0403 |
| (0.25, 0.5, −0.25) | −0.1459 | −0.1253 | −0.0774 | 1.9770 | 1.9921 | 2.0485 |
| (0.25, 0.5, 0.5) | −0.1207 | −0.0648 | −0.0208 | 1.9774 | 1.9935 | 2.0561 |
| (0.25, 0.5, 0) | −0.1129 | −0.1121 | −0.0331 | 1.9792 | 1.9951 | 2.0498 |
| (0.25, 0.333, −0.25) | −0.1617 | −0.1013 | −0.0296 | 1.9802 | 1.9981 | 2.0469 |
| (0.25, 0.333, 0) | −0.0953 | −0.0830 | −0.0105 | 1.9844 | 1.9947 | 2.0415 |

BoltzTraP2 returned 0.0608 eV for the valence band's top and 1.9116 eV for the conduction band's bottom. Their difference is a gap of 1.851 eV, against 1.244 eV in the run that relaxed the cell, which had rVV10 and other settings, and no Hubbard term. The gap is left as it is, with no hybrid's correction.

A series can swing between its points, so 40 further k-points beside the edges were calculated and kept out of the fit:

| k | V1 calculated | V1 fitted | C1 calculated | C1 fitted |
| --- | --- | --- | --- | --- |
| (−0.005, 0.005, −0.018) | 0.0531 | 0.0530 | 1.9484 | 1.9484 |
| (0.014, −0.026, −0.013) | 0.0501 | 0.0494 | 1.9488 | 1.9488 |
| (−0.035, −0.016, 0.048) | 0.0519 | 0.0525 | 1.9503 | 1.9502 |
| (0.028, −0.068, 0.088) | −0.0057 | −0.0027 | 1.9513 | 1.9512 |
| (−0.005, 0.171, 0.482) | 0.0478 | 0.0483 | 1.9620 | 1.9617 |
| (0.014, 0.14, 0.487) | 0.0450 | 0.0446 | 1.9599 | 1.9603 |
| (−0.035, 0.15, −0.452) | 0.0409 | 0.0424 | 1.9659 | 1.9644 |
| (0.028, 0.099, −0.412) | 0.0307 | 0.0304 | 1.9593 | 1.9599 |
| (−0.005, 0.338, 0.482) | 0.0436 | 0.0435 | 1.9654 | 1.9650 |
| (0.014, 0.307, 0.487) | 0.0488 | 0.0478 | 1.9618 | 1.9627 |
| (−0.035, 0.317, −0.452) | 0.0444 | 0.0479 | 1.9672 | 1.9651 |
| (0.028, 0.265, −0.412) | 0.0440 | 0.0433 | 1.9580 | 1.9593 |
| (0.12, 0.171, 0.232) | 0.0512 | 0.0512 | 1.9624 | 1.9624 |
| (0.139, 0.14, 0.237) | 0.0482 | 0.0486 | 1.9650 | 1.9653 |
| (0.09, 0.15, 0.298) | 0.0527 | 0.0526 | 1.9587 | 1.9585 |
| (0.153, 0.099, 0.338) | 0.0442 | 0.0454 | 1.9665 | 1.9665 |
| (0.12, 0.171, 0.482) | 0.0520 | 0.0515 | 1.9592 | 1.9593 |
| (0.139, 0.14, 0.487) | 0.0449 | 0.0466 | 1.9620 | 1.9619 |
| (0.09, 0.15, −0.452) | 0.0457 | 0.0442 | 1.9572 | 1.9580 |
| (0.153, 0.099, −0.412) | 0.0244 | 0.0289 | 1.9658 | 1.9662 |
| (0.37, −0.329, 0.482) | −0.0788 | −0.0775 | 1.9255 | 1.9259 |
| (0.389, −0.359, 0.487) | −0.0814 | −0.0793 | 1.9259 | 1.9256 |
| (0.34, −0.35, −0.452) | −0.0801 | −0.0792 | 1.9343 | 1.9374 |
| (0.403, −0.401, −0.412) | −0.0734 | −0.0778 | 1.9299 | 1.9304 |
| (0.37, −0.162, 0.232) | −0.0344 | −0.0348 | 1.9265 | 1.9270 |
| (0.389, −0.193, 0.237) | −0.0433 | −0.0422 | 1.9216 | 1.9205 |
| (0.34, −0.183, 0.298) | −0.0339 | −0.0320 | 1.9315 | 1.9346 |
| (0.403, −0.235, 0.338) | −0.0734 | −0.0714 | 1.9167 | 1.9146 |
| (0.37, −0.162, 0.482) | −0.0563 | −0.0569 | 1.9220 | 1.9223 |
| (0.389, −0.193, 0.487) | −0.0643 | −0.0643 | 1.9177 | 1.9165 |
| (0.34, −0.183, −0.452) | −0.0529 | −0.0601 | 1.9282 | 1.9307 |
| (0.403, −0.235, −0.412) | −0.0705 | −0.0709 | 1.9168 | 1.9147 |
| (0.495, 0.171, 0.482) | −0.0793 | −0.0790 | 1.9264 | 1.9265 |
| (−0.486, 0.14, 0.487) | −0.0736 | −0.0735 | 1.9248 | 1.9247 |
| (0.465, 0.15, −0.452) | −0.0721 | −0.0710 | 1.9337 | 1.9341 |
| (−0.472, 0.099, −0.412) | −0.0696 | −0.0597 | 1.9252 | 1.9257 |
| (0.495, 0.171, −0.268) | −0.0570 | −0.0561 | 1.9252 | 1.9253 |
| (−0.486, 0.14, −0.263) | −0.0535 | −0.0524 | 1.9241 | 1.9242 |
| (0.465, 0.15, −0.202) | −0.0384 | −0.0396 | 1.9347 | 1.9363 |
| (−0.472, 0.099, −0.162) | −0.0443 | −0.0440 | 1.9296 | 1.9312 |

Over all the bands, weighted by how near each level is to its edge, the root mean square miss is 3.7 meV. The series overshoots the calculated edges by 9 meV at most.

### Valleys and band edges

A valley is a minimum of a band's distance from the gap. Minima with a barrier of under 15 meV between them count as one valley, which is placed at a point of symmetry if it holds one, and its depth is that of its lowest point. These lie within 0.3 eV of their edge. Copies are those that symmetry makes, less any that are joined in that way, and more copies or bands hold more carriers at the same energy. Each band here holds one electron to a cell, since the two spins are counted apart.

| Carriers | k | Depth (eV) | Copies | Bands |
| --- | --- | --- | --- | --- |
| holes | (0.117, 0.208, 0.361) | 0.000 | 2 | 1 |
| holes | (0.133, 0.208, 0.222) | 0.053 | 2 | 1 |
| holes | (0.133, 0.104, 0.222) | 0.121 | 2 | 1 |
| holes | (0.2, 0, 0.278) | 0.142 | 2 | 1 |
| holes | (0, 0, 0.5) | 0.195 | 1 | 1 |
| holes | (0, 0, 0) | 0.204 | 1 | 1 |
| holes | (−0.15, 0.021, −0.444) | 0.205 | 2 | 1 |
| holes | (0.067, −0.104, −0.333) | 0.264 | 2 | 1 |
| holes | (0.017, −0.167, −0.25) | 0.271 | 2 | 1 |
| electrons | (0.433, −0.229, 0.417) | 0.000 | 2 | 1 |
| electrons | (0, 0, 0) | 0.037 | 1 | 1 |
| electrons | (0.5, 0, 0) | 0.050 | 1 | 1 |
| electrons | (0, 0.5, 0.5) | 0.089 | 1 | 1 |
| electrons | (−0.15, 0.333, 0.028) | 0.132 | 2 | 1 |
| electrons | (−0.333, 0.479, 0.222) | 0.186 | 2 | 1 |
| electrons | (0.5, 0, 0) | 0.230 | 1 | 1 |

The highest valence band is 0.15 eV wide among the calculated points, and the lowest conduction band 0.06 eV.

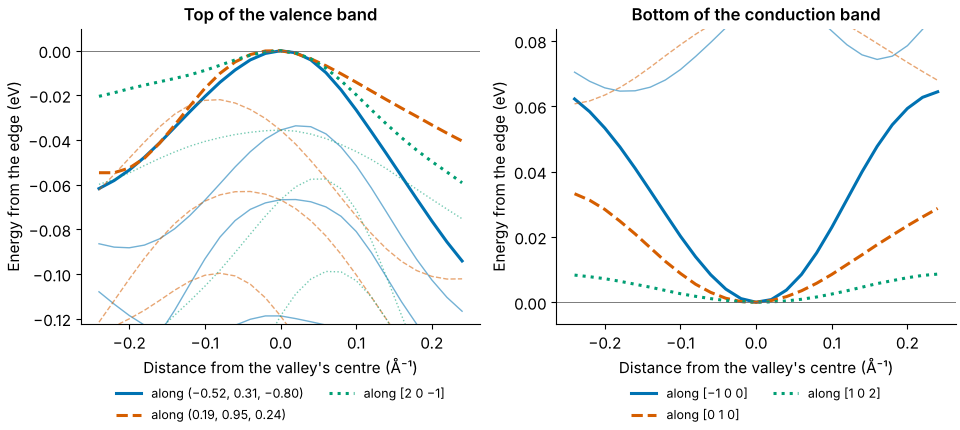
The interpolated bands of Li4Fe2SnBr14 (F1) near each edge, in r²SCAN+U, along the three principal axes of that side's conductivity. Thick lines are the band at the edge, and thin ones any of the next three that come into view. The two panels have their own scales.

The band at the holes' edge, in eV from that edge, through k = (0.117, 0.208, 0.361):

| Distance (Å⁻¹) | Along (−0.52, 0.31, −0.80) | Along (0.19, 0.95, 0.24) | Along [2 0 −1] |
| --- | --- | --- | --- |
| −0.24 | −0.0618 | −0.0547 | −0.0205 |
| −0.22 | −0.0582 | −0.0547 | −0.0189 |
| −0.20 | −0.0535 | −0.0526 | −0.0171 |
| −0.18 | −0.0478 | −0.0482 | −0.0155 |
| −0.16 | −0.0414 | −0.0415 | −0.0140 |
| −0.14 | −0.0344 | −0.0334 | −0.0125 |
| −0.12 | −0.0274 | −0.0249 | −0.0109 |
| −0.10 | −0.0206 | −0.0169 | −0.0089 |
| −0.08 | −0.0142 | −0.0102 | −0.0066 |
| −0.06 | −0.0087 | −0.0051 | −0.0042 |
| −0.04 | −0.0042 | −0.0018 | −0.0021 |
| −0.02 | −0.0013 | −0.0002 | −0.0006 |
| 0.00 | −0.0001 | −0.0001 | −0.0001 |
| 0.02 | −0.0010 | −0.0013 | −0.0011 |
| 0.04 | −0.0042 | −0.0037 | −0.0037 |
| 0.06 | −0.0099 | −0.0068 | −0.0079 |
| 0.08 | −0.0176 | −0.0104 | −0.0135 |
| 0.10 | −0.0266 | −0.0142 | −0.0198 |
| 0.12 | −0.0363 | −0.0181 | −0.0265 |
| 0.14 | −0.0462 | −0.0220 | −0.0329 |
| 0.16 | −0.0563 | −0.0258 | −0.0390 |
| 0.18 | −0.0664 | −0.0295 | −0.0446 |
| 0.20 | −0.0763 | −0.0333 | −0.0497 |
| 0.22 | −0.0857 | −0.0370 | −0.0544 |
| 0.24 | −0.0942 | −0.0405 | −0.0592 |

Its rise is its mean move away from the gap at ±0.04 Å⁻¹, and a parabola has m/mₑ = 3.81 eV Å² × k² over that rise. These masses are the fitted series' at this one point, and the next section's average over all the warm carriers. A rise that is smaller than the fit's miss of 3.7 meV gives only a rough one.

| Along | Rise (meV) | Mass (mₑ) |
| --- | --- | --- |
| (−0.52, 0.31, −0.80) | 4.10 | 1.5 |
| (0.19, 0.95, 0.24) | 2.65 | 2.3 |
| [2 0 −1] | 2.80 | 2.2 |

The band at the electrons' edge, in eV from that edge, through k = (0.433, −0.229, 0.417):

| Distance (Å⁻¹) | Along [−1 0 0] | Along [0 1 0] | Along [1 0 2] |
| --- | --- | --- | --- |
| −0.24 | 0.0622 | 0.0332 | 0.0083 |
| −0.22 | 0.0583 | 0.0312 | 0.0078 |
| −0.20 | 0.0533 | 0.0284 | 0.0072 |
| −0.18 | 0.0475 | 0.0248 | 0.0064 |
| −0.16 | 0.0410 | 0.0209 | 0.0055 |
| −0.14 | 0.0341 | 0.0167 | 0.0046 |
| −0.12 | 0.0271 | 0.0125 | 0.0036 |
| −0.10 | 0.0202 | 0.0088 | 0.0026 |
| −0.08 | 0.0139 | 0.0055 | 0.0018 |
| −0.06 | 0.0084 | 0.0030 | 0.0011 |
| −0.04 | 0.0040 | 0.0012 | 0.0005 |
| −0.02 | 0.0011 | 0.0002 | 0.0002 |
| 0.00 | 0.0000 | 0.0000 | 0.0000 |
| 0.02 | 0.0008 | 0.0005 | 0.0001 |
| 0.04 | 0.0037 | 0.0017 | 0.0004 |
| 0.06 | 0.0085 | 0.0035 | 0.0009 |
| 0.08 | 0.0151 | 0.0058 | 0.0016 |
| 0.10 | 0.0229 | 0.0085 | 0.0025 |
| 0.12 | 0.0314 | 0.0115 | 0.0035 |
| 0.14 | 0.0399 | 0.0145 | 0.0046 |
| 0.16 | 0.0477 | 0.0176 | 0.0057 |
| 0.18 | 0.0543 | 0.0205 | 0.0066 |
| 0.20 | 0.0593 | 0.0234 | 0.0075 |
| 0.22 | 0.0627 | 0.0261 | 0.0082 |
| 0.24 | 0.0644 | 0.0287 | 0.0086 |

Its rises and masses are found in the same way. A rise that is smaller than the fit's miss gives only a rough mass.

| Along | Rise (meV) | Mass (mₑ) |
| --- | --- | --- |
| [−1 0 0] | 3.85 | 1.6 |
| [0 1 0] | 1.45 | 4.2 |
| [1 0 2] | 0.45 | 14 |

### Effective masses

The mass that counts for conduction averages over every valley and band that the carriers occupy. With one time τ between collisions, σ = ne²τ/m, so the calculated σ/τ and n give the tensor 1/m without any knowledge of τ.

For holes at 300 K, BoltzTraP2 returned these densities and conductivities, with σ/τ in 10¹⁶ S/(m s):

| Fermi level into the band (eV) | Holes per cm³ | xx | xy | xz | yy | yz | zz |
| --- | --- | --- | --- | --- | --- | --- | --- |
| −0.270 | 1.04×10¹⁶ | 0.0067 | −0.0007 | 0.0027 | 0.0069 | −0.0012 | 0.0089 |
| −0.250 | 2.26×10¹⁶ | 0.0144 | −0.0016 | 0.0058 | 0.0149 | −0.0025 | 0.0193 |
| −0.230 | 4.89×10¹⁶ | 0.0313 | −0.0034 | 0.0125 | 0.0323 | −0.0054 | 0.0419 |
| −0.210 | 1.06×10¹⁷ | 0.0678 | −0.0073 | 0.0270 | 0.0701 | −0.0117 | 0.0909 |
| −0.190 | 2.30×10¹⁷ | 0.1470 | −0.0158 | 0.0586 | 0.1520 | −0.0254 | 0.1969 |
| −0.170 | 4.98×10¹⁷ | 0.3187 | −0.0343 | 0.1270 | 0.3294 | −0.0550 | 0.4267 |
| −0.150 | 1.08×10¹⁸ | 0.6904 | −0.0743 | 0.2752 | 0.7136 | −0.1192 | 0.9245 |
| −0.130 | 2.34×10¹⁸ | 1.4948 | −0.1607 | 0.5955 | 1.5445 | −0.2577 | 2.0011 |
| −0.110 | 5.06×10¹⁸ | 3.2319 | −0.3468 | 1.2866 | 3.3371 | −0.5558 | 4.3249 |
| −0.090 | 1.09×10¹⁹ | 6.9674 | −0.7447 | 2.7692 | 7.1833 | −1.1915 | 9.3150 |
| −0.070 | 2.34×10¹⁹ | 14.9275 | −1.5815 | 5.9122 | 15.3403 | −2.5222 | 19.9175 |
| −0.050 | 4.98×10¹⁹ | 31.5744 | −3.2834 | 12.4122 | 32.2309 | −5.2007 | 41.9522 |

Between those rows, the 1.0×10¹⁷ holes per cm³ of a net doping of 10¹⁷ have this σ/τ, in the same unit:

```
    0.063956    -0.006889     0.025502
   -0.006889     0.066119    -0.011053
    0.025502    -0.011053     0.085657
```

Dividing by ne²/mₑ = 0.2818, also in that unit, gives 1/m in 1/mₑ:

```
    0.22696    -0.02445     0.09050
   -0.02445     0.23464    -0.03922
    0.09050    -0.03922     0.30397
```

Its principal masses are 2.6 along (0.52, −0.31, 0.80), 4.5 along (0.19, 0.95, 0.24) and 6.0 along [2 0 −1]. The conductivity mass of grains side by side is their harmonic mean, 3.92 mₑ. The Fermi level lies 0.212 eV from the edge, inside the gap, where one parabolic band of free electrons would hold 7.02×10¹⁵ per cm³. The density-of-states mass is therefore (1.00×10¹⁷/7.02×10¹⁵)^(2/3) = 5.88 mₑ.

With four different tenths of the k-points left out of the fit, though never the two at the edges, the conductivity mass is 3.989, 4.012, 4.014 and 3.970. Its largest change, 0.095 mₑ, is taken as the error from the sampling.

For electrons at 300 K, BoltzTraP2 returned these densities and conductivities, with σ/τ in 10¹⁶ S/(m s):

| Fermi level into the band (eV) | Electrons per cm³ | xx | xy | xz | yy | yz | zz |
| --- | --- | --- | --- | --- | --- | --- | --- |
| −0.271 | 1.39×10¹⁶ | 0.0066 | 0.0003 | 0.0000 | 0.0014 | 0.0000 | 0.0002 |
| −0.251 | 3.01×10¹⁶ | 0.0144 | 0.0006 | −0.0001 | 0.0030 | 0.0000 | 0.0005 |
| −0.231 | 6.52×10¹⁶ | 0.0312 | 0.0014 | −0.0001 | 0.0065 | 0.0000 | 0.0010 |
| −0.211 | 1.41×10¹⁷ | 0.0676 | 0.0030 | −0.0003 | 0.0141 | 0.0001 | 0.0022 |
| −0.191 | 3.06×10¹⁷ | 0.1465 | 0.0065 | −0.0007 | 0.0305 | 0.0002 | 0.0049 |
| −0.171 | 6.64×10¹⁷ | 0.3173 | 0.0141 | −0.0015 | 0.0660 | 0.0005 | 0.0105 |
| −0.151 | 1.44×10¹⁸ | 0.6872 | 0.0306 | −0.0033 | 0.1430 | 0.0010 | 0.0228 |
| −0.131 | 3.12×10¹⁸ | 1.4868 | 0.0662 | −0.0071 | 0.3092 | 0.0021 | 0.0494 |
| −0.111 | 6.74×10¹⁸ | 3.2093 | 0.1430 | −0.0155 | 0.6667 | 0.0045 | 0.1065 |
| −0.091 | 1.45×10¹⁹ | 6.8940 | 0.3077 | −0.0335 | 1.4291 | 0.0096 | 0.2288 |
| −0.071 | 3.12×10¹⁹ | 14.6591 | 0.6567 | −0.0723 | 3.0251 | 0.0201 | 0.4864 |
| −0.051 | 6.64×10¹⁹ | 30.5239 | 1.3779 | −0.1555 | 6.2410 | 0.0403 | 1.0125 |

Between those rows, the 1.0×10¹⁷ electrons per cm³ of a net doping of 10¹⁷ have this σ/τ, in the same unit:

```
    0.047797     0.002127    -0.000229
    0.002127     0.009948     0.000068
   -0.000229     0.000068     0.001587
```

Dividing by ne²/mₑ = 0.2818, also in that unit, gives 1/m in 1/mₑ:

```
    0.16962     0.00755    -0.00081
    0.00755     0.03530     0.00024
   -0.00081     0.00024     0.00563
```

Its principal masses are 5.9 along [1 0 0], 29 along [0 1 0] and over 30 along [1 0 2]. The conductivity mass of grains side by side is their harmonic mean, 14.2 mₑ. The Fermi level lies 0.220 eV from the edge, inside the gap, where one parabolic band of free electrons would hold 5.10×10¹⁵ per cm³. The density-of-states mass is therefore (1.00×10¹⁷/5.10×10¹⁵)^(2/3) = 7.27 mₑ.

With four different tenths of the k-points left out of the fit, though never the two at the edges, the conductivity mass is 14.73, 14.44, 14.68 and 15.11. Its largest change, 0.86 mₑ, is taken as the error from the sampling.

Hotter carriers reach further from the edge, where a band is no longer a parabola and other valleys begin:

| Carriers | T (K) | Lightest | Middle | Heaviest | Conductivity mass | Density-of-states mass |
| --- | --- | --- | --- | --- | --- | --- |
| holes | 300 | 2.64 | 4.55 | 5.98 | 3.92 | 5.88 |
| holes | 600 | 5.10 | 7.28 | 8.54 | 6.66 | 6.56 |
| holes | 900 | 8.09 | 10.1 | 11.7 | 9.73 | 6.81 |
| electrons | 300 | 5.88 | 28.7 | over 30 | 14.2 | 7.27 |
| electrons | 600 | 12.7 | over 30 | over 30 | over 30 | 7.51 |
| electrons | 900 | 19.8 | over 30 | over 30 | over 30 | 7.10 |

### Polarons

A carrier in a polar crystal polarises the ions round it, and drags that cloud along. The coupling comes from the gap between the electronic permittivity ε∞ and the static one ε₀, which were calculated with the infrared response:

```
    4.338    -0.051     0.026
   -0.051     3.764     0.232
    0.026     0.232     3.993
```

```
   10.063    -0.158     0.061
   -0.158     5.623     2.077
    0.061     2.077     7.668
```

For long waves along x, y and z the longitudinal modes are the zeros of ε(ω), and each contributes a part of 1/ε∞ − 1/ε₀, here divided by three for the mean over the directions. The strongest are:

| Wave along | Energy (meV) | Frequency (THz) | Part of 1/ε∞ − 1/ε₀ |
| --- | --- | --- | --- |
| z | 38.0 | 9.20 | 0.0216 |
| x | 37.3 | 9.03 | 0.0181 |
| y | 38.3 | 9.27 | 0.0150 |
| x | 34.1 | 8.25 | 0.0111 |
| z | 29.3 | 7.07 | 0.0072 |
| y | 27.5 | 6.64 | 0.0069 |
| x | 35.4 | 8.55 | 0.0056 |
| x | 27.7 | 6.69 | 0.0036 |
| z | 34.1 | 8.23 | 0.0028 |
| y | 25.6 | 6.20 | 0.0025 |
| z | 30.1 | 7.29 | 0.0022 |
| x | 14.8 | 3.59 | 0.0022 |
| z | 35.8 | 8.67 | 0.0019 |
| y | 35.6 | 8.60 | 0.0010 |
| z | 15.2 | 3.67 | 0.0008 |
| y | 33.0 | 7.98 | 0.0008 |
| z | 26.0 | 6.29 | 0.0008 |
| z | 29.1 | 7.03 | 0.0007 |
| y | 15.1 | 3.66 | 0.0007 |
| y | 20.7 | 5.00 | 0.0007 |
| x | 32.7 | 7.91 | 0.0006 |
| z | 20.8 | 5.02 | 0.0006 |
| x | 23.5 | 5.69 | 0.0005 |

All of them add up to 0.1130. They are replaced by the one phonon that a slow carrier would absorb as often, which is 31.6 meV at 300 K.

For holes, with their conductivity mass at 300 K, Fröhlich's coupling is α = (1/ε∞ − 1/ε₀) √(m Ry/ħω) = 0.1130 × √(3.92 × 13.606/0.0316) = 4.65. Feynman's model ties the carrier by a spring to a second particle that stands for the cloud, and chooses its two frequencies v and w, in units of ω, to make the energy least. At 0 K they are 3.88 and 2.23, which binds the polaron by 158 meV. At 300 K the free energy is least for 8.21 and 4.28. The length √(ħ/mω) is 7.9 Å, so the radius is 7.9 × √(3v/(2(v² − w²))) = 3.9 Å. That is under 5 Å, no more than a few bonds, so the continuum fails: its binding isn't to be believed, and its mass and mobility aren't given. Such a carrier is likely to trap itself on one site and move by hopping.

For electrons, with their conductivity mass at 300 K, Fröhlich's coupling is α = (1/ε∞ − 1/ε₀) √(m Ry/ħω) = 0.1130 × √(14.2 × 13.606/0.0316) = 8.86. Feynman's model ties the carrier by a spring to a second particle that stands for the cloud, and chooses its two frequencies v and w, in units of ω, to make the energy least. At 0 K they are 9.51 and 1.30, which binds the polaron by 354 meV. At 300 K the free energy is least for 14.33 and 2.78. The length √(ħ/mω) is 4.1 Å, so the radius is 4.1 × √(3v/(2(v² − w²))) = 1.4 Å. That is under 5 Å, no more than a few bonds, so the continuum fails: its binding isn't to be believed, and its mass and mobility aren't given. Such a carrier is likely to trap itself on one site and move by hopping.

| Carriers | T (K) | Phonon (meV) | α | v | w | Radius (Å) |
| --- | --- | --- | --- | --- | --- | --- |
| holes | 300 | 31.6 | 4.65 | 8.21 | 4.28 | 3.9 |
| holes | 600 | 31.7 | 4.64 | 13.90 | 8.90 | 3.4 |
| holes | 900 | 31.7 | 4.64 | 19.62 | 13.77 | 3.0 |
| electrons | 300 | 31.6 | 8.86 | 14.33 | 2.78 | 1.4 |
| electrons | 600 | 31.7 | 8.84 | 19.43 | 6.74 | 1.2 |
| electrons | 900 | 31.7 | 8.84 | 25.13 | 11.26 | 1.1 |

The model takes one round, parabolic band, with its mass at 300 K in every row, and one phonon, and leaves out the short-range pull of the lattice, which can trap a carrier even where the radius is large.

### The undoped crystal, and its dopants

A band holds carriers as N = 2(m kT/2πħ²)^(3/2) levels at its edge would, with m the density-of-states mass above. Heat then excites nᵢ = √(N_c N_v) exp(−E_g/2kT) of each kind. The gap is 1.851 eV, as these bands have it, and is kept at its value for atoms at rest.

| T (K) | N_c (per cm³) | N_v (per cm³) | E_g/2kT | nᵢ (per cm³) | Fermi level above the valence top (eV) |
| --- | --- | --- | --- | --- | --- |
| 300 | 4.92×10²⁰ | 3.58×10²⁰ | 35.80 | 1.19×10⁵ | 0.921 |
| 600 | 1.46×10²¹ | 1.19×10²¹ | 17.90 | 2.23×10¹³ | 0.920 |
| 900 | 2.46×10²¹ | 2.32×10²¹ | 11.93 | 1.57×10¹⁶ | 0.923 |

A singly charged acceptor that kept the band's shape would hold one of its holes as a hydrogen atom does. With the mean static permittivity of 7.784, it is bound by 13.606 eV × 3.92/7.784² = 880 meV, at a radius of 0.529 Å × 7.784/3.92 = 1.1 Å. That is under 5 Å, too small for this picture, so the real level depends on the dopant and is likely to be deep.

A singly charged donor that kept the band's shape would hold one of its electrons as a hydrogen atom does. With the mean static permittivity of 7.784, it is bound by 13.606 eV × 14.2/7.784² = 3200 meV, at a radius of 0.529 Å × 7.784/14.2 = 0.29 Å. That is under 5 Å, too small for this picture, so the real level depends on the dopant and is likely to be deep.

### Limits

A mass's error bar is its largest change when a tenth of the k-points is left out of the fit. That covers the sampling alone, and not the functional or the model. Two of the electrons' bands meet within 0.1 eV of the edge. The series rounds such a crossing, which can move the mass by more than its error bar. Spin–orbit coupling is left out of S1, though heavy elements make up much of a band edge in the run that relaxed the cell, so that side's mass is uncertain. Any open shell's filling is the one in which the run settled, and wasn't compared with others. No Boltzmann mobility is given. Moments that heat has disordered would scatter the carriers and change their bands, which this calculation leaves out. Whether the crystal can be doped is a question for its defects.

## Thermoelectric transport in Li4Fe2SnBr14 (F1)

The bands are VASP's, in r²SCAN, with a Hubbard U where the polymorph has one.

The values are those of state S1, which stands for the polymorph. The bands, and any rates of scattering, are those of the calculation of the carriers.

### From the bands alone

The Seebeck coefficient S is the mean entropy that a carrier takes with it, over its charge. It depends on how the time between collisions changes with energy, and not on its size, so with few carriers, all of one kind, the bands nearly settle it. Rigid bands are filled to each doping. Two simple models show how much it hangs on the scattering: one time for all carriers, and a rate in proportion to the density of states, as sound waves give. σ/τ is the conductivity for each second of that one time. A mean S is tr(σS)/tr σ, in which each direction counts by its conductivity, so off-diagonal terms can put it outside the three entries shown. The second model's rate can turn the sign of S, which is that model's doing and no prediction. Where heat excites about as many carriers as the doping gives, electrons and holes cancel in S, which then hangs on the gap and on the ratio of their times.

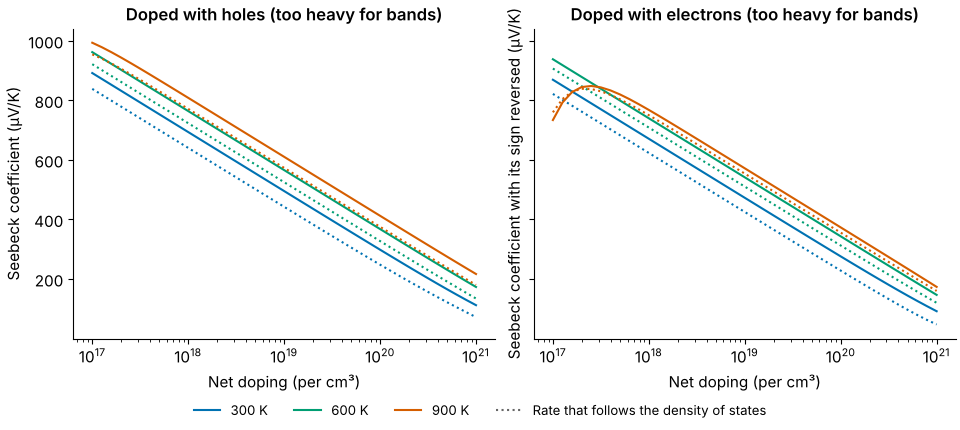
The Seebeck coefficient of Li4Fe2SnBr14 (F1) from its bands alone, for grains side by side. Solid lines give every carrier the same time between collisions, and dotted ones a rate of scattering in proportion to the density of states. Where the carriers are too heavy for bands, the values are only formal.

With holes, which are too heavy for band transport, so that these are formal values, BoltzTraP2's sums give the following, with S in μV/K:

| T (K) | Net doping per cm³ | Fermi level into the band (eV) | S xx | S yy | S zz | Mean S | Mean S in the second model | σ/τ (S/(m s)) |
| --- | --- | --- | --- | --- | --- | --- | --- | --- |
| 300 | 10¹⁷ | −0.212 | +915 | +888 | +889 | +892 | +839 | 7.19×10¹⁴ |
| 300 | 3×10¹⁷ | −0.183 | +820 | +793 | +795 | +798 | +744 | 2.16×10¹⁵ |
| 300 | 10¹⁸ | −0.152 | +717 | +690 | +691 | +694 | +641 | 7.19×10¹⁵ |
| 300 | 3×10¹⁸ | −0.124 | +622 | +595 | +597 | +599 | +546 | 2.16×10¹⁶ |
| 300 | 10¹⁹ | −0.092 | +518 | +492 | +493 | +496 | +443 | 7.17×10¹⁶ |
| 300 | 3×10¹⁹ | −0.063 | +424 | +397 | +398 | +401 | +349 | 2.14×10¹⁷ |
| 300 | 10²⁰ | −0.031 | +321 | +296 | +295 | +299 | +248 | 6.98×10¹⁷ |
| 300 | 3×10²⁰ | +0.001 | +228 | +206 | +201 | +207 | +161 | 1.97×10¹⁸ |
| 300 | 10²¹ | +0.045 | +128 | +118 | +102 | +112 | +72 | 5.45×10¹⁸ |
| 600 | 10¹⁷ | −0.485 | +973 | +971 | +953 | +962 | +922 | 4.23×10¹⁴ |
| 600 | 3×10¹⁷ | −0.428 | +879 | +876 | +858 | +868 | +827 | 1.27×10¹⁵ |
| 600 | 10¹⁸ | −0.366 | +775 | +773 | +755 | +764 | +724 | 4.23×10¹⁵ |
| 600 | 3×10¹⁸ | −0.309 | +681 | +678 | +660 | +670 | +629 | 1.27×10¹⁶ |
| 600 | 10¹⁹ | −0.247 | +577 | +575 | +556 | +566 | +525 | 4.23×10¹⁶ |
| 600 | 3×10¹⁹ | −0.190 | +482 | +480 | +462 | +471 | +431 | 1.26×10¹⁷ |
| 600 | 10²⁰ | −0.127 | +378 | +377 | +358 | +368 | +327 | 4.16×10¹⁷ |
| 600 | 3×10²⁰ | −0.067 | +284 | +284 | +264 | +274 | +234 | 1.21×10¹⁸ |
| 600 | 10²¹ | +0.004 | +180 | +185 | +162 | +173 | +134 | 3.58×10¹⁸ |
| 900 | 10¹⁷ | −0.778 | +983 | +1011 | +993 | +994 | +955 | 2.98×10¹⁴ |
| 900 | 3×10¹⁷ | −0.694 | +914 | +923 | +901 | +911 | +874 | 8.72×10¹⁴ |
| 900 | 10¹⁸ | −0.601 | +814 | +820 | +798 | +809 | +772 | 2.90×10¹⁵ |
| 900 | 3×10¹⁸ | −0.516 | +720 | +726 | +703 | +714 | +677 | 8.69×10¹⁵ |
| 900 | 10¹⁹ | −0.422 | +616 | +622 | +600 | +611 | +573 | 2.89×10¹⁶ |
| 900 | 3×10¹⁹ | −0.337 | +521 | +527 | +505 | +516 | +479 | 8.66×10¹⁶ |
| 900 | 10²⁰ | −0.243 | +418 | +424 | +401 | +412 | +375 | 2.86×10¹⁷ |
| 900 | 3×10²⁰ | −0.155 | +323 | +330 | +307 | +318 | +281 | 8.39×10¹⁷ |
| 900 | 10²¹ | −0.055 | +220 | +229 | +205 | +217 | +180 | 2.59×10¹⁸ |

With four different tenths of the k-points left out of the fit, the mean S at 300 K and 10¹⁹ holes per cm³ is +494.5, +495.9, +495.6 and +495.3.

With electrons, which are too heavy for band transport, so that these are formal values, BoltzTraP2's sums give the following, with S in μV/K:

| T (K) | Net doping per cm³ | Fermi level into the band (eV) | S xx | S yy | S zz | Mean S | Mean S in the second model | σ/τ (S/(m s)) |
| --- | --- | --- | --- | --- | --- | --- | --- | --- |
| 300 | 10¹⁷ | −0.220 | −872 | −853 | −885 | −870 | −822 | 1.98×10¹⁴ |
| 300 | 3×10¹⁷ | −0.191 | −777 | −759 | −790 | −775 | −727 | 5.93×10¹⁴ |
| 300 | 10¹⁸ | −0.160 | −674 | −655 | −687 | −671 | −624 | 1.98×10¹⁵ |
| 300 | 3×10¹⁸ | −0.132 | −579 | −560 | −592 | −577 | −529 | 5.92×10¹⁵ |
| 300 | 10¹⁹ | −0.101 | −475 | −457 | −489 | −473 | −425 | 1.97×10¹⁶ |
| 300 | 3×10¹⁹ | −0.072 | −381 | −363 | −395 | −379 | −331 | 5.82×10¹⁶ |
| 300 | 10²⁰ | −0.040 | −278 | −261 | −294 | −276 | −228 | 1.86×10¹⁷ |
| 300 | 3×10²⁰ | −0.009 | −186 | −172 | −207 | −185 | −137 | 4.94×10¹⁷ |
| 300 | 10²¹ | +0.032 | −91 | −88 | −123 | −92 | −47 | 1.16×10¹⁸ |
| 600 | 10¹⁷ | −0.496 | −938 | −938 | −961 | −938 | −907 | 9.07×10¹³ |
| 600 | 3×10¹⁷ | −0.439 | −843 | −843 | −866 | −844 | −813 | 2.72×10¹⁴ |
| 600 | 10¹⁸ | −0.377 | −739 | −740 | −763 | −740 | −709 | 9.06×10¹⁴ |
| 600 | 3×10¹⁸ | −0.320 | −645 | −645 | −668 | −645 | −614 | 2.72×10¹⁵ |
| 600 | 10¹⁹ | −0.258 | −541 | −541 | −564 | −542 | −511 | 9.04×10¹⁵ |
| 600 | 3×10¹⁹ | −0.201 | −446 | −447 | −470 | −447 | −416 | 2.70×10¹⁶ |
| 600 | 10²⁰ | −0.137 | −343 | −344 | −366 | −343 | −313 | 8.82×10¹⁶ |
| 600 | 3×10²⁰ | −0.078 | −248 | −251 | −272 | −249 | −219 | 2.51×10¹⁷ |
| 600 | 10²¹ | −0.007 | −145 | −152 | −171 | −147 | −120 | 7.04×10¹⁷ |
| 900 | 10¹⁷ | −0.782 | −862 | −542 | +220 | −734 | −760 | 6.69×10¹³ |
| 900 | 3×10¹⁷ | −0.699 | −860 | −825 | −642 | −846 | −833 | 1.79×10¹⁴ |
| 900 | 10¹⁸ | −0.606 | −767 | −774 | −770 | −768 | −751 | 5.87×10¹⁴ |
| 900 | 3×10¹⁸ | −0.520 | −673 | −684 | −697 | −676 | −658 | 1.76×10¹⁵ |
| 900 | 10¹⁹ | −0.427 | −570 | −580 | −594 | −572 | −554 | 5.86×10¹⁵ |
| 900 | 3×10¹⁹ | −0.342 | −475 | −486 | −500 | −477 | −459 | 1.75×10¹⁶ |
| 900 | 10²⁰ | −0.247 | −371 | −382 | −396 | −373 | −356 | 5.76×10¹⁶ |
| 900 | 3×10²⁰ | −0.160 | −276 | −288 | −301 | −278 | −262 | 1.67×10¹⁷ |
| 900 | 10²¹ | −0.057 | −171 | −185 | −197 | −174 | −160 | 4.94×10¹⁷ |

With four different tenths of the k-points left out of the fit, the mean S at 300 K and 10¹⁹ electrons per cm³ is −473.3, −472.0, −472.2 and −473.9.

### Limits

The error bar on a Seebeck coefficient from the bands alone is its largest change when a tenth of the k-points is left out of the fit. That covers the sampling alone, and not the functional or the model. Two of the electrons' bands meet within 0.1 eV of the edge. The series rounds such a crossing, which can move the mass by more than its error bar. Spin–orbit coupling is left out of S1, though heavy elements make up much of a band edge in the run that relaxed the cell, so that side's mass is uncertain. U − J is 2.2 eV on Fe d, as fixed by matching HSE06's moment in this compound. The moments were started parallel, as in the lowest of the calculated orders that fit this cell, and the cell ended with 10.0 μB. That state is kept at every temperature. That parts the two spins' edges by 5 meV for holes and 622 meV for electrons. Once heat disorders the moments both spins would count alike, which can double a band's effective density of states and add up to (k/e) ln 2 to the size of its Seebeck coefficient. Any open shell's filling is the one in which the run settled, and wasn't compared with others. No power factor is given. Moments that heat has disordered would scatter the carriers and change their bands, which this calculation leaves out. The holes are so heavy that they may hop, and the Seebeck coefficient of a band then doesn't apply. The electrons are so heavy that they may hop, and the Seebeck coefficient of a band then doesn't apply. The bands are taken as rigid, and as they are at 0 K. Whether the crystal can be doped so far, or survives these temperatures, isn't decided here.

## The gap against temperature of Li4Fe2SnBr14 in polymorph F1

Structure: S1 (P-1), 21 atoms; these results are for that ordering alone
Spins: parallel (Fe↑, Fe↑), held fully ordered at every temperature; U − J: Fe 2.2 eV, from the calculation of the Hubbard U

Atoms move even at 0 K, and that moves the band edges. The shift is found here by freezing the motion. In a supercell every phonon is given its root mean square amplitude at a temperature, with a random sign, and DFT gives the levels of that one arrangement. Each pattern of signs is calculated forward and reversed, which cancels every term that is odd in the displacements, and several patterns show how much is left of the cross terms between modes. The same signs serve at every temperature. Freezing the atoms is sound between levels that lie far more than a phonon's energy apart, and is rough for closer ones.

The levels are from VASP with r²SCAN+rVV10+U at a cutoff of 500 eV. The density is summed at the one wave vector (¼, ¼, ¼) of the supercell, which can split degenerate levels a little, and the wave vectors of the band edges, as they were found without a U from a start with parallel spins, are added with no weight. The weighted point alone sets the Fermi level, so the occupations that VASP prints at the others mean nothing, and the edges are found by counting bands. Only differences from the same supercell at rest are used. A single edge's shift is measured from the cell's mean electrostatic potential, and only the gap's is free of that reference.

### The supercells and their phonons

A displaced supercell samples only the phonons whose waves fit it, so it should be wide in every direction. Among the multiples of the cell of its size, the roundest was taken, and a smaller one to show how much the size matters.

| Supercell | Atoms | Rows, in the cell's vectors | Lengths (Å) | Volume (Å³) |
| --- | --- | --- | --- | --- |
| Main | 84 | 0 1 1; 0 1 −1; −2 1 0 | 13.73, 14.03, 14.95 | 2161 |
| Small | 42 | 1 −1 0; 1 1 0; 1 0 1 | 9.79, 9.79, 11.81 | 1081 |

The phonons come from PET-MAD, a potential learned from r²SCAN, which is the one meant here unless another is named, by displacements of 0.02 Å at DFT's lattice. Its atoms were first relaxed, and moved by at most 0.186 Å. The modes are then laid on DFT's own positions. The main supercell has 249 modes besides the translations, all real. Their frequencies in THz are:

```
0.85 0.85 0.95 0.95 1.00 1.09 1.09 1.09 1.11 1.14 1.23 1.24 1.24 1.24 1.30 1.30
1.35 1.35 1.35 1.39 1.45 1.47 1.56 1.56 1.59 1.59 1.59 1.61 1.65 1.68 1.68 1.74
1.82 1.83 1.83 1.89 1.93 1.96 1.96 1.97 2.05 2.09 2.09 2.09 2.15 2.22 2.24 2.24
2.25 2.28 2.28 2.29 2.32 2.33 2.37 2.37 2.38 2.47 2.47 2.48 2.54 2.55 2.55 2.57
2.60 2.60 2.62 2.65 2.66 2.67 2.74 2.82 2.82 2.83 2.87 2.87 2.90 3.03 3.03 3.04
3.05 3.06 3.06 3.08 3.09 3.09 3.11 3.17 3.17 3.21 3.24 3.24 3.26 3.26 3.31 3.31
3.31 3.34 3.37 3.38 3.41 3.41 3.42 3.42 3.43 3.44 3.51 3.51 3.51 3.56 3.63 3.63
3.63 3.68 3.75 3.76 3.77 3.77 3.83 3.83 3.92 3.97 3.97 3.97 4.07 4.07 4.07 4.08
4.09 4.13 4.14 4.14 4.15 4.15 4.16 4.17 4.17 4.19 4.21 4.21 4.25 4.30 4.30 4.32
4.35 4.39 4.39 4.39 4.40 4.47 4.51 4.51 4.55 4.87 4.87 4.88 4.90 4.92 4.92 4.92
5.00 5.06 5.16 5.16 5.17 5.32 5.34 5.34 5.35 5.54 5.63 5.63 5.63 5.64 5.68 5.70
5.70 5.72 5.76 5.76 5.82 5.87 5.87 5.88 5.95 5.95 6.06 6.06 6.10 6.16 6.19 6.29
6.29 6.36 6.38 6.41 6.42 6.44 6.44 6.48 6.48 6.48 6.57 6.57 6.65 6.65 6.66 6.74
6.80 6.91 6.91 6.91 6.91 6.91 6.92 7.19 7.23 7.26 7.33 7.33 7.52 7.53 7.57 7.66
7.66 7.68 7.74 7.78 7.80 7.80 7.88 7.93 7.93 7.99 8.09 8.12 8.12 8.12 8.24 8.24
8.26 8.39 8.41 8.41 8.44 8.64 8.77 8.77 9.03
```

A mode of angular frequency ω has the mean square amplitude σ² = (ħ/2ω) coth(ħω/2kT), in coordinates weighted by the square root of the mass. Summed over the modes, that gives each element's root mean square displacement along one axis, in pm:

| T (K) | Li | Fe | Br | Sn |
| --- | --- | --- | --- | --- |
| 0 | 10.9 | 4.3 | 4.9 | 3.9 |
| 75 | 11.9 | 5.3 | 6.6 | 5.5 |
| 150 | 14.0 | 6.7 | 8.8 | 7.4 |
| 300 | 18.4 | 9.1 | 12.2 | 10.3 |
| 600 | 25.5 | 12.7 | 17.3 | 14.5 |

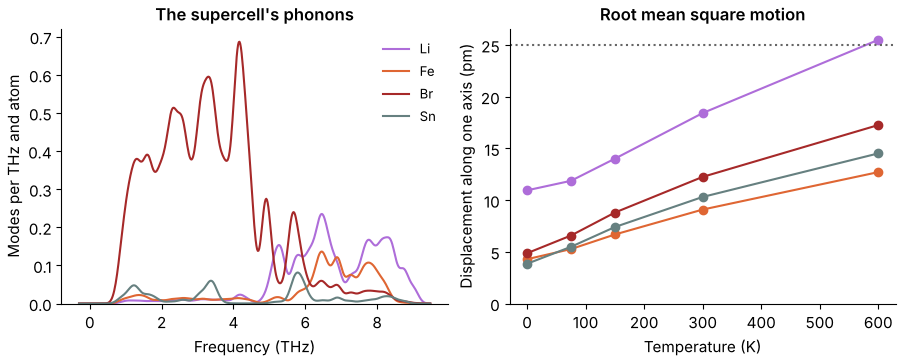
The phonons from which the supercell of 84 atoms is displaced, divided among the elements by their shares of each mode's kinetic energy (left), and each element's harmonic motion (right). Temperatures at which any element passes the dotted line aren't used.

Harmonic motion is taken as a guide only up to 25 pm, and the supercells are displaced as at 0, 150 and 300 K.

### The main supercell, of 84 atoms

At rest its 624 electrons fill 332 and 292 bands in the two spins. VASP's settings, its cycles and its levels round the gap were:

```
ENCUT = 500
EDIFF = 2.52e-05
NBANDS = 408
ISMEAR = 0
SIGMA = 0.02
ISPIN = 2
NUPDOWN = 40
LDAU = True
LDAUL = -1 2 -1 -1
LDAUU = 0.0 2.2 0.0 0.0
METAGGA = R2SCAN
LUSE_VDW = True
BPARAM = 11.95
CPARAM = 0.0093
ISYM = -1
```

```
       N       E                     dE             d eps       ncg     rms          rms(c)
DAV:   1     0.915011173065E+04    0.91501E+04   -0.22791E+05  8970   0.389E+03
DAV:   2     0.185153379977E+04   -0.72986E+04   -0.66708E+04  9300   0.123E+03
DAV:   3    -0.478561924070E+03   -0.23301E+04   -0.21295E+04  9705   0.505E+02
DAV:   4    -0.113547548479E+04   -0.65691E+03   -0.63045E+03  9780   0.390E+02
DAV:   5    -0.127980996627E+04   -0.14433E+03   -0.14231E+03 10035   0.238E+02
DAV:   6    -0.130457417600E+04   -0.24764E+02   -0.24561E+02 10005   0.812E+01    0.694E+01
DAV:   7    -0.110673600797E+04    0.19784E+03   -0.22332E+02  9405   0.137E+02    0.317E+01
DAV:   8    -0.110150882642E+04    0.52272E+01   -0.64676E+01 10065   0.744E+01    0.253E+01
DAV:   9    -0.110151054595E+04   -0.17195E-02   -0.14847E+01  9840   0.162E+01    0.220E+01
DAV:  10    -0.110192235891E+04   -0.41181E+00   -0.26228E+01  8235   0.674E+01    0.126E+01
DAV:  11    -0.110081887134E+04    0.11035E+01   -0.69620E+00  9435   0.432E+01    0.420E+00
DAV:  12    -0.110105460111E+04   -0.23573E+00   -0.24410E+00  9525   0.982E+00    0.478E+00
DAV:  13    -0.110096466567E+04    0.89935E-01   -0.27772E-01  9855   0.513E+00    0.293E+00
DAV:  14    -0.110093944533E+04    0.25220E-01   -0.11516E-01  9750   0.204E+00    0.124E+00
DAV:  15    -0.110094113087E+04   -0.16855E-02   -0.77814E-02  9825   0.310E+00    0.565E-01
DAV:  16    -0.110094355100E+04   -0.24201E-02   -0.18457E-02  9735   0.713E-01    0.455E-01
DAV:  17    -0.110094181783E+04    0.17332E-02   -0.38482E-03  9510   0.479E-01    0.181E-01
DAV:  18    -0.110094173973E+04    0.78106E-04   -0.26766E-03  9240   0.390E-01    0.793E-02
DAV:  19    -0.110094189885E+04   -0.15912E-03   -0.52923E-04  8670   0.167E-01    0.266E-02
DAV:  20    -0.110094185418E+04    0.44675E-04   -0.24986E-05  4470   0.784E-02    0.215E-02
DAV:  21    -0.110094184254E+04    0.11635E-04   -0.34644E-05  4590   0.807E-02
   1 F= -.11009418E+04 E0= -.11009418E+04  d E =-.450992-108  mag=    40.0000
```

```
 spin component 2
 k-point     3 :       0.0000    0.0000    0.0000
  band No.  band energies     occupation
    287      -0.0797      1.00000
    288      -0.0683      1.00000
    289      -0.0683      1.00000
    290      -0.0634      1.00000
    291      -0.0614      1.00000
    292       0.0516      1.00000
    293       1.9374      0.00000
    294       1.9400      0.00000
    295       1.9527      0.00000
    296       1.9693      0.00000
    297       1.9693      0.00000
    298       1.9769      0.00000
 spin component 2
 k-point     1 :       0.2500    0.2500    0.2500
  band No.  band energies     occupation
    287      -0.0808      1.00000
    288      -0.0642      1.00000
    289      -0.0609      1.00000
    290      -0.0557      1.00000
    291      -0.0500      1.00000
    292      -0.0425      1.00000
    293       1.9184      0.00000
    294       1.9484      0.00000
    295       1.9567      0.00000
    296       1.9656      0.00000
    297       1.9772      0.00000
    298       1.9798      0.00000
```
The first 11 valence levels, from the gap outwards: 0.0516 −0.0614 −0.0634 −0.0683 −0.0683 −0.0797 −0.1247 −0.1247 −0.1378 −0.1667 −0.1733
The first 23 conduction levels, from the gap outwards: 1.9184 1.9484 1.9567 1.9656 1.9772 1.9798 1.9847 1.9877 1.9946 2.0445 2.0459 2.0465 2.0686 2.0789 2.0803 2.0972 2.1141 2.1189 2.1292 2.1372 2.1525 2.1536 2.1587

In the supercell's zone the valence edge lies at Γ in spin 2, and the conduction edge at (0.25, 0.25, 0.25) in spin 2. The gap at rest is 1.9184 − 0.0516 = 1.8668 eV, the energy is −1100.9418 eV, and the root mean square force 0.037 eV/Å.

Vibrations mix levels that are closer than a phonon's energy, which here reaches 37 meV. So each edge is followed as the mean of a group of levels, cut off at the widest spacing that starts within 37 meV of the edge and ends beyond 35 meV. That is one level for the valence edge, at 0.0516 eV, and the mean of 2 levels within 0.030 eV for the conduction edge, at 1.9334 eV. Their separation at rest is 1.8818 eV, and its change is taken as the gap's shift.

#### Main supercell at 0 K

Pattern 1, forward: 21 cycles, energy −1099.7613 eV, root mean square force 0.223 eV/Å.

```
 spin component 2
 k-point     3 :       0.0000    0.0000    0.0000
  band No.  band energies     occupation
    287      -0.0457      1.00000
    288      -0.0163      1.00000
    289      -0.0009      1.00000
    290       0.0191      1.00000
    291       0.0256      1.00000
    292       0.1048      1.00000
    293       1.8626      0.00000
    294       1.8941      0.00000
    295       1.9256      0.00000
    296       1.9473      0.00000
    297       1.9572      0.00000
    298       1.9643      0.00000
 spin component 2
 k-point     1 :       0.2500    0.2500    0.2500
  band No.  band energies     occupation
    287      -0.0348      1.00000
    288      -0.0268      1.00000
    289      -0.0053      1.00000
    290       0.0134      1.00000
    291       0.0323      1.00000
    292       0.0440      1.00000
    293       1.8626      0.00000
    294       1.8939      0.00000
    295       1.9251      0.00000
    296       1.9466      0.00000
    297       1.9530      0.00000
    298       1.9655      0.00000
```
The first 11 valence levels, from the gap outwards: 0.1048 0.0256 0.0191 −0.0009 −0.0163 −0.0457 −0.0619 −0.0902 −0.1076 −0.1376 −0.1760
The first 23 conduction levels, from the gap outwards: 1.8626 1.8939 1.9251 1.9466 1.9530 1.9655 1.9750 1.9844 1.9936 2.0219 2.0278 2.0443 2.0575 2.0633 2.0832 2.0939 2.1032 2.1225 2.1285 2.1411 2.1559 2.1611 2.1888

Pattern 1, reversed: 21 cycles, energy −1099.7584 eV, root mean square force 0.232 eV/Å.

```
 spin component 2
 k-point     3 :       0.0000    0.0000    0.0000
  band No.  band energies     occupation
    287      -0.0664      1.00000
    288      -0.0504      1.00000
    289      -0.0463      1.00000
    290      -0.0117      1.00000
    291       0.0120      1.00000
    292       0.0726      1.00000
    293       1.9000      0.00000
    294       1.9179      0.00000
    295       1.9314      0.00000
    296       1.9458      0.00000
    297       1.9688      0.00000
    298       1.9698      0.00000
 spin component 2
 k-point     1 :       0.2500    0.2500    0.2500
  band No.  band energies     occupation
    287      -0.0725      1.00000
    288      -0.0597      1.00000
    289      -0.0450      1.00000
    290      -0.0196      1.00000
    291      -0.0071      1.00000
    292       0.0275      1.00000
    293       1.8930      0.00000
    294       1.9230      0.00000
    295       1.9323      0.00000
    296       1.9427      0.00000
    297       1.9660      0.00000
    298       1.9744      0.00000
```
The first 11 valence levels, from the gap outwards: 0.0726 0.0120 −0.0117 −0.0463 −0.0504 −0.0664 −0.1017 −0.1159 −0.1256 −0.1402 −0.1644
The first 23 conduction levels, from the gap outwards: 1.8930 1.9230 1.9323 1.9427 1.9660 1.9744 1.9825 1.9920 2.0046 2.0226 2.0450 2.0564 2.0671 2.0785 2.0908 2.0981 2.1037 2.1236 2.1251 2.1397 2.1582 2.1734 2.1938

Pattern 2, forward: 21 cycles, energy −1099.7736 eV, root mean square force 0.233 eV/Å.

```
 spin component 2
 k-point     3 :       0.0000    0.0000    0.0000
  band No.  band energies     occupation
    287      -0.0855      1.00000
    288      -0.0590      1.00000
    289      -0.0551      1.00000
    290      -0.0025      1.00000
    291       0.0079      1.00000
    292       0.0879      1.00000
    293       1.8696      0.00000
    294       1.8846      0.00000
    295       1.8984      0.00000
    296       1.9199      0.00000
    297       1.9347      0.00000
    298       1.9505      0.00000
 spin component 2
 k-point     1 :       0.2500    0.2500    0.2500
  band No.  band energies     occupation
    287      -0.0804      1.00000
    288      -0.0614      1.00000
    289      -0.0523      1.00000
    290      -0.0269      1.00000
    291      -0.0009      1.00000
    292       0.0340      1.00000
    293       1.8618      0.00000
    294       1.8881      0.00000
    295       1.8965      0.00000
    296       1.9178      0.00000
    297       1.9347      0.00000
    298       1.9497      0.00000
```
The first 11 valence levels, from the gap outwards: 0.0879 0.0079 −0.0025 −0.0551 −0.0590 −0.0855 −0.0993 −0.1118 −0.1265 −0.1608 −0.1755
The first 23 conduction levels, from the gap outwards: 1.8618 1.8881 1.8965 1.9178 1.9347 1.9497 1.9579 1.9752 1.9925 2.0081 2.0186 2.0359 2.0488 2.0593 2.0659 2.0844 2.0921 2.1107 2.1185 2.1341 2.1395 2.1664 2.1848

Pattern 2, reversed: 21 cycles, energy −1099.7943 eV, root mean square force 0.234 eV/Å.

```
 spin component 2
 k-point     3 :       0.0000    0.0000    0.0000
  band No.  band energies     occupation
    287      -0.0442      1.00000
    288      -0.0341      1.00000
    289      -0.0117      1.00000
    290       0.0063      1.00000
    291       0.0296      1.00000
    292       0.0955      1.00000
    293       1.8961      0.00000
    294       1.9066      0.00000
    295       1.9112      0.00000
    296       1.9265      0.00000
    297       1.9684      0.00000
    298       1.9822      0.00000
 spin component 2
 k-point     1 :       0.2500    0.2500    0.2500
  band No.  band energies     occupation
    287      -0.0427      1.00000
    288      -0.0267      1.00000
    289      -0.0102      1.00000
    290       0.0130      1.00000
    291       0.0292      1.00000
    292       0.0458      1.00000
    293       1.8876      0.00000
    294       1.9090      0.00000
    295       1.9175      0.00000
    296       1.9287      0.00000
    297       1.9528      0.00000
    298       1.9795      0.00000
```
The first 11 valence levels, from the gap outwards: 0.0955 0.0296 0.0063 −0.0117 −0.0341 −0.0442 −0.0708 −0.0919 −0.1178 −0.1312 −0.1548
The first 23 conduction levels, from the gap outwards: 1.8876 1.9090 1.9175 1.9287 1.9528 1.9795 1.9883 2.0006 2.0156 2.0237 2.0457 2.0568 2.0754 2.0871 2.1057 2.1141 2.1271 2.1408 2.1515 2.1649 2.1858 2.1997 2.2036

Pattern 3, forward: 21 cycles, energy −1099.7913 eV, root mean square force 0.228 eV/Å.

```
 spin component 2
 k-point     3 :       0.0000    0.0000    0.0000
  band No.  band energies     occupation
    287      -0.0386      1.00000
    288      -0.0171      1.00000
    289      -0.0007      1.00000
    290       0.0383      1.00000
    291       0.0585      1.00000
    292       0.1292      1.00000
    293       1.8475      0.00000
    294       1.8801      0.00000
    295       1.8901      0.00000
    296       1.9174      0.00000
    297       1.9417      0.00000
    298       1.9526      0.00000
 spin component 2
 k-point     1 :       0.2500    0.2500    0.2500
  band No.  band energies     occupation
    287      -0.0395      1.00000
    288      -0.0306      1.00000
    289       0.0047      1.00000
    290       0.0169      1.00000
    291       0.0621      1.00000
    292       0.0977      1.00000
    293       1.8448      0.00000
    294       1.8814      0.00000
    295       1.8863      0.00000
    296       1.9175      0.00000
    297       1.9351      0.00000
    298       1.9494      0.00000
```
The first 11 valence levels, from the gap outwards: 0.1292 0.0585 0.0383 −0.0007 −0.0171 −0.0386 −0.0507 −0.0901 −0.1066 −0.1192 −0.1731
The first 23 conduction levels, from the gap outwards: 1.8448 1.8814 1.8863 1.9175 1.9351 1.9494 1.9717 1.9911 2.0073 2.0142 2.0219 2.0336 2.0451 2.0697 2.0783 2.0943 2.1096 2.1158 2.1293 2.1497 2.1572 2.1748 2.1837

Pattern 3, reversed: 21 cycles, energy −1099.7935 eV, root mean square force 0.233 eV/Å.

```
 spin component 2
 k-point     3 :       0.0000    0.0000    0.0000
  band No.  band energies     occupation
    287      -0.0699      1.00000
    288      -0.0353      1.00000
    289      -0.0258      1.00000
    290      -0.0054      1.00000
    291       0.0581      1.00000
    292       0.1448      1.00000
    293       1.8974      0.00000
    294       1.9136      0.00000
    295       1.9227      0.00000
    296       1.9399      0.00000
    297       1.9604      0.00000
    298       1.9632      0.00000
 spin component 2
 k-point     1 :       0.2500    0.2500    0.2500
  band No.  band energies     occupation
    287      -0.0804      1.00000
    288      -0.0488      1.00000
    289      -0.0286      1.00000
    290      -0.0112      1.00000
    291       0.0058      1.00000
    292       0.1251      1.00000
    293       1.8909      0.00000
    294       1.9134      0.00000
    295       1.9258      0.00000
    296       1.9410      0.00000
    297       1.9491      0.00000
    298       1.9653      0.00000
```
The first 11 valence levels, from the gap outwards: 0.1448 0.0581 −0.0054 −0.0258 −0.0353 −0.0699 −0.1150 −0.1239 −0.1305 −0.1472 −0.1673
The first 23 conduction levels, from the gap outwards: 1.8909 1.9134 1.9258 1.9410 1.9491 1.9653 1.9796 1.9950 2.0096 2.0273 2.0314 2.0475 2.0646 2.0689 2.0801 2.0945 2.1080 2.1227 2.1395 2.1503 2.1779 2.1910 2.1995

| Pattern | Separation, forward (eV) | Reversed (eV) | Their mean (eV) | Less that at rest (meV) | Valence edge's shift (meV) | Conduction edge's shift (meV) |
| --- | --- | --- | --- | --- | --- | --- |
| 1 | 1.7734 | 1.8354 | 1.8044 | −77.4 | +37.1 | −40.3 |
| 2 | 1.7870 | 1.8028 | 1.7949 | −86.9 | +40.1 | −46.8 |
| 3 | 1.7339 | 1.7573 | 1.7456 | −136.2 | +85.4 | −50.8 |

The mean shift of the gap is −100.1 meV, with a standard error of 18.2 meV over the 3 patterns.

#### Main supercell at 150 K

Pattern 1, forward: 21 cycles, energy −1098.8059 eV, root mean square force 0.287 eV/Å.

```
 spin component 2
 k-point     3 :       0.0000    0.0000    0.0000
  band No.  band energies     occupation
    287      -0.0202      1.00000
    288       0.0038      1.00000
    289       0.0131      1.00000
    290       0.0416      1.00000
    291       0.0518      1.00000
    292       0.1378      1.00000
    293       1.8512      0.00000
    294       1.8919      0.00000
    295       1.9168      0.00000
    296       1.9425      0.00000
    297       1.9508      0.00000
    298       1.9623      0.00000
 spin component 2
 k-point     1 :       0.2500    0.2500    0.2500
  band No.  band energies     occupation
    287      -0.0130      1.00000
    288      -0.0040      1.00000
    289       0.0118      1.00000
    290       0.0363      1.00000
    291       0.0516      1.00000
    292       0.0886      1.00000
    293       1.8531      0.00000
    294       1.8913      0.00000
    295       1.9225      0.00000
    296       1.9408      0.00000
    297       1.9493      0.00000
    298       1.9612      0.00000
```
The first 11 valence levels, from the gap outwards: 0.1378 0.0518 0.0416 0.0131 0.0038 −0.0202 −0.0298 −0.0742 −0.0902 −0.1224 −0.1677
The first 23 conduction levels, from the gap outwards: 1.8531 1.8913 1.9225 1.9408 1.9493 1.9612 1.9716 1.9820 1.9955 2.0157 2.0254 2.0392 2.0564 2.0631 2.0800 2.0937 2.1048 2.1257 2.1337 2.1407 2.1542 2.1579 2.1783

Pattern 1, reversed: 19 cycles, energy −1098.8673 eV, root mean square force 0.284 eV/Å.

```
 spin component 2
 k-point     3 :       0.0000    0.0000    0.0000
  band No.  band energies     occupation
    287      -0.0278      1.00000
    288      -0.0219      1.00000
    289      -0.0182      1.00000
    290       0.0356      1.00000
    291       0.0414      1.00000
    292       0.1035      1.00000
    293       1.8863      0.00000
    294       1.9081      0.00000
    295       1.9262      0.00000
    296       1.9391      0.00000
    297       1.9672      0.00000
    298       1.9690      0.00000
 spin component 2
 k-point     1 :       0.2500    0.2500    0.2500
  band No.  band energies     occupation
    287      -0.0467      1.00000
    288      -0.0340      1.00000
    289      -0.0009      1.00000
    290       0.0131      1.00000
    291       0.0309      1.00000
    292       0.0684      1.00000
    293       1.8810      0.00000
    294       1.9137      0.00000
    295       1.9263      0.00000
    296       1.9362      0.00000
    297       1.9612      0.00000
    298       1.9678      0.00000
```
The first 11 valence levels, from the gap outwards: 0.1035 0.0414 0.0356 −0.0182 −0.0219 −0.0278 −0.0739 −0.0993 −0.1110 −0.1189 −0.1312
The first 23 conduction levels, from the gap outwards: 1.8810 1.9137 1.9263 1.9362 1.9612 1.9678 1.9815 1.9924 2.0044 2.0158 2.0390 2.0552 2.0670 2.0795 2.0900 2.0948 2.1026 2.1217 2.1289 2.1399 2.1631 2.1751 2.1850

Pattern 2, forward: 21 cycles, energy −1098.9163 eV, root mean square force 0.283 eV/Å.

```
 spin component 2
 k-point     3 :       0.0000    0.0000    0.0000
  band No.  band energies     occupation
    287      -0.0582      1.00000
    288      -0.0412      1.00000
    289      -0.0264      1.00000
    290       0.0240      1.00000
    291       0.0443      1.00000
    292       0.1133      1.00000
    293       1.8502      0.00000
    294       1.8646      0.00000
    295       1.8846      0.00000
    296       1.9080      0.00000
    297       1.9216      0.00000
    298       1.9398      0.00000
 spin component 2
 k-point     1 :       0.2500    0.2500    0.2500
  band No.  band energies     occupation
    287      -0.0637      1.00000
    288      -0.0374      1.00000
    289      -0.0222      1.00000
    290      -0.0030      1.00000
    291       0.0238      1.00000
    292       0.0701      1.00000
    293       1.8454      0.00000
    294       1.8678      0.00000
    295       1.8803      0.00000
    296       1.9069      0.00000
    297       1.9211      0.00000
    298       1.9389      0.00000
```
The first 11 valence levels, from the gap outwards: 0.1133 0.0443 0.0240 −0.0264 −0.0412 −0.0582 −0.0859 −0.0948 −0.1114 −0.1468 −0.1532
The first 23 conduction levels, from the gap outwards: 1.8454 1.8678 1.8803 1.9069 1.9211 1.9389 1.9442 1.9611 1.9793 1.9980 2.0126 2.0255 2.0439 2.0573 2.0618 2.0751 2.0891 2.1096 2.1155 2.1403 2.1454 2.1703 2.1784

Pattern 2, reversed: 21 cycles, energy −1098.8734 eV, root mean square force 0.290 eV/Å.

```
 spin component 2
 k-point     3 :       0.0000    0.0000    0.0000
  band No.  band energies     occupation
    287      -0.0250      1.00000
    288      -0.0077      1.00000
    289       0.0192      1.00000
    290       0.0325      1.00000
    291       0.0598      1.00000
    292       0.1157      1.00000
    293       1.8823      0.00000
    294       1.8961      0.00000
    295       1.9070      0.00000
    296       1.9115      0.00000
    297       1.9554      0.00000
    298       1.9757      0.00000
 spin component 2
 k-point     1 :       0.2500    0.2500    0.2500
  band No.  band energies     occupation
    287      -0.0167      1.00000
    288      -0.0070      1.00000
    289       0.0104      1.00000
    290       0.0361      1.00000
    291       0.0494      1.00000
    292       0.0864      1.00000
    293       1.8771      0.00000
    294       1.8966      0.00000
    295       1.9088      0.00000
    296       1.9169      0.00000
    297       1.9416      0.00000
    298       1.9711      0.00000
```
The first 11 valence levels, from the gap outwards: 0.1157 0.0598 0.0325 0.0192 −0.0077 −0.0250 −0.0631 −0.0730 −0.1016 −0.1156 −0.1375
The first 23 conduction levels, from the gap outwards: 1.8771 1.8966 1.9088 1.9169 1.9416 1.9711 1.9829 1.9990 2.0127 2.0209 2.0439 2.0597 2.0787 2.0929 2.1088 2.1192 2.1295 2.1537 2.1625 2.1769 2.1870 2.2088 2.2168

Pattern 3, forward: 19 cycles, energy −1098.8770 eV, root mean square force 0.288 eV/Å.

```
 spin component 2
 k-point     3 :       0.0000    0.0000    0.0000
  band No.  band energies     occupation
    287      -0.0178      1.00000
    288       0.0164      1.00000
    289       0.0320      1.00000
    290       0.0683      1.00000
    291       0.0942      1.00000
    292       0.1525      1.00000
    293       1.8344      0.00000
    294       1.8708      0.00000
    295       1.8811      0.00000
    296       1.9107      0.00000
    297       1.9299      0.00000
    298       1.9441      0.00000
 spin component 2
 k-point     1 :       0.2500    0.2500    0.2500
  band No.  band energies     occupation
    287      -0.0201      1.00000
    288      -0.0093      1.00000
    289       0.0366      1.00000
    290       0.0455      1.00000
    291       0.1031      1.00000
    292       0.1221      1.00000
    293       1.8318      0.00000
    294       1.8722      0.00000
    295       1.8769      0.00000
    296       1.9111      0.00000
    297       1.9261      0.00000
    298       1.9413      0.00000
```
The first 11 valence levels, from the gap outwards: 0.1525 0.0942 0.0683 0.0320 0.0164 −0.0178 −0.0264 −0.0633 −0.0920 −0.0998 −0.1481
The first 23 conduction levels, from the gap outwards: 1.8318 1.8722 1.8769 1.9111 1.9261 1.9413 1.9648 1.9879 2.0025 2.0083 2.0231 2.0295 2.0486 2.0676 2.0786 2.0912 2.1117 2.1198 2.1381 2.1502 2.1580 2.1754 2.1839

Pattern 3, reversed: 21 cycles, energy −1098.9346 eV, root mean square force 0.277 eV/Å.

```
 spin component 2
 k-point     3 :       0.0000    0.0000    0.0000
  band No.  band energies     occupation
    287      -0.0509      1.00000
    288      -0.0037      1.00000
    289       0.0157      1.00000
    290       0.0408      1.00000
    291       0.0916      1.00000
    292       0.1863      1.00000
    293       1.8844      0.00000
    294       1.9065      0.00000
    295       1.9134      0.00000
    296       1.9404      0.00000
    297       1.9549      0.00000
    298       1.9589      0.00000
 spin component 2
 k-point     1 :       0.2500    0.2500    0.2500
  band No.  band energies     occupation
    287      -0.0511      1.00000
    288      -0.0210      1.00000
    289       0.0152      1.00000
    290       0.0237      1.00000
    291       0.0488      1.00000
    292       0.1710      1.00000
    293       1.8802      0.00000
    294       1.9029      0.00000
    295       1.9196      0.00000
    296       1.9369      0.00000
    297       1.9490      0.00000
    298       1.9606      0.00000
```
The first 11 valence levels, from the gap outwards: 0.1863 0.0916 0.0408 0.0157 −0.0037 −0.0509 −0.0823 −0.1038 −0.1152 −0.1329 −0.1439
The first 23 conduction levels, from the gap outwards: 1.8802 1.9029 1.9196 1.9369 1.9490 1.9606 1.9758 1.9943 2.0078 2.0223 2.0292 2.0432 2.0625 2.0681 2.0752 2.0896 2.1068 2.1242 2.1389 2.1552 2.1790 2.1907 2.2007

| Pattern | Separation, forward (eV) | Reversed (eV) | Their mean (eV) | Less that at rest (meV) | Valence edge's shift (meV) | Conduction edge's shift (meV) |
| --- | --- | --- | --- | --- | --- | --- |
| 1 | 1.7344 | 1.7938 | 1.7641 | −117.7 | +69.0 | −48.6 |
| 2 | 1.7433 | 1.7712 | 1.7572 | −124.6 | +62.9 | −61.7 |
| 3 | 1.6995 | 1.7053 | 1.7024 | −179.4 | +117.8 | −61.6 |

The mean shift of the gap is −140.6 meV, with a standard error of 19.5 meV over the 3 patterns.

#### Main supercell at 300 K

Pattern 1, forward: 21 cycles, energy −1097.0295 eV, root mean square force 0.404 eV/Å.

```
 spin component 2
 k-point     3 :       0.0000    0.0000    0.0000
  band No.  band energies     occupation
    287       0.0287      1.00000
    288       0.0473      1.00000
    289       0.0530      1.00000
    290       0.0800      1.00000
    291       0.1028      1.00000
    292       0.2009      1.00000
    293       1.8177      0.00000
    294       1.8715      0.00000
    295       1.8954      0.00000
    296       1.9300      0.00000
    297       1.9319      0.00000
    298       1.9563      0.00000
 spin component 2
 k-point     1 :       0.2500    0.2500    0.2500
  band No.  band energies     occupation
    287       0.0245      1.00000
    288       0.0354      1.00000
    289       0.0567      1.00000
    290       0.0806      1.00000
    291       0.0997      1.00000
    292       0.1622      1.00000
    293       1.8229      0.00000
    294       1.8746      0.00000
    295       1.9067      0.00000
    296       1.9230      0.00000
    297       1.9356      0.00000
    298       1.9552      0.00000
```
The first 11 valence levels, from the gap outwards: 0.2009 0.1028 0.0800 0.0530 0.0473 0.0287 0.0178 −0.0422 −0.0578 −0.0943 −0.1256
The first 23 conduction levels, from the gap outwards: 1.8229 1.8746 1.9067 1.9230 1.9356 1.9552 1.9608 1.9740 1.9924 2.0041 2.0195 2.0327 2.0451 2.0622 2.0672 2.0844 2.1084 2.1214 2.1338 2.1434 2.1519 2.1603 2.1727

Pattern 1, reversed: 21 cycles, energy −1097.2288 eV, root mean square force 0.382 eV/Å.

```
 spin component 2
 k-point     3 :       0.0000    0.0000    0.0000
  band No.  band energies     occupation
    287       0.0176      1.00000
    288       0.0370      1.00000
    289       0.0496      1.00000
    290       0.1010      1.00000
    291       0.1150      1.00000
    292       0.1596      1.00000
    293       1.8651      0.00000
    294       1.8941      0.00000
    295       1.9170      0.00000
    296       1.9276      0.00000
    297       1.9632      0.00000
    298       1.9663      0.00000
 spin component 2
 k-point     1 :       0.2500    0.2500    0.2500
  band No.  band energies     occupation
    287       0.0013      1.00000
    288       0.0115      1.00000
    289       0.0629      1.00000
    290       0.0872      1.00000
    291       0.1024      1.00000
    292       0.1420      1.00000
    293       1.8617      0.00000
    294       1.9006      0.00000
    295       1.9144      0.00000
    296       1.9266      0.00000
    297       1.9496      0.00000
    298       1.9629      0.00000
```
The first 11 valence levels, from the gap outwards: 0.1596 0.1150 0.1010 0.0496 0.0370 0.0176 −0.0100 −0.0560 −0.0713 −0.0814 −0.0915
The first 23 conduction levels, from the gap outwards: 1.8617 1.9006 1.9144 1.9266 1.9496 1.9629 1.9808 1.9924 2.0032 2.0121 2.0328 2.0560 2.0696 2.0829 2.0892 2.0971 2.1057 2.1227 2.1352 2.1438 2.1586 2.1742 2.1924

Pattern 2, forward: 21 cycles, energy −1097.3319 eV, root mean square force 0.378 eV/Å.

```
 spin component 2
 k-point     3 :       0.0000    0.0000    0.0000
  band No.  band energies     occupation
    287      -0.0178      1.00000
    288      -0.0071      1.00000
    289       0.0220      1.00000
    290       0.0760      1.00000
    291       0.1133      1.00000
    292       0.1620      1.00000
    293       1.8174      0.00000
    294       1.8351      0.00000
    295       1.8586      0.00000
    296       1.8842      0.00000
    297       1.9005      0.00000
    298       1.9181      0.00000
 spin component 2
 k-point     1 :       0.2500    0.2500    0.2500
  band No.  band energies     occupation
    287      -0.0308      1.00000
    288       0.0072      1.00000
    289       0.0321      1.00000
    290       0.0470      1.00000
    291       0.0731      1.00000
    292       0.1330      1.00000
    293       1.8171      0.00000
    294       1.8367      0.00000
    295       1.8525      0.00000
    296       1.8847      0.00000
    297       1.8993      0.00000
    298       1.9133      0.00000
```
The first 11 valence levels, from the gap outwards: 0.1620 0.1133 0.0760 0.0220 −0.0071 −0.0178 −0.0535 −0.0587 −0.0802 −0.1218 −0.1242
The first 23 conduction levels, from the gap outwards: 1.8171 1.8367 1.8525 1.8847 1.8993 1.9133 1.9222 1.9373 1.9558 1.9761 1.9992 2.0120 2.0363 2.0418 2.0547 2.0657 2.0789 2.1089 2.1172 2.1405 2.1560 2.1674 2.1757

Pattern 2, reversed: 21 cycles, energy −1097.1568 eV, root mean square force 0.398 eV/Å.

```
 spin component 2
 k-point     3 :       0.0000    0.0000    0.0000
  band No.  band energies     occupation
    287       0.0144      1.00000
    288       0.0354      1.00000
    289       0.0612      1.00000
    290       0.0843      1.00000
    291       0.1141      1.00000
    292       0.1527      1.00000
    293       1.8593      0.00000
    294       1.8758      0.00000
    295       1.8808      0.00000
    296       1.8990      0.00000
    297       1.9309      0.00000
    298       1.9545      0.00000
 spin component 2
 k-point     1 :       0.2500    0.2500    0.2500
  band No.  band energies     occupation
    287       0.0196      1.00000
    288       0.0347      1.00000
    289       0.0511      1.00000
    290       0.0788      1.00000
    291       0.0935      1.00000
    292       0.1472      1.00000
    293       1.8573      0.00000
    294       1.8736      0.00000
    295       1.8831      0.00000
    296       1.9003      0.00000
    297       1.9227      0.00000
    298       1.9493      0.00000
```
The first 11 valence levels, from the gap outwards: 0.1527 0.1141 0.0843 0.0612 0.0354 0.0144 −0.0293 −0.0399 −0.0601 −0.0870 −0.1005
The first 23 conduction levels, from the gap outwards: 1.8573 1.8736 1.8831 1.9003 1.9227 1.9493 1.9729 1.9803 2.0126 2.0166 2.0391 2.0605 2.0778 2.0933 2.1099 2.1261 2.1351 2.1680 2.1790 2.1914 2.2039 2.2239 2.2309

Pattern 3, forward: 21 cycles, energy −1097.1569 eV, root mean square force 0.403 eV/Å.

```
 spin component 2
 k-point     3 :       0.0000    0.0000    0.0000
  band No.  band energies     occupation
    287       0.0296      1.00000
    288       0.0688      1.00000
    289       0.0937      1.00000
    290       0.1257      1.00000
    291       0.1612      1.00000
    292       0.2074      1.00000
    293       1.8020      0.00000
    294       1.8439      0.00000
    295       1.8568      0.00000
    296       1.8846      0.00000
    297       1.9020      0.00000
    298       1.9196      0.00000
 spin component 2
 k-point     1 :       0.2500    0.2500    0.2500
  band No.  band energies     occupation
    287       0.0186      1.00000
    288       0.0384      1.00000
    289       0.0822      1.00000
    290       0.1000      1.00000
    291       0.1722      1.00000
    292       0.1868      1.00000
    293       1.8000      0.00000
    294       1.8428      0.00000
    295       1.8537      0.00000
    296       1.8837      0.00000
    297       1.9021      0.00000
    298       1.9178      0.00000
```
The first 11 valence levels, from the gap outwards: 0.2074 0.1612 0.1257 0.0937 0.0688 0.0296 0.0039 −0.0123 −0.0546 −0.0733 −0.0865
The first 23 conduction levels, from the gap outwards: 1.8000 1.8428 1.8537 1.8837 1.9021 1.9178 1.9493 1.9744 1.9934 2.0001 2.0168 2.0250 2.0520 2.0628 2.0758 2.0883 2.1160 2.1290 2.1485 2.1542 2.1576 2.1792 2.1869

Pattern 3, reversed: 21 cycles, energy −1097.3478 eV, root mean square force 0.368 eV/Å.

```
 spin component 2
 k-point     3 :       0.0000    0.0000    0.0000
  band No.  band energies     occupation
    287       0.0007      1.00000
    288       0.0494      1.00000
    289       0.0812      1.00000
    290       0.1045      1.00000
    291       0.1678      1.00000
    292       0.2763      1.00000
    293       1.8630      0.00000
    294       1.8936      0.00000
    295       1.8980      0.00000
    296       1.9341      0.00000
    297       1.9425      0.00000
    298       1.9557      0.00000
 spin component 2
 k-point     1 :       0.2500    0.2500    0.2500
  band No.  band energies     occupation
    287      -0.0025      1.00000
    288       0.0303      1.00000
    289       0.0730      1.00000
    290       0.0884      1.00000
    291       0.1434      1.00000
    292       0.2637      1.00000
    293       1.8611      0.00000
    294       1.8874      0.00000
    295       1.9061      0.00000
    296       1.9290      0.00000
    297       1.9428      0.00000
    298       1.9533      0.00000
```
The first 11 valence levels, from the gap outwards: 0.2763 0.1678 0.1045 0.0812 0.0494 0.0007 −0.0321 −0.0509 −0.0757 −0.0923 −0.1107
The first 23 conduction levels, from the gap outwards: 1.8611 1.8874 1.9061 1.9290 1.9428 1.9533 1.9668 1.9902 2.0019 2.0168 2.0236 2.0348 2.0561 2.0643 2.0727 2.0831 2.1017 2.1214 2.1343 2.1621 2.1737 2.1921 2.1969

| Pattern | Separation, forward (eV) | Reversed (eV) | Their mean (eV) | Less that at rest (meV) | Valence edge's shift (meV) | Conduction edge's shift (meV) |
| --- | --- | --- | --- | --- | --- | --- |
| 1 | 1.6478 | 1.7215 | 1.6847 | −197.1 | +128.6 | −68.5 |
| 2 | 1.6649 | 1.7127 | 1.6888 | −193.0 | +105.7 | −87.2 |
| 3 | 1.6140 | 1.5979 | 1.6060 | −275.8 | +190.2 | −85.6 |

The mean shift of the gap is −222.0 meV, with a standard error of 27.0 meV over the 3 patterns.

### The small supercell, of 42 atoms

At rest its 312 electrons fill 166 and 146 bands in the two spins. VASP's settings, its cycles and its levels round the gap were:

```
ENCUT = 500
EDIFF = 1.26e-05
NBANDS = 204
ISMEAR = 0
SIGMA = 0.02
ISPIN = 2
NUPDOWN = 20
LDAU = True
LDAUL = -1 2 -1 -1
LDAUU = 0.0 2.2 0.0 0.0
METAGGA = R2SCAN
LUSE_VDW = True
BPARAM = 11.95
CPARAM = 0.0093
ISYM = -1
```

```
       N       E                     dE             d eps       ncg     rms          rms(c)
DAV:   1     0.328079044455E+04    0.32808E+04   -0.13462E+05  5040   0.385E+03
DAV:   2     0.111800248440E+03   -0.31690E+04   -0.29731E+04  4980   0.120E+03
DAV:   3    -0.541059868110E+03   -0.65286E+03   -0.62778E+03  4995   0.345E+02
DAV:   4    -0.641484782871E+03   -0.10042E+03   -0.98873E+02  5040   0.170E+02
DAV:   5    -0.652901766180E+03   -0.11417E+02   -0.11274E+02  4965   0.652E+01
DAV:   6    -0.654389343810E+03   -0.14876E+01   -0.14688E+01  5025   0.266E+01    0.492E+01
DAV:   7    -0.553849225979E+03    0.10054E+03   -0.10603E+02  4455   0.136E+02    0.223E+01
DAV:   8    -0.550972428970E+03    0.28768E+01   -0.24382E+01  5040   0.689E+01    0.182E+01
DAV:   9    -0.550819043740E+03    0.15339E+00   -0.55373E+00  4740   0.119E+01    0.158E+01
DAV:  10    -0.551085589298E+03   -0.26655E+00   -0.12926E+01  4170   0.646E+01    0.895E+00
DAV:  11    -0.550394449180E+03    0.69114E+00   -0.24712E+00  4770   0.355E+01    0.308E+00
DAV:  12    -0.550509739391E+03   -0.11529E+00   -0.15099E+00  4590   0.175E+01    0.339E+00
DAV:  13    -0.550444170276E+03    0.65569E-01   -0.20046E-01  4860   0.714E+00    0.166E+00
DAV:  14    -0.550453303817E+03   -0.91335E-02   -0.46282E-02  4860   0.244E+00    0.105E+00
DAV:  15    -0.550447876597E+03    0.54272E-02   -0.57574E-02  4350   0.524E+00    0.600E-01
DAV:  16    -0.550449179717E+03   -0.13031E-02   -0.17803E-02  4725   0.110E+00    0.358E-01
DAV:  17    -0.550447808988E+03    0.13707E-02   -0.34622E-03  4920   0.953E-01    0.870E-02
DAV:  18    -0.550447883492E+03   -0.74504E-04   -0.95421E-04  4605   0.142E-01    0.671E-02
DAV:  19    -0.550447974786E+03   -0.91294E-04   -0.90942E-05  3390   0.105E-01    0.318E-02
DAV:  20    -0.550447977751E+03   -0.29649E-05   -0.12612E-04  3330   0.107E-01    0.119E-02
DAV:  21    -0.550447969078E+03    0.86734E-05   -0.40339E-05  2415   0.468E-02
   1 F= -.55044797E+03 E0= -.55044797E+03  d E =-.811003E-25  mag=    20.0000
```

```
 spin component 2
 k-point     3 :       0.0000    0.0000    0.0000
  band No.  band energies     occupation
    141      -0.1742      1.00000
    142      -0.1700      1.00000
    143      -0.1481      1.00000
    144      -0.0771      1.00000
    145      -0.0624      1.00000
    146       0.0531      1.00000
    147       1.9447      0.00000
    148       1.9454      0.00000
    149       1.9654      0.00000
    150       1.9901      0.00000
    151       2.0526      0.00000
    152       2.0783      0.00000
```
The first 14 conduction levels, from the gap outwards: 1.9447 1.9454 1.9654 1.9901 2.0526 2.0783 2.0880 2.0891 2.1169 2.1527 2.1672 2.1762 2.2377 2.2404

In the supercell's zone the valence edge lies at Γ in spin 2, and the conduction edge at Γ in spin 2. The gap at rest is 1.9447 − 0.0531 = 1.8916 eV, the energy is −550.4480 eV, and the root mean square force 0.042 eV/Å.

Vibrations mix levels that are closer than a phonon's energy, which here reaches 36 meV. So each edge is followed as the mean of a group of levels, cut off at the widest spacing that starts within 36 meV of the edge and ends beyond 35 meV. That is one level for the valence edge, at 0.0531 eV, and the mean of 3 levels within 0.021 eV for the conduction edge, at 1.9518 eV. Their separation at rest is 1.8987 eV, and its change is taken as the gap's shift.

#### Small supercell at 300 K

Pattern 1, forward: 20 cycles, energy −548.5443 eV, root mean square force 0.387 eV/Å.

```
 spin component 2
 k-point     3 :       0.0000    0.0000    0.0000
  band No.  band energies     occupation
    141      -0.1201      1.00000
    142      -0.0665      1.00000
    143      -0.0063      1.00000
    144       0.0447      1.00000
    145       0.1153      1.00000
    146       0.1249      1.00000
    147       1.9526      0.00000
    148       1.9819      0.00000
    149       1.9882      0.00000
    150       2.0516      0.00000
    151       2.0972      0.00000
    152       2.1185      0.00000
```
The first 14 conduction levels, from the gap outwards: 1.9526 1.9819 1.9882 2.0516 2.0972 2.1185 2.1281 2.1463 2.1782 2.1845 2.2142 2.2457 2.2659 2.2944

Pattern 1, reversed: 21 cycles, energy −548.6314 eV, root mean square force 0.371 eV/Å.

```
 spin component 2
 k-point     3 :       0.0000    0.0000    0.0000
  band No.  band energies     occupation
    141      -0.1013      1.00000
    142      -0.0724      1.00000
    143       0.0010      1.00000
    144       0.0283      1.00000
    145       0.1066      1.00000
    146       0.2242      1.00000
    147       1.8539      0.00000
    148       1.8591      0.00000
    149       1.8843      0.00000
    150       1.9095      0.00000
    151       1.9816      0.00000
    152       1.9968      0.00000
```
The first 14 conduction levels, from the gap outwards: 1.8539 1.8591 1.8843 1.9095 1.9816 1.9968 2.0025 2.0148 2.0894 2.0977 2.1274 2.1499 2.1888 2.2592

Pattern 2, forward: 20 cycles, energy −548.7452 eV, root mean square force 0.351 eV/Å.

```
 spin component 2
 k-point     3 :       0.0000    0.0000    0.0000
  band No.  band energies     occupation
    141      -0.0731      1.00000
    142      -0.0605      1.00000
    143      -0.0289      1.00000
    144       0.0487      1.00000
    145       0.1699      1.00000
    146       0.1880      1.00000
    147       1.7853      0.00000
    148       1.8304      0.00000
    149       1.8512      0.00000
    150       1.8677      0.00000
    151       1.9270      0.00000
    152       2.0145      0.00000
```
The first 14 conduction levels, from the gap outwards: 1.7853 1.8304 1.8512 1.8677 1.9270 2.0145 2.0445 2.0567 2.0961 2.1211 2.1342 2.1593 2.1965 2.2502

Pattern 2, reversed: 21 cycles, energy −548.6387 eV, root mean square force 0.406 eV/Å.

```
 spin component 2
 k-point     3 :       0.0000    0.0000    0.0000
  band No.  band energies     occupation
    141      -0.0802      1.00000
    142      -0.0542      1.00000
    143       0.0287      1.00000
    144       0.0853      1.00000
    145       0.1323      1.00000
    146       0.1548      1.00000
    147       1.8648      0.00000
    148       1.8873      0.00000
    149       1.9019      0.00000
    150       2.0060      0.00000
    151       2.0433      0.00000
    152       2.0873      0.00000
```
The first 14 conduction levels, from the gap outwards: 1.8648 1.8873 1.9019 2.0060 2.0433 2.0873 2.0996 2.1434 2.1906 2.2258 2.2487 2.2553 2.3362 2.3693

| Pattern | Separation, forward (eV) | Reversed (eV) | Their mean (eV) | Less that at rest (meV) | Valence edge's shift (meV) | Conduction edge's shift (meV) |
| --- | --- | --- | --- | --- | --- | --- |
| 1 | 1.8493 | 1.6416 | 1.7454 | −153.3 | +121.5 | −31.8 |
| 2 | 1.6343 | 1.7299 | 1.6821 | −216.7 | +118.3 | −98.3 |

The mean shift of the gap is −185.0 meV, with a standard error of 31.7 meV over the 2 patterns.

### Wider groups of levels

Displacements also make the edge's levels repel those a little further out. That narrows the gap in the real crystal too, but a supercell holds only a few of those levels, and one that happens to lie close can push far too hard. In a flat band the outermost level is also just that of the site which the displacements favour most. The mean of a wider group, cut off at the widest spacing between 0.15 and 0.35 eV from the edge, has none of these effects among its own levels, real or not, though it keeps those with deeper ones, and may take in other bands that move differently. Its difference from the edge's own shift is counted as an error. In the main supercell the wide groups have 11 and 23 of the valence and conduction levels, whose means lie 2.1420 eV apart at rest. In the small supercell the wide groups have 3 and 14 of the valence and conduction levels, whose means lie 2.1177 eV apart at rest.

| Supercell | T (K) | Pattern | Separation, forward (eV) | Reversed (eV) | Their mean less that at rest (meV) |
| --- | --- | --- | --- | --- | --- |
| Main | 0 | 1 | 2.0831 | 2.1143 | −43.3 |
| Main | 0 | 2 | 2.0988 | 2.1026 | −41.3 |
| Main | 0 | 3 | 2.0668 | 2.1028 | −57.2 |
| Main | 150 | 1 | 2.0597 | 2.0828 | −70.7 |
| Main | 150 | 2 | 2.0691 | 2.0820 | −66.4 |
| Main | 150 | 3 | 2.0380 | 2.0711 | −87.4 |
| Main | 300 | 1 | 2.0092 | 2.0265 | −124.1 |
| Main | 300 | 2 | 2.0147 | 2.0393 | −115.0 |
| Main | 300 | 3 | 1.9800 | 2.0090 | −147.5 |
| Small | 300 | 1 | 2.0370 | 1.9099 | −144.2 |
| Small | 300 | 2 | 1.8884 | 1.9944 | −176.3 |

### The amplitudes against DFT's forces

The displaced supercells also test the amplitudes. DFT's forces F do the work W = −F·u against the displacements u, which for harmonic motion is twice the energy E above rest. So 2E − W/2 is the quadratic part of DFT's energy, which should equal the potential's harmonic energy, and W/2 − E is the quartic part.

| T (K) | Pattern | Potential's harmonic energy (eV) | E, mean of the pair (eV) | W, mean of the pair (eV) | Quadratic part (eV) | Quartic part (eV) |
| --- | --- | --- | --- | --- | --- | --- |
| 0 | 1 | 1.108 | 1.182 | 2.386 | 1.171 | 0.011 |
| 0 | 2 | 1.108 | 1.158 | 2.331 | 1.150 | 0.008 |
| 0 | 3 | 1.108 | 1.149 | 2.338 | 1.130 | 0.020 |
| 150 | 1 | 1.907 | 2.105 | 4.312 | 2.054 | 0.051 |
| 150 | 2 | 1.907 | 2.047 | 4.170 | 2.009 | 0.038 |
| 150 | 3 | 1.907 | 2.036 | 4.170 | 1.987 | 0.049 |
| 300 | 1 | 3.375 | 3.813 | 7.963 | 3.644 | 0.169 |
| 300 | 2 | 3.375 | 3.698 | 7.675 | 3.557 | 0.140 |
| 300 | 3 | 3.375 | 3.689 | 7.721 | 3.519 | 0.171 |

The mean work over twice the potential's mean harmonic energy is r = 1.061 at 0 K, r = 1.106 at 150 K and r = 1.154 at 300 K. A ratio above 1, from either part, means that DFT's own amplitudes would be smaller. Their squares, and with them the shift, go as 1/√r at 0 K and nearer to 1/r when warm.

### Polar waves longer than the supercell

A periodic supercell holds no wave longer than itself, and so misses the long-range field of those longitudinal optical phonons, which binds a free electron and a free hole. That part is added by Fröhlich's model, to lowest order, over a sphere of wave vectors with the volume of the supercell's zone. Its radius is q = (6π²/2161)^(1/3) = 0.3015 Å⁻¹. A phonon of energy ħω and strength s moves an edge of mass m into the gap by s (e²k/π) [(n + 1) arctan(q/k) + (n/2) ln|(q − k)/(q + k)|], where k = √(2mω/ħ), n is its Bose occupation and e² = 14.400 eV Å. The second term, for absorption, works against the first, so this part need not grow on warming. Its singularity at q = k is rounded off over a tenth of k.

The phonons and strengths are the poles of the inverse of the direction-averaged permittivity, from this structure's Born charges, modes at Γ and electronic permittivity, ε∞ = 4.031. Those three are taken from the calculation of the permittivity and Born charges, by perturbation theory and finite displacements. The strengths add up to 0.1193, which is 1/ε∞ less the inverse of the static permittivity. The bands' curvatures are second differences of VASP's r²SCAN levels in the relaxed structure, at each edge and 0.05 Å⁻¹ to either side of it:

| Inverse mass (1/mₑ) | Along x | Along y | Along z |
| --- | --- | --- | --- |
| Holes | 0.325 | 0.094 | 0.861 |
| Electrons | 0.472 | 0.136 | 0.094 |

The masses are the inverses of these, and are capped at 50 electron masses. An inverse mass under 0.1 means that the level moves by under 1 meV over that step, or the wrong way, so it shows little more than that the band is flat there. The formula is averaged over 400 directions d, along each of which the inverse mass is the sum of d²/m over x, y and z. Those masses are from a run without a U that started from parallel spins, and the permittivity has its own calculation's spin order and U, so they need not be of the supercell's electronic state.

| Phonon (meV) | Strength s | Hole at 0 K (meV) | Electron at 0 K (meV) | Hole at 150 K (meV) | Electron at 150 K (meV) | Hole at 300 K (meV) | Electron at 300 K (meV) |
| --- | --- | --- | --- | --- | --- | --- | --- |
| 8.46 | 0.0002 | 0.1 | 0.1 | 0.2 | 0.2 | 0.2 | 0.3 |
| 9.59 | 0.0005 | 0.2 | 0.3 | 0.4 | 0.4 | 0.6 | 0.7 |
| 9.81 | 0.0004 | 0.2 | 0.3 | 0.3 | 0.4 | 0.5 | 0.6 |
| 11.43 | 0.0002 | 0.1 | 0.1 | 0.2 | 0.2 | 0.2 | 0.3 |
| 12.96 | 0.0010 | 0.6 | 0.7 | 0.8 | 0.9 | 1.2 | 1.3 |
| 13.54 | 0.0005 | 0.3 | 0.3 | 0.4 | 0.4 | 0.5 | 0.6 |
| 13.69 | 0.0003 | 0.2 | 0.2 | 0.2 | 0.3 | 0.3 | 0.4 |
| 14.38 | 0.0025 | 1.5 | 1.8 | 1.9 | 2.2 | 2.8 | 3.1 |
| 14.58 | 0.0009 | 0.5 | 0.7 | 0.7 | 0.8 | 1.0 | 1.1 |
| 15.14 | 0.0022 | 1.3 | 1.6 | 1.7 | 2.0 | 2.4 | 2.6 |
| 16.40 | 0.0003 | 0.2 | 0.2 | 0.2 | 0.2 | 0.3 | 0.3 |
| 20.62 | 0.0007 | 0.5 | 0.6 | 0.5 | 0.6 | 0.7 | 0.7 |
| 22.96 | 0.0013 | 0.9 | 1.1 | 1.0 | 1.1 | 1.2 | 1.3 |
| 23.19 | 0.0005 | 0.3 | 0.4 | 0.4 | 0.4 | 0.5 | 0.5 |
| 25.03 | 0.0004 | 0.3 | 0.4 | 0.3 | 0.4 | 0.4 | 0.4 |
| 26.14 | 0.0024 | 1.7 | 2.1 | 1.9 | 2.1 | 2.2 | 2.3 |
| 28.01 | 0.0142 | 10.4 | 12.3 | 11.0 | 12.6 | 12.8 | 13.3 |
| 29.67 | 0.0035 | 2.6 | 3.1 | 2.7 | 3.1 | 3.1 | 3.2 |
| 30.74 | 0.0170 | 12.8 | 15.1 | 13.3 | 15.2 | 15.0 | 15.6 |
| 32.26 | 0.0011 | 0.8 | 1.0 | 0.8 | 1.0 | 0.9 | 1.0 |
| 33.50 | 0.0098 | 7.6 | 8.9 | 7.8 | 8.9 | 8.6 | 8.9 |
| 35.62 | 0.0057 | 4.5 | 5.3 | 4.6 | 5.3 | 5.0 | 5.2 |
| 38.00 | 0.0536 | 43.0 | 50.4 | 43.7 | 50.0 | 46.8 | 48.3 |
| Sum | 0.1193 | 90.6 | 106.8 | 95.1 | 108.9 | 107.5 | 112.1 |

Both edges move into the gap, so its shift is minus their sum. A band isn't parabolic over the whole sphere, so the sum is repeated with every mass halved and doubled, and the larger change is its error bar.

| T (K) | Shift of the gap (meV) | With the masses halved | Doubled | Error bar |
| --- | --- | --- | --- | --- |
| 0 | −197.4 | −159.1 | −234.6 | 38.2 |
| 150 | −204.0 | −169.6 | −232.6 | 34.4 |
| 300 | −219.5 | −199.7 | −219.7 | 19.8 |

Fröhlich's coupling constant, the sum of s e²k/2ħω averaged over directions, is 4.24 for holes and 5.59 for electrons with these masses. The carriers' calculation uses its own bands' thermally averaged masses and one effective phonon, so its constants differ.

### Thermal expansion

The supercells keep the static lattice. In the calculation of compression and biaxial strain, VASP's relaxations under pressure changed this polymorph's gap by dE/d ln V = 1.74 eV. The calculation of thermal expansion and heat capacity works to first order in the phonons' Grüneisen tensors, in the structure search's learned potential, which isn't PET-MAD. It gave the volume's expansion coefficient, in 10⁻⁶/K, as 76.9 at 100 K, 93.4 at 200 K and 97.8 at 300 K. That is joined by straight lines from zero at 0 K and integrated. This leaves out the expansion by zero-point motion, and takes the cell to swell in the shape in which it shrinks under pressure.

| T (K) | ΔV/V | Shift of the gap (meV) |
| --- | --- | --- |
| 150 | 0.00790 | 1.74 eV × 0.00790 = +13.8 |
| 300 | 0.02192 | 1.74 eV × 0.02192 = +38.2 |

### Error bars and the sum

The sampling error is the standard error over the patterns. The error from the choice of levels is the difference from the wide groups' mean shifts, of −47.2 meV at 0 K, −74.8 meV at 150 K and −128.8 meV at 300 K. The error from the size is the difference between the two supercells' wide groups at 300 K, |−128.8 − (−160.3)| = 31.4 meV, or that difference's standard error of 18.7 meV if it is more. It includes the smaller supercell's sampling noise and its coarser sum over the electrons' wave vectors, and tests no direction in which the two are equally long. At another temperature it is multiplied by the ratio of the wide groups' shifts, capped at 2. The error from the amplitudes is the shift times |1/√r − 1| at 0 K, and times |1/r − 1| above.

| T (K) | Sampling (meV) | Choice of levels (meV) | Supercell's size, by the wider groups (meV) | Amplitudes (meV) | In quadrature (meV) | DFT's restoring work over the harmonic one |
| --- | --- | --- | --- | --- | --- | --- |
| 0 | 18.2 | 52.9 | 11.5 | 2.9 | 57.2 | 1.06 |
| 150 | 19.5 | 65.7 | 18.3 | 13.4 | 72.2 | 1.11 |
| 300 | 27.0 | 93.1 | 31.4 | 29.5 | 106.1 | 1.15 |

The parts add up as follows, and their bars in quadrature.

| T (K) | In the supercell (meV) | By longer polar waves (meV) | By expansion (meV) | In all (meV) |
| --- | --- | --- | --- | --- |
| 0 | −100 ± 57 | −197 ± 38 | 0 | −297 ± 69 |
| 150 | −141 ± 72 | −204 ± 34 | +14 | −331 ± 80 |
| 300 | −222 ± 106 | −220 ± 20 | +38 | −404 ± 108 |

Between 150 and 300 K the slope is (−404 − (−331))/150 = −0.487 meV/K. The patterns' own slopes in the supercell are −0.530, −0.456 and −0.643 meV/K, with a standard error of 0.054. The errors from the levels, the size and the amplitudes change between those temperatures by 0.183, 0.088 and 0.107 meV/K, and all four in quadrature give ±0.236 meV/K.

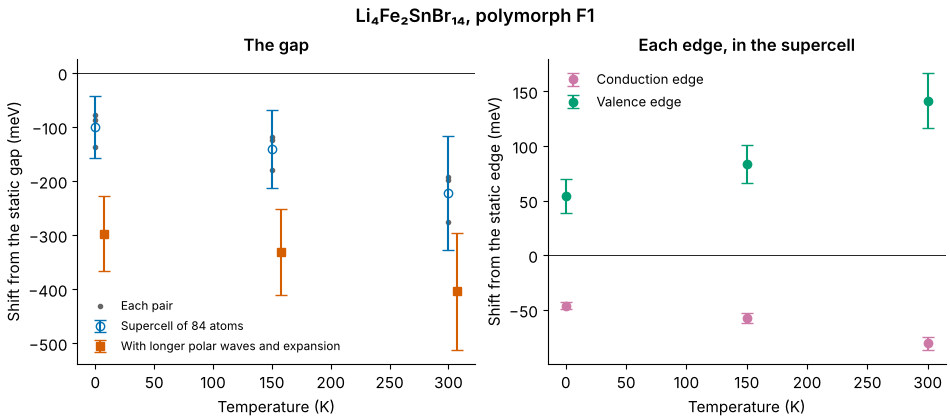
The gap's shift from its value with the atoms at rest, with its error bars (left), and each edge's shift in the main supercell, with its standard error (right). Points of one temperature are set a little apart.

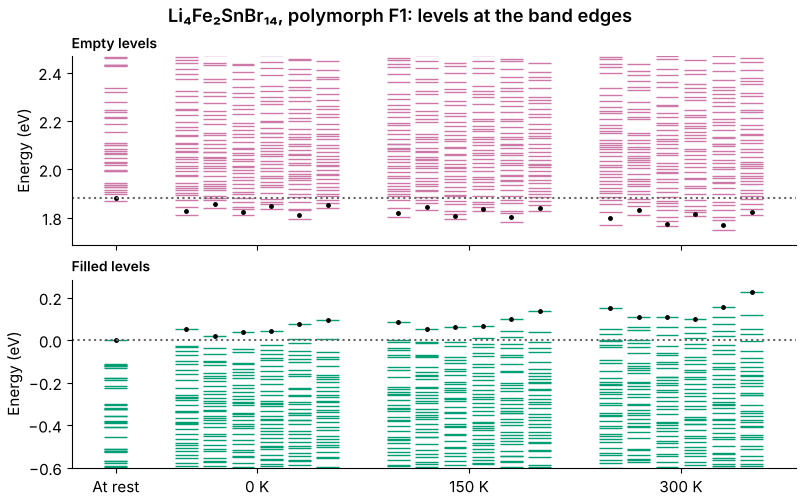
The levels at each band edge's wave vector in the main supercell, at rest and in each displaced arrangement that is used, measured from the highest filled level at rest. Black dots are the means that stand for the edges, and the dotted lines are those at rest.

### Limits

No bar covers the functional's error in the coupling, or the error of the expansion's part. Self-trapping, spin disorder and spin–orbit coupling are left out. Each edge is followed at one wave vector and in one spin, and another may pass it.

The conduction edge lies among many close levels, so its outermost ones pick out whichever sites the displacements favour. Reversal doesn't cancel that, and it grows with the supercell. Its wider group moves by −8, −11 and −18 meV, which that edge's standard errors don't cover, and the error from the choice of levels is one-sided, towards a smaller shift.

The phonons are those of the potential's own structure, whose atoms lie up to 0.19 Å from DFT's.

Fröhlich's coupling constant is 4.2 for holes and 5.6 for electrons, from the masses at the very edges and summed over all polar phonons (thermally averaged masses and one effective phonon, as used for mobility, give other values). The longer polar waves are taken only to lowest order, which no bar covers.

The longer polar waves' part is for a free electron and a free hole, and would be smaller for a bound pair. Its bar is from halving and doubling the masses. They come from a run without a U that started from parallel spins, so this state's own may lie outside that range.

The expansion by zero-point motion is left out.

Harmonic motion would pass 25 pm at 600 K, so no harmonic displacements were made above 300 K.

### Wall time and hardware

Phonons by finite displacements in PET-MAD, supercells of 84 and 42 atoms: 68 s of wall time on 16 virtual x86-64 CPUs (AMD EPYC), loading included

## Absorption with the atoms in motion, of Li4Fe2SnBr14 in polymorph F1

Structure: S1 (P-1), 21 atoms; these results are for that ordering alone
Spins: parallel (Fe↑, Fe↑), held fully ordered at every temperature; U − J: Fe 2.2 eV, from the calculation of the Hubbard U

Displacing a supercell's atoms lets light drive transitions that the static crystal forbids, by momentum or by symmetry, and it shifts and smears the allowed ones. So the independent-particle spectrum of the main supercell of 84 atoms, from the calculation of the gap against temperature, is compared at rest and as displaced for 300 K. Each is VASP's, in r²SCAN+rVV10+U at the held density, on a 3×2×2 mesh of 6 distinct wave vectors, with Gaussians of 0.1 eV. It is used up to 5.87 eV, within which the empty bands cover every transition. The density comes from one wave vector and the mesh need not have the crystal's symmetry, so directions that should be alike can differ a little.

### At rest

The least gap on the mesh is 1.8702 eV. VASP printed these diagonal components:

```
  frequency dependent IMAGINARY DIELECTRIC FUNCTION (independent particle, no local field effects) density-density
     E(ev)      X         Y         Z
    1.000000    0.000000    0.000000    0.000000
    1.100000    0.000000    0.000000    0.000000
    1.200000    0.000000    0.000000    0.000000
    1.300000    0.000000    0.000000    0.000000
    1.400000    0.000000    0.000000    0.000000
    1.500000    0.000000    0.000000    0.000000
    1.600000    0.000002    0.000001    0.000000
    1.700000    0.000561    0.000177    0.000092
    1.800000    0.026100    0.012666    0.007360
    1.900000    0.289803    0.215608    0.125984
    2.000000    1.236283    0.978807    0.601547
    2.100000    2.266623    1.867563    1.446807
    2.200000    2.325512    2.207798    2.171163
    2.300000    2.087180    1.824839    2.071125
    2.400000    2.297606    1.813600    2.287615
    2.500000    2.662175    2.323585    2.886472
    2.600000    3.324602    2.891311    3.038882
    2.700000    3.741577    2.763377    2.930272
    2.800000    3.418718    2.368226    2.827931
    2.900000    3.073928    2.360445    2.829236
    3.000000    3.474417    2.433033    2.867137
    3.100000    3.727425    2.497025    2.691797
    3.200000    3.051866    2.357879    2.509662
    3.300000    2.411480    2.061542    2.277094
    3.400000    2.225709    1.994996    2.239669
    3.500000    2.185782    2.064664    2.236013
    3.600000    2.273257    2.000411    2.093232
    3.700000    2.240194    1.804249    1.809079
    3.800000    1.955286    1.578417    1.731145
    3.900000    1.690696    1.376329    1.717531
    4.000000    1.425250    1.189065    1.394055
    4.100000    1.161128    1.018023    1.079076
    4.200000    0.883145    1.007172    0.944294
    4.300000    0.718573    1.053316    0.838638
    4.400000    0.743875    1.168478    0.869762
    4.500000    0.755641    1.260398    0.957880
    4.600000    0.823571    1.324791    1.136549
    4.700000    0.919943    1.248376    1.171553
    4.800000    0.982546    1.186629    1.028951
    4.900000    1.069279    1.209223    1.076817
    5.000000    1.094881    1.030713    1.309042
    5.100000    1.203699    0.949677    1.380423
    5.200000    1.300048    1.021881    1.255263
    5.300000    1.210418    1.124659    0.981833
    5.400000    0.853122    0.973370    0.807929
    5.500000    0.630142    0.745708    0.583606
    5.600000    1.139347    0.728099    0.421277
    5.700000    1.936716    1.181673    0.634903
    5.800000    1.954113    2.387195    1.966041
```

### At 300 K, pattern 1, forward

The least gap on the mesh is 1.6244 eV. VASP printed these diagonal components:

```
  frequency dependent IMAGINARY DIELECTRIC FUNCTION (independent particle, no local field effects) density-density
     E(ev)      X         Y         Z
    1.000000    0.000000    0.000000    0.000000
    1.100000    0.000000    0.000000    0.000000
    1.200000    0.000000    0.000000    0.000000
    1.300000    0.000000    0.000000    0.000000
    1.400000    0.000025    0.000082    0.000008
    1.500000    0.001848    0.004300    0.000781
    1.600000    0.032285    0.048320    0.018015
    1.700000    0.192997    0.233016    0.132169
    1.800000    0.650837    0.656716    0.421452
    1.900000    1.408130    1.235052    0.836182
    2.000000    2.127995    1.924134    1.519260
    2.100000    2.473571    2.364331    2.278155
    2.200000    2.591843    2.485960    2.556332
    2.300000    2.822783    2.463937    2.743016
    2.400000    3.183629    2.664378    3.015820
    2.500000    3.550143    2.870452    3.073714
    2.600000    3.604892    2.825838    3.028455
    2.700000    3.397858    2.697817    2.935474
    2.800000    3.252739    2.628027    2.871343
    2.900000    3.143770    2.550419    2.859235
    3.000000    3.060409    2.468395    2.756305
    3.100000    2.922130    2.292597    2.568934
    3.200000    2.651797    2.070249    2.408893
    3.300000    2.426570    1.901598    2.357505
    3.400000    2.208781    1.813347    2.252230
    3.500000    2.092360    1.774166    2.065641
    3.600000    2.043859    1.678442    1.913312
    3.700000    1.905985    1.590320    1.764231
    3.800000    1.726978    1.525412    1.640667
    3.900000    1.597713    1.393399    1.515036
    4.000000    1.410813    1.274790    1.385204
    4.100000    1.227673    1.193155    1.225114
    4.200000    1.063502    1.133984    1.091413
    4.300000    0.987470    1.095891    1.003735
    4.400000    0.938996    1.099309    1.011083
    4.500000    0.907031    1.123190    1.057512
    4.600000    0.909623    1.152516    1.058454
    4.700000    0.935870    1.117381    1.011472
    4.800000    0.926567    1.056813    1.021417
    4.900000    0.962871    1.030923    1.057650
    5.000000    1.035929    0.985384    1.061911
    5.100000    1.064151    0.983947    1.065603
    5.200000    1.051535    1.118013    1.088509
    5.300000    1.060344    1.182846    1.078994
    5.400000    1.036485    1.201421    1.006092
    5.500000    1.111380    1.262853    1.155963
    5.600000    1.522626    1.377567    1.494030
    5.700000    2.072152    1.557418    1.913973
    5.800000    2.467399    2.044470    2.253325
```

### At 300 K, pattern 1, reversed

The least gap on the mesh is 1.6925 eV. VASP printed these diagonal components:

```
  frequency dependent IMAGINARY DIELECTRIC FUNCTION (independent particle, no local field effects) density-density
     E(ev)      X         Y         Z
    1.000000    0.000000    0.000000    0.000000
    1.100000    0.000000    0.000000    0.000000
    1.200000    0.000000    0.000000    0.000000
    1.300000    0.000000    0.000000    0.000000
    1.400000    0.000001    0.000001    0.000000
    1.500000    0.000152    0.000201    0.000081
    1.600000    0.008150    0.007803    0.004363
    1.700000    0.100564    0.073068    0.061071
    1.800000    0.435939    0.305079    0.306179
    1.900000    1.016294    0.780562    0.739939
    2.000000    1.656041    1.233322    1.275005
    2.100000    2.087225    1.552506    1.811116
    2.200000    2.296990    1.843509    2.094910
    2.300000    2.460046    2.073719    2.361549
    2.400000    2.755734    2.323575    2.563618
    2.500000    3.035387    2.477930    2.709291
    2.600000    3.173759    2.504038    2.674767
    2.700000    3.178628    2.479747    2.536430
    2.800000    3.165651    2.481739    2.509290
    2.900000    3.167487    2.480339    2.562634
    3.000000    3.109226    2.391237    2.616461
    3.100000    3.073769    2.337800    2.639007
    3.200000    3.020614    2.314093    2.625749
    3.300000    2.714331    2.232202    2.440345
    3.400000    2.366750    2.102438    2.243548
    3.500000    2.172747    1.926140    2.063180
    3.600000    2.033689    1.766265    1.884984
    3.700000    1.909087    1.610111    1.750546
    3.800000    1.783248    1.442431    1.629247
    3.900000    1.589441    1.289853    1.559421
    4.000000    1.394588    1.160155    1.430806
    4.100000    1.172825    1.058156    1.220717
    4.200000    1.006046    1.011080    1.075695
    4.300000    0.914716    0.996737    0.999689
    4.400000    0.882706    1.035531    0.928337
    4.500000    0.859997    1.095661    0.913243
    4.600000    0.849027    1.156893    0.985761
    4.700000    0.858089    1.160210    1.072180
    4.800000    0.881771    1.179551    1.113911
    4.900000    0.932256    1.218115    1.091295
    5.000000    1.014661    1.147923    1.113519
    5.100000    1.106537    1.075993    1.153081
    5.200000    1.115259    1.070964    1.117107
    5.300000    1.080275    1.084583    1.057804
    5.400000    1.119893    1.068063    1.017977
    5.500000    1.299031    1.132498    0.935336
    5.600000    1.514244    1.268629    0.921624
    5.700000    1.601360    1.541353    1.182228
    5.800000    1.587036    1.987905    1.750454
```

### At 300 K, pattern 2, forward

The least gap on the mesh is 1.6566 eV. VASP printed these diagonal components:

```
  frequency dependent IMAGINARY DIELECTRIC FUNCTION (independent particle, no local field effects) density-density
     E(ev)      X         Y         Z
    1.000000    0.000000    0.000000    0.000000
    1.100000    0.000000    0.000000    0.000000
    1.200000    0.000000    0.000000    0.000000
    1.300000    0.000000    0.000000    0.000000
    1.400000    0.000004    0.000010    0.000005
    1.500000    0.000646    0.001150    0.000576
    1.600000    0.020441    0.022522    0.014311
    1.700000    0.180815    0.122223    0.110084
    1.800000    0.644810    0.352612    0.377489
    1.900000    1.325732    0.753053    0.815994
    2.000000    1.914798    1.373716    1.342374
    2.100000    2.122606    1.906273    1.762542
    2.200000    2.327776    2.179315    2.099107
    2.300000    2.538492    2.443562    2.441876
    2.400000    2.909544    2.742112    2.704697
    2.500000    3.247232    3.043810    2.889871
    2.600000    3.410162    3.026092    3.015997
    2.700000    3.520809    2.750924    3.055986
    2.800000    3.466727    2.548475    2.963173
    2.900000    3.418603    2.480930    2.764285
    3.000000    3.389492    2.405398    2.642725
    3.100000    3.153518    2.309556    2.540171
    3.200000    2.888829    2.239188    2.445867
    3.300000    2.658555    2.080515    2.380679
    3.400000    2.458876    1.964173    2.293090
    3.500000    2.226124    1.830404    2.133282
    3.600000    2.030900    1.656863    1.934100
    3.700000    1.841102    1.482444    1.776380
    3.800000    1.663778    1.372078    1.621963
    3.900000    1.511809    1.256096    1.459756
    4.000000    1.355248    1.190876    1.286224
    4.100000    1.168170    1.155188    1.123666
    4.200000    0.982682    1.119389    1.040238
    4.300000    0.876352    1.096750    0.956731
    4.400000    0.832150    1.116759    0.917149
    4.500000    0.851806    1.159383    0.942348
    4.600000    0.875250    1.146339    0.979390
    4.700000    0.958834    1.119930    1.046746
    4.800000    1.046366    1.141797    1.124961
    4.900000    1.139570    1.106283    1.198952
    5.000000    1.176684    1.055475    1.235397
    5.100000    1.135734    1.028608    1.183124
    5.200000    1.096876    1.009063    1.117755
    5.300000    1.139915    1.031901    1.062234
    5.400000    1.338141    1.177521    1.092627
    5.500000    1.556580    1.469196    1.296686
    5.600000    1.849462    2.088530    1.706188
    5.700000    2.085771    2.448079    2.087742
    5.800000    2.356313    2.335115    2.419186
```

### At 300 K, pattern 2, reversed

The least gap on the mesh is 1.6422 eV. VASP printed these diagonal components:

```
  frequency dependent IMAGINARY DIELECTRIC FUNCTION (independent particle, no local field effects) density-density
     E(ev)      X         Y         Z
    1.000000    0.000000    0.000000    0.000000
    1.100000    0.000000    0.000000    0.000000
    1.200000    0.000000    0.000000    0.000000
    1.300000    0.000000    0.000000    0.000000
    1.400000    0.000003    0.000001    0.000001
    1.500000    0.000618    0.000192    0.000294
    1.600000    0.022181    0.008084    0.011466
    1.700000    0.190878    0.087513    0.108462
    1.800000    0.586776    0.357193    0.365510
    1.900000    1.099587    0.879790    0.746822
    2.000000    1.699057    1.457568    1.232541
    2.100000    1.959643    1.706718    1.673002
    2.200000    2.072186    1.824325    2.126046
    2.300000    2.410898    1.902910    2.500452
    2.400000    2.944306    2.131659    2.853727
    2.500000    3.180232    2.305702    3.021108
    2.600000    3.278451    2.393600    2.973735
    2.700000    3.436476    2.455378    2.951606
    2.800000    3.368473    2.391924    2.837635
    2.900000    3.165232    2.416117    2.811174
    3.000000    3.043257    2.335543    2.811245
    3.100000    3.003255    2.295696    2.625970
    3.200000    2.808048    2.313939    2.430495
    3.300000    2.638115    2.275812    2.289588
    3.400000    2.428241    2.162114    2.120927
    3.500000    2.158431    1.983060    2.001594
    3.600000    1.987701    1.846677    1.915166
    3.700000    1.867082    1.750943    1.801792
    3.800000    1.727243    1.693196    1.641344
    3.900000    1.597040    1.582121    1.507354
    4.000000    1.433056    1.426515    1.379145
    4.100000    1.242676    1.282614    1.226981
    4.200000    1.080954    1.190598    1.079828
    4.300000    0.916940    1.146920    1.025779
    4.400000    0.832657    1.113685    0.968690
    4.500000    0.836836    1.095742    0.935234
    4.600000    0.882353    1.078741    1.001917
    4.700000    0.905747    1.075147    1.075506
    4.800000    0.914615    1.041900    1.092640
    4.900000    0.932986    1.014014    1.066614
    5.000000    1.007952    1.014002    1.037153
    5.100000    0.994804    0.989045    1.047110
    5.200000    0.934470    0.959107    1.027085
    5.300000    0.920816    0.916573    0.934968
    5.400000    0.945557    0.903156    0.852363
    5.500000    1.165950    0.978733    0.823378
    5.600000    1.215680    1.279304    0.788169
    5.700000    1.277978    1.825876    0.893332
    5.800000    1.511802    1.987875    1.433288
```

### The onset and the weight

VASP's data file has the same curves more finely. Averaged over the three directions, over steps of 0.02 eV, and over each pair of arrangements, they are:

```
E (eV), at rest, pattern 1, pattern 2
1.44 0.0000 0.0001 0.0000
1.46 0.0000 0.0003 0.0001
1.48 0.0000 0.0006 0.0003
1.50 0.0000 0.0013 0.0006
1.52 0.0000 0.0024 0.0013
1.54 0.0000 0.0044 0.0027
1.56 0.0000 0.0075 0.0053
1.58 0.0000 0.0125 0.0096
1.60 0.0000 0.0200 0.0167
1.62 0.0000 0.0310 0.0277
1.64 0.0000 0.0466 0.0437
1.66 0.0000 0.0679 0.0660
1.68 0.0001 0.0962 0.0958
1.70 0.0003 0.1327 0.1339
1.72 0.0007 0.1785 0.1806
1.74 0.0017 0.2343 0.2359
1.76 0.0038 0.3005 0.2994
1.78 0.0080 0.3770 0.3702
1.80 0.0157 0.4633 0.4478
1.82 0.0293 0.5582 0.5319
1.84 0.0516 0.6607 0.6226
1.86 0.0867 0.7697 0.7204
1.88 0.1387 0.8840 0.8254
1.90 0.2120 1.0029 0.9372
1.92 0.3099 1.1255 1.0540
1.94 0.4340 1.2505 1.1730
1.96 0.5831 1.3765 1.2901
1.98 0.7536 1.5012 1.4012
2.00 0.9394 1.6222 1.5026
2.02 1.1332 1.7369 1.5925
2.04 1.3281 1.8428 1.6707
2.06 1.5176 1.9382 1.7389
2.08 1.6964 2.0219 1.7994
2.10 1.8590 2.0938 1.8550
2.12 1.9995 2.1541 1.9075
2.14 2.1117 2.2041 1.9583
2.16 2.1897 2.2455 2.0079
2.18 2.2299 2.2804 2.0566
2.20 2.2328 2.3115 2.1048
2.22 2.2039 2.3415 2.1534
2.24 2.1530 2.3727 2.2034
2.26 2.0929 2.4069 2.2561
2.28 2.0368 2.4451 2.3126
2.30 1.9958 2.4878 2.3733
2.32 1.9774 2.5348 2.4383
2.34 1.9842 2.5858 2.5067
2.36 2.0152 2.6398 2.5769
2.38 2.0665 2.6955 2.6468
2.40 2.1337 2.7510 2.7140
2.42 2.2134 2.8040 2.7763
2.44 2.3036 2.8522 2.8318
2.46 2.4032 2.8936 2.8791
2.48 2.5110 2.9271 2.9176
2.50 2.6241 2.9523 2.9475
2.52 2.7378 2.9694 2.9696
2.54 2.8457 2.9790 2.9856
2.56 2.9418 2.9816 2.9975
2.58 3.0219 2.9779 3.0073
2.60 3.0838 2.9683 3.0163
2.62 3.1280 2.9536 3.0247
2.64 3.1557 2.9349 3.0317
2.66 3.1677 2.9138 3.0356
2.68 3.1641 2.8919 3.0348
2.70 3.1440 2.8712 3.0281
2.72 3.1077 2.8531 3.0154
2.74 3.0571 2.8387 2.9976
2.76 2.9966 2.8285 2.9760
2.78 2.9327 2.8220 2.9527
2.80 2.8722 2.8182 2.9295
2.82 2.8209 2.8157 2.9076
2.84 2.7826 2.8130 2.8880
2.86 2.7591 2.8088 2.8708
2.88 2.7503 2.8024 2.8559
2.90 2.7553 2.7939 2.8428
2.92 2.7728 2.7836 2.8306
2.94 2.8012 2.7721 2.8183
2.96 2.8383 2.7600 2.8047
2.98 2.8809 2.7473 2.7891
3.00 2.9246 2.7336 2.7711
3.02 2.9637 2.7185 2.7508
3.04 2.9921 2.7015 2.7285
3.06 3.0046 2.6824 2.7048
3.08 2.9978 2.6614 2.6801
3.10 2.9709 2.6390 2.6547
3.12 2.9259 2.6157 2.6287
3.14 2.8665 2.5919 2.6022
3.16 2.7968 2.5675 2.5754
3.18 2.7204 2.5421 2.5483
3.20 2.6396 2.5151 2.5211
3.22 2.5562 2.4858 2.4938
3.24 2.4720 2.4538 2.4667
3.26 2.3901 2.4193 2.4399
3.28 2.3149 2.3829 2.4135
3.30 2.2510 2.3454 2.3872
3.32 2.2023 2.3077 2.3606
3.34 2.1704 2.2703 2.3331
3.36 2.1543 2.2339 2.3038
3.38 2.1503 2.1986 2.2720
3.40 2.1536 2.1646 2.2378
3.42 2.1596 2.1319 2.2015
3.44 2.1645 2.1007 2.1642
3.46 2.1666 2.0710 2.1269
3.48 2.1655 2.0428 2.0905
3.50 2.1621 2.0158 2.0556
3.52 2.1574 1.9897 2.0220
3.54 2.1520 1.9640 1.9895
3.56 2.1455 1.9385 1.9577
3.58 2.1362 1.9128 1.9262
3.60 2.1219 1.8868 1.8953
3.62 2.1006 1.8604 1.8650
3.64 2.0716 1.8340 1.8357
3.66 2.0356 1.8076 1.8074
3.68 1.9946 1.7812 1.7801
3.70 1.9512 1.7550 1.7533
3.72 1.9079 1.7290 1.7267
3.74 1.8663 1.7030 1.7001
3.76 1.8271 1.6770 1.6733
3.78 1.7901 1.6509 1.6465
3.80 1.7551 1.6247 1.6199
3.82 1.7218 1.5984 1.5935
3.84 1.6902 1.5719 1.5670
3.86 1.6595 1.5453 1.5404
3.88 1.6284 1.5183 1.5133
3.90 1.5945 1.4908 1.4857
3.92 1.5552 1.4626 1.4577
3.94 1.5089 1.4339 1.4296
3.96 1.4555 1.4043 1.4015
3.98 1.3970 1.3739 1.3734
4.00 1.3362 1.3427 1.3451
4.02 1.2766 1.3106 1.3165
4.04 1.2207 1.2780 1.2875
4.06 1.1702 1.2454 1.2580
4.08 1.1255 1.2136 1.2287
4.10 1.0864 1.1831 1.2000
4.12 1.0520 1.1546 1.1726
4.14 1.0217 1.1283 1.1470
4.16 0.9942 1.1045 1.1235
4.18 0.9688 1.0830 1.1021
4.20 0.9450 1.0638 1.0824
4.22 0.9227 1.0467 1.0642
4.24 0.9028 1.0317 1.0472
4.26 0.8865 1.0190 1.0314
4.28 0.8753 1.0084 1.0167
4.30 0.8706 0.9998 1.0034
4.32 0.8729 0.9933 0.9915
4.34 0.8816 0.9886 0.9815
4.36 0.8951 0.9855 0.9735
4.38 0.9111 0.9836 0.9675
4.40 0.9273 0.9827 0.9637
4.42 0.9420 0.9828 0.9618
4.44 0.9547 0.9837 0.9618
4.46 0.9661 0.9857 0.9635
4.48 0.9778 0.9887 0.9664
4.50 0.9915 0.9928 0.9702
4.52 1.0086 0.9978 0.9746
4.54 1.0290 1.0032 0.9792
4.56 1.0517 1.0088 0.9839
4.58 1.0745 1.0141 0.9887
4.60 1.0947 1.0187 0.9940
4.62 1.1100 1.0222 1.0000
4.64 1.1194 1.0247 1.0068
4.66 1.1225 1.0259 1.0143
4.68 1.1201 1.0262 1.0223
4.70 1.1131 1.0259 1.0303
4.72 1.1028 1.0253 1.0380
4.74 1.0909 1.0251 1.0450
4.76 1.0795 1.0257 1.0511
4.78 1.0706 1.0274 1.0562
4.80 1.0664 1.0301 1.0603
4.82 1.0681 1.0336 1.0638
4.84 1.0758 1.0376 1.0670
4.86 1.0883 1.0417 1.0700
4.88 1.1033 1.0455 1.0731
4.90 1.1183 1.0488 1.0764
4.92 1.1309 1.0516 1.0799
4.94 1.1396 1.0538 1.0832
4.96 1.1441 1.0558 1.0859
4.98 1.1452 1.0577 1.0876
5.00 1.1449 1.0599 1.0877
5.02 1.1455 1.0624 1.0858
5.04 1.1489 1.0652 1.0821
5.06 1.1559 1.0683 1.0767
5.08 1.1661 1.0715 1.0702
5.10 1.1779 1.0749 1.0630
5.12 1.1888 1.0785 1.0557
5.14 1.1966 1.0823 1.0481
5.16 1.1999 1.0863 1.0404
5.18 1.1982 1.0902 1.0323
5.20 1.1922 1.0935 1.0241
5.22 1.1827 1.0959 1.0160
5.24 1.1702 1.0969 1.0090
5.26 1.1540 1.0963 1.0037
5.28 1.1328 1.0942 1.0010
5.30 1.1052 1.0907 1.0013
5.32 1.0703 1.0863 1.0048
5.34 1.0286 1.0815 1.0115
5.36 0.9814 1.0774 1.0214
5.38 0.9306 1.0749 1.0347
5.40 0.8781 1.0752 1.0518
5.42 0.8258 1.0796 1.0733
5.44 0.7750 1.0888 1.1000
5.46 0.7275 1.1035 1.1324
5.48 0.6860 1.1238 1.1710
5.50 0.6540 1.1499 1.2154
5.52 0.6359 1.1814 1.2649
5.54 0.6358 1.2178 1.3183
5.56 0.6569 1.2586 1.3740
5.58 0.7001 1.3028 1.4308
5.60 0.7640 1.3499 1.4879
5.62 0.8446 1.3999 1.5450
5.64 0.9370 1.4533 1.6020
5.66 1.0365 1.5113 1.6588
5.68 1.1411 1.5751 1.7150
5.70 1.2518 1.6451 1.7696
5.72 1.3735 1.7203 1.8220
5.74 1.5136 1.7982 1.8717
5.76 1.6797 1.8754 1.9187
5.78 1.8767 1.9484 1.9636
5.80 2.1039 2.0146 2.0072
5.82 2.3526 2.0730 2.0494
5.84 2.6063 2.1241 2.0890
```

Each is summed from zero, a row standing for 0.01 eV on either side, and the table gives the photon energy by which the area reaches each value. Areas are used since the mesh leaves spikes in the curve itself.

| Area under ε₂ from zero (eV) | Reached at rest by (eV) | At 300 K, pattern 1 (eV) | At 300 K, pattern 2 (eV) | Shift (meV) |
| --- | --- | --- | --- | --- |
| 0.01 | 1.905 | 1.719 | 1.721 | −185 ± 1 |
| 0.03 | 1.957 | 1.789 | 1.790 | −168 ± 1 |
| 0.1 | 2.034 | 1.893 | 1.898 | −138 ± 2 |
| 0.3 | 2.148 | 2.036 | 2.047 | −107 ± 6 |
| 1 | 2.474 | 2.344 | 2.374 | −115 ± 15 |
| 3 | 3.159 | 3.049 | 3.064 | −102 ± 8 |

The area in each window, in eV, shows how the motion changes the absorption there.

| Window (eV) | At rest | At 300 K |
| --- | --- | --- |
| 1.5 to 2.0 | 0.0620 | 0.2316 ± 0.0067 |
| 2.0 to 2.5 | 1.0034 | 1.1636 ± 0.0335 |
| 2.5 to 3.0 | 1.4659 | 1.4501 ± 0.0193 |
| 3.0 to 3.5 | 1.2579 | 1.2132 ± 0.0088 |
| 3.5 to 4.0 | 0.9195 | 0.8445 ± 0.0007 |
| 4.0 to 4.5 | 0.4962 | 0.5388 ± 0.0006 |
| 4.5 to 5.0 | 0.5467 | 0.5171 ± 0.0021 |
| 5.0 to 5.5 | 0.5264 | 0.5350 ± 0.0078 |

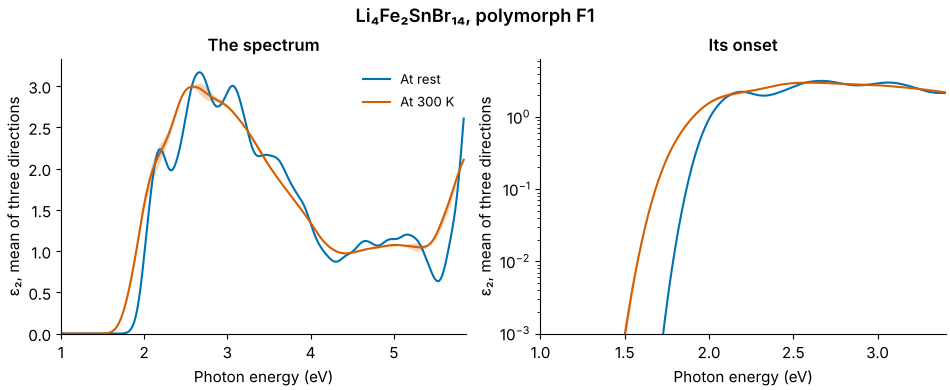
The imaginary part of the permittivity in a supercell of 84 atoms, at rest and displaced as at 300 K, on a linear and a logarithmic scale. The shading spans the two pairs of arrangements. Both curves have the same Gaussian smearing of 0.1 eV.

### Limits

The mesh's least gap at rest is 1.87 eV, against 1.87 eV at the wave vectors where the gap's shift is followed. A mesh this coarse can leave false peaks in either curve, and no finer one was tried.

The smallest areas can follow the smearing's tail and each arrangement's outermost levels, whose least gaps on the mesh are 1.62, 1.69, 1.66 and 1.64 eV. Those depend on the supercell's size, so these shifts aren't the gap's.

Electrons and holes don't interact, the gap is that of r²SCAN+rVV10+U, and spin–orbit coupling, thermal expansion and polar waves longer than the supercell are left out.

The bars are half the difference between two pairs of arrangements, and at least one in the last digit. They cover sampling alone, and two pairs can agree by chance.

The displacements are those of PET-MAD's harmonic phonons, and DFT's restoring work on them is 1.15 times the harmonic one.

### Wall time and hardware


## Molecular dynamics of Li4Fe2SnBr14, polymorph F1

Classical molecular dynamics in a learned interatomic potential, by velocity Verlet with stochastic rescaling of the velocities and of the cell, which sample the constant-temperature, constant-pressure ensemble. It asks whether the structure survives heat, where it melts, and how its atoms move. The nuclei are classical, which overstates the heat capacity and the expansion of light or stiffly bound atoms near room temperature, and understates their motion. The potential has no explicit electrons or spins. The runs last tens of picoseconds in small boxes, so surviving them shows that nothing happens quickly, and says nothing of slow decomposition.

Polymorph F1 has several orderings. Only S1 was run, and it stands for orderings that have 100% of the weight at 300 K. No run is long enough for the orderings to come to equilibrium, so each keeps the one that it began with unless atoms are seen to move.

### The box

Relaxed again in the learned potential, the cell has 21 atoms, with a = 6.486, b = 7.241 and c = 11.738 Å, α = 88.7°, β = 74.0° and γ = 90.0°. Its volume is 25.225 Å³ per atom, 2.0% less than in r²SCAN+rVV10. This is the smallest cell with its shortest edges, and all directions below refer to it.

| Atom | Element | x | y | z |
| --- | --- | --- | --- | --- |
| 1 | Li | 0.1420 | 0.7869 | 0.2148 |
| 2 | Li | 0.5730 | 0.6470 | 0.3528 |
| 3 | Li | 0.4270 | 0.3530 | 0.6472 |
| 4 | Li | 0.8580 | 0.2131 | 0.7852 |
| 5 | Fe | 0.2899 | 0.0804 | 0.9196 |
| 6 | Fe | 0.7101 | 0.9196 | 0.0804 |
| 7 | Br | 0.5734 | 0.2306 | 0.0023 |
| 8 | Br | 0.8358 | 0.6215 | 0.1359 |
| 9 | Br | 0.0096 | 0.1020 | 0.1309 |
| 10 | Br | 0.2653 | 0.4669 | 0.2903 |
| 11 | Br | 0.4588 | 0.9685 | 0.2751 |
| 12 | Br | 0.7115 | 0.3249 | 0.4300 |
| 13 | Br | 0.8702 | 0.8123 | 0.4317 |
| 14 | Br | 0.1298 | 0.1877 | 0.5683 |
| 15 | Br | 0.2885 | 0.6751 | 0.5700 |
| 16 | Br | 0.5412 | 0.0315 | 0.7249 |
| 17 | Br | 0.7347 | 0.5331 | 0.7097 |
| 18 | Br | 0.9904 | 0.8980 | 0.8691 |
| 19 | Br | 0.1642 | 0.3785 | 0.8641 |
| 20 | Br | 0.4266 | 0.7694 | 0.9977 |
| 21 | Sn | 0.0000 | 0.5000 | 0.5000 |

It was repeated 3×2×2 times, which gives 252 atoms and a box 14.5 Å wide at its narrowest. The time step was 2 fs, set by the lightest atom.

### Heating until it flows

Three independent runs began at 100 K and were heated at 20 K/ps at zero pressure, with the cell free to change size and shape. The first run's table has every element. Each row is a mean over 2 ps. An element's order is the projection of its 20 strongest Bragg amplitudes on those of the crystal at rest, Re Σ F(hkl) F₀(hkl)* / Σ |F₀(hkl)|². Vibration lowers it gently, and melting takes it to 0. Its move is the mean squared shift, in Å², of its atoms' mean positions since two rows before. The order counts as lost from where its mean over the atoms stays under 0.25, which sliding layers or turning groups can bring about too. The box flows from where every element's move stays over 1.5 Å².

| T (K) | Enthalpy (meV/atom) | V (Å³/atom) | Li order | Fe order | Br order | Sn order | Mean order | Li move | Fe move | Br move | Sn move |
| --- | --- | --- | --- | --- | --- | --- | --- | --- | --- | --- | --- |
| 120 | 0.0 | 25.476 | 0.96 | 0.99 | 0.97 | 1.00 | 0.97 | 0.00 | 0.00 | 0.00 | 0.00 |
| 160 | 10.2 | 25.555 | 0.95 | 0.99 | 0.95 | 1.00 | 0.96 | 0.00 | 0.00 | 0.00 | 0.00 |
| 200 | 19.0 | 25.693 | 0.94 | 0.98 | 0.95 | 0.99 | 0.95 | 0.00 | 0.00 | 0.00 | 0.00 |
| 240 | 29.1 | 25.766 | 0.93 | 0.98 | 0.94 | 0.99 | 0.94 | 0.00 | 0.00 | 0.00 | 0.00 |
| 280 | 43.3 | 25.763 | 0.91 | 0.97 | 0.92 | 0.99 | 0.92 | 0.00 | 0.00 | 0.00 | 0.00 |
| 320 | 53.2 | 25.903 | 0.91 | 0.97 | 0.91 | 0.99 | 0.92 | 0.00 | 0.00 | 0.00 | 0.00 |
| 360 | 65.1 | 26.126 | 0.88 | 0.97 | 0.90 | 0.99 | 0.90 | 0.00 | 0.00 | 0.00 | 0.00 |
| 400 | 77.0 | 26.277 | 0.87 | 0.96 | 0.88 | 0.99 | 0.89 | 0.00 | 0.00 | 0.00 | 0.00 |
| 440 | 83.5 | 26.177 | 0.85 | 0.96 | 0.88 | 0.99 | 0.89 | 0.07 | 0.00 | 0.00 | 0.00 |
| 480 | 100.1 | 26.279 | 0.84 | 0.96 | 0.87 | 0.99 | 0.88 | 0.01 | 0.00 | 0.00 | 0.00 |
| 520 | 105.2 | 26.498 | 0.84 | 0.96 | 0.86 | 0.98 | 0.87 | 0.07 | 0.00 | 0.00 | 0.00 |
| 560 | 113.9 | 26.596 | 0.81 | 0.94 | 0.84 | 0.98 | 0.85 | 0.06 | 0.01 | 0.01 | 0.01 |
| 600 | 133.8 | 27.005 | 0.79 | 0.93 | 0.81 | 0.98 | 0.82 | 0.01 | 0.01 | 0.01 | 0.00 |
| 640 | 141.0 | 27.295 | 0.76 | 0.93 | 0.78 | 0.97 | 0.80 | 0.07 | 0.01 | 0.01 | 0.01 |
| 680 | 153.6 | 27.656 | 0.71 | 0.91 | 0.76 | 0.97 | 0.78 | 0.22 | 0.02 | 0.01 | 0.01 |
| 720 | 167.6 | 27.999 | 0.68 | 0.91 | 0.74 | 0.97 | 0.76 | 0.19 | 0.02 | 0.02 | 0.02 |
| 760 | 179.4 | 27.899 | 0.68 | 0.89 | 0.73 | 0.97 | 0.75 | 0.25 | 0.04 | 0.02 | 0.01 |
| 800 | 195.8 | 27.836 | 0.62 | 0.87 | 0.69 | 0.96 | 0.70 | 0.28 | 0.05 | 0.03 | 0.02 |
| 840 | 220.7 | 28.468 | 0.59 | 0.86 | 0.65 | 0.95 | 0.67 | 0.37 | 0.09 | 0.04 | 0.02 |
| 880 | 231.0 | 29.121 | 0.54 | 0.77 | 0.59 | 0.95 | 0.62 | 0.90 | 0.23 | 0.09 | 0.06 |
| 920 | 254.8 | 30.567 | 0.35 | 0.67 | 0.43 | 0.92 | 0.46 | 5.60 | 0.52 | 0.30 | 0.20 |
| 960 | 286.7 | 31.712 | 0.22 | 0.48 | 0.30 | 0.85 | 0.33 | 15.10 | 1.01 | 0.56 | 0.34 |
| 1000 | 308.2 | 32.856 | 0.08 | 0.31 | 0.16 | 0.77 | 0.19 | 27.39 | 2.00 | 1.98 | 1.32 |
| 1040 | 326.9 | 35.085 | 0.02 | 0.15 | 0.05 | 0.61 | 0.08 | 38.57 | 3.34 | 4.67 | 2.25 |
| 1080 | 332.9 | 37.050 | 0.00 | 0.10 | 0.03 | 0.42 | 0.05 | 35.78 | 4.77 | 8.04 | 3.74 |
| 1120 | 351.6 | 39.481 | -0.01 | 0.01 | 0.00 | 0.22 | 0.01 | 29.14 | 6.80 | 11.00 | 6.25 |
| 1160 | 367.0 | 41.038 | -0.02 | 0.00 | -0.01 | 0.12 | -0.01 | 26.82 | 7.37 | 12.31 | 6.73 |
| 1200 | 379.1 | 41.516 | -0.01 | 0.01 | 0.00 | 0.14 | 0.00 | 24.56 | 9.30 | 13.55 | 7.74 |
| 1240 | 383.5 | 42.411 | 0.00 | 0.03 | 0.00 | -0.01 | 0.01 | 25.82 | 10.41 | 15.45 | 11.02 |
| 1280 | 402.0 | 43.590 | 0.00 | 0.00 | 0.00 | 0.00 | 0.00 | 29.61 | 7.85 | 18.06 | 16.84 |

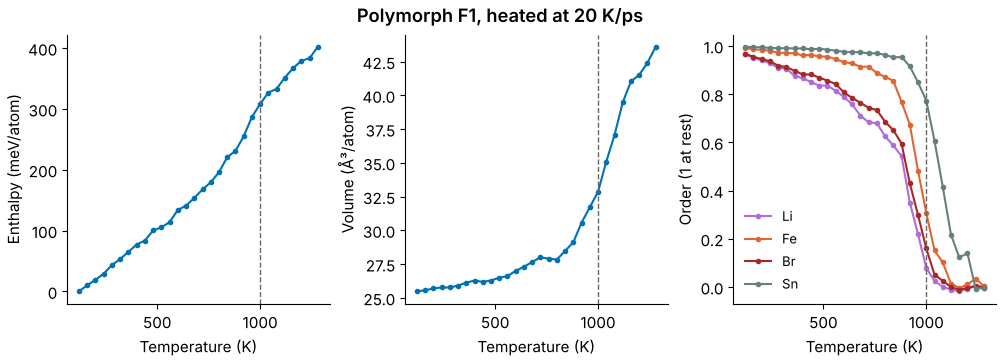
The enthalpy (from the first point), volume and each element's order as polymorph F1 is heated at 20 K/ps in the learned potential. The dashed line, at 1000 K, is where the order's mean over the atoms falls under 0.25 for good.

Heated at 20 K/ps, the crystal lost its order at about 1000 K, and all its atoms flowed from about 1040 K. A perfect crystal with no surface superheats at this rate, so it would melt below where it flowed.

Another run, with the order's mean over the atoms, and the least move among the elements:

| T (K) | Enthalpy (meV/atom) | V (Å³/atom) | Mean order | Move |
| --- | --- | --- | --- | --- |
| 120 | 0.0 | 25.555 | 0.97 | 0.00 |
| 160 | 10.6 | 25.471 | 0.96 | 0.00 |
| 200 | 19.4 | 25.566 | 0.95 | 0.00 |
| 240 | 30.8 | 25.598 | 0.94 | 0.00 |
| 280 | 40.8 | 25.852 | 0.93 | 0.00 |
| 320 | 54.4 | 25.991 | 0.92 | 0.00 |
| 360 | 66.8 | 26.173 | 0.90 | 0.00 |
| 400 | 72.4 | 26.298 | 0.89 | 0.00 |
| 440 | 85.6 | 26.484 | 0.88 | 0.00 |
| 480 | 101.0 | 26.689 | 0.87 | 0.00 |
| 520 | 108.8 | 26.956 | 0.85 | 0.00 |
| 560 | 122.5 | 26.720 | 0.85 | 0.01 |
| 600 | 136.6 | 27.292 | 0.80 | 0.00 |
| 640 | 136.8 | 27.044 | 0.81 | 0.01 |
| 680 | 156.5 | 27.411 | 0.79 | 0.01 |
| 720 | 164.5 | 27.453 | 0.77 | 0.01 |
| 760 | 174.7 | 27.625 | 0.76 | 0.02 |
| 800 | 203.5 | 28.182 | 0.68 | 0.03 |
| 840 | 219.8 | 28.489 | 0.63 | 0.05 |
| 880 | 232.0 | 29.336 | 0.58 | 0.04 |
| 920 | 251.6 | 29.959 | 0.52 | 0.12 |
| 960 | 280.2 | 31.429 | 0.37 | 0.29 |
| 1000 | 299.9 | 33.123 | 0.20 | 1.26 |
| 1040 | 318.7 | 34.809 | 0.04 | 3.82 |
| 1080 | 334.3 | 37.125 | 0.02 | 4.68 |
| 1120 | 352.5 | 39.640 | 0.02 | 5.33 |
| 1160 | 371.8 | 41.712 | 0.00 | 7.44 |
| 1200 | 382.1 | 42.409 | 0.01 | 9.33 |
| 1240 | 383.4 | 42.628 | 0.00 | 8.37 |

Another run, with the order's mean over the atoms, and the least move among the elements:

| T (K) | Enthalpy (meV/atom) | V (Å³/atom) | Mean order | Move |
| --- | --- | --- | --- | --- |
| 120 | 0.0 | 25.348 | 0.97 | 0.00 |
| 160 | 9.8 | 25.644 | 0.96 | 0.00 |
| 200 | 18.5 | 25.717 | 0.95 | 0.00 |
| 240 | 30.1 | 25.625 | 0.94 | 0.00 |
| 280 | 40.4 | 25.850 | 0.93 | 0.00 |
| 320 | 50.7 | 26.123 | 0.92 | 0.00 |
| 360 | 65.2 | 26.139 | 0.90 | 0.00 |
| 400 | 73.7 | 26.020 | 0.90 | 0.00 |
| 440 | 89.4 | 26.411 | 0.88 | 0.00 |
| 480 | 95.1 | 26.585 | 0.87 | 0.00 |
| 520 | 106.5 | 26.578 | 0.87 | 0.01 |
| 560 | 123.5 | 26.778 | 0.84 | 0.01 |
| 600 | 131.8 | 27.063 | 0.84 | 0.01 |
| 640 | 147.4 | 27.271 | 0.82 | 0.00 |
| 680 | 155.0 | 27.447 | 0.81 | 0.01 |
| 720 | 174.7 | 27.573 | 0.76 | 0.01 |
| 760 | 180.5 | 27.408 | 0.75 | 0.01 |
| 800 | 205.5 | 27.911 | 0.71 | 0.01 |
| 840 | 216.2 | 28.490 | 0.69 | 0.03 |
| 880 | 228.3 | 28.265 | 0.66 | 0.03 |
| 920 | 253.9 | 28.878 | 0.56 | 0.07 |
| 960 | 287.1 | 30.894 | 0.33 | 0.50 |
| 1000 | 300.1 | 32.960 | 0.18 | 1.15 |
| 1040 | 328.6 | 35.161 | 0.10 | 1.30 |
| 1080 | 336.0 | 36.646 | 0.03 | 3.38 |
| 1120 | 354.5 | 38.387 | 0.02 | 4.79 |
| 1160 | 348.1 | 38.384 | 0.01 | 3.90 |
| 1200 | 382.0 | 39.907 | 0.01 | 6.29 |
| 1240 | 380.0 | 40.715 | 0.00 | 11.04 |
| 1280 | 402.3 | 42.859 | 0.00 | 9.76 |

Read in the same way, the runs give:

| Run | Order lost (K) | Flows (K) |
| --- | --- | --- |
| 1 | 1000 | 1040 |
| 2 | 1000 | 1040 |
| 3 | 1000 | 1080 |

Over 3 independent heating runs the order was lost at 1000 ± 20 K. That error is the runs' scatter, and leaves out the potential's own. It is the standard error of the mean, or half the step between rows if that is larger.

### The crystal beside its own melt

A second copy of the box was melted, and cooled to 800 K. That melt and the crystal were each followed there for 8 ps at zero pressure. The enthalpy is from the crystal at rest. Errors are from five blocks, and are doubled, since blocks so short are correlated.

|  | Enthalpy (meV/atom) | V (Å³/atom) |
| --- | --- | --- |
| Crystal | 243.1 ± 11.0 | 29.542 ± 0.573 |
| Melt | 297.5 ± 4.2 | 41.270 ± 0.268 |

So the heat of melting at that temperature is 297.5 − 243.1 = 54 ± 12 meV per atom, and the volume changes by 41.270/29.542 − 1 = 40%. A melt that is thick at that temperature may not have had time to settle, which those errors leave out.

A surface takes away the barrier to melting, so such a melt was stacked on a slab of the crystal 47.2 Å thick, cut across the c axis where that leaves the least dipole. That gave 756 atoms, 83.4 Å long, with two interfaces of 297 Å². Copies settled for 4 ps at each temperature and then ran for 40 ps at zero pressure. Melting takes up heat and freezing gives it out, so the enthalpy shows which side grows. The table has it in meV per atom, from the mean of each run's first three values.

| Time (ps) | 390 K | 470 K | 550 K | 630 K | 710 K | 780 K | 860 K | 940 K | 1020 K |
| --- | --- | --- | --- | --- | --- | --- | --- | --- | --- |
| 1 | 0.9 | 0.6 | 0.4 | -1.5 | 1.4 | -3.0 | -4.4 | -7.1 | -10.3 |
| 3 | 0.7 | -0.3 | 2.3 | 0.8 | -0.7 | 2.6 | -1.3 | 1.1 | 0.5 |
| 5 | -1.6 | -0.3 | -2.7 | 0.7 | -0.7 | 0.4 | 5.7 | 6.0 | 9.9 |
| 7 | -0.8 | -0.3 | -1.3 | -0.8 | 2.7 | 1.6 | 7.4 | 16.9 | 13.8 |
| 9 | -0.6 | 2.1 | 0.6 | 1.0 | 6.7 | 11.4 | 12.5 | 16.9 | 4.9 |
| 11 | -0.6 | 0.6 | -0.2 | 1.6 | 7.5 | 3.6 | 12.8 | 15.1 | 11.3 |
| 13 | -4.9 | -1.7 | 0.2 | 1.1 | 0.1 | 6.6 | 12.4 | 22.4 | 1.2 |
| 15 | -3.3 | -1.2 | -0.2 | 0.8 | 4.3 | 9.2 | 13.9 | 20.8 | 8.2 |
| 17 | -3.3 | 1.0 | -1.1 | -1.1 | 3.6 | 5.4 | 14.5 | 34.2 | 4.9 |
| 19 | -3.6 | -0.4 | -2.9 | -0.7 | 7.4 | 7.5 | 20.5 | 27.5 | 15.8 |
| 21 | -2.5 | -2.5 | -1.5 | -2.5 | 5.0 | 14.7 | 19.0 | 21.6 | 8.7 |
| 23 | -2.0 | -1.1 | -0.3 | 3.2 | 15.3 | 10.4 | 19.9 | 25.3 | 10.4 |
| 25 | -2.7 | 0.8 | -4.9 | 2.8 | 7.5 | 15.9 | 18.4 | 24.3 | 12.8 |
| 27 | -4.5 | -2.2 | -1.6 | 4.5 | 9.6 | 19.8 | 22.0 | 26.6 | 6.6 |
| 29 | -4.0 | 3.1 | -1.9 | 2.1 | 5.5 | 19.5 | 26.7 | 28.1 | 7.8 |
| 31 | -1.1 | 0.8 | -7.7 | 0.0 | 16.1 | 17.8 | 27.9 | 21.4 | 15.7 |
| 33 | -5.1 | 0.9 | -5.4 | 4.6 | 13.2 | 22.5 | 24.8 | 24.1 | 16.4 |
| 35 | -6.5 | -2.0 | -3.0 | 2.4 | 18.5 | 21.2 | 19.9 | 34.0 | 14.1 |
| 37 | -5.0 | -5.1 | -6.5 | 4.0 | 8.6 | 19.0 | 22.6 | 32.3 | 10.5 |
| 39 | -4.6 | -3.4 | -5.2 | 4.3 | 12.8 | 19.5 | 21.7 | 31.7 | 9.0 |

The mean of the last three values, over the heat of melting of 54 meV per atom, is the run's rise, which is about the share of the box that melted between those times. It misses what melted sooner, so it can be small in a hot run whose slab has gone. Its error is from the scatter between successive values, taken 1.6 times since they are correlated. The table also gives the share of each element's atoms in the slab that ended within 1.5 Å of where they began, and the share of the melt's atoms within 0.7 Å of the crystal's lattice, carried on beyond its faces, at the start and at the end. A run melts if its rise is over 6% and over twice its error. If instead no element kept 30% of its places, its slab counts as gone, by melting while it settled, provided that a colder run melted. Otherwise it has only left its places, as sliding would do too. It grows if half the melt ends on the lattice, or if the enthalpy fell by 6% and the share on the lattice rose by 10 points, since a cold melt also gives out heat by relaxing.

| T (K) | Rise (%) | Li kept (%) | Fe kept (%) | Br kept (%) | Sn kept (%) | Melt on the lattice (%) | Verdict |
| --- | --- | --- | --- | --- | --- | --- | --- |
| 390 | -10 ± 3 | 93 | 92 | 93 | 100 | 2 to 4 | steady |
| 470 | -6 ± 4 | 94 | 90 | 91 | 100 | 4 to 6 | steady |
| 550 | -9 ± 4 | 81 | 83 | 90 | 100 | 3 to 2 | steady |
| 630 | 6 ± 4 | 74 | 81 | 88 | 100 | 4 to 5 | steady |
| 710 | 24 ± 9 | 47 | 67 | 66 | 75 | 5 to 4 | melts |
| 780 | 37 ± 7 | 2 | 6 | 4 | 8 | 2 to 2 | melts |
| 860 | 39 ± 5 | 0 | 6 | 2 | 0 | 1 to 4 | melts |
| 940 | 60 ± 10 | 0 | 0 | 0 | 0 | 3 to 3 | melts |
| 1020 | 21 ± 11 | 0 | 0 | 1 | 0 | 3 to 2 | slab gone |

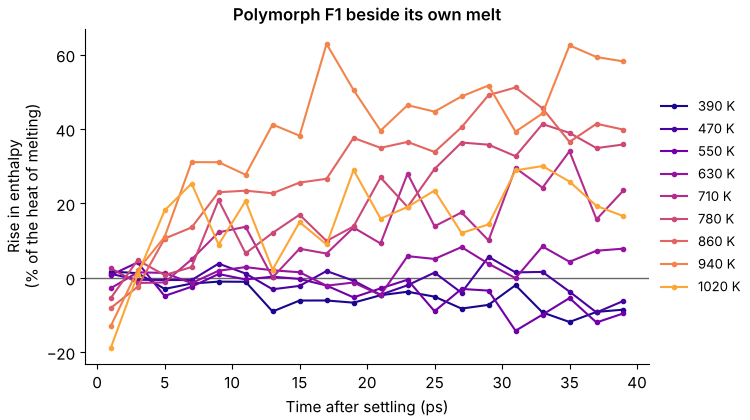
The enthalpy of a box of polymorph F1 and its melt against time, at 9 temperatures, from each run's start and as a share of the heat of melting. A rising line is melting, and a falling one is growth or a relaxing melt. A level line is a slab that neither melts nor grows, or one that has already gone. At 1020 K the slab had gone, but any rise from the run's start to its end is too small or too uncertain to show by itself that it melted.

Beside its own melt it melted from 710 K, and at 630 K did not clearly melt in 40 ps. It was never seen to grow, so the melting point may be well below 710 K, and below runs in which the slab stood. A complex crystal grows far more slowly than it melts, and a slab this thin can melt a little below the bulk. This is melting to a liquid of the same composition, and a real sample may first split into other compounds, which takes longer than any of these runs.

### Runs at fixed temperatures

Independent runs began from the crystal at rest. Each settled for 10 ps and was measured for 20 ps at zero pressure, and then ran for 20 ps in its mean cell with a weak thermostat, so that the vibrations are undisturbed. The temperatures were chosen from the runs above. The enthalpy is measured from the crystal at rest, and errors are from five blocks.

| T set (K) | T found (K) | Enthalpy (meV/atom) | V (Å³/atom) | a (Å) | b (Å) | c (Å) | α (°) | β (°) | γ (°) |
| --- | --- | --- | --- | --- | --- | --- | --- | --- | --- |
| 300 | 299 | 79.1 ± 0.8 | 26.014 ± 0.063 | 6.556 ± 0.003 | 7.274 ± 0.017 | 11.922 ± 0.018 | 88.63 ± 0.14 | 74.00 ± 0.07 | 89.98 ± 0.28 |
| 375 | 376 | 100.0 ± 0.7 | 26.191 ± 0.069 | 6.578 ± 0.009 | 7.350 ± 0.018 | 11.837 ± 0.006 | 88.90 ± 0.12 | 74.02 ± 0.14 | 90.04 ± 0.27 |
| 450 | 458 | 123.0 ± 0.7 | 26.511 ± 0.036 | 6.601 ± 0.006 | 7.322 ± 0.019 | 12.014 ± 0.029 | 88.58 ± 0.12 | 73.59 ± 0.07 | 89.34 ± 0.24 |
| 500 | 500 | 135.1 ± 1.0 | 26.634 ± 0.051 | 6.597 ± 0.008 | 7.302 ± 0.011 | 12.073 ± 0.041 | 88.50 ± 0.14 | 74.24 ± 0.28 | 90.48 ± 0.23 |
| 575 | 570 | 155.8 ± 1.6 | 27.101 ± 0.119 | 6.615 ± 0.008 | 7.395 ± 0.017 | 12.135 ± 0.051 | 87.98 ± 0.28 | 73.63 ± 0.11 | 89.20 ± 0.09 |

A run that is still changing shows a drift. These are successive tenths of each measured stretch, as the enthalpy in meV per atom and V in Å³ per atom.

| Tenth | 300 K | 375 K | 450 K | 500 K | 575 K |
| --- | --- | --- | --- | --- | --- |
| 1 | 81.8, 26.237 | 97.9, 25.985 | 118.4, 26.512 | 133.1, 26.473 | 153.2, 27.481 |
| 2 | 78.0, 26.107 | 101.3, 26.407 | 124.6, 26.551 | 136.5, 26.654 | 154.2, 27.059 |
| 3 | 77.1, 26.155 | 103.7, 26.295 | 121.8, 26.376 | 134.8, 26.489 | 155.0, 26.564 |
| 4 | 75.7, 26.078 | 101.5, 26.246 | 122.0, 26.608 | 131.1, 26.555 | 156.8, 26.919 |
| 5 | 76.4, 25.758 | 99.7, 26.344 | 124.1, 26.627 | 137.0, 26.569 | 148.1, 26.807 |
| 6 | 80.1, 25.876 | 101.3, 26.437 | 125.2, 26.595 | 140.2, 26.766 | 156.4, 27.224 |
| 7 | 81.7, 26.014 | 99.7, 26.152 | 127.3, 26.547 | 134.4, 26.630 | 164.0, 27.503 |
| 8 | 78.4, 25.864 | 97.4, 26.092 | 121.7, 26.513 | 131.9, 26.572 | 159.5, 27.376 |
| 9 | 81.4, 26.033 | 98.1, 25.871 | 125.1, 26.424 | 135.7, 26.847 | 152.3, 27.020 |
| 10 | 80.1, 26.020 | 99.3, 26.086 | 120.0, 26.359 | 136.2, 26.783 | 158.3, 27.062 |

Straight lines were put through the runs at 300, 375, 450, 500 and 575 K. They take the two coldest runs, and further ones for as long as the framework stands, no element diffuses and the relaxed frame stays within 3 meV per atom of the coldest's (below). A line's slope is Σ (T − T̄) y / Σ (T − T̄)², where T is the temperature found and Σ (T − T̄)² = 44799 K². With y = ln V, the volume's expansion is 6.585/44799 = 147 ± 17 × 10⁻⁶/K. The same for a, b and c gives 32 ± 4, 40 ± 25 and 81 ± 27 × 10⁻⁶/K. With y the enthalpy in meV, the heat capacity is 12667/44799 = 0.2828 meV/K per atom, or 3.28 ± 0.07 k. The errors are from the blocks' errors, or from the points' scatter about the line where that is larger. These are means over that range with classical nuclei, and a classical harmonic crystal has exactly 3 k.

### Whether it survives

The last frame of each run was relaxed at 0 K, cell and all. A crystal that only vibrated returns to its starting energy, one that gathered defects ends above it, and an end below it is a lower structure or distortion that this box can hold. The framework counts as standing if the order's mean over the atoms is over 0.2 and some element's is over 0.3.

| T (K) | Li order | Fe order | Br order | Sn order | Mean order | Relaxed energy (meV/atom) | Relaxed V (Å³/atom) | Atoms off their sites |
| --- | --- | --- | --- | --- | --- | --- | --- | --- |
| 300 | 0.91 | 0.98 | 0.92 | 0.99 | 0.93 | 0.0 | 25.224 | 0 |
| 375 | 0.89 | 0.97 | 0.89 | 0.99 | 0.90 | 0.0 | 25.225 | 0 |
| 450 | 0.84 | 0.96 | 0.86 | 0.99 | 0.87 | 0.0 | 25.225 | 0 |
| 500 | 0.84 | 0.96 | 0.86 | 0.98 | 0.87 | 0.0 | 25.223 | 0 |
| 575 | 0.80 | 0.94 | 0.82 | 0.98 | 0.84 | 0.0 | 25.221 | 0 |

The framework stood for 50 ps at 300, 375, 450, 500 and 575 K. Relaxed at 0 K, the last frame from 300, 375, 450, 500 and 575 K returned to the starting structure. No element's own diffusion was resolved while the framework stood.

### Thermal motion

The atoms' paths were followed over the last 40 ps of each run.

The mean squared displacement of Li, in Å²:

| Time (ps) | 300 K | 375 K | 450 K | 500 K | 575 K |
| --- | --- | --- | --- | --- | --- |
| 0.05 | 0.164 | 0.211 | 0.258 | 0.284 | 0.331 |
| 0.10 | 0.199 | 0.264 | 0.342 | 0.384 | 0.467 |
| 0.15 | 0.182 | 0.248 | 0.331 | 0.382 | 0.477 |
| 0.25 | 0.221 | 0.296 | 0.392 | 0.438 | 0.556 |
| 0.45 | 0.221 | 0.299 | 0.423 | 0.463 | 0.607 |
| 0.75 | 0.209 | 0.281 | 0.408 | 0.437 | 0.580 |
| 1.35 | 0.198 | 0.267 | 0.377 | 0.426 | 0.575 |
| 2.30 | 0.211 | 0.284 | 0.412 | 0.455 | 0.614 |
| 4.00 | 0.198 | 0.271 | 0.394 | 0.432 | 0.603 |
| 6.00 | 0.210 | 0.283 | 0.389 | 0.456 | 0.618 |
| 8.00 | 0.191 | 0.261 | 0.404 | 0.440 | 0.613 |
| 10.00 | 0.198 | 0.262 | 0.391 | 0.440 | 0.606 |
| 12.00 | 0.197 | 0.291 | 0.393 | 0.425 | 0.652 |
| 14.00 | 0.209 | 0.262 | 0.402 | 0.425 | 0.614 |
| 16.00 | 0.193 | 0.269 | 0.384 | 0.426 | 0.599 |

The mean squared displacement of Fe, in Å²:

| Time (ps) | 300 K | 375 K | 450 K | 500 K | 575 K |
| --- | --- | --- | --- | --- | --- |
| 0.05 | 0.026 | 0.032 | 0.040 | 0.044 | 0.050 |
| 0.10 | 0.057 | 0.072 | 0.089 | 0.097 | 0.113 |
| 0.15 | 0.077 | 0.099 | 0.123 | 0.135 | 0.156 |
| 0.25 | 0.111 | 0.145 | 0.184 | 0.204 | 0.236 |
| 0.45 | 0.108 | 0.159 | 0.213 | 0.233 | 0.285 |
| 0.75 | 0.092 | 0.134 | 0.197 | 0.197 | 0.253 |
| 1.35 | 0.088 | 0.123 | 0.161 | 0.184 | 0.230 |
| 2.30 | 0.094 | 0.142 | 0.197 | 0.194 | 0.242 |
| 4.00 | 0.090 | 0.134 | 0.168 | 0.179 | 0.224 |
| 6.00 | 0.089 | 0.131 | 0.177 | 0.183 | 0.238 |
| 8.00 | 0.089 | 0.115 | 0.190 | 0.190 | 0.226 |
| 10.00 | 0.090 | 0.118 | 0.186 | 0.185 | 0.239 |
| 12.00 | 0.090 | 0.127 | 0.173 | 0.178 | 0.229 |
| 14.00 | 0.092 | 0.132 | 0.172 | 0.205 | 0.236 |
| 16.00 | 0.092 | 0.128 | 0.177 | 0.188 | 0.228 |

The mean squared displacement of Br, in Å²:

| Time (ps) | 300 K | 375 K | 450 K | 500 K | 575 K |
| --- | --- | --- | --- | --- | --- |
| 0.05 | 0.021 | 0.027 | 0.032 | 0.035 | 0.041 |
| 0.10 | 0.063 | 0.080 | 0.098 | 0.108 | 0.125 |
| 0.15 | 0.098 | 0.126 | 0.155 | 0.170 | 0.200 |
| 0.25 | 0.122 | 0.161 | 0.208 | 0.228 | 0.271 |
| 0.45 | 0.119 | 0.164 | 0.227 | 0.244 | 0.297 |
| 0.75 | 0.107 | 0.144 | 0.207 | 0.210 | 0.257 |
| 1.35 | 0.100 | 0.135 | 0.178 | 0.197 | 0.239 |
| 2.30 | 0.106 | 0.149 | 0.212 | 0.209 | 0.260 |
| 4.00 | 0.103 | 0.138 | 0.186 | 0.195 | 0.243 |
| 6.00 | 0.105 | 0.139 | 0.186 | 0.201 | 0.243 |
| 8.00 | 0.097 | 0.125 | 0.201 | 0.206 | 0.239 |
| 10.00 | 0.097 | 0.126 | 0.188 | 0.203 | 0.251 |
| 12.00 | 0.101 | 0.143 | 0.187 | 0.205 | 0.241 |
| 14.00 | 0.108 | 0.134 | 0.189 | 0.196 | 0.246 |
| 16.00 | 0.100 | 0.134 | 0.193 | 0.189 | 0.246 |

The mean squared displacement of Sn, in Å²:

| Time (ps) | 300 K | 375 K | 450 K | 500 K | 575 K |
| --- | --- | --- | --- | --- | --- |
| 0.05 | 0.013 | 0.016 | 0.020 | 0.022 | 0.024 |
| 0.10 | 0.033 | 0.040 | 0.049 | 0.055 | 0.060 |
| 0.15 | 0.049 | 0.060 | 0.075 | 0.083 | 0.090 |
| 0.25 | 0.082 | 0.100 | 0.129 | 0.138 | 0.152 |
| 0.45 | 0.109 | 0.134 | 0.185 | 0.197 | 0.224 |
| 0.75 | 0.084 | 0.094 | 0.150 | 0.152 | 0.180 |
| 1.35 | 0.072 | 0.089 | 0.121 | 0.135 | 0.162 |
| 2.30 | 0.081 | 0.101 | 0.152 | 0.146 | 0.176 |
| 4.00 | 0.077 | 0.093 | 0.123 | 0.139 | 0.159 |
| 6.00 | 0.081 | 0.094 | 0.131 | 0.147 | 0.152 |
| 8.00 | 0.070 | 0.077 | 0.135 | 0.152 | 0.154 |
| 10.00 | 0.070 | 0.086 | 0.128 | 0.145 | 0.176 |
| 12.00 | 0.070 | 0.103 | 0.134 | 0.149 | 0.153 |
| 14.00 | 0.085 | 0.084 | 0.131 | 0.120 | 0.166 |
| 16.00 | 0.080 | 0.095 | 0.126 | 0.127 | 0.164 |

U is the variance of an atom's position along one direction, for the atoms that kept to one site, with their mean position over each picosecond within 1 Å of it, and B = 8π²U is the thermal factor that diffraction would measure. Their errors are from the scatter among copies of one site, and from how far the run was off its temperature, and are doubled, since the copies don't move independently. The counts and the furthest move compare an atom's mean position in the last picosecond with that in the first, so they leave out vibration and fast turning. D is a sixth of the slope of the mean squared displacement, between a tenth and four tenths of the run. It is resolved if it's over three times its error, from resampling the atoms, and ten atoms went beyond 2 Å, or if it's over twice its error and five went beyond 6 Å. The element then diffuses if two went beyond 6 Å, and otherwise D is an upper limit. Short of that, it changes place if any atom went beyond 2 Å, and strays if over a quarter of its atoms didn't keep to one site. Otherwise it vibrates, off its site if half its atoms ended over 0.5 Å from any.

| T (K) | Element | Atoms | Kept one site | Median from a site (Å) | U (Å²) | B (Å²) | Over 2 Å | Over 6 Å | Furthest (Å) | D (cm²/s) | Verdict |
| --- | --- | --- | --- | --- | --- | --- | --- | --- | --- | --- | --- |
| 300 | Li | 48 | 48 | 0.05 | 0.0335 ± 0.0006 | 2.64 ± 0.04 | 0 | 0 | 0.2 | not resolved | vibrates |
| 300 | Fe | 24 | 24 | 0.04 | 0.0149 ± 0.0003 | 1.18 ± 0.03 | 0 | 0 | 0.1 | not resolved | vibrates |
| 300 | Br | 168 | 168 | 0.05 | 0.0167 ± 0.0002 | 1.32 ± 0.01 | 0 | 0 | 0.2 | not resolved | vibrates |
| 300 | Sn | 12 | 12 | 0.05 | 0.0125 ± 0.0004 | 0.99 ± 0.03 | 0 | 0 | 0.2 | not resolved | vibrates |
| 375 | Li | 48 | 48 | 0.07 | 0.0451 ± 0.0007 | 3.56 ± 0.06 | 0 | 0 | 0.2 | not resolved | vibrates |
| 375 | Fe | 24 | 24 | 0.07 | 0.0210 ± 0.0005 | 1.66 ± 0.04 | 0 | 0 | 0.2 | not resolved | vibrates |
| 375 | Br | 168 | 168 | 0.07 | 0.0224 ± 0.0003 | 1.77 ± 0.02 | 0 | 0 | 0.2 | not resolved | vibrates |
| 375 | Sn | 12 | 12 | 0.06 | 0.0150 ± 0.0003 | 1.18 ± 0.03 | 0 | 0 | 0.1 | not resolved | vibrates |
| 450 | Li | 48 | 44 | 0.07 | 0.0612 ± 0.0023 | 4.84 ± 0.18 | 0 | 0 | 0.3 | not resolved | vibrates |
| 450 | Fe | 24 | 24 | 0.08 | 0.0288 ± 0.0014 | 2.27 ± 0.11 | 0 | 0 | 0.2 | not resolved | vibrates |
| 450 | Br | 168 | 168 | 0.08 | 0.0308 ± 0.0011 | 2.43 ± 0.09 | 0 | 0 | 0.2 | not resolved | vibrates |
| 450 | Sn | 12 | 12 | 0.06 | 0.0215 ± 0.0012 | 1.70 ± 0.09 | 0 | 0 | 0.2 | not resolved | vibrates |
| 500 | Li | 48 | 46 | 0.06 | 0.0688 ± 0.0014 | 5.43 ± 0.11 | 0 | 0 | 0.3 | not resolved | vibrates |
| 500 | Fe | 24 | 24 | 0.08 | 0.0310 ± 0.0010 | 2.45 ± 0.08 | 0 | 0 | 0.3 | not resolved | vibrates |
| 500 | Br | 168 | 168 | 0.08 | 0.0330 ± 0.0004 | 2.61 ± 0.03 | 0 | 0 | 0.3 | not resolved | vibrates |
| 500 | Sn | 12 | 12 | 0.05 | 0.0228 ± 0.0007 | 1.80 ± 0.06 | 0 | 0 | 0.2 | not resolved | vibrates |
| 575 | Li | 48 | 39 | 0.10 | 0.0861 ± 0.0036 | 6.80 ± 0.29 | 0 | 0 | 0.4 | not resolved | vibrates |
| 575 | Fe | 24 | 24 | 0.11 | 0.0387 ± 0.0014 | 3.05 ± 0.11 | 0 | 0 | 0.5 | not resolved | vibrates |
| 575 | Br | 168 | 168 | 0.11 | 0.0404 ± 0.0008 | 3.19 ± 0.06 | 0 | 0 | 0.4 | not resolved | vibrates |
| 575 | Sn | 12 | 12 | 0.06 | 0.0265 ± 0.0012 | 2.09 ± 0.09 | 0 | 0 | 0.3 | not resolved | vibrates |

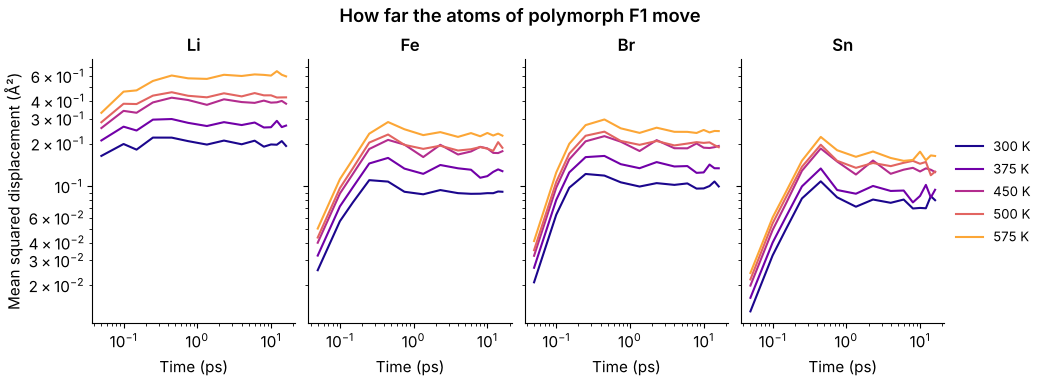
Each element's mean squared displacement against time in polymorph F1, with no defects put in. A level line is bounded motion, such as vibration or a group's turning, and one that keeps rising is hopping, diffusion or the sliding of layers or chains.

### Radial distributions

g(r) is the density of one element's atoms at a distance r from another's, over their mean density. It was gathered in the mean cell in steps of 0.05 Å, and is printed in steps of 0.1 Å from the first that isn't empty.

At 300 K:

| r (Å) | Li–Li | Li–Fe | Li–Br | Li–Sn | Fe–Fe | Fe–Br | Fe–Sn | Br–Br | Br–Sn | Sn–Sn |
| --- | --- | --- | --- | --- | --- | --- | --- | --- | --- | --- |
| 2.25 | 0 | 0 | 0.02 | 0 | 0 | 0.13 | 0 | 0 | 0 | 0 |
| 2.35 | 0 | 0 | 0.34 | 0 | 0 | 2.85 | 0 | 0 | 0 | 0 |
| 2.45 | 0 | 0 | 1.88 | 0 | 0 | 7.85 | 0 | 0 | 1.15 | 0 |
| 2.55 | 0 | 0 | 4.71 | 0 | 0 | 8.26 | 0 | 0 | 12.74 | 0 |
| 2.65 | 0 | 0 | 6.19 | 0 | 0 | 5.27 | 0 | 0 | 11.38 | 0 |
| 2.75 | 0 | 0 | 5.23 | 0 | 0 | 2.64 | 0 | 0 | 2.07 | 0 |
| 2.85 | 0 | 0 | 3.49 | 0 | 0 | 0.93 | 0 | 0 | 0.13 | 0 |
| 2.95 | 0 | 0 | 1.89 | 0 | 0 | 0.38 | 0 | 0 | 0 | 0 |
| 3.05 | 0.01 | 0 | 0.92 | 0 | 0 | 0.11 | 0 | 0 | 0 | 0 |
| 3.15 | 0.02 | 0.02 | 0.36 | 0 | 0 | 0.01 | 0 | 0 | 0 | 0 |
| 3.25 | 0.11 | 0.12 | 0.17 | 0 | 0 | 0.01 | 0 | 0.04 | 0 | 0 |
| 3.35 | 0.41 | 0.74 | 0.05 | 0.06 | 0 | 0.01 | 0 | 0.35 | 0 | 0 |
| 3.45 | 0.89 | 1.93 | 0.01 | 0.42 | 0 | 0 | 0 | 1.29 | 0 | 0 |
| 3.55 | 2.00 | 3.90 | 0 | 1.91 | 0.03 | 0 | 0 | 3.03 | 0 | 0 |
| 3.65 | 2.75 | 5.50 | 0 | 6.05 | 0.49 | 0 | 0 | 4.49 | 0 | 0 |
| 3.75 | 3.38 | 6.11 | 0 | 10.11 | 2.89 | 0 | 0 | 4.66 | 0 | 0 |
| 3.85 | 3.31 | 5.00 | 0 | 12.06 | 8.51 | 0 | 0 | 4.10 | 0 | 0 |
| 3.95 | 2.59 | 3.56 | 0.01 | 8.21 | 8.74 | 0 | 0 | 3.31 | 0 | 0 |
| 4.05 | 1.63 | 2.13 | 0.05 | 3.84 | 5.13 | 0 | 0 | 2.34 | 0 | 0 |
| 4.15 | 1.00 | 1.14 | 0.15 | 1.22 | 1.88 | 0.02 | 0 | 1.30 | 0.01 | 0 |
| 4.25 | 0.39 | 0.39 | 0.42 | 0.38 | 0.38 | 0.08 | 0 | 0.60 | 0.01 | 0 |
| 4.35 | 0.20 | 0.13 | 0.88 | 0.08 | 0.06 | 0.32 | 0 | 0.21 | 0.06 | 0 |
| 4.45 | 0.05 | 0.02 | 1.37 | 0.01 | 0 | 0.88 | 0 | 0.06 | 0.24 | 0 |
| 4.55 | 0.02 | 0 | 1.74 | 0 | 0 | 1.63 | 0 | 0.01 | 0.74 | 0 |
| 4.65 | 0 | 0 | 1.80 | 0 | 0 | 2.19 | 0 | 0 | 1.53 | 0 |
| 4.75 | 0 | 0 | 1.54 | 0 | 0 | 1.86 | 0 | 0 | 1.88 | 0 |
| 4.85 | 0 | 0 | 1.24 | 0 | 0 | 1.24 | 0 | 0.05 | 1.83 | 0 |
| 4.95 | 0 | 0 | 1.06 | 0 | 0 | 0.93 | 0 | 0.19 | 1.40 | 0 |
| 5.05 | 0 | 0 | 1.13 | 0 | 0 | 1.02 | 0 | 0.49 | 1.27 | 0 |
| 5.15 | 0 | 0 | 1.14 | 0 | 0 | 1.35 | 0 | 0.78 | 1.68 | 0 |
| 5.25 | 0 | 0 | 1.05 | 0 | 0 | 1.47 | 0 | 0.99 | 1.74 | 0 |
| 5.35 | 0 | 0 | 0.94 | 0.01 | 0 | 1.12 | 0 | 0.98 | 1.30 | 0 |
| 5.45 | 0.01 | 0.01 | 0.68 | 0.01 | 0 | 0.75 | 0 | 1.04 | 0.74 | 0 |
| 5.55 | 0.02 | 0.04 | 0.51 | 0.01 | 0 | 0.49 | 0 | 0.86 | 0.35 | 0 |
| 5.65 | 0.03 | 0.12 | 0.66 | 0.06 | 0 | 0.59 | 0 | 0.59 | 0.26 | 0 |
| 5.75 | 0.06 | 0.18 | 1.11 | 0.16 | 0 | 1.21 | 0 | 0.31 | 0.63 | 0 |
| 5.85 | 0.09 | 0.37 | 1.72 | 0.35 | 0 | 1.98 | 0 | 0.18 | 1.25 | 0 |
| 5.95 | 0.11 | 0.50 | 2.06 | 0.67 | 0 | 2.24 | 0.01 | 0.19 | 2.10 | 0 |

At 375 K:

| r (Å) | Li–Li | Li–Fe | Li–Br | Li–Sn | Fe–Fe | Fe–Br | Fe–Sn | Br–Br | Br–Sn | Sn–Sn |
| --- | --- | --- | --- | --- | --- | --- | --- | --- | --- | --- |
| 2.25 | 0 | 0 | 0.04 | 0 | 0 | 0.21 | 0 | 0 | 0 | 0 |
| 2.35 | 0 | 0 | 0.63 | 0 | 0 | 3.17 | 0 | 0 | 0.04 | 0 |
| 2.45 | 0 | 0 | 2.35 | 0 | 0 | 7.56 | 0 | 0 | 2.16 | 0 |
| 2.55 | 0 | 0 | 4.59 | 0 | 0 | 7.91 | 0 | 0 | 11.40 | 0 |
| 2.65 | 0 | 0 | 5.47 | 0 | 0 | 5.17 | 0 | 0 | 10.93 | 0 |
| 2.75 | 0 | 0 | 4.78 | 0 | 0 | 2.71 | 0 | 0 | 2.81 | 0 |
| 2.85 | 0 | 0 | 3.25 | 0 | 0 | 1.13 | 0 | 0 | 0.26 | 0 |
| 2.95 | 0.01 | 0 | 2.07 | 0 | 0 | 0.45 | 0 | 0 | 0.02 | 0 |
| 3.05 | 0.03 | 0.01 | 1.13 | 0 | 0 | 0.14 | 0 | 0 | 0 | 0 |
| 3.15 | 0.11 | 0.07 | 0.56 | 0 | 0 | 0.07 | 0 | 0.01 | 0 | 0 |
| 3.25 | 0.22 | 0.27 | 0.26 | 0.02 | 0 | 0.02 | 0 | 0.06 | 0 | 0 |
| 3.35 | 0.56 | 0.84 | 0.11 | 0.21 | 0.03 | 0.01 | 0 | 0.46 | 0 | 0 |
| 3.45 | 0.97 | 2.25 | 0.05 | 0.81 | 0 | 0 | 0 | 1.44 | 0 | 0 |
| 3.55 | 1.96 | 3.71 | 0.02 | 2.54 | 0 | 0 | 0 | 2.96 | 0 | 0 |
| 3.65 | 2.46 | 4.92 | 0.01 | 5.78 | 0.54 | 0 | 0 | 4.35 | 0 | 0 |
| 3.75 | 2.98 | 5.42 | 0.01 | 9.25 | 2.87 | 0 | 0 | 4.45 | 0 | 0 |
| 3.85 | 2.78 | 5.09 | 0.02 | 10.46 | 7.32 | 0 | 0 | 3.90 | 0 | 0 |
| 3.95 | 2.57 | 3.78 | 0.03 | 8.16 | 8.51 | 0 | 0 | 3.09 | 0 | 0 |
| 4.05 | 1.92 | 2.14 | 0.09 | 4.48 | 6.02 | 0 | 0 | 2.34 | 0 | 0 |
| 4.15 | 1.34 | 1.27 | 0.24 | 1.86 | 2.23 | 0.02 | 0 | 1.48 | 0 | 0 |
| 4.25 | 0.52 | 0.64 | 0.51 | 0.67 | 0.47 | 0.13 | 0 | 0.77 | 0.02 | 0 |
| 4.35 | 0.22 | 0.26 | 0.88 | 0.21 | 0.14 | 0.36 | 0 | 0.36 | 0.06 | 0 |
| 4.45 | 0.11 | 0.06 | 1.28 | 0.06 | 0.02 | 0.83 | 0 | 0.13 | 0.30 | 0 |
| 4.55 | 0.04 | 0 | 1.62 | 0.02 | 0 | 1.58 | 0 | 0.04 | 0.70 | 0 |
| 4.65 | 0.01 | 0 | 1.67 | 0 | 0 | 1.97 | 0 | 0.01 | 1.42 | 0 |
| 4.75 | 0 | 0 | 1.57 | 0 | 0 | 1.84 | 0 | 0.02 | 1.74 | 0 |
| 4.85 | 0 | 0 | 1.28 | 0.01 | 0 | 1.44 | 0 | 0.06 | 1.77 | 0 |
| 4.95 | 0 | 0 | 1.13 | 0 | 0 | 1.03 | 0 | 0.22 | 1.54 | 0 |
| 5.05 | 0 | 0 | 1.07 | 0 | 0 | 1.00 | 0 | 0.49 | 1.47 | 0 |
| 5.15 | 0 | 0 | 1.04 | 0 | 0 | 1.20 | 0 | 0.77 | 1.40 | 0 |
| 5.25 | 0 | 0 | 0.95 | 0.01 | 0 | 1.26 | 0 | 0.92 | 1.56 | 0 |
| 5.35 | 0.01 | 0.01 | 0.85 | 0 | 0 | 1.16 | 0 | 0.94 | 1.26 | 0 |
| 5.45 | 0.02 | 0.04 | 0.69 | 0.04 | 0 | 0.81 | 0 | 0.92 | 0.90 | 0 |
| 5.55 | 0.02 | 0.08 | 0.70 | 0.10 | 0 | 0.62 | 0 | 0.84 | 0.53 | 0 |
| 5.65 | 0.03 | 0.14 | 0.87 | 0.12 | 0 | 0.70 | 0 | 0.61 | 0.39 | 0 |
| 5.75 | 0.07 | 0.21 | 1.19 | 0.23 | 0 | 1.27 | 0 | 0.39 | 0.65 | 0 |
| 5.85 | 0.11 | 0.34 | 1.63 | 0.41 | 0 | 1.87 | 0 | 0.27 | 1.30 | 0 |
| 5.95 | 0.15 | 0.53 | 1.87 | 0.54 | 0 | 2.14 | 0 | 0.25 | 2.01 | 0 |

At 450 K:

| r (Å) | Li–Li | Li–Fe | Li–Br | Li–Sn | Fe–Fe | Fe–Br | Fe–Sn | Br–Br | Br–Sn | Sn–Sn |
| --- | --- | --- | --- | --- | --- | --- | --- | --- | --- | --- |
| 2.15 | 0 | 0 | 0.01 | 0 | 0 | 0 | 0 | 0 | 0 | 0 |
| 2.25 | 0 | 0 | 0.12 | 0 | 0 | 0.40 | 0 | 0 | 0 | 0 |
| 2.35 | 0 | 0 | 0.80 | 0 | 0 | 3.50 | 0 | 0 | 0.02 | 0 |
| 2.45 | 0 | 0 | 2.62 | 0 | 0 | 7.41 | 0 | 0 | 2.38 | 0 |
| 2.55 | 0 | 0 | 4.33 | 0 | 0 | 6.99 | 0 | 0 | 11.47 | 0 |
| 2.65 | 0 | 0 | 4.93 | 0 | 0 | 5.16 | 0 | 0 | 10.38 | 0 |
| 2.75 | 0 | 0 | 4.41 | 0 | 0 | 2.85 | 0 | 0 | 3.18 | 0 |
| 2.85 | 0 | 0 | 3.12 | 0 | 0 | 1.40 | 0 | 0 | 0.41 | 0 |
| 2.95 | 0.01 | 0.01 | 2.11 | 0 | 0 | 0.58 | 0 | 0 | 0.07 | 0 |
| 3.05 | 0.04 | 0 | 1.31 | 0 | 0 | 0.27 | 0 | 0 | 0.01 | 0 |
| 3.15 | 0.08 | 0.10 | 0.77 | 0.02 | 0 | 0.08 | 0 | 0.01 | 0 | 0 |
| 3.25 | 0.30 | 0.26 | 0.43 | 0.09 | 0 | 0.06 | 0 | 0.14 | 0 | 0 |
| 3.35 | 0.57 | 0.90 | 0.21 | 0.23 | 0 | 0.02 | 0 | 0.56 | 0 | 0 |
| 3.45 | 0.91 | 2.26 | 0.10 | 1.21 | 0 | 0.01 | 0 | 1.62 | 0 | 0 |
| 3.55 | 1.53 | 3.64 | 0.06 | 2.37 | 0.06 | 0 | 0 | 2.89 | 0 | 0 |
| 3.65 | 2.45 | 4.35 | 0.02 | 5.31 | 0.88 | 0.01 | 0 | 4.00 | 0 | 0 |
| 3.75 | 2.81 | 5.01 | 0.02 | 8.40 | 2.80 | 0.01 | 0 | 4.11 | 0 | 0 |
| 3.85 | 2.81 | 4.74 | 0.03 | 9.39 | 5.61 | 0 | 0 | 3.66 | 0 | 0 |
| 3.95 | 2.63 | 3.61 | 0.04 | 7.88 | 7.54 | 0 | 0 | 3.08 | 0 | 0 |
| 4.05 | 1.79 | 2.62 | 0.14 | 5.05 | 5.88 | 0.01 | 0 | 2.29 | 0 | 0 |
| 4.15 | 1.35 | 1.55 | 0.27 | 2.84 | 3.37 | 0.03 | 0 | 1.61 | 0 | 0 |
| 4.25 | 0.70 | 0.85 | 0.54 | 1.18 | 1.29 | 0.17 | 0 | 0.99 | 0.04 | 0 |
| 4.35 | 0.40 | 0.52 | 0.86 | 0.43 | 0.47 | 0.40 | 0 | 0.58 | 0.11 | 0 |
| 4.45 | 0.25 | 0.16 | 1.17 | 0.18 | 0.09 | 0.75 | 0 | 0.28 | 0.27 | 0 |
| 4.55 | 0.10 | 0.09 | 1.53 | 0.04 | 0.05 | 1.31 | 0 | 0.10 | 0.66 | 0 |
| 4.65 | 0.03 | 0.02 | 1.58 | 0.03 | 0.02 | 1.74 | 0 | 0.05 | 1.19 | 0 |
| 4.75 | 0.02 | 0.03 | 1.53 | 0 | 0 | 1.78 | 0 | 0.03 | 1.56 | 0 |
| 4.85 | 0.01 | 0 | 1.40 | 0 | 0 | 1.52 | 0 | 0.10 | 1.75 | 0 |
| 4.95 | 0.01 | 0.01 | 1.24 | 0 | 0 | 1.28 | 0 | 0.24 | 1.71 | 0 |
| 5.05 | 0.01 | 0.01 | 1.07 | 0 | 0 | 1.15 | 0 | 0.49 | 1.51 | 0 |
| 5.15 | 0 | 0.01 | 0.96 | 0.01 | 0 | 1.15 | 0 | 0.75 | 1.50 | 0 |
| 5.25 | 0.02 | 0.03 | 0.89 | 0.03 | 0 | 1.16 | 0 | 0.87 | 1.37 | 0 |
| 5.35 | 0.01 | 0.01 | 0.79 | 0.03 | 0 | 1.06 | 0 | 0.85 | 1.17 | 0 |
| 5.45 | 0.02 | 0.05 | 0.75 | 0.05 | 0 | 0.87 | 0 | 0.83 | 1.03 | 0 |
| 5.55 | 0.04 | 0.10 | 0.76 | 0.09 | 0 | 0.74 | 0 | 0.74 | 0.67 | 0 |
| 5.65 | 0.07 | 0.18 | 0.91 | 0.14 | 0 | 0.86 | 0 | 0.61 | 0.54 | 0 |
| 5.75 | 0.09 | 0.23 | 1.20 | 0.25 | 0 | 1.23 | 0 | 0.48 | 0.68 | 0 |
| 5.85 | 0.14 | 0.46 | 1.47 | 0.43 | 0 | 1.59 | 0 | 0.39 | 1.23 | 0 |
| 5.95 | 0.21 | 0.41 | 1.74 | 0.52 | 0.01 | 1.99 | 0.02 | 0.35 | 1.72 | 0 |

At 500 K:

| r (Å) | Li–Li | Li–Fe | Li–Br | Li–Sn | Fe–Fe | Fe–Br | Fe–Sn | Br–Br | Br–Sn | Sn–Sn |
| --- | --- | --- | --- | --- | --- | --- | --- | --- | --- | --- |
| 2.15 | 0 | 0 | 0.01 | 0 | 0 | 0 | 0 | 0 | 0 | 0 |
| 2.25 | 0 | 0 | 0.17 | 0 | 0 | 0.45 | 0 | 0 | 0 | 0 |
| 2.35 | 0 | 0 | 1.06 | 0 | 0 | 3.82 | 0 | 0 | 0.15 | 0 |
| 2.45 | 0 | 0 | 2.69 | 0 | 0 | 7.39 | 0 | 0 | 2.95 | 0 |
| 2.55 | 0 | 0 | 4.35 | 0 | 0 | 6.82 | 0 | 0 | 10.83 | 0 |
| 2.65 | 0 | 0 | 4.62 | 0 | 0 | 4.96 | 0 | 0 | 9.72 | 0 |
| 2.75 | 0 | 0 | 4.10 | 0 | 0 | 2.74 | 0 | 0 | 3.60 | 0 |
| 2.85 | 0.01 | 0 | 3.08 | 0 | 0 | 1.41 | 0 | 0 | 0.70 | 0 |
| 2.95 | 0.02 | 0.02 | 2.07 | 0 | 0 | 0.65 | 0 | 0 | 0.06 | 0 |
| 3.05 | 0.09 | 0.01 | 1.35 | 0 | 0 | 0.35 | 0 | 0 | 0.01 | 0 |
| 3.15 | 0.17 | 0.20 | 0.82 | 0.02 | 0 | 0.14 | 0 | 0.02 | 0 | 0 |
| 3.25 | 0.38 | 0.46 | 0.50 | 0.09 | 0 | 0.09 | 0 | 0.16 | 0 | 0 |
| 3.35 | 0.64 | 1.01 | 0.27 | 0.34 | 0 | 0.03 | 0 | 0.66 | 0 | 0 |
| 3.45 | 1.18 | 2.35 | 0.16 | 1.08 | 0.09 | 0.01 | 0 | 1.62 | 0 | 0 |
| 3.55 | 1.69 | 3.48 | 0.07 | 3.01 | 0.20 | 0 | 0 | 2.93 | 0 | 0 |
| 3.65 | 2.22 | 4.32 | 0.06 | 5.47 | 0.70 | 0 | 0 | 3.85 | 0 | 0 |
| 3.75 | 2.41 | 4.88 | 0.04 | 7.66 | 3.10 | 0 | 0 | 4.02 | 0 | 0 |
| 3.85 | 2.57 | 4.43 | 0.05 | 8.67 | 5.57 | 0 | 0 | 3.59 | 0 | 0 |
| 3.95 | 2.55 | 3.47 | 0.08 | 7.52 | 6.73 | 0 | 0 | 2.93 | 0 | 0 |
| 4.05 | 1.74 | 2.74 | 0.16 | 5.22 | 6.04 | 0.01 | 0 | 2.32 | 0 | 0 |
| 4.15 | 1.33 | 1.55 | 0.33 | 3.00 | 3.67 | 0.07 | 0 | 1.66 | 0.01 | 0 |
| 4.25 | 0.87 | 0.92 | 0.55 | 1.47 | 1.38 | 0.17 | 0 | 1.06 | 0.03 | 0 |
| 4.35 | 0.48 | 0.61 | 0.86 | 0.66 | 0.49 | 0.44 | 0 | 0.63 | 0.10 | 0 |
| 4.45 | 0.27 | 0.28 | 1.21 | 0.31 | 0.15 | 0.83 | 0 | 0.33 | 0.29 | 0 |
| 4.55 | 0.17 | 0.09 | 1.42 | 0.09 | 0.05 | 1.28 | 0 | 0.15 | 0.74 | 0 |
| 4.65 | 0.06 | 0.06 | 1.48 | 0.06 | 0.02 | 1.58 | 0 | 0.07 | 1.16 | 0 |
| 4.75 | 0.04 | 0.01 | 1.50 | 0 | 0 | 1.70 | 0 | 0.05 | 1.45 | 0 |
| 4.85 | 0.02 | 0.02 | 1.37 | 0 | 0 | 1.52 | 0 | 0.11 | 1.67 | 0 |
| 4.95 | 0 | 0 | 1.19 | 0.01 | 0 | 1.28 | 0 | 0.26 | 1.70 | 0 |
| 5.05 | 0.01 | 0 | 1.07 | 0 | 0 | 1.16 | 0 | 0.48 | 1.47 | 0 |
| 5.15 | 0.01 | 0.01 | 0.98 | 0 | 0 | 1.11 | 0 | 0.72 | 1.47 | 0 |
| 5.25 | 0.02 | 0.02 | 0.91 | 0.04 | 0 | 1.10 | 0 | 0.82 | 1.30 | 0 |
| 5.35 | 0.02 | 0.03 | 0.77 | 0.07 | 0 | 1.11 | 0 | 0.83 | 1.14 | 0 |
| 5.45 | 0.02 | 0.07 | 0.80 | 0.09 | 0 | 0.91 | 0 | 0.81 | 0.95 | 0 |
| 5.55 | 0.04 | 0.12 | 0.79 | 0.10 | 0 | 0.84 | 0 | 0.76 | 0.79 | 0 |
| 5.65 | 0.04 | 0.19 | 0.96 | 0.19 | 0 | 0.94 | 0 | 0.64 | 0.71 | 0 |
| 5.75 | 0.09 | 0.22 | 1.24 | 0.23 | 0 | 1.27 | 0 | 0.50 | 0.90 | 0 |
| 5.85 | 0.15 | 0.36 | 1.52 | 0.36 | 0 | 1.63 | 0.01 | 0.39 | 1.21 | 0 |
| 5.95 | 0.21 | 0.44 | 1.69 | 0.49 | 0.01 | 1.88 | 0.04 | 0.37 | 1.74 | 0 |

At 575 K:

| r (Å) | Li–Li | Li–Fe | Li–Br | Li–Sn | Fe–Fe | Fe–Br | Fe–Sn | Br–Br | Br–Sn | Sn–Sn |
| --- | --- | --- | --- | --- | --- | --- | --- | --- | --- | --- |
| 2.15 | 0 | 0 | 0.03 | 0 | 0 | 0.01 | 0 | 0 | 0 | 0 |
| 2.25 | 0 | 0 | 0.34 | 0 | 0 | 0.72 | 0 | 0 | 0 | 0 |
| 2.35 | 0 | 0 | 1.28 | 0 | 0 | 3.90 | 0 | 0 | 0.18 | 0 |
| 2.45 | 0 | 0 | 3.02 | 0 | 0 | 7.20 | 0 | 0 | 2.95 | 0 |
| 2.55 | 0 | 0 | 4.07 | 0 | 0 | 6.88 | 0 | 0 | 10.47 | 0 |
| 2.65 | 0 | 0 | 4.28 | 0 | 0 | 4.70 | 0 | 0 | 9.89 | 0 |
| 2.75 | 0 | 0 | 3.66 | 0 | 0 | 2.77 | 0 | 0 | 3.90 | 0 |
| 2.85 | 0.01 | 0 | 2.83 | 0 | 0 | 1.31 | 0 | 0 | 0.80 | 0 |
| 2.95 | 0.01 | 0.01 | 2.15 | 0 | 0 | 0.70 | 0 | 0 | 0.18 | 0 |
| 3.05 | 0.16 | 0.05 | 1.45 | 0 | 0 | 0.37 | 0 | 0 | 0.03 | 0 |
| 3.15 | 0.32 | 0.20 | 0.97 | 0 | 0 | 0.22 | 0 | 0.05 | 0 | 0 |
| 3.25 | 0.39 | 0.66 | 0.62 | 0.09 | 0 | 0.17 | 0 | 0.23 | 0.01 | 0 |
| 3.35 | 0.71 | 1.51 | 0.40 | 0.62 | 0 | 0.10 | 0 | 0.72 | 0 | 0 |
| 3.45 | 1.40 | 2.46 | 0.22 | 1.47 | 0.09 | 0.05 | 0 | 1.68 | 0 | 0 |
| 3.55 | 1.47 | 3.26 | 0.16 | 2.91 | 0.18 | 0.04 | 0 | 2.77 | 0 | 0 |
| 3.65 | 2.05 | 3.70 | 0.10 | 5.05 | 1.27 | 0.02 | 0 | 3.54 | 0 | 0 |
| 3.75 | 2.20 | 4.29 | 0.07 | 7.03 | 2.72 | 0.01 | 0 | 3.76 | 0 | 0 |
| 3.85 | 2.31 | 4.19 | 0.10 | 7.35 | 4.78 | 0.01 | 0 | 3.38 | 0 | 0 |
| 3.95 | 2.17 | 3.29 | 0.13 | 7.31 | 6.63 | 0.01 | 0 | 2.87 | 0 | 0 |
| 4.05 | 1.66 | 2.61 | 0.22 | 5.87 | 5.61 | 0.03 | 0 | 2.27 | 0.01 | 0 |
| 4.15 | 1.38 | 1.99 | 0.39 | 3.37 | 3.49 | 0.08 | 0 | 1.79 | 0.01 | 0 |
| 4.25 | 1.05 | 1.26 | 0.59 | 2.24 | 1.80 | 0.23 | 0 | 1.32 | 0.03 | 0 |
| 4.35 | 0.70 | 0.80 | 0.83 | 0.86 | 0.88 | 0.46 | 0 | 0.83 | 0.14 | 0 |
| 4.45 | 0.42 | 0.39 | 1.09 | 0.43 | 0.42 | 0.77 | 0 | 0.49 | 0.34 | 0 |
| 4.55 | 0.28 | 0.27 | 1.30 | 0.20 | 0.26 | 1.14 | 0 | 0.26 | 0.67 | 0 |
| 4.65 | 0.17 | 0.12 | 1.39 | 0.08 | 0.14 | 1.50 | 0 | 0.14 | 1.04 | 0 |
| 4.75 | 0.08 | 0.09 | 1.36 | 0.08 | 0.05 | 1.55 | 0 | 0.10 | 1.28 | 0 |
| 4.85 | 0.05 | 0.03 | 1.28 | 0.04 | 0.03 | 1.48 | 0 | 0.15 | 1.44 | 0 |
| 4.95 | 0.06 | 0.03 | 1.17 | 0.02 | 0.02 | 1.26 | 0 | 0.30 | 1.59 | 0 |
| 5.05 | 0.03 | 0.02 | 1.06 | 0.01 | 0.01 | 1.11 | 0 | 0.45 | 1.45 | 0 |
| 5.15 | 0.03 | 0.02 | 0.99 | 0.03 | 0 | 1.01 | 0 | 0.66 | 1.40 | 0 |
| 5.25 | 0.02 | 0.04 | 0.87 | 0.03 | 0 | 1.05 | 0 | 0.76 | 1.36 | 0 |
| 5.35 | 0.04 | 0.05 | 0.81 | 0.07 | 0 | 1.05 | 0 | 0.73 | 1.31 | 0 |
| 5.45 | 0.05 | 0.07 | 0.86 | 0.10 | 0 | 0.97 | 0 | 0.74 | 1.02 | 0 |
| 5.55 | 0.09 | 0.09 | 0.97 | 0.10 | 0 | 1.05 | 0 | 0.71 | 0.94 | 0 |
| 5.65 | 0.09 | 0.14 | 1.07 | 0.17 | 0 | 1.14 | 0 | 0.62 | 0.84 | 0 |
| 5.75 | 0.16 | 0.22 | 1.27 | 0.20 | 0 | 1.35 | 0 | 0.56 | 0.94 | 0 |
| 5.85 | 0.16 | 0.32 | 1.48 | 0.35 | 0.01 | 1.62 | 0.01 | 0.45 | 1.31 | 0 |
| 5.95 | 0.30 | 0.44 | 1.57 | 0.42 | 0.02 | 1.73 | 0.03 | 0.46 | 1.56 | 0 |

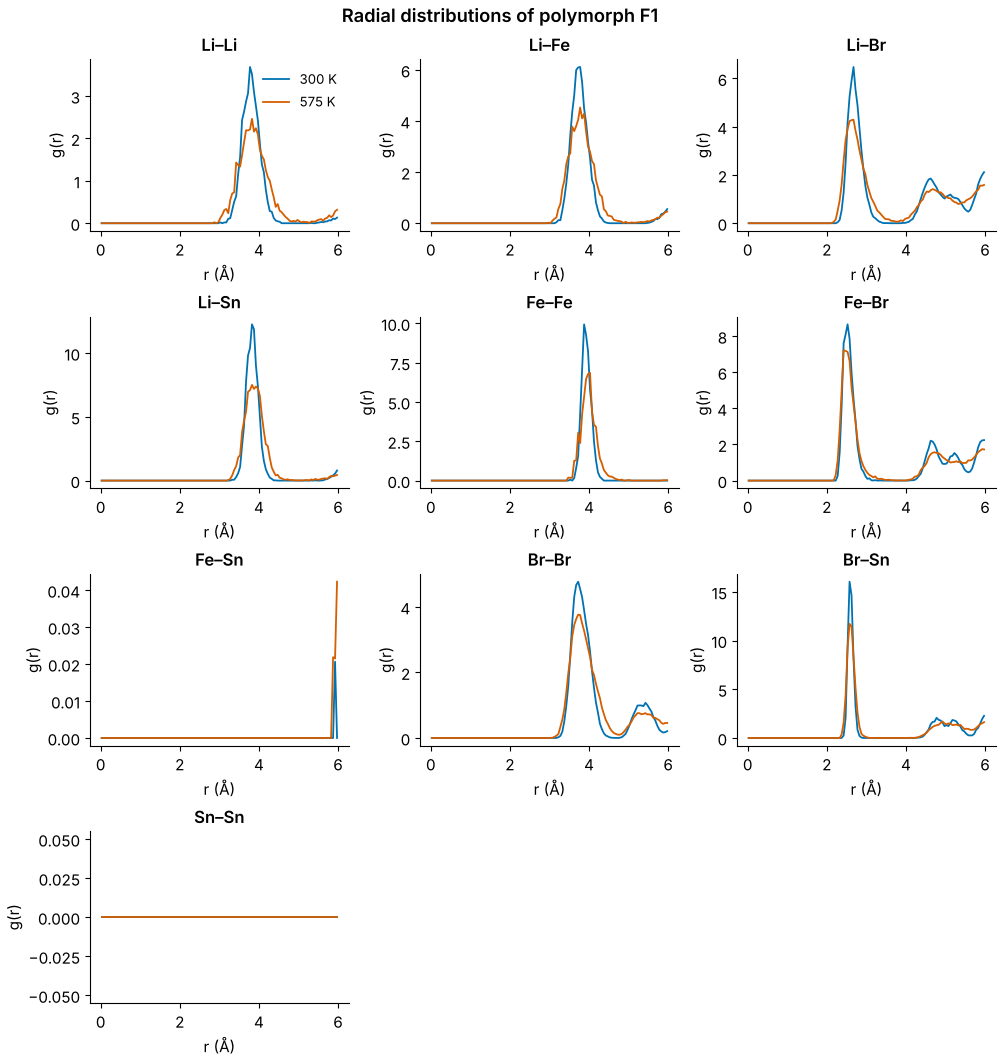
The radial distribution of each pair of elements in polymorph F1, at 300 and 575 K.

The number of neighbours is the integral of 4πr²ρ g(r) out to the minimum after the first peak, on the finer steps. A peak under 0.8 doesn't count, and a pair is left out unless g(r), smoothed, then falls to under 1 and under 0.6 of the peak within the range gathered.

| T (K) | Pair | Peak (Å) | Height | Minimum (Å) | Of the second round the first | Of the first round the second |
| --- | --- | --- | --- | --- | --- | --- |
| 300 | Li–Li | 3.78 | 3.7 | 4.70 | 2.50 | 2.50 |
| 375 | Li–Li | 3.78 | 3.1 | 5.00 | 2.50 | 2.50 |
| 450 | Li–Li | 3.88 | 3.0 | 5.10 | 2.51 | 2.51 |
| 500 | Li–Li | 3.93 | 2.7 | 5.00 | 2.50 | 2.50 |
| 575 | Li–Li | 3.83 | 2.5 | 5.30 | 2.53 | 2.53 |
| 300 | Li–Fe | 3.78 | 6.1 | 4.65 | 2.00 | 4.00 |
| 375 | Li–Fe | 3.73 | 5.7 | 4.70 | 2.00 | 4.00 |
| 450 | Li–Fe | 3.78 | 5.1 | 5.10 | 2.00 | 4.00 |
| 500 | Li–Fe | 3.73 | 5.1 | 5.05 | 2.00 | 4.00 |
| 575 | Li–Fe | 3.78 | 4.5 | 5.10 | 2.01 | 4.02 |
| 300 | Li–Br | 2.68 | 6.5 | 3.75 | 6.00 | 1.71 |
| 375 | Li–Br | 2.68 | 5.6 | 3.75 | 6.00 | 1.71 |
| 450 | Li–Br | 2.62 | 5.0 | 3.80 | 6.00 | 1.72 |
| 500 | Li–Br | 2.68 | 4.6 | 3.80 | 6.00 | 1.72 |
| 575 | Li–Br | 2.68 | 4.3 | 3.80 | 6.00 | 1.71 |
| 300 | Li–Sn | 3.83 | 12.3 | 4.60 | 1.50 | 6.00 |
| 375 | Li–Sn | 3.83 | 10.8 | 4.70 | 1.50 | 6.00 |
| 450 | Li–Sn | 3.83 | 9.4 | 4.85 | 1.50 | 6.00 |
| 500 | Li–Sn | 3.88 | 8.9 | 4.85 | 1.50 | 6.00 |
| 575 | Li–Sn | 3.83 | 7.5 | 5.05 | 1.50 | 6.00 |
| 300 | Fe–Fe | 3.88 | 9.9 | 4.50 | 2.00 | 2.00 |
| 375 | Fe–Fe | 3.93 | 8.5 | 4.60 | 2.00 | 2.00 |
| 450 | Fe–Fe | 3.98 | 7.9 | 4.85 | 2.00 | 2.00 |
| 500 | Fe–Fe | 3.93 | 6.8 | 4.85 | 2.00 | 2.00 |
| 575 | Fe–Fe | 4.03 | 6.8 | 5.20 | 2.00 | 2.00 |
| 300 | Fe–Br | 2.53 | 8.7 | 3.55 | 6.00 | 0.86 |
| 375 | Fe–Br | 2.53 | 8.3 | 3.80 | 6.00 | 0.86 |
| 450 | Fe–Br | 2.48 | 8.1 | 3.95 | 6.00 | 0.86 |
| 500 | Fe–Br | 2.48 | 7.9 | 3.70 | 6.00 | 0.86 |
| 575 | Fe–Br | 2.43 | 7.2 | 3.90 | 6.00 | 0.86 |
| 300 | Br–Br | 3.73 | 4.8 | 4.70 | 12.00 | 12.00 |
| 375 | Br–Br | 3.73 | 4.5 | 4.70 | 12.00 | 12.00 |
| 450 | Br–Br | 3.73 | 4.2 | 4.75 | 12.00 | 12.00 |
| 500 | Br–Br | 3.73 | 4.1 | 4.75 | 12.00 | 12.00 |
| 575 | Br–Br | 3.73 | 3.8 | 4.75 | 11.99 | 11.99 |
| 300 | Br–Sn | 2.58 | 16.0 | 3.05 | 0.43 | 6.00 |
| 375 | Br–Sn | 2.58 | 14.1 | 3.15 | 0.43 | 6.00 |
| 450 | Br–Sn | 2.58 | 13.6 | 3.20 | 0.43 | 6.00 |
| 500 | Br–Sn | 2.58 | 12.8 | 3.20 | 0.43 | 6.00 |
| 575 | Br–Sn | 2.58 | 11.7 | 3.40 | 0.43 | 6.00 |

### Vibrational spectra

Each element's spectrum is the power of the Fourier transform of its velocities, in overlapping windows of 4 ps, with the frequencies corrected for the time step. For comparison the 756 harmonic modes of the same box were found at 0 K by finite displacements, up to 9.5 THz, and none is imaginary beyond 0.3i THz. The difference between the two is from expansion and anharmonic motion.

The spectrum of Li in 1/THz, smoothed by a Gaussian of σ = 0.15 THz, up to 10.9 THz and without the empty rows:

| THz | Harmonic | 300 K | 375 K | 450 K | 500 K | 575 K |
| --- | --- | --- | --- | --- | --- | --- |
| 0.12 | 0.001 | 0.000 | 0.000 | 0.000 | 0.000 | 0.001 |
| 0.38 | 0.000 | 0.001 | 0.001 | 0.003 | 0.001 | 0.003 |
| 0.62 | 0.003 | 0.004 | 0.004 | 0.007 | 0.004 | 0.006 |
| 0.88 | 0.005 | 0.007 | 0.008 | 0.011 | 0.009 | 0.012 |
| 1.12 | 0.010 | 0.010 | 0.011 | 0.014 | 0.014 | 0.017 |
| 1.38 | 0.010 | 0.014 | 0.016 | 0.018 | 0.019 | 0.023 |
| 1.62 | 0.015 | 0.019 | 0.021 | 0.022 | 0.022 | 0.026 |
| 1.88 | 0.018 | 0.020 | 0.021 | 0.023 | 0.023 | 0.025 |
| 2.12 | 0.015 | 0.022 | 0.021 | 0.025 | 0.027 | 0.028 |
| 2.38 | 0.019 | 0.026 | 0.026 | 0.030 | 0.031 | 0.034 |
| 2.62 | 0.019 | 0.025 | 0.026 | 0.032 | 0.031 | 0.037 |
| 2.88 | 0.012 | 0.025 | 0.028 | 0.035 | 0.036 | 0.043 |
| 3.12 | 0.016 | 0.032 | 0.036 | 0.042 | 0.045 | 0.051 |
| 3.38 | 0.020 | 0.037 | 0.041 | 0.048 | 0.050 | 0.054 |
| 3.62 | 0.016 | 0.036 | 0.042 | 0.050 | 0.053 | 0.055 |
| 3.88 | 0.012 | 0.039 | 0.047 | 0.055 | 0.058 | 0.061 |
| 4.12 | 0.005 | 0.050 | 0.059 | 0.065 | 0.066 | 0.072 |
| 4.38 | 0.016 | 0.063 | 0.069 | 0.075 | 0.078 | 0.083 |
| 4.62 | 0.032 | 0.073 | 0.080 | 0.085 | 0.095 | 0.096 |
| 4.88 | 0.027 | 0.096 | 0.099 | 0.102 | 0.114 | 0.111 |
| 5.12 | 0.042 | 0.125 | 0.122 | 0.126 | 0.130 | 0.125 |
| 5.38 | 0.079 | 0.148 | 0.140 | 0.149 | 0.144 | 0.136 |
| 5.62 | 0.160 | 0.168 | 0.153 | 0.163 | 0.154 | 0.137 |
| 5.88 | 0.196 | 0.173 | 0.158 | 0.157 | 0.151 | 0.135 |
| 6.12 | 0.282 | 0.157 | 0.152 | 0.140 | 0.135 | 0.130 |
| 6.38 | 0.212 | 0.141 | 0.139 | 0.128 | 0.125 | 0.122 |
| 6.62 | 0.179 | 0.135 | 0.129 | 0.122 | 0.121 | 0.120 |
| 6.88 | 0.134 | 0.135 | 0.126 | 0.120 | 0.120 | 0.122 |
| 7.12 | 0.260 | 0.140 | 0.131 | 0.124 | 0.126 | 0.126 |
| 7.38 | 0.210 | 0.150 | 0.140 | 0.137 | 0.136 | 0.133 |
| 7.62 | 0.180 | 0.167 | 0.149 | 0.155 | 0.148 | 0.145 |
| 7.88 | 0.230 | 0.186 | 0.166 | 0.173 | 0.162 | 0.155 |
| 8.12 | 0.278 | 0.199 | 0.188 | 0.182 | 0.172 | 0.161 |
| 8.38 | 0.330 | 0.205 | 0.203 | 0.181 | 0.175 | 0.166 |
| 8.62 | 0.291 | 0.203 | 0.200 | 0.177 | 0.172 | 0.164 |
| 8.88 | 0.290 | 0.185 | 0.181 | 0.163 | 0.161 | 0.152 |
| 9.12 | 0.181 | 0.157 | 0.159 | 0.143 | 0.143 | 0.133 |
| 9.38 | 0.131 | 0.128 | 0.132 | 0.124 | 0.123 | 0.116 |
| 9.62 | 0.061 | 0.101 | 0.104 | 0.105 | 0.103 | 0.098 |
| 9.88 | 0.003 | 0.079 | 0.083 | 0.087 | 0.084 | 0.080 |
| 10.12 | 0.000 | 0.061 | 0.067 | 0.067 | 0.067 | 0.068 |
| 10.38 | 0.000 | 0.047 | 0.054 | 0.052 | 0.054 | 0.057 |
| 10.62 | 0.000 | 0.037 | 0.043 | 0.042 | 0.046 | 0.048 |
| 10.88 | 0.000 | 0.030 | 0.035 | 0.035 | 0.039 | 0.042 |

The spectrum of Fe in 1/THz, smoothed by a Gaussian of σ = 0.15 THz, up to 10.9 THz and without the empty rows:

| THz | Harmonic | 300 K | 375 K | 450 K | 500 K | 575 K |
| --- | --- | --- | --- | --- | --- | --- |
| 0.12 | 0.007 | 0.001 | 0.002 | 0.002 | 0.002 | 0.003 |
| 0.38 | 0.004 | 0.007 | 0.013 | 0.018 | 0.009 | 0.016 |
| 0.62 | 0.021 | 0.025 | 0.036 | 0.047 | 0.030 | 0.044 |
| 0.88 | 0.040 | 0.060 | 0.076 | 0.081 | 0.073 | 0.086 |
| 1.12 | 0.090 | 0.094 | 0.113 | 0.108 | 0.116 | 0.115 |
| 1.38 | 0.093 | 0.115 | 0.126 | 0.122 | 0.133 | 0.123 |
| 1.62 | 0.121 | 0.134 | 0.134 | 0.127 | 0.134 | 0.124 |
| 1.88 | 0.138 | 0.141 | 0.130 | 0.131 | 0.128 | 0.123 |
| 2.12 | 0.117 | 0.154 | 0.129 | 0.134 | 0.128 | 0.125 |
| 2.38 | 0.153 | 0.155 | 0.122 | 0.119 | 0.118 | 0.112 |
| 2.62 | 0.107 | 0.117 | 0.099 | 0.096 | 0.097 | 0.096 |
| 2.88 | 0.098 | 0.101 | 0.103 | 0.095 | 0.094 | 0.102 |
| 3.12 | 0.133 | 0.106 | 0.115 | 0.106 | 0.103 | 0.115 |
| 3.38 | 0.101 | 0.110 | 0.117 | 0.120 | 0.118 | 0.128 |
| 3.62 | 0.102 | 0.118 | 0.125 | 0.130 | 0.126 | 0.127 |
| 3.88 | 0.123 | 0.098 | 0.109 | 0.106 | 0.100 | 0.096 |
| 4.12 | 0.045 | 0.061 | 0.071 | 0.072 | 0.069 | 0.068 |
| 4.38 | 0.013 | 0.064 | 0.065 | 0.072 | 0.070 | 0.070 |
| 4.62 | 0.072 | 0.089 | 0.082 | 0.086 | 0.086 | 0.082 |
| 4.88 | 0.113 | 0.111 | 0.098 | 0.098 | 0.098 | 0.091 |
| 5.12 | 0.120 | 0.124 | 0.113 | 0.107 | 0.108 | 0.100 |
| 5.38 | 0.183 | 0.130 | 0.125 | 0.120 | 0.119 | 0.111 |
| 5.62 | 0.262 | 0.134 | 0.129 | 0.128 | 0.128 | 0.121 |
| 5.88 | 0.155 | 0.137 | 0.133 | 0.134 | 0.140 | 0.131 |
| 6.12 | 0.169 | 0.141 | 0.142 | 0.149 | 0.156 | 0.145 |
| 6.38 | 0.171 | 0.150 | 0.168 | 0.169 | 0.166 | 0.163 |
| 6.62 | 0.175 | 0.166 | 0.191 | 0.175 | 0.176 | 0.178 |
| 6.88 | 0.100 | 0.178 | 0.179 | 0.173 | 0.183 | 0.179 |
| 7.12 | 0.108 | 0.170 | 0.158 | 0.164 | 0.173 | 0.171 |
| 7.38 | 0.094 | 0.146 | 0.141 | 0.141 | 0.151 | 0.156 |
| 7.62 | 0.084 | 0.122 | 0.116 | 0.121 | 0.124 | 0.132 |
| 7.88 | 0.131 | 0.109 | 0.099 | 0.106 | 0.101 | 0.108 |
| 8.12 | 0.166 | 0.097 | 0.092 | 0.088 | 0.084 | 0.089 |
| 8.38 | 0.169 | 0.081 | 0.082 | 0.072 | 0.071 | 0.071 |
| 8.62 | 0.117 | 0.063 | 0.066 | 0.059 | 0.059 | 0.057 |
| 8.88 | 0.062 | 0.047 | 0.048 | 0.046 | 0.046 | 0.045 |
| 9.12 | 0.018 | 0.034 | 0.035 | 0.034 | 0.035 | 0.035 |
| 9.38 | 0.014 | 0.024 | 0.025 | 0.026 | 0.026 | 0.027 |
| 9.62 | 0.006 | 0.016 | 0.017 | 0.021 | 0.020 | 0.022 |
| 9.88 | 0.000 | 0.012 | 0.013 | 0.016 | 0.016 | 0.017 |
| 10.12 | 0.000 | 0.009 | 0.010 | 0.012 | 0.012 | 0.015 |
| 10.38 | 0.000 | 0.007 | 0.008 | 0.010 | 0.010 | 0.012 |
| 10.62 | 0.000 | 0.006 | 0.007 | 0.008 | 0.008 | 0.010 |
| 10.88 | 0.000 | 0.004 | 0.006 | 0.006 | 0.007 | 0.008 |

The spectrum of Br in 1/THz, smoothed by a Gaussian of σ = 0.15 THz, up to 10.9 THz and without the empty rows:

| THz | Harmonic | 300 K | 375 K | 450 K | 500 K | 575 K |
| --- | --- | --- | --- | --- | --- | --- |
| 0.12 | 0.009 | 0.001 | 0.002 | 0.003 | 0.002 | 0.003 |
| 0.38 | 0.005 | 0.012 | 0.016 | 0.024 | 0.014 | 0.019 |
| 0.62 | 0.031 | 0.041 | 0.047 | 0.065 | 0.043 | 0.056 |
| 0.88 | 0.058 | 0.085 | 0.096 | 0.113 | 0.101 | 0.115 |
| 1.12 | 0.128 | 0.128 | 0.145 | 0.158 | 0.166 | 0.169 |
| 1.38 | 0.133 | 0.175 | 0.186 | 0.199 | 0.217 | 0.221 |
| 1.62 | 0.183 | 0.230 | 0.232 | 0.233 | 0.242 | 0.247 |
| 1.88 | 0.235 | 0.248 | 0.237 | 0.236 | 0.233 | 0.230 |
| 2.12 | 0.233 | 0.261 | 0.236 | 0.246 | 0.246 | 0.240 |
| 2.38 | 0.308 | 0.289 | 0.269 | 0.274 | 0.260 | 0.255 |
| 2.62 | 0.302 | 0.262 | 0.253 | 0.250 | 0.229 | 0.231 |
| 2.88 | 0.211 | 0.227 | 0.237 | 0.223 | 0.223 | 0.232 |
| 3.12 | 0.257 | 0.257 | 0.280 | 0.258 | 0.264 | 0.282 |
| 3.38 | 0.306 | 0.308 | 0.312 | 0.297 | 0.296 | 0.302 |
| 3.62 | 0.355 | 0.290 | 0.277 | 0.271 | 0.268 | 0.254 |
| 3.88 | 0.265 | 0.192 | 0.188 | 0.183 | 0.186 | 0.175 |
| 4.12 | 0.082 | 0.117 | 0.125 | 0.122 | 0.130 | 0.121 |
| 4.38 | 0.081 | 0.107 | 0.110 | 0.102 | 0.111 | 0.098 |
| 4.62 | 0.122 | 0.098 | 0.092 | 0.085 | 0.092 | 0.084 |
| 4.88 | 0.088 | 0.080 | 0.072 | 0.072 | 0.078 | 0.077 |
| 5.12 | 0.057 | 0.073 | 0.069 | 0.072 | 0.076 | 0.079 |
| 5.38 | 0.061 | 0.085 | 0.087 | 0.089 | 0.091 | 0.091 |
| 5.62 | 0.125 | 0.094 | 0.094 | 0.090 | 0.091 | 0.084 |
| 5.88 | 0.084 | 0.073 | 0.069 | 0.064 | 0.065 | 0.061 |
| 6.12 | 0.066 | 0.051 | 0.048 | 0.047 | 0.048 | 0.047 |
| 6.38 | 0.049 | 0.040 | 0.041 | 0.041 | 0.040 | 0.038 |
| 6.62 | 0.036 | 0.031 | 0.034 | 0.033 | 0.033 | 0.031 |
| 6.88 | 0.017 | 0.025 | 0.026 | 0.025 | 0.026 | 0.025 |
| 7.12 | 0.016 | 0.020 | 0.019 | 0.020 | 0.021 | 0.020 |
| 7.38 | 0.012 | 0.015 | 0.015 | 0.016 | 0.016 | 0.017 |
| 7.62 | 0.010 | 0.013 | 0.012 | 0.013 | 0.013 | 0.014 |
| 7.88 | 0.012 | 0.011 | 0.010 | 0.011 | 0.011 | 0.012 |
| 8.12 | 0.013 | 0.010 | 0.009 | 0.009 | 0.009 | 0.010 |
| 8.38 | 0.015 | 0.008 | 0.009 | 0.008 | 0.008 | 0.008 |
| 8.62 | 0.011 | 0.007 | 0.007 | 0.007 | 0.007 | 0.007 |
| 8.88 | 0.008 | 0.005 | 0.006 | 0.005 | 0.006 | 0.006 |
| 9.12 | 0.004 | 0.004 | 0.004 | 0.004 | 0.005 | 0.005 |
| 9.38 | 0.002 | 0.003 | 0.003 | 0.004 | 0.004 | 0.004 |
| 9.62 | 0.001 | 0.002 | 0.003 | 0.003 | 0.003 | 0.003 |
| 9.88 | 0.000 | 0.002 | 0.002 | 0.003 | 0.003 | 0.003 |
| 10.12 | 0.000 | 0.002 | 0.002 | 0.002 | 0.002 | 0.002 |
| 10.38 | 0.000 | 0.001 | 0.002 | 0.002 | 0.002 | 0.002 |
| 10.62 | 0.000 | 0.001 | 0.001 | 0.001 | 0.002 | 0.002 |
| 10.88 | 0.000 | 0.001 | 0.001 | 0.001 | 0.001 | 0.002 |

The spectrum of Sn in 1/THz, smoothed by a Gaussian of σ = 0.15 THz, up to 10.9 THz and without the empty rows:

| THz | Harmonic | 300 K | 375 K | 450 K | 500 K | 575 K |
| --- | --- | --- | --- | --- | --- | --- |
| 0.12 | 0.014 | 0.002 | 0.002 | 0.004 | 0.004 | 0.004 |
| 0.38 | 0.007 | 0.023 | 0.019 | 0.032 | 0.023 | 0.028 |
| 0.62 | 0.048 | 0.077 | 0.062 | 0.091 | 0.065 | 0.079 |
| 0.88 | 0.092 | 0.140 | 0.130 | 0.156 | 0.138 | 0.151 |
| 1.12 | 0.200 | 0.195 | 0.193 | 0.209 | 0.216 | 0.200 |
| 1.38 | 0.238 | 0.239 | 0.221 | 0.221 | 0.242 | 0.207 |
| 1.62 | 0.248 | 0.239 | 0.208 | 0.185 | 0.190 | 0.165 |
| 1.88 | 0.181 | 0.158 | 0.135 | 0.119 | 0.104 | 0.091 |
| 2.12 | 0.066 | 0.077 | 0.065 | 0.068 | 0.058 | 0.057 |
| 2.38 | 0.060 | 0.055 | 0.051 | 0.057 | 0.051 | 0.058 |
| 2.62 | 0.046 | 0.054 | 0.054 | 0.065 | 0.068 | 0.078 |
| 2.88 | 0.046 | 0.089 | 0.096 | 0.110 | 0.133 | 0.143 |
| 3.12 | 0.142 | 0.187 | 0.205 | 0.202 | 0.234 | 0.244 |
| 3.38 | 0.318 | 0.258 | 0.268 | 0.250 | 0.268 | 0.262 |
| 3.62 | 0.259 | 0.186 | 0.187 | 0.175 | 0.174 | 0.154 |
| 3.88 | 0.058 | 0.067 | 0.070 | 0.068 | 0.065 | 0.055 |
| 4.12 | 0.004 | 0.017 | 0.019 | 0.023 | 0.022 | 0.023 |
| 4.38 | 0.001 | 0.008 | 0.010 | 0.013 | 0.014 | 0.016 |
| 4.62 | 0.001 | 0.008 | 0.010 | 0.012 | 0.015 | 0.018 |
| 4.88 | 0.001 | 0.012 | 0.015 | 0.017 | 0.022 | 0.030 |
| 5.12 | 0.002 | 0.023 | 0.027 | 0.034 | 0.040 | 0.052 |
| 5.38 | 0.012 | 0.053 | 0.060 | 0.071 | 0.076 | 0.087 |
| 5.62 | 0.041 | 0.121 | 0.132 | 0.137 | 0.140 | 0.149 |
| 5.88 | 0.198 | 0.221 | 0.215 | 0.204 | 0.210 | 0.223 |
| 6.12 | 0.423 | 0.285 | 0.259 | 0.246 | 0.251 | 0.249 |
| 6.38 | 0.345 | 0.257 | 0.261 | 0.252 | 0.241 | 0.222 |
| 6.62 | 0.225 | 0.189 | 0.219 | 0.204 | 0.197 | 0.179 |
| 6.88 | 0.087 | 0.144 | 0.156 | 0.144 | 0.145 | 0.139 |
| 7.12 | 0.059 | 0.110 | 0.114 | 0.111 | 0.104 | 0.108 |
| 7.38 | 0.056 | 0.081 | 0.085 | 0.091 | 0.079 | 0.087 |
| 7.62 | 0.054 | 0.068 | 0.067 | 0.074 | 0.064 | 0.072 |
| 7.88 | 0.050 | 0.061 | 0.060 | 0.060 | 0.055 | 0.060 |
| 8.12 | 0.055 | 0.054 | 0.056 | 0.051 | 0.046 | 0.050 |
| 8.38 | 0.089 | 0.048 | 0.050 | 0.043 | 0.038 | 0.044 |
| 8.62 | 0.073 | 0.041 | 0.040 | 0.037 | 0.033 | 0.036 |
| 8.88 | 0.089 | 0.034 | 0.033 | 0.030 | 0.028 | 0.029 |
| 9.12 | 0.067 | 0.026 | 0.027 | 0.023 | 0.024 | 0.024 |
| 9.38 | 0.022 | 0.019 | 0.022 | 0.020 | 0.021 | 0.021 |
| 9.62 | 0.007 | 0.014 | 0.016 | 0.017 | 0.018 | 0.018 |
| 9.88 | 0.000 | 0.011 | 0.014 | 0.014 | 0.015 | 0.015 |
| 10.12 | 0.000 | 0.009 | 0.013 | 0.012 | 0.012 | 0.013 |
| 10.38 | 0.000 | 0.008 | 0.011 | 0.009 | 0.010 | 0.011 |
| 10.62 | 0.000 | 0.006 | 0.008 | 0.007 | 0.009 | 0.008 |
| 10.88 | 0.000 | 0.005 | 0.006 | 0.006 | 0.007 | 0.006 |

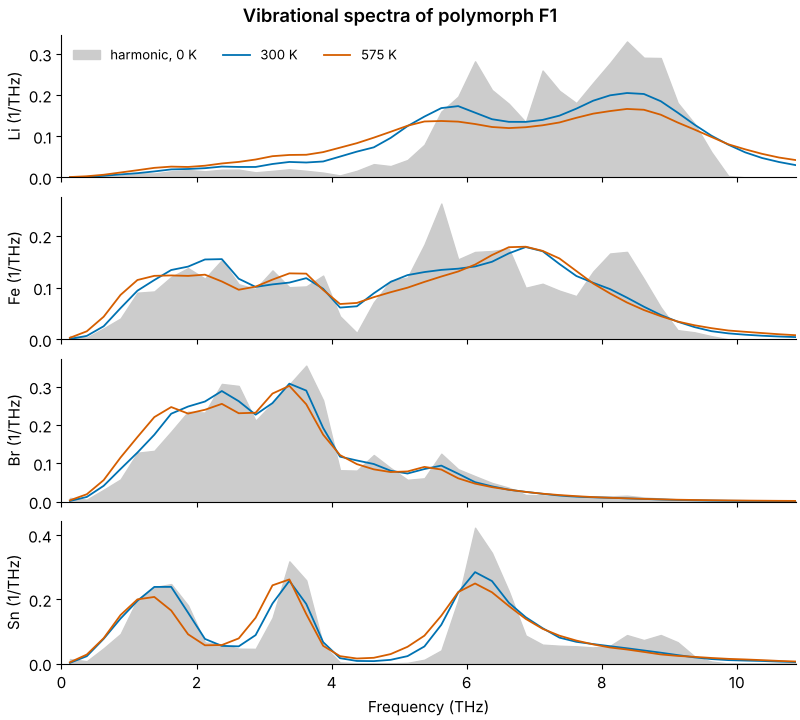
Each element's vibrational spectrum in polymorph F1, from its velocities at 300 and 575 K, over the harmonic spectrum of the same box at 0 K (grey). Each curve has an area of 1.

Each element's mean frequency is the first moment of its spectrum before smoothing, from 0.2 THz to a quarter above the highest harmonic mode. Broad tails count in it, so it can rise while the peaks fall. The table has it in THz, with the error from the scatter between parts of the run, and its change from the harmonic one.

| Element | Harmonic | 300 K | 375 K | 450 K | 500 K | 575 K |
| --- | --- | --- | --- | --- | --- | --- |
| Li | 7.23 | 7.07 ± 0.03 (−2.2%) | 7.08 ± 0.01 (−2.1%) | 6.95 ± 0.02 (−3.8%) | 6.94 ± 0.02 (−4.0%) | 6.88 ± 0.04 (−4.8%) |
| Fe | 5.10 | 4.99 ± 0.03 (−2.2%) | 4.98 ± 0.04 (−2.4%) | 4.97 ± 0.07 (−2.5%) | 5.02 ± 0.03 (−1.5%) | 5.02 ± 0.03 (−1.5%) |
| Br | 3.33 | 3.25 ± 0.02 (−2.5%) | 3.23 ± 0.02 (−3.0%) | 3.18 ± 0.02 (−4.5%) | 3.22 ± 0.01 (−3.4%) | 3.18 ± 0.02 (−4.6%) |
| Sn | 4.54 | 4.42 ± 0.04 (−2.5%) | 4.55 ± 0.03 (+0.3%) | 4.45 ± 0.02 (−2.0%) | 4.43 ± 0.03 (−2.3%) | 4.49 ± 0.08 (−1.1%) |

## Ion migration in Li4Fe2SnBr14, polymorph F1

Barriers to a vacancy's hops by the climbing-image nudged elastic band, and its diffusion by molecular dynamics, in a learned interatomic potential that is given the cell's charge. It asks whether any ion moves easily enough to conduct. Only single vacancies are followed. Interstitials, the cost of making a vacancy, its trapping by dopants, grain boundaries and electronic conduction are left out, and the nuclei are classical. Runs with vacancies were made only for Br, which needn't be the most mobile ion. One hop of Br was checked in DFT.

Polymorph F1 has several orderings. Only S1 was run, and it stands for orderings that have 100% of the weight at 300 K. No run is long enough for the orderings to come to equilibrium, so each keeps the one that it began with unless atoms are seen to move.

### The cell

The hops below are between the numbered atoms of the cell as the potential relaxed it.

Relaxed again in the learned potential, the cell has 21 atoms, with a = 6.486, b = 7.241 and c = 11.738 Å, α = 88.7°, β = 74.0° and γ = 90.0°. Its volume is 25.225 Å³ per atom, 2.0% less than in r²SCAN+rVV10. This is the smallest cell with its shortest edges, and all directions below refer to it.

(This table is printed above, under “Molecular dynamics of Li4Fe2SnBr14, polymorph F1”.)

### Hops of an Li vacancy

Taking out one Li ion leaves a cell of charge -1, by the nominal charges, and that was given to the potential. The box was 2×2×2 cells, with 168 sites and a width of 12.5 Å. All energies are differences at one charge. In P-1 the cell's 4 Li sites are of 2 kinds, with 6 distinct hops of up to 6.5 Å. All were calculated. A longer hop, or a way through another element's sites, can be easier, so the barriers below are upper bounds in that respect.

For each hop both ends were relaxed, and a band of seven images between them was relaxed with its highest image climbing to the saddle, until no nudged force was over 0.03 eV/Å. Each band follows, with the moving ion's fractional coordinates. Energies are measured from the lowest point of all the bands, which is the vacancy's lowest form and can lie between two sites. A band can settle on a ridge or fail to converge, so those that failed, and those within 0.25 eV of the highest crossing, were tried twice more from other starts. The lowest is kept.

Hop 1 takes the ion from the site of atom 2 in cell [0 0 0] to that of atom 1. At the highest image its neighbours are Br at 2.34, Br at 2.46, Br at 2.59, Br at 2.66, Sn at 3.04, Fe at 3.79 Å. The tries that converged had saddles at 0.506, 0.548 and 0.548 eV.

| Path (Å) | x | y | z | Energy (eV) |
| --- | --- | --- | --- | --- |
| 0.00 | 0.564 | 0.648 | 0.350 | 0.000 |
| 0.57 | 0.513 | 0.683 | 0.350 | 0.072 |
| 1.16 | 0.437 | 0.713 | 0.352 | 0.297 |
| 1.73 | 0.358 | 0.741 | 0.355 | 0.478 |
| 2.31 | 0.280 | 0.771 | 0.349 | 0.506 |
| 2.87 | 0.245 | 0.780 | 0.313 | 0.485 |
| 3.44 | 0.214 | 0.788 | 0.275 | 0.326 |
| 3.99 | 0.183 | 0.791 | 0.242 | 0.158 |
| 4.54 | 0.149 | 0.783 | 0.219 | 0.108 |

Hop 2 takes the ion from the site of atom 2 in cell [−1 0 0] to that of atom 1. At the highest image its neighbours are Br at 2.34, Br at 2.45, Br at 2.54, Br at 2.77, Sn at 3.06, Fe at 3.73 Å. The tries that converged had saddles at 0.542, 0.570 and 0.512 eV.

| Path (Å) | x | y | z | Energy (eV) |
| --- | --- | --- | --- | --- |
| 0.00 | -0.416 | 0.651 | 0.351 | 0.002 |
| 0.60 | -0.353 | 0.636 | 0.331 | 0.079 |
| 1.20 | -0.267 | 0.622 | 0.315 | 0.313 |
| 1.81 | -0.174 | 0.608 | 0.298 | 0.485 |
| 2.42 | -0.082 | 0.614 | 0.277 | 0.512 |
| 2.96 | -0.026 | 0.665 | 0.257 | 0.465 |
| 3.49 | 0.029 | 0.713 | 0.239 | 0.299 |
| 4.02 | 0.085 | 0.753 | 0.224 | 0.149 |
| 4.54 | 0.130 | 0.785 | 0.220 | 0.108 |

Hop 3 takes the ion from the site of atom 3 in cell [0 0 0] to that of atom 2. At the highest image its neighbours are Br at 2.35, Br at 2.41, Br at 2.68, Br at 2.74, Sn at 3.07, Br at 3.43 Å. The tries that converged had saddles at 0.663, 0.675 and 0.677 eV.

| Path (Å) | x | y | z | Energy (eV) |
| --- | --- | --- | --- | --- |
| 0.00 | 0.429 | 0.360 | 0.640 | 0.106 |
| 0.56 | 0.446 | 0.395 | 0.612 | 0.183 |
| 1.13 | 0.469 | 0.436 | 0.579 | 0.371 |
| 1.69 | 0.502 | 0.486 | 0.547 | 0.585 |
| 2.26 | 0.539 | 0.540 | 0.514 | 0.663 |
| 2.83 | 0.538 | 0.562 | 0.469 | 0.571 |
| 3.40 | 0.543 | 0.587 | 0.427 | 0.353 |
| 3.96 | 0.556 | 0.615 | 0.390 | 0.171 |
| 4.52 | 0.569 | 0.638 | 0.360 | 0.107 |

Hop 4 takes the ion from the site of atom 3 in cell [0 1 0] to that of atom 2. At the highest image its neighbours are Br at 2.42, Br at 2.43, Br at 2.44, Br at 3.48, Br at 3.57, Br at 3.59 Å. The tries that converged had saddles at 0.501, 0.500 and 0.500 eV.

| Path (Å) | x | y | z | Energy (eV) |
| --- | --- | --- | --- | --- |
| 0.00 | 0.427 | 1.352 | 0.647 | 0.107 |
| 0.76 | 0.452 | 1.278 | 0.615 | 0.228 |
| 1.53 | 0.471 | 1.193 | 0.579 | 0.463 |
| 2.29 | 0.488 | 1.107 | 0.545 | 0.479 |
| 3.05 | 0.499 | 1.025 | 0.511 | 0.376 |
| 3.80 | 0.502 | 0.947 | 0.478 | 0.406 |
| 4.57 | 0.518 | 0.863 | 0.443 | 0.500 |
| 5.57 | 0.540 | 0.750 | 0.397 | 0.314 |
| 6.57 | 0.572 | 0.648 | 0.354 | 0.108 |

Hop 5 takes the ion from the site of atom 1 in cell [−1 0 0] to that of atom 1. At the highest image its neighbours are Br at 2.32, Br at 2.32, Li at 2.45, Br at 2.50, Br at 2.62, Fe at 2.91 Å.

| Path (Å) | x | y | z | Energy (eV) |
| --- | --- | --- | --- | --- |
| 0.00 | -0.857 | 0.790 | 0.213 | 0.000 |
| 1.15 | -0.729 | 0.741 | 0.201 | 0.375 |
| 2.31 | -0.579 | 0.700 | 0.194 | 0.934 |
| 3.47 | -0.485 | 0.704 | 0.235 | 1.620 |
| 4.65 | -0.373 | 0.728 | 0.280 | 1.741 |
| 5.74 | -0.248 | 0.800 | 0.269 | 1.526 |
| 6.82 | -0.133 | 0.850 | 0.255 | 0.887 |
| 7.91 | 0.013 | 0.822 | 0.236 | 0.357 |
| 9.00 | 0.141 | 0.790 | 0.213 | 0.000 |

Hop 6 takes the ion from the site of atom 2 in cell [−1 0 0] to that of atom 2. At the highest image its neighbours are Br at 2.32, Br at 2.34, Li at 2.39, Br at 2.52, Br at 2.68, Sn at 3.03 Å.

| Path (Å) | x | y | z | Energy (eV) |
| --- | --- | --- | --- | --- |
| 0.00 | -0.429 | 0.644 | 0.356 | 0.108 |
| 1.12 | -0.305 | 0.591 | 0.328 | 0.462 |
| 2.23 | -0.151 | 0.565 | 0.309 | 1.029 |
| 3.35 | -0.043 | 0.620 | 0.302 | 1.745 |
| 4.48 | 0.077 | 0.704 | 0.296 | 2.118 |
| 5.68 | 0.184 | 0.744 | 0.345 | 1.851 |
| 6.89 | 0.273 | 0.763 | 0.387 | 1.077 |
| 8.12 | 0.438 | 0.714 | 0.376 | 0.516 |
| 9.34 | 0.572 | 0.643 | 0.356 | 0.107 |

A hop's forward barrier is its saddle less its start, and its backward one the saddle less its end. The last column is the furthest that any other atom ends from where it began, which is large when the hop rearranges its surroundings.

| Hop | Length (Å) | Start (eV) | Saddle (eV) | End (eV) | Forward (eV) | Back (eV) | Steps | Others move (Å) |
| --- | --- | --- | --- | --- | --- | --- | --- | --- |
| 1 | 3.73 | 0.000 | 0.506 | 0.108 | 0.506 | 0.398 | 52 | 0.11 |
| 2 | 3.73 | 0.002 | 0.512 | 0.108 | 0.510 | 0.404 | 53 | 0.10 |
| 3 | 3.90 | 0.106 | 0.663 | 0.107 | 0.557 | 0.557 | 55 | 0.10 |
| 4 | 6.16 | 0.107 | 0.500 | 0.108 | 0.393 | 0.392 | 67 | 0.11 |
| 5 | 6.49 | 0.000 | 1.741 | 0.000 | 1.741 | 1.741 | 55 | 0.15 |
| 6 | 6.49 | 0.108 | 2.118 | 0.107 | 2.010 | 2.010 | 61 | 0.13 |

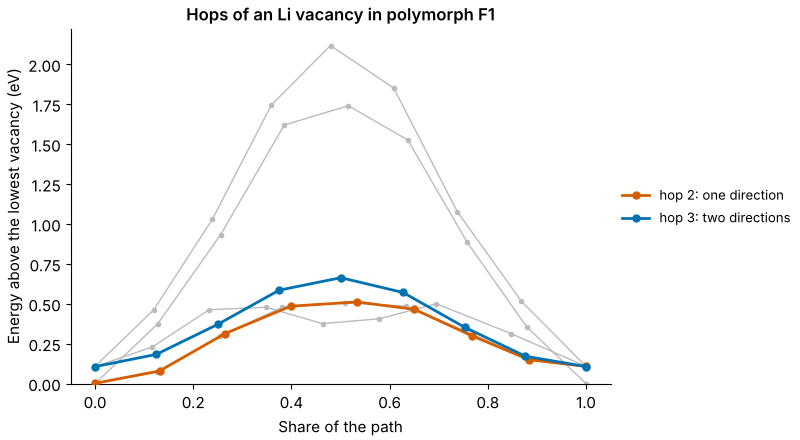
The energy along 6 hops of an Li vacancy in polymorph F1, with a point for each image of the band. The coloured ones are those that first open a way across the crystal.

The ends also give a vacancy's energy on each kind of site. Where the lowest and highest differ, the vacancy can relax in more than one way.

| Atoms | Lowest end (eV) | Highest end (eV) |
| --- | --- | --- |
| 1 and 4 | 0.000 | 0.002 |
| 2 and 3 | 0.106 | 0.108 |

An easy hop may only rattle a vacancy between two sites. So the hops and their copies under the symmetry were added in order of their saddles, until they joined a site to its own image in another cell. That saddle, measured from the lowest vacancy, is the barrier to crossing the crystal.

| Crosses | Barrier (eV) | Set by hop |
| --- | --- | --- |
| along [1 0 0] | 0.512 | 2 |
| within the (0 0 1) planes | 0.663 | 3 |

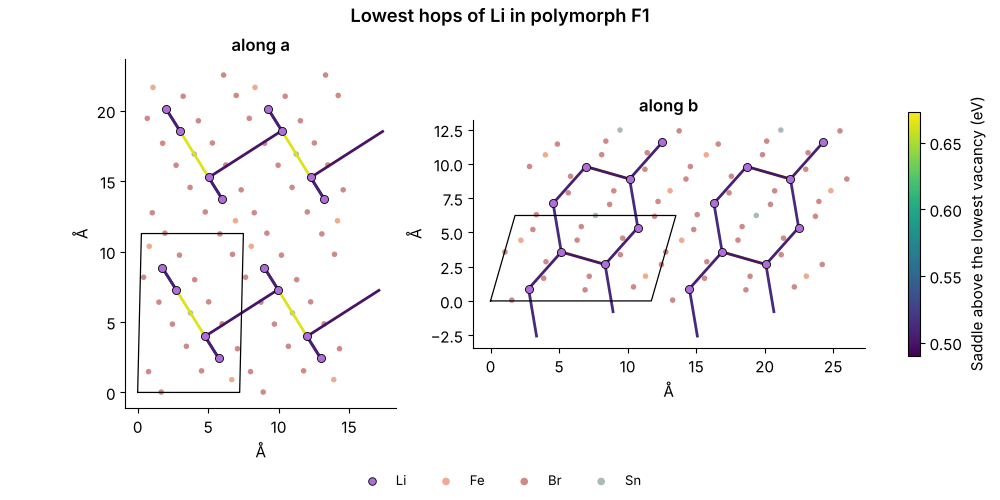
The Li sites of polymorph F1 (outlined) and the hops between them whose saddles lie at most 0.66 eV above the lowest vacancy, drawn as straight lines and coloured by that height. They cross the crystal within the (0 0 1) planes. The black outline is the smallest cell (a, b, c = 6.49, 7.24, 11.74 Å; α, β, γ = 89°, 74°, 90°), whose axes needn't be the conventional cell's. Hops that overlap in projection may lie at different depths.

A vacancy's strain and charge reach its images, so the limiting hops were found again in 3×3×2 cells (378 sites, 18.7 Å wide). The largest of the changes in a hop's forward barrier, its backward barrier and its saddle's height above the band's lowest point is taken as the error, or 0.01 eV if it's less.

| Hop | The band's energies in the larger box (eV) | Forward and back there (eV) | In the first box (eV) |
| --- | --- | --- | --- |
| 2 | 0.000, 0.077, 0.302, 0.476, 0.507, 0.463, 0.304, 0.155, 0.111 | 0.507, 0.396 | 0.510, 0.404 |
| 3 | 0.000, 0.071, 0.256, 0.477, 0.554, 0.500, 0.281, 0.077, 0.000 | 0.554, 0.554 | 0.557, 0.557 |

An Li vacancy crosses the crystal along [1 0 0] over 0.51 ± 0.01 eV and within the (0 0 1) planes over 0.66 ± 0.01 eV. The error is the change in the limiting hop's own barrier in a larger box,
  though a way in more directions may need an earlier row's hop too, and share its error. It leaves out any change in that hop's height above the lowest vacancy, and the potential's own error. No chain of the hops tried crosses it in the third direction.

With no vacancies put in, no diffusion of Li through the framework was resolved in 40 ps at up to 575 K.

### Hops of a Br vacancy

Taking out one Br ion leaves a cell of charge +1, by the nominal charges, and that was given to the potential. The box was 2×2×2 cells, with 168 sites and a width of 12.5 Å. All energies are differences at one charge. In P-1 the cell's 14 Br sites are of 7 kinds, with 111 distinct hops of up to 6.5 Å. The shortest, and any others needed to join the sites, were calculated, 45 in all. A longer hop, or a way through another element's sites, can be easier, so the barriers below are upper bounds in that respect.

For each hop both ends were relaxed, and a band of seven images between them was relaxed with its highest image climbing to the saddle, until no nudged force was over 0.03 eV/Å. Each band follows, with the moving ion's fractional coordinates. Energies are measured from the lowest point of all the bands, which is the vacancy's lowest form and can lie between two sites. A band can settle on a ridge or fail to converge, so those that failed, and those within 0.25 eV of the highest crossing, were tried twice more from other starts. The lowest is kept.

Hop 1 takes the ion from the site of atom 18 in cell [−1 −1 −1] to that of atom 9. At the highest image its neighbours are Fe at 2.39, Fe at 2.55, Li at 3.22, Br at 3.26, Br at 3.37, Br at 3.50 Å. The tries that converged had saddles at 0.709, 0.640 and 0.706 eV.

| Path (Å) | x | y | z | Energy (eV) |
| --- | --- | --- | --- | --- |
| 0.00 | -0.009 | -0.090 | -0.117 | 0.164 |
| 0.77 | 0.001 | -0.065 | -0.092 | 0.288 |
| 1.55 | 0.024 | -0.049 | -0.060 | 0.515 |
| 2.33 | 0.043 | -0.025 | -0.006 | 0.640 |
| 2.83 | 0.043 | 0.004 | 0.031 | 0.576 |
| 3.34 | 0.035 | 0.037 | 0.065 | 0.437 |
| 3.83 | 0.024 | 0.059 | 0.088 | 0.316 |
| 4.32 | 0.014 | 0.073 | 0.104 | 0.194 |
| 4.79 | 0.009 | 0.090 | 0.116 | 0.163 |

Hop 2 takes the ion from the site of atom 20 in cell [0 −1 −1] to that of atom 7. At the highest image its neighbours are Fe at 2.45, Fe at 2.46, Li at 3.31, Br at 3.31, Br at 3.33, Br at 3.35 Å. The tries that converged had saddles at 0.722, 0.721 and 0.721 eV.

| Path (Å) | x | y | z | Energy (eV) |
| --- | --- | --- | --- | --- |
| 0.00 | 0.433 | -0.206 | -0.002 | 0.165 |
| 0.50 | 0.437 | -0.176 | 0.003 | 0.199 |
| 1.01 | 0.449 | -0.127 | 0.005 | 0.346 |
| 1.53 | 0.469 | -0.065 | 0.005 | 0.587 |
| 2.07 | 0.493 | 0.003 | 0.004 | 0.721 |
| 2.56 | 0.519 | 0.065 | 0.001 | 0.601 |
| 3.06 | 0.543 | 0.123 | -0.002 | 0.367 |
| 3.58 | 0.560 | 0.173 | -0.002 | 0.206 |
| 4.12 | 0.567 | 0.205 | 0.002 | 0.167 |

Hop 3 takes the ion from the site of atom 19 in cell [0 0 −1] to that of atom 9. At the highest image its neighbours are Fe at 2.31, Br at 3.30, Br at 3.35, Br at 3.44, Br at 3.45, Li at 3.68 Å. The tries that converged had saddles at 0.490, 0.490 and 0.491 eV.

| Path (Å) | x | y | z | Energy (eV) |
| --- | --- | --- | --- | --- |
| 0.00 | 0.167 | 0.368 | -0.126 | 0.164 |
| 0.50 | 0.146 | 0.351 | -0.098 | 0.206 |
| 1.00 | 0.125 | 0.332 | -0.062 | 0.326 |
| 1.50 | 0.106 | 0.307 | -0.023 | 0.442 |
| 2.00 | 0.087 | 0.274 | 0.014 | 0.490 |
| 2.51 | 0.065 | 0.232 | 0.047 | 0.428 |
| 3.01 | 0.040 | 0.186 | 0.073 | 0.246 |
| 3.51 | 0.024 | 0.142 | 0.099 | 0.049 |
| 4.02 | 0.021 | 0.112 | 0.119 | 0.001 |

Hop 4 takes the ion from the site of atom 11 in cell [0 −1 0] to that of atom 7. At the highest image its neighbours are Fe at 2.31, Br at 3.30, Br at 3.35, Br at 3.44, Br at 3.45, Li at 3.66 Å. The tries that converged had saddles at 0.496, 0.496 and 0.497 eV.

| Path (Å) | x | y | z | Energy (eV) |
| --- | --- | --- | --- | --- |
| 0.00 | 0.472 | -0.022 | 0.265 | 0.166 |
| 0.49 | 0.475 | 0.008 | 0.245 | 0.204 |
| 0.99 | 0.485 | 0.051 | 0.218 | 0.321 |
| 1.49 | 0.501 | 0.094 | 0.187 | 0.442 |
| 2.00 | 0.519 | 0.134 | 0.152 | 0.496 |
| 2.52 | 0.533 | 0.164 | 0.112 | 0.431 |
| 3.03 | 0.539 | 0.182 | 0.074 | 0.236 |
| 3.54 | 0.556 | 0.200 | 0.037 | 0.045 |
| 4.04 | 0.573 | 0.217 | 0.014 | 0.003 |

Hop 5 takes the ion from the site of atom 11 in cell [0 0 0] to that of atom 8. At the highest image its neighbours are Fe at 2.33, Li at 2.47, Li at 3.30, Br at 3.35, Br at 3.37, Li at 3.37 Å. The tries that converged had saddles at 0.484, 0.484 and 0.484 eV.

| Path (Å) | x | y | z | Energy (eV) |
| --- | --- | --- | --- | --- |
| 0.00 | 0.482 | 0.950 | 0.268 | 0.001 |
| 0.51 | 0.503 | 0.923 | 0.258 | 0.035 |
| 1.01 | 0.541 | 0.884 | 0.246 | 0.170 |
| 1.52 | 0.591 | 0.841 | 0.231 | 0.372 |
| 2.04 | 0.647 | 0.794 | 0.213 | 0.484 |
| 2.56 | 0.702 | 0.750 | 0.194 | 0.385 |
| 3.07 | 0.752 | 0.707 | 0.175 | 0.183 |
| 3.59 | 0.792 | 0.669 | 0.156 | 0.041 |
| 4.12 | 0.814 | 0.640 | 0.143 | 0.003 |

Hop 6 takes the ion from the site of atom 19 in cell [0 0 −1] to that of atom 7. At the highest image its neighbours are Fe at 2.32, Br at 3.34, Br at 3.36, Br at 3.46, Li at 3.47, Br at 3.48 Å. The tries that converged had saddles at 0.387, 0.387 and 0.387 eV.

| Path (Å) | x | y | z | Energy (eV) |
| --- | --- | --- | --- | --- |
| 0.00 | 0.171 | 0.373 | -0.131 | 0.165 |
| 0.60 | 0.224 | 0.369 | -0.113 | 0.222 |
| 1.19 | 0.283 | 0.361 | -0.088 | 0.335 |
| 1.78 | 0.342 | 0.346 | -0.063 | 0.387 |
| 2.24 | 0.393 | 0.328 | -0.047 | 0.343 |
| 2.71 | 0.444 | 0.305 | -0.034 | 0.240 |
| 3.18 | 0.492 | 0.280 | -0.021 | 0.128 |
| 3.66 | 0.533 | 0.248 | -0.008 | 0.049 |
| 4.14 | 0.563 | 0.221 | 0.002 | 0.002 |

Hop 7 takes the ion from the site of atom 11 in cell [−1 −1 0] to that of atom 9. At the highest image its neighbours are Fe at 2.31, Br at 3.35, Br at 3.35, Li at 3.41, Br at 3.47, Br at 3.48 Å. The tries that converged had saddles at 0.413, 0.414 and 0.413 eV.

| Path (Å) | x | y | z | Energy (eV) |
| --- | --- | --- | --- | --- |
| 0.00 | -0.531 | -0.027 | 0.270 | 0.164 |
| 0.46 | -0.492 | -0.017 | 0.264 | 0.190 |
| 0.92 | -0.435 | 0.004 | 0.254 | 0.274 |
| 1.37 | -0.376 | 0.027 | 0.241 | 0.365 |
| 1.83 | -0.313 | 0.048 | 0.225 | 0.413 |
| 2.46 | -0.222 | 0.068 | 0.202 | 0.353 |
| 3.09 | -0.133 | 0.081 | 0.177 | 0.198 |
| 3.72 | -0.054 | 0.092 | 0.148 | 0.074 |
| 4.33 | 0.001 | 0.099 | 0.127 | 0.004 |

Hop 8 takes the ion from the site of atom 16 in cell [0 0 −1] to that of atom 7. At the highest image its neighbours are Fe at 2.30, Li at 2.50, Br at 3.39, Br at 3.43, Fe at 3.59, Br at 3.60 Å. The tries that converged had saddles at 0.589, 0.590 and 0.589 eV.

| Path (Å) | x | y | z | Energy (eV) |
| --- | --- | --- | --- | --- |
| 0.00 | 0.547 | 0.041 | -0.267 | 0.165 |
| 0.64 | 0.545 | 0.063 | -0.246 | 0.236 |
| 1.28 | 0.540 | 0.076 | -0.220 | 0.359 |
| 1.93 | 0.543 | 0.095 | -0.178 | 0.503 |
| 2.58 | 0.547 | 0.122 | -0.131 | 0.589 |
| 3.26 | 0.553 | 0.160 | -0.083 | 0.489 |
| 3.95 | 0.560 | 0.195 | -0.044 | 0.307 |
| 4.64 | 0.572 | 0.214 | -0.025 | 0.137 |
| 5.33 | 0.577 | 0.230 | -0.006 | 0.003 |

Hop 9 takes the ion from the site of atom 12 in cell [−1 0 0] to that of atom 10. At the highest image its neighbours are Sn at 2.46, Br at 3.26, Br at 3.43, Br at 3.51, Br at 3.53, Li at 3.57 Å. The tries that converged had saddles at 0.434, 0.436 and 0.435 eV.

| Path (Å) | x | y | z | Energy (eV) |
| --- | --- | --- | --- | --- |
| 0.00 | -0.263 | 0.331 | 0.425 | 0.202 |
| 0.50 | -0.210 | 0.336 | 0.404 | 0.235 |
| 1.00 | -0.143 | 0.342 | 0.381 | 0.323 |
| 1.49 | -0.073 | 0.350 | 0.361 | 0.404 |
| 1.97 | -0.002 | 0.362 | 0.343 | 0.434 |
| 2.45 | 0.065 | 0.386 | 0.327 | 0.402 |
| 2.94 | 0.130 | 0.414 | 0.314 | 0.314 |
| 3.44 | 0.193 | 0.442 | 0.305 | 0.213 |
| 3.94 | 0.245 | 0.463 | 0.298 | 0.172 |

Hop 10 takes the ion from the site of atom 9 in cell [1 1 0] to that of atom 8. At the highest image its neighbours are Fe at 2.31, Li at 2.49, Br at 3.38, Br at 3.44, Fe at 3.60, Br at 3.60 Å. The tries that converged had saddles at 0.605, 0.606 and 0.608 eV.

| Path (Å) | x | y | z | Energy (eV) |
| --- | --- | --- | --- | --- |
| 0.00 | 1.007 | 1.090 | 0.134 | 0.001 |
| 0.69 | 0.993 | 1.057 | 0.134 | 0.127 |
| 1.37 | 0.971 | 1.022 | 0.134 | 0.319 |
| 2.05 | 0.946 | 0.954 | 0.132 | 0.504 |
| 2.73 | 0.920 | 0.870 | 0.129 | 0.605 |
| 3.39 | 0.889 | 0.790 | 0.134 | 0.518 |
| 4.04 | 0.862 | 0.723 | 0.140 | 0.368 |
| 4.68 | 0.850 | 0.677 | 0.144 | 0.233 |
| 5.32 | 0.843 | 0.639 | 0.138 | 0.165 |

Hop 11 takes the ion from the site of atom 14 in cell [1 0 0] to that of atom 12. At the highest image its neighbours are Sn at 2.46, Br at 3.22, Br at 3.42, Br at 3.50, Br at 3.51, Li at 3.52 Å. The tries that converged had saddles at 0.448, 0.448 and 0.448 eV.

| Path (Å) | x | y | z | Energy (eV) |
| --- | --- | --- | --- | --- |
| 0.00 | 1.115 | 0.197 | 0.563 | 0.172 |
| 0.49 | 1.076 | 0.197 | 0.549 | 0.210 |
| 0.98 | 1.027 | 0.199 | 0.529 | 0.313 |
| 1.49 | 0.976 | 0.207 | 0.508 | 0.409 |
| 1.99 | 0.922 | 0.221 | 0.488 | 0.448 |
| 2.49 | 0.865 | 0.243 | 0.473 | 0.414 |
| 2.98 | 0.811 | 0.269 | 0.460 | 0.318 |
| 3.47 | 0.764 | 0.298 | 0.446 | 0.224 |
| 3.96 | 0.730 | 0.320 | 0.435 | 0.195 |

Hop 12 takes the ion from the site of atom 20 in cell [0 −1 −1] to that of atom 9. At the highest image its neighbours are Fe at 2.37, Li at 2.42, Br at 3.31, Fe at 3.33, Br at 3.39, Br at 3.43 Å. The tries that converged had saddles at 0.928, 0.940 and 0.924 eV.

| Path (Å) | x | y | z | Energy (eV) |
| --- | --- | --- | --- | --- |
| 0.00 | 0.414 | -0.218 | 0.000 | 0.162 |
| 0.66 | 0.384 | -0.197 | 0.019 | 0.234 |
| 1.31 | 0.337 | -0.172 | 0.041 | 0.445 |
| 1.97 | 0.264 | -0.141 | 0.062 | 0.766 |
| 2.62 | 0.188 | -0.096 | 0.083 | 0.924 |
| 3.26 | 0.118 | -0.043 | 0.100 | 0.731 |
| 3.90 | 0.068 | 0.016 | 0.113 | 0.430 |
| 4.55 | 0.040 | 0.064 | 0.120 | 0.241 |
| 5.22 | 0.024 | 0.092 | 0.125 | 0.165 |

Hop 13 takes the ion from the site of atom 13 in cell [−1 0 0] to that of atom 10. At the highest image its neighbours are Li at 2.49, Sn at 2.51, Li at 3.01, Br at 3.32, Br at 3.33, Br at 3.54 Å. The tries that converged had saddles at 0.798, 0.797 and 0.795 eV.

| Path (Å) | x | y | z | Energy (eV) |
| --- | --- | --- | --- | --- |
| 0.00 | -0.114 | 0.803 | 0.427 | 0.204 |
| 0.58 | -0.083 | 0.780 | 0.413 | 0.258 |
| 1.17 | -0.031 | 0.756 | 0.395 | 0.436 |
| 1.78 | 0.039 | 0.723 | 0.375 | 0.672 |
| 2.40 | 0.114 | 0.679 | 0.356 | 0.795 |
| 2.98 | 0.166 | 0.621 | 0.336 | 0.704 |
| 3.56 | 0.205 | 0.562 | 0.319 | 0.474 |
| 4.15 | 0.232 | 0.513 | 0.306 | 0.267 |
| 4.75 | 0.251 | 0.477 | 0.294 | 0.195 |

Hop 14 takes the ion from the site of atom 9 in cell [0 0 0] to that of atom 7. At the highest image its neighbours are Fe at 2.28, Br at 3.38, Br at 3.45, Li at 3.52, Br at 3.54, Br at 3.58 Å. The tries that converged had saddles at 0.643, 0.641 and 0.642 eV.

| Path (Å) | x | y | z | Energy (eV) |
| --- | --- | --- | --- | --- |
| 0.00 | 0.010 | 0.099 | 0.125 | 0.164 |
| 0.71 | 0.042 | 0.111 | 0.118 | 0.262 |
| 1.42 | 0.115 | 0.134 | 0.109 | 0.427 |
| 2.13 | 0.209 | 0.166 | 0.090 | 0.568 |
| 2.84 | 0.307 | 0.198 | 0.066 | 0.641 |
| 3.48 | 0.397 | 0.219 | 0.042 | 0.580 |
| 4.12 | 0.478 | 0.228 | 0.022 | 0.442 |
| 4.77 | 0.534 | 0.231 | 0.009 | 0.248 |
| 5.41 | 0.574 | 0.233 | 0.000 | 0.163 |

Hop 15 takes the ion from the site of atom 9 in cell [1 0 0] to that of atom 7. At the highest image its neighbours are Fe at 2.28, Br at 3.38, Br at 3.46, Br at 3.53, Br at 3.56, Li at 3.58 Å. The tries that converged had saddles at 0.653, 0.651 and 0.653 eV.

| Path (Å) | x | y | z | Energy (eV) |
| --- | --- | --- | --- | --- |
| 0.00 | 1.007 | 0.099 | 0.132 | 0.166 |
| 0.63 | 0.973 | 0.116 | 0.126 | 0.258 |
| 1.26 | 0.925 | 0.134 | 0.120 | 0.466 |
| 1.88 | 0.861 | 0.161 | 0.109 | 0.601 |
| 2.50 | 0.795 | 0.184 | 0.088 | 0.651 |
| 3.20 | 0.725 | 0.204 | 0.060 | 0.581 |
| 3.90 | 0.656 | 0.216 | 0.032 | 0.440 |
| 4.60 | 0.596 | 0.218 | 0.014 | 0.262 |
| 5.30 | 0.570 | 0.221 | 0.004 | 0.164 |

Hop 16 takes the ion from the site of atom 13 in cell [0 0 0] to that of atom 12. At the highest image its neighbours are Sn at 2.48, Li at 2.49, Li at 3.19, Br at 3.27, Br at 3.35, Br at 3.50 Å. The tries that converged had saddles at 0.840, 0.846 and 0.837 eV.

| Path (Å) | x | y | z | Energy (eV) |
| --- | --- | --- | --- | --- |
| 0.00 | 0.863 | 0.799 | 0.434 | 0.173 |
| 0.58 | 0.847 | 0.764 | 0.431 | 0.238 |
| 1.17 | 0.815 | 0.716 | 0.433 | 0.439 |
| 1.75 | 0.778 | 0.654 | 0.439 | 0.702 |
| 2.34 | 0.743 | 0.583 | 0.446 | 0.837 |
| 2.91 | 0.725 | 0.510 | 0.444 | 0.719 |
| 3.49 | 0.718 | 0.442 | 0.439 | 0.459 |
| 4.08 | 0.717 | 0.384 | 0.433 | 0.255 |
| 4.68 | 0.717 | 0.341 | 0.428 | 0.196 |

Hop 17 takes the ion from the site of atom 17 in cell [0 0 0] to that of atom 12. At the highest image its neighbours are Sn at 2.48, Li at 2.48, Li at 3.23, Br at 3.29, Br at 3.36, Br at 3.50 Å. The tries that converged had saddles at 0.859, 0.846 and 0.847 eV.

| Path (Å) | x | y | z | Energy (eV) |
| --- | --- | --- | --- | --- |
| 0.00 | 0.732 | 0.530 | 0.701 | 0.173 |
| 0.60 | 0.722 | 0.511 | 0.682 | 0.236 |
| 1.20 | 0.706 | 0.492 | 0.653 | 0.435 |
| 1.80 | 0.690 | 0.473 | 0.614 | 0.705 |
| 2.41 | 0.679 | 0.451 | 0.569 | 0.846 |
| 2.99 | 0.681 | 0.417 | 0.527 | 0.713 |
| 3.57 | 0.690 | 0.382 | 0.490 | 0.449 |
| 4.15 | 0.701 | 0.353 | 0.459 | 0.256 |
| 4.72 | 0.710 | 0.329 | 0.439 | 0.202 |

Hop 18 takes the ion from the site of atom 17 in cell [0 0 0] to that of atom 13. At the highest image its neighbours are Sn at 2.46, Br at 3.22, Br at 3.38, Br at 3.40, Br at 3.55, Li at 3.57 Å. The tries that converged had saddles at 0.534, 0.531 and 0.532 eV.

| Path (Å) | x | y | z | Energy (eV) |
| --- | --- | --- | --- | --- |
| 0.00 | 0.741 | 0.535 | 0.701 | 0.194 |
| 0.44 | 0.745 | 0.560 | 0.686 | 0.220 |
| 0.88 | 0.751 | 0.599 | 0.664 | 0.307 |
| 1.31 | 0.762 | 0.639 | 0.640 | 0.414 |
| 1.73 | 0.776 | 0.677 | 0.614 | 0.496 |
| 2.16 | 0.792 | 0.711 | 0.585 | 0.531 |
| 2.83 | 0.814 | 0.750 | 0.533 | 0.462 |
| 3.52 | 0.840 | 0.779 | 0.480 | 0.289 |
| 4.22 | 0.869 | 0.802 | 0.437 | 0.204 |

Hop 19 takes the ion from the site of atom 19 in cell [1 0 −1] to that of atom 8. At the highest image its neighbours are Br at 3.16, Br at 3.19, Br at 3.48, Br at 3.48, Li at 3.81, Li at 3.82 Å. The tries that converged had saddles at 1.366, 1.367 and 1.367 eV.

| Path (Å) | x | y | z | Energy (eV) |
| --- | --- | --- | --- | --- |
| 0.00 | 1.161 | 0.379 | -0.134 | 0.001 |
| 0.62 | 1.136 | 0.390 | -0.109 | 0.063 |
| 1.24 | 1.094 | 0.411 | -0.064 | 0.576 |
| 1.85 | 1.051 | 0.450 | -0.036 | 1.280 |
| 2.47 | 1.001 | 0.498 | 0.001 | 1.366 |
| 3.08 | 0.950 | 0.547 | 0.037 | 1.282 |
| 3.69 | 0.908 | 0.587 | 0.064 | 0.588 |
| 4.31 | 0.864 | 0.610 | 0.108 | 0.064 |
| 4.93 | 0.838 | 0.620 | 0.133 | 0.000 |

Hop 20 takes the ion from the site of atom 15 in cell [0 0 0] to that of atom 12. At the highest image its neighbours are Li at 2.36, Li at 2.36, Sn at 3.33, Br at 3.44, Sn at 3.46, Br at 3.46 Å. The tries that converged had saddles at 1.172, 1.177 and 1.171 eV.

| Path (Å) | x | y | z | Energy (eV) |
| --- | --- | --- | --- | --- |
| 0.00 | 0.306 | 0.660 | 0.564 | 0.172 |
| 0.63 | 0.333 | 0.628 | 0.551 | 0.223 |
| 1.27 | 0.371 | 0.583 | 0.532 | 0.470 |
| 1.91 | 0.424 | 0.529 | 0.510 | 0.865 |
| 2.56 | 0.499 | 0.485 | 0.493 | 1.171 |
| 3.15 | 0.572 | 0.455 | 0.481 | 0.825 |
| 3.74 | 0.632 | 0.412 | 0.464 | 0.402 |
| 4.35 | 0.670 | 0.371 | 0.448 | 0.215 |
| 4.96 | 0.694 | 0.340 | 0.437 | 0.173 |

Hop 21 takes the ion from the site of atom 13 in cell [0 0 0] to that of atom 11. At the highest image its neighbours are Li at 2.36, Li at 2.56, Fe at 3.28, Br at 3.34, Br at 3.42, Br at 3.42 Å. The tries that converged had saddles at 1.229, 1.230 and 1.229 eV.

| Path (Å) | x | y | z | Energy (eV) |
| --- | --- | --- | --- | --- |
| 0.00 | 0.864 | 0.811 | 0.433 | 0.004 |
| 0.60 | 0.834 | 0.811 | 0.426 | 0.065 |
| 1.20 | 0.790 | 0.837 | 0.404 | 0.563 |
| 1.82 | 0.745 | 0.871 | 0.377 | 1.018 |
| 2.45 | 0.699 | 0.897 | 0.345 | 1.229 |
| 3.10 | 0.649 | 0.918 | 0.315 | 0.982 |
| 3.77 | 0.577 | 0.939 | 0.301 | 0.591 |
| 4.44 | 0.506 | 0.956 | 0.288 | 0.292 |
| 5.11 | 0.458 | 0.972 | 0.278 | 0.195 |

Hop 22 takes the ion from the site of atom 15 in cell [0 0 0] to that of atom 13. At the highest image its neighbours are Li at 2.35, Li at 2.61, Sn at 3.37, Br at 3.40, Br at 3.45, Br at 3.47 Å. The tries that converged had saddles at 1.434, 1.434 and 1.433 eV.

| Path (Å) | x | y | z | Energy (eV) |
| --- | --- | --- | --- | --- |
| 0.00 | 0.294 | 0.678 | 0.566 | 0.195 |
| 0.79 | 0.345 | 0.682 | 0.545 | 0.404 |
| 1.56 | 0.443 | 0.703 | 0.534 | 1.139 |
| 2.31 | 0.550 | 0.715 | 0.519 | 1.433 |
| 2.90 | 0.631 | 0.722 | 0.505 | 1.194 |
| 3.48 | 0.702 | 0.748 | 0.486 | 0.800 |
| 4.05 | 0.766 | 0.778 | 0.465 | 0.455 |
| 4.64 | 0.825 | 0.802 | 0.445 | 0.228 |
| 5.22 | 0.869 | 0.817 | 0.434 | 0.172 |

Hop 23 takes the ion from the site of atom 10 in cell [0 0 0] to that of atom 8. At the highest image its neighbours are Li at 2.36, Li at 2.57, Fe at 3.27, Br at 3.33, Br at 3.42, Br at 3.44 Å. The tries that converged had saddles at 1.213, 1.213 and 1.214 eV.

| Path (Å) | x | y | z | Energy (eV) |
| --- | --- | --- | --- | --- |
| 0.00 | 0.270 | 0.466 | 0.291 | 0.002 |
| 0.61 | 0.306 | 0.477 | 0.289 | 0.059 |
| 1.23 | 0.373 | 0.495 | 0.265 | 0.547 |
| 1.86 | 0.449 | 0.517 | 0.233 | 1.008 |
| 2.51 | 0.528 | 0.551 | 0.203 | 1.213 |
| 3.15 | 0.605 | 0.585 | 0.179 | 0.967 |
| 3.82 | 0.692 | 0.595 | 0.162 | 0.582 |
| 4.49 | 0.777 | 0.606 | 0.148 | 0.293 |
| 5.16 | 0.834 | 0.616 | 0.136 | 0.204 |

Hop 24 takes the ion from the site of atom 14 in cell [1 1 0] to that of atom 13. At the highest image its neighbours are Br at 3.26, Br at 3.27, Br at 3.48, Br at 3.48, Li at 3.64, Li at 3.68 Å.

| Path (Å) | x | y | z | Energy (eV) |
| --- | --- | --- | --- | --- |
| 0.00 | 1.126 | 1.185 | 0.568 | 0.195 |
| 0.66 | 1.102 | 1.164 | 0.555 | 0.249 |
| 1.32 | 1.051 | 1.123 | 0.533 | 0.642 |
| 1.96 | 1.022 | 1.059 | 0.517 | 1.570 |
| 2.60 | 0.998 | 0.998 | 0.499 | 1.757 |
| 3.25 | 0.975 | 0.937 | 0.482 | 1.527 |
| 3.89 | 0.945 | 0.873 | 0.466 | 0.591 |
| 4.53 | 0.896 | 0.834 | 0.444 | 0.241 |
| 5.15 | 0.873 | 0.816 | 0.433 | 0.196 |

Hop 25 takes the ion from the site of atom 16 in cell [0 1 0] to that of atom 15. At the highest image its neighbours are Br at 3.01, Br at 3.38, Br at 3.51, Br at 3.53, Fe at 3.61, Li at 3.73 Å. The tries that converged had saddles at 1.517, 1.517 and 1.516 eV.

| Path (Å) | x | y | z | Energy (eV) |
| --- | --- | --- | --- | --- |
| 0.00 | 0.540 | 1.032 | 0.725 | 0.172 |
| 0.60 | 0.504 | 0.999 | 0.716 | 0.261 |
| 1.20 | 0.446 | 0.951 | 0.710 | 0.562 |
| 1.79 | 0.406 | 0.901 | 0.693 | 1.284 |
| 2.39 | 0.385 | 0.857 | 0.669 | 1.516 |
| 3.01 | 0.350 | 0.798 | 0.646 | 1.442 |
| 3.63 | 0.329 | 0.747 | 0.618 | 1.053 |
| 4.26 | 0.296 | 0.703 | 0.591 | 0.204 |
| 4.89 | 0.289 | 0.675 | 0.570 | 0.003 |

Hop 26 takes the ion from the site of atom 11 in cell [0 −1 0] to that of atom 10. At the highest image its neighbours are Br at 3.09, Br at 3.30, Br at 3.40, Br at 3.48, Li at 3.70, Li at 3.81 Å. The tries that converged had saddles at 1.561, 1.562 and 1.563 eV.

| Path (Å) | x | y | z | Energy (eV) |
| --- | --- | --- | --- | --- |
| 0.00 | 0.457 | -0.027 | 0.275 | 0.202 |
| 0.60 | 0.446 | 0.014 | 0.270 | 0.270 |
| 1.21 | 0.432 | 0.086 | 0.263 | 0.661 |
| 1.82 | 0.397 | 0.147 | 0.273 | 1.456 |
| 2.44 | 0.364 | 0.213 | 0.282 | 1.561 |
| 3.07 | 0.332 | 0.279 | 0.295 | 1.412 |
| 3.70 | 0.297 | 0.346 | 0.306 | 0.496 |
| 4.34 | 0.279 | 0.420 | 0.297 | 0.083 |
| 4.97 | 0.267 | 0.464 | 0.291 | 0.004 |

Hop 27 takes the ion from the site of atom 11 in cell [0 0 0] to that of atom 10. At the highest image its neighbours are Li at 2.33, Li at 2.34, Br at 3.44, Sn at 3.45, Br at 3.47, Fe at 3.49 Å. The tries that converged had saddles at 1.131, 1.162 and 1.133 eV.

| Path (Å) | x | y | z | Energy (eV) |
| --- | --- | --- | --- | --- |
| 0.00 | 0.452 | 0.950 | 0.275 | 0.202 |
| 0.63 | 0.446 | 0.914 | 0.269 | 0.250 |
| 1.25 | 0.431 | 0.867 | 0.267 | 0.419 |
| 1.87 | 0.396 | 0.805 | 0.275 | 0.815 |
| 2.50 | 0.349 | 0.745 | 0.295 | 1.131 |
| 3.20 | 0.307 | 0.665 | 0.309 | 0.833 |
| 3.91 | 0.288 | 0.583 | 0.303 | 0.430 |
| 4.63 | 0.277 | 0.521 | 0.296 | 0.109 |
| 5.32 | 0.268 | 0.480 | 0.291 | 0.004 |

Hop 28 takes the ion from the site of atom 13 in cell [0 0 0] to that of atom 8. At the highest image its neighbours are Li at 2.33, Li at 2.33, Br at 3.42, Sn at 3.44, Br at 3.47, Fe at 3.51 Å. The tries that converged had saddles at 1.155, 1.171 and 1.149 eV.

| Path (Å) | x | y | z | Energy (eV) |
| --- | --- | --- | --- | --- |
| 0.00 | 0.872 | 0.807 | 0.425 | 0.000 |
| 0.70 | 0.873 | 0.782 | 0.402 | 0.103 |
| 1.38 | 0.874 | 0.748 | 0.371 | 0.413 |
| 2.08 | 0.874 | 0.708 | 0.326 | 0.837 |
| 2.77 | 0.865 | 0.691 | 0.275 | 1.149 |
| 3.38 | 0.850 | 0.695 | 0.234 | 0.856 |
| 4.00 | 0.841 | 0.680 | 0.194 | 0.430 |
| 4.61 | 0.838 | 0.655 | 0.165 | 0.243 |
| 5.21 | 0.839 | 0.631 | 0.147 | 0.196 |

Hop 29 takes the ion from the site of atom 12 in cell [0 0 0] to that of atom 10. At the highest image its neighbours are Li at 2.35, Li at 2.62, Sn at 3.33, Br at 3.39, Br at 3.44, Br at 3.49 Å. The tries that converged had saddles at 1.475, 1.474 and 1.474 eV.

| Path (Å) | x | y | z | Energy (eV) |
| --- | --- | --- | --- | --- |
| 0.00 | 0.712 | 0.330 | 0.427 | 0.202 |
| 0.76 | 0.674 | 0.357 | 0.417 | 0.414 |
| 1.52 | 0.591 | 0.365 | 0.402 | 1.166 |
| 2.27 | 0.499 | 0.380 | 0.390 | 1.474 |
| 2.87 | 0.431 | 0.399 | 0.377 | 1.220 |
| 3.46 | 0.382 | 0.416 | 0.352 | 0.827 |
| 4.05 | 0.339 | 0.434 | 0.325 | 0.478 |
| 4.65 | 0.299 | 0.453 | 0.302 | 0.235 |
| 5.26 | 0.266 | 0.462 | 0.288 | 0.172 |

Hop 30 takes the ion from the site of atom 15 in cell [0 −1 0] to that of atom 14. At the highest image its neighbours are Br at 2.96, Br at 3.41, Br at 3.48, Br at 3.51, Li at 3.54, Li at 3.55 Å.

| Path (Å) | x | y | z | Energy (eV) |
| --- | --- | --- | --- | --- |
| 0.00 | 0.290 | -0.325 | 0.570 | 0.197 |
| 0.58 | 0.269 | -0.279 | 0.566 | 0.279 |
| 1.16 | 0.247 | -0.211 | 0.561 | 0.769 |
| 1.74 | 0.254 | -0.147 | 0.566 | 1.599 |
| 2.33 | 0.254 | -0.076 | 0.574 | 1.674 |
| 2.99 | 0.231 | 0.008 | 0.581 | 1.577 |
| 3.64 | 0.189 | 0.076 | 0.580 | 1.226 |
| 4.30 | 0.153 | 0.145 | 0.571 | 0.426 |
| 4.97 | 0.131 | 0.188 | 0.570 | 0.172 |

Hop 31 takes the ion from the site of atom 10 in cell [0 0 0] to that of atom 7. At the highest image its neighbours are Br at 3.25, Br at 3.28, Br at 3.40, Br at 3.46, Li at 3.58, Li at 3.75 Å.

| Path (Å) | x | y | z | Energy (eV) |
| --- | --- | --- | --- | --- |
| 0.00 | 0.265 | 0.468 | 0.290 | 0.166 |
| 0.68 | 0.284 | 0.454 | 0.269 | 0.303 |
| 1.37 | 0.332 | 0.440 | 0.221 | 1.037 |
| 2.04 | 0.375 | 0.410 | 0.173 | 1.569 |
| 2.71 | 0.421 | 0.366 | 0.129 | 1.688 |
| 3.34 | 0.439 | 0.325 | 0.091 | 1.469 |
| 3.96 | 0.476 | 0.283 | 0.053 | 0.670 |
| 4.57 | 0.538 | 0.248 | 0.023 | 0.281 |
| 5.18 | 0.573 | 0.231 | 0.002 | 0.202 |

Hop 32 takes the ion from the site of atom 11 in cell [0 −1 0] to that of atom 9. At the highest image its neighbours are Li at 2.43, Fe at 2.82, Fe at 2.85, Br at 3.20, Br at 3.27, Br at 3.57 Å. The tries that converged had saddles at 1.240, 1.243 and 1.242 eV.

| Path (Å) | x | y | z | Energy (eV) |
| --- | --- | --- | --- | --- |
| 0.00 | 0.456 | -0.029 | 0.275 | 0.164 |
| 0.69 | 0.419 | -0.020 | 0.258 | 0.246 |
| 1.36 | 0.372 | -0.002 | 0.230 | 0.556 |
| 2.02 | 0.325 | 0.015 | 0.198 | 0.992 |
| 2.68 | 0.274 | 0.032 | 0.169 | 1.240 |
| 3.35 | 0.198 | 0.053 | 0.158 | 0.972 |
| 4.03 | 0.120 | 0.070 | 0.150 | 0.536 |
| 4.69 | 0.049 | 0.075 | 0.141 | 0.149 |
| 5.34 | 0.008 | 0.096 | 0.135 | 0.003 |

Hop 33 takes the ion from the site of atom 19 in cell [1 0 −1] to that of atom 7. At the highest image its neighbours are Li at 2.44, Fe at 2.82, Fe at 2.85, Br at 3.20, Br at 3.27, Br at 3.57 Å. The tries that converged had saddles at 1.246, 1.247 and 1.252 eV.

| Path (Å) | x | y | z | Energy (eV) |
| --- | --- | --- | --- | --- |
| 0.00 | 1.159 | 0.379 | -0.134 | 0.164 |
| 0.65 | 1.109 | 0.357 | -0.123 | 0.245 |
| 1.30 | 1.039 | 0.325 | -0.101 | 0.542 |
| 1.97 | 0.964 | 0.287 | -0.077 | 0.983 |
| 2.64 | 0.885 | 0.252 | -0.054 | 1.246 |
| 3.29 | 0.799 | 0.247 | -0.038 | 0.996 |
| 3.95 | 0.713 | 0.243 | -0.025 | 0.563 |
| 4.62 | 0.631 | 0.232 | -0.017 | 0.163 |
| 5.30 | 0.576 | 0.233 | -0.003 | 0.001 |

Hop 34 takes the ion from the site of atom 19 in cell [1 0 0] to that of atom 17. At the highest image its neighbours are Li at 2.36, Li at 2.50, Br at 3.49, Br at 3.50, Br at 3.52, Br at 3.53 Å. The tries that converged had saddles at 1.191, 1.192 and 1.192 eV.

| Path (Å) | x | y | z | Energy (eV) |
| --- | --- | --- | --- | --- |
| 0.00 | 1.157 | 0.376 | 0.864 | 0.203 |
| 0.64 | 1.122 | 0.370 | 0.858 | 0.282 |
| 1.28 | 1.070 | 0.391 | 0.843 | 0.726 |
| 1.91 | 1.019 | 0.425 | 0.821 | 1.067 |
| 2.55 | 0.967 | 0.449 | 0.792 | 1.191 |
| 3.27 | 0.921 | 0.471 | 0.754 | 0.953 |
| 4.01 | 0.849 | 0.491 | 0.734 | 0.457 |
| 4.74 | 0.778 | 0.509 | 0.721 | 0.097 |
| 5.45 | 0.734 | 0.532 | 0.713 | 0.001 |

Hop 35 takes the ion from the site of atom 20 in cell [0 0 0] to that of atom 19. At the highest image its neighbours are Br at 2.93, Br at 3.43, Br at 3.49, Br at 3.53, Li at 3.57, Li at 3.74 Å. The tries that converged had saddles at 1.467, 1.501 and 1.467 eV.

| Path (Å) | x | y | z | Energy (eV) |
| --- | --- | --- | --- | --- |
| 0.00 | 0.426 | 0.769 | 0.997 | 0.000 |
| 0.71 | 0.391 | 0.742 | 0.986 | 0.177 |
| 1.42 | 0.333 | 0.681 | 0.976 | 0.913 |
| 2.12 | 0.288 | 0.612 | 0.974 | 1.362 |
| 2.82 | 0.256 | 0.547 | 0.942 | 1.467 |
| 3.43 | 0.257 | 0.486 | 0.922 | 1.310 |
| 4.04 | 0.236 | 0.431 | 0.903 | 0.519 |
| 4.64 | 0.192 | 0.398 | 0.878 | 0.223 |
| 5.24 | 0.166 | 0.379 | 0.865 | 0.167 |

Hop 36 takes the ion from the site of atom 14 in cell [0 1 0] to that of atom 11. At the highest image its neighbours are Br at 3.06, Br at 3.36, Br at 3.40, Br at 3.51, Li at 3.56, Li at 3.57 Å. The tries that converged had saddles at 1.581, 1.580 and 1.580 eV.

| Path (Å) | x | y | z | Energy (eV) |
| --- | --- | --- | --- | --- |
| 0.00 | 0.130 | 1.188 | 0.568 | 0.004 |
| 0.63 | 0.159 | 1.177 | 0.543 | 0.078 |
| 1.25 | 0.211 | 1.156 | 0.501 | 0.595 |
| 1.86 | 0.254 | 1.111 | 0.476 | 1.474 |
| 2.48 | 0.297 | 1.061 | 0.441 | 1.580 |
| 3.15 | 0.345 | 1.011 | 0.397 | 1.510 |
| 3.83 | 0.382 | 0.992 | 0.349 | 1.150 |
| 4.52 | 0.431 | 0.979 | 0.301 | 0.399 |
| 5.21 | 0.458 | 0.968 | 0.276 | 0.195 |

Hop 37 takes the ion from the site of atom 18 in cell [−1 0 0] to that of atom 15. At the highest image its neighbours are Br at 2.95, Br at 3.42, Li at 3.48, Br at 3.49, Br at 3.51, Fe at 3.77 Å. The tries that converged had saddles at 1.610, 1.610 and 1.610 eV.

| Path (Å) | x | y | z | Energy (eV) |
| --- | --- | --- | --- | --- |
| 0.00 | -0.010 | 0.899 | 0.868 | 0.174 |
| 0.72 | 0.033 | 0.882 | 0.841 | 0.300 |
| 1.43 | 0.106 | 0.859 | 0.796 | 0.679 |
| 2.13 | 0.152 | 0.827 | 0.754 | 1.492 |
| 2.83 | 0.190 | 0.781 | 0.706 | 1.610 |
| 3.43 | 0.201 | 0.741 | 0.670 | 1.465 |
| 4.02 | 0.213 | 0.705 | 0.633 | 0.608 |
| 4.60 | 0.259 | 0.686 | 0.592 | 0.215 |
| 5.17 | 0.288 | 0.675 | 0.571 | 0.163 |

Hop 38 takes the ion from the site of atom 10 in cell [0 0 0] to that of atom 9. At the highest image its neighbours are Br at 2.98, Br at 3.48, Br at 3.49, Br at 3.51, Li at 3.58, Fe at 3.70 Å.

| Path (Å) | x | y | z | Energy (eV) |
| --- | --- | --- | --- | --- |
| 0.00 | 0.264 | 0.467 | 0.290 | 0.164 |
| 0.72 | 0.219 | 0.438 | 0.280 | 0.287 |
| 1.43 | 0.165 | 0.403 | 0.249 | 1.053 |
| 2.13 | 0.140 | 0.374 | 0.208 | 1.574 |
| 2.83 | 0.105 | 0.299 | 0.188 | 1.686 |
| 3.46 | 0.099 | 0.237 | 0.164 | 1.494 |
| 4.08 | 0.080 | 0.178 | 0.141 | 0.719 |
| 4.71 | 0.031 | 0.128 | 0.132 | 0.290 |
| 5.34 | 0.011 | 0.102 | 0.130 | 0.203 |

Hop 39 takes the ion from the site of atom 13 in cell [−1 0 0] to that of atom 11. At the highest image its neighbours are Li at 2.36, Li at 2.50, Br at 3.49, Br at 3.50, Br at 3.51, Br at 3.52 Å. The tries that converged had saddles at 1.250, 1.250 and 1.250 eV.

| Path (Å) | x | y | z | Energy (eV) |
| --- | --- | --- | --- | --- |
| 0.00 | -0.128 | 0.816 | 0.430 | 0.004 |
| 0.74 | -0.075 | 0.816 | 0.412 | 0.097 |
| 1.48 | 0.011 | 0.827 | 0.395 | 0.463 |
| 2.23 | 0.105 | 0.846 | 0.374 | 0.975 |
| 2.98 | 0.187 | 0.891 | 0.345 | 1.250 |
| 3.65 | 0.271 | 0.924 | 0.317 | 1.101 |
| 4.32 | 0.351 | 0.942 | 0.287 | 0.696 |
| 4.98 | 0.419 | 0.957 | 0.272 | 0.263 |
| 5.63 | 0.454 | 0.967 | 0.273 | 0.196 |

Hop 40 takes the ion from the site of atom 15 in cell [0 0 0] to that of atom 11. At the highest image its neighbours are Li at 2.34, Li at 2.51, Br at 3.39, Br at 3.41, Br at 3.49, Sn at 3.49 Å. The tries that converged had saddles at 1.330, 1.331 and 1.330 eV.

| Path (Å) | x | y | z | Energy (eV) |
| --- | --- | --- | --- | --- |
| 0.00 | 0.289 | 0.680 | 0.569 | 0.003 |
| 0.70 | 0.297 | 0.705 | 0.538 | 0.104 |
| 1.42 | 0.303 | 0.743 | 0.497 | 0.490 |
| 2.13 | 0.315 | 0.785 | 0.452 | 1.017 |
| 2.85 | 0.354 | 0.841 | 0.412 | 1.330 |
| 3.47 | 0.392 | 0.888 | 0.373 | 1.159 |
| 4.09 | 0.430 | 0.921 | 0.330 | 0.794 |
| 4.71 | 0.463 | 0.944 | 0.291 | 0.273 |
| 5.33 | 0.463 | 0.963 | 0.276 | 0.171 |

Hop 41 takes the ion from the site of atom 12 in cell [0 0 0] to that of atom 8. At the highest image its neighbours are Li at 2.34, Li at 2.52, Br at 3.39, Br at 3.41, Br at 3.49, Sn at 3.50 Å. The tries that converged had saddles at 1.331, 1.331 and 1.331 eV.

| Path (Å) | x | y | z | Energy (eV) |
| --- | --- | --- | --- | --- |
| 0.00 | 0.712 | 0.325 | 0.427 | 0.001 |
| 0.69 | 0.735 | 0.356 | 0.398 | 0.112 |
| 1.38 | 0.770 | 0.396 | 0.360 | 0.506 |
| 2.09 | 0.800 | 0.439 | 0.317 | 1.033 |
| 2.79 | 0.806 | 0.471 | 0.268 | 1.331 |
| 3.43 | 0.810 | 0.508 | 0.223 | 1.163 |
| 4.06 | 0.812 | 0.556 | 0.185 | 0.810 |
| 4.69 | 0.813 | 0.604 | 0.156 | 0.283 |
| 5.32 | 0.831 | 0.622 | 0.139 | 0.173 |

Hop 42 takes the ion from the site of atom 17 in cell [0 0 −1] to that of atom 7. At the highest image its neighbours are Li at 2.37, Li at 2.60, Fe at 3.26, Br at 3.40, Br at 3.46, Br at 3.55 Å. The tries that converged had saddles at 1.409, 1.409 and 1.409 eV.

| Path (Å) | x | y | z | Energy (eV) |
| --- | --- | --- | --- | --- |
| 0.00 | 0.739 | 0.532 | -0.291 | 0.164 |
| 0.66 | 0.740 | 0.504 | -0.277 | 0.254 |
| 1.32 | 0.724 | 0.469 | -0.244 | 0.742 |
| 1.97 | 0.687 | 0.435 | -0.201 | 1.217 |
| 2.59 | 0.647 | 0.391 | -0.162 | 1.409 |
| 3.36 | 0.606 | 0.337 | -0.114 | 1.077 |
| 4.12 | 0.590 | 0.296 | -0.063 | 0.631 |
| 4.86 | 0.584 | 0.253 | -0.022 | 0.315 |
| 5.59 | 0.574 | 0.233 | 0.004 | 0.204 |

Hop 43 takes the ion from the site of atom 19 in cell [1 0 0] to that of atom 18. At the highest image its neighbours are Br at 3.07, Br at 3.23, Br at 3.45, Br at 3.51, Li at 3.58, Li at 3.75 Å. The tries that converged had saddles at 1.521, 1.520 and 1.521 eV.

| Path (Å) | x | y | z | Energy (eV) |
| --- | --- | --- | --- | --- |
| 0.00 | 1.166 | 0.379 | 0.864 | 0.161 |
| 0.66 | 1.155 | 0.410 | 0.860 | 0.287 |
| 1.33 | 1.137 | 0.479 | 0.848 | 1.067 |
| 2.00 | 1.123 | 0.555 | 0.839 | 1.448 |
| 2.67 | 1.079 | 0.630 | 0.860 | 1.520 |
| 3.35 | 1.047 | 0.715 | 0.871 | 1.422 |
| 4.01 | 1.042 | 0.788 | 0.875 | 0.735 |
| 4.67 | 1.012 | 0.862 | 0.873 | 0.075 |
| 5.31 | 0.990 | 0.899 | 0.868 | 0.001 |

Hop 44 takes the ion from the site of atom 18 in cell [−1 −1 0] to that of atom 14. At the highest image its neighbours are Li at 2.36, Li at 2.58, Fe at 3.23, Br at 3.40, Br at 3.46, Br at 3.57 Å. The tries that converged had saddles at 1.435, 1.518 and 1.462 eV.

| Path (Å) | x | y | z | Energy (eV) |
| --- | --- | --- | --- | --- |
| 0.00 | -0.012 | -0.107 | 0.869 | 0.196 |
| 0.80 | -0.003 | -0.072 | 0.850 | 0.319 |
| 1.58 | 0.033 | -0.029 | 0.807 | 0.652 |
| 2.36 | 0.067 | 0.027 | 0.761 | 1.089 |
| 3.14 | 0.078 | 0.074 | 0.709 | 1.435 |
| 3.81 | 0.079 | 0.114 | 0.664 | 1.226 |
| 4.50 | 0.084 | 0.162 | 0.625 | 0.655 |
| 5.18 | 0.107 | 0.185 | 0.590 | 0.243 |
| 5.86 | 0.127 | 0.188 | 0.568 | 0.161 |

Hop 45 takes the ion from the site of atom 20 in cell [0 0 −1] to that of atom 7. At the highest image its neighbours are Br at 3.08, Br at 3.19, Br at 3.45, Br at 3.45, Li at 3.58, Li at 3.72 Å. The tries that converged had saddles at 1.608, 1.607 and 1.605 eV.

| Path (Å) | x | y | z | Energy (eV) |
| --- | --- | --- | --- | --- |
| 0.00 | 0.425 | 0.770 | -0.002 | 0.164 |
| 0.65 | 0.446 | 0.730 | 0.000 | 0.269 |
| 1.29 | 0.479 | 0.662 | 0.007 | 0.575 |
| 1.95 | 0.488 | 0.585 | 0.004 | 1.433 |
| 2.63 | 0.489 | 0.507 | -0.001 | 1.605 |
| 3.31 | 0.493 | 0.420 | -0.007 | 1.485 |
| 3.99 | 0.510 | 0.347 | -0.007 | 0.666 |
| 4.69 | 0.551 | 0.273 | 0.000 | 0.282 |
| 5.39 | 0.574 | 0.229 | 0.002 | 0.165 |

A hop's forward barrier is its saddle less its start, and its backward one the saddle less its end. The last column is the furthest that any other atom ends from where it began, which is large when the hop rearranges its surroundings.

| Hop | Length (Å) | Start (eV) | Saddle (eV) | End (eV) | Forward (eV) | Back (eV) | Steps | Others move (Å) |
| --- | --- | --- | --- | --- | --- | --- | --- | --- |
| 1 | 3.47 | 0.164 | 0.640 | 0.163 | 0.476 | 0.477 | 84 | 0.43 |
| 2 | 3.48 | 0.165 | 0.721 | 0.167 | 0.556 | 0.554 | 63 | 0.44 |
| 3 | 3.58 | 0.164 | 0.490 | 0.001 | 0.326 | 0.489 | 46 | 0.59 |
| 4 | 3.58 | 0.166 | 0.496 | 0.003 | 0.330 | 0.493 | 51 | 0.59 |
| 5 | 3.60 | 0.001 | 0.484 | 0.003 | 0.482 | 0.480 | 52 | 0.64 |
| 6 | 3.62 | 0.165 | 0.387 | 0.002 | 0.222 | 0.386 | 54 | 0.62 |
| 7 | 3.63 | 0.164 | 0.413 | 0.004 | 0.248 | 0.408 | 51 | 0.61 |
| 8 | 3.65 | 0.165 | 0.589 | 0.003 | 0.425 | 0.586 | 58 | 0.65 |
| 9 | 3.65 | 0.202 | 0.434 | 0.172 | 0.231 | 0.261 | 55 | 0.55 |
| 10 | 3.65 | 0.001 | 0.605 | 0.165 | 0.604 | 0.441 | 58 | 0.64 |
| 11 | 3.65 | 0.172 | 0.448 | 0.195 | 0.276 | 0.253 | 59 | 0.56 |
| 12 | 3.66 | 0.162 | 0.924 | 0.165 | 0.761 | 0.759 | 71 | 0.51 |
| 13 | 3.66 | 0.204 | 0.795 | 0.195 | 0.591 | 0.599 | 83 | 0.58 |
| 14 | 3.66 | 0.164 | 0.641 | 0.163 | 0.477 | 0.477 | 65 | 0.56 |
| 15 | 3.67 | 0.166 | 0.651 | 0.164 | 0.485 | 0.487 | 51 | 0.55 |
| 16 | 3.68 | 0.173 | 0.837 | 0.196 | 0.663 | 0.641 | 75 | 0.61 |
| 17 | 3.68 | 0.173 | 0.846 | 0.202 | 0.672 | 0.643 | 87 | 0.61 |
| 18 | 3.69 | 0.194 | 0.531 | 0.204 | 0.336 | 0.327 | 60 | 0.57 |
| 19 | 3.78 | 0.001 | 1.366 | 0.000 | 1.365 | 1.366 | 47 | 0.50 |
| 20 | 3.79 | 0.172 | 1.171 | 0.173 | 0.998 | 0.997 | 65 | 0.40 |
| 21 | 3.79 | 0.004 | 1.229 | 0.195 | 1.225 | 1.034 | 72 | 0.51 |
| 22 | 3.80 | 0.195 | 1.433 | 0.172 | 1.238 | 1.261 | 99 | 0.44 |
| 23 | 3.80 | 0.002 | 1.213 | 0.204 | 1.211 | 1.009 | 58 | 0.50 |
| 24 | 3.81 | 0.195 | 1.757 | 0.196 | 1.562 | 1.562 | 59 | 0.42 |
| 25 | 3.81 | 0.172 | 1.516 | 0.003 | 1.344 | 1.513 | 56 | 0.48 |
| 26 | 3.81 | 0.202 | 1.561 | 0.004 | 1.359 | 1.557 | 57 | 0.49 |
| 27 | 3.83 | 0.202 | 1.131 | 0.004 | 0.929 | 1.127 | 63 | 0.45 |
| 28 | 3.83 | 0.000 | 1.149 | 0.196 | 1.149 | 0.953 | 56 | 0.46 |
| 29 | 3.83 | 0.202 | 1.474 | 0.172 | 1.272 | 1.302 | 94 | 0.44 |
| 30 | 3.85 | 0.197 | 1.674 | 0.172 | 1.477 | 1.502 | 44 | 0.43 |
| 31 | 3.86 | 0.166 | 1.688 | 0.202 | 1.522 | 1.486 | 61 | 0.40 |
| 32 | 3.86 | 0.164 | 1.240 | 0.003 | 1.076 | 1.237 | 53 | 0.52 |
| 33 | 3.87 | 0.164 | 1.246 | 0.001 | 1.082 | 1.246 | 52 | 0.51 |
| 34 | 3.87 | 0.203 | 1.191 | 0.001 | 0.989 | 1.191 | 70 | 0.47 |
| 35 | 3.88 | 0.000 | 1.467 | 0.167 | 1.467 | 1.301 | 72 | 0.50 |
| 36 | 3.89 | 0.004 | 1.580 | 0.195 | 1.576 | 1.385 | 53 | 0.49 |
| 37 | 3.90 | 0.174 | 1.610 | 0.163 | 1.435 | 1.447 | 60 | 0.41 |
| 38 | 3.90 | 0.164 | 1.686 | 0.203 | 1.523 | 1.484 | 72 | 0.40 |
| 39 | 3.91 | 0.004 | 1.250 | 0.196 | 1.246 | 1.053 | 72 | 0.47 |
| 40 | 3.91 | 0.003 | 1.330 | 0.171 | 1.327 | 1.159 | 70 | 0.47 |
| 41 | 3.91 | 0.001 | 1.331 | 0.173 | 1.330 | 1.158 | 69 | 0.47 |
| 42 | 3.92 | 0.164 | 1.409 | 0.204 | 1.245 | 1.205 | 62 | 0.45 |
| 43 | 3.92 | 0.161 | 1.520 | 0.001 | 1.359 | 1.519 | 57 | 0.50 |
| 44 | 3.95 | 0.196 | 1.435 | 0.161 | 1.239 | 1.274 | 78 | 0.45 |
| 45 | 4.02 | 0.164 | 1.605 | 0.165 | 1.441 | 1.440 | 61 | 0.37 |

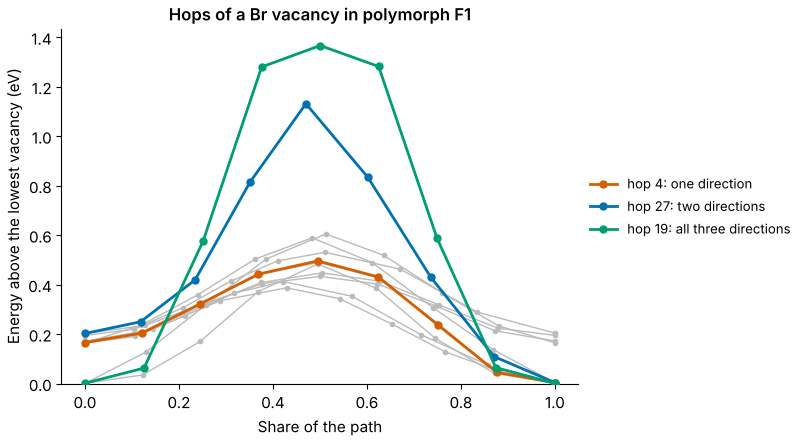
The energy along the ten lowest hops of a Br vacancy in polymorph F1, and 2 more that open a way across, with a point for each image of the band. The coloured ones are those that first open a way across the crystal.

The ends also give a vacancy's energy on each kind of site. Where the lowest and highest differ, the vacancy can relax in more than one way.

| Atoms | Lowest end (eV) | Highest end (eV) |
| --- | --- | --- |
| 8 and 19 | 0.000 | 0.002 |
| 11 and 16 | 0.003 | 0.004 |
| 9 and 18 | 0.161 | 0.165 |
| 7 and 20 | 0.164 | 0.167 |
| 12 and 15 | 0.171 | 0.174 |
| 13 and 14 | 0.194 | 0.197 |
| 10 and 17 | 0.202 | 0.204 |

An easy hop may only rattle a vacancy between two sites. So the hops and their copies under the symmetry were added in order of their saddles, until they joined a site to its own image in another cell. That saddle, measured from the lowest vacancy, is the barrier to crossing the crystal.

| Crosses | Barrier (eV) | Set by hop |
| --- | --- | --- |
| along [1 0 0] | 0.496 | 4 |
| within the (0 1 1) planes | 1.131 | 27 |
| in all three directions | 1.366 | 19 |

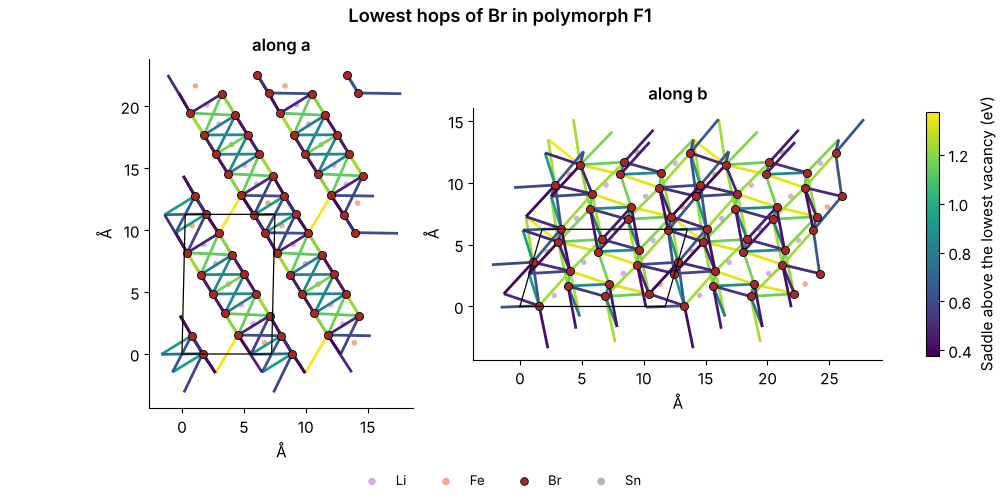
The Br sites of polymorph F1 (outlined) and the hops between them whose saddles lie at most 1.37 eV above the lowest vacancy, drawn as straight lines and coloured by that height. They cross the crystal in all three directions. The black outline is the smallest cell (a, b, c = 6.49, 7.24, 11.74 Å; α, β, γ = 89°, 74°, 90°), whose axes needn't be the conventional cell's. Hops that overlap in projection may lie at different depths.

A vacancy's strain and charge reach its images, so the limiting hops were found again in 3×3×2 cells (378 sites, 18.7 Å wide). The largest of the changes in a hop's forward barrier, its backward barrier and its saddle's height above the band's lowest point is taken as the error, or 0.01 eV if it's less.

| Hop | The band's energies in the larger box (eV) | Forward and back there (eV) | In the first box (eV) |
| --- | --- | --- | --- |
| 4 | 0.000, 0.083, 0.248, 0.324, 0.280, 0.157, -0.024, -0.138, -0.155 | 0.324, 0.479 | 0.330, 0.493 |
| 19 | 0.000, 0.076, 0.653, 1.296, 1.373, 1.303, 0.724, 0.088, 0.002 | 1.373, 1.371 | 1.365, 1.366 |
| 27 | 0.000, 0.038, 0.205, 0.602, 0.901, 0.602, 0.207, -0.099, -0.213 | 0.901, 1.114 | 0.929, 1.127 |

A Br vacancy crosses the crystal along [1 0 0] over 0.50 ± 0.01 eV, within the (0 1 1) planes over 1.13 ± 0.03 eV and in all three directions over 1.37 ± 0.01 eV. The error is the change in the limiting hop's own barrier in a larger box,
  though a way in more directions may need an earlier row's hop too, and share its error. It leaves out any change in that hop's height above the lowest vacancy, and the potential's own error.

With no vacancies put in, no diffusion of Br through the framework was resolved in 40 ps at up to 575 K.

### A check in DFT

Hop 4, which sets a crossing, was found again in 2×2×1 cells (83 atoms, 11.3 Å wide). VASP then gave the energies of its lower end and its saddle in r²SCAN+rVV10+U, at 600 eV on a 2×1×2 mesh, with the same charge and without relaxing again. It had collinear spins with a net moment of 40.0 μB in the small box and U = 2.2 eV on Fe (the U at which r²SCAN+U gives the shell the same moment as HSE06). The forces that DFT finds there show how far the geometries are from its own.

| Point | Energy (eV) | Gap (eV) | Largest force (eV/Å) | Root mean square (eV/Å) | On the ion (eV/Å) |
| --- | --- | --- | --- | --- | --- |
| Lower end | -1088.3128 | 1.44 | 0.284 | 0.168 | 0.115 |
| Saddle | -1087.7362 | 1.54 | 0.283 | 0.168 | 0.211 |

In the potential, that box's band has energies of 0.000, 0.054, 0.180, 0.295, 0.337, 0.265, 0.070, -0.117, -0.160 eV, so its barrier is 0.337 − (-0.160) = 0.497 eV. DFT's is -1087.7362 − (-1088.3128) = 0.577 eV.

For one limiting hop in a box of 83 atoms, r²SCAN+rVV10+U gives 0.58 eV at the potential's geometries, where the potential gives 0.50. This is the hop's own barrier, from its lower end, which in the first box was 0.49 eV.

### Diffusion of Br with vacancies

A perfect crystal this small has no vacancies, so 3 of its 168 Br ions were taken out, the first at random and the rest far from it, and the cell was given a charge of +3. That stands for a doped sample whose dopants don't trap the vacancies. Each run had the lattice of the perfect crystal at its temperature, settled for 10 ps and was followed for 120 ps. D is a sixth of the slope of the mean squared displacement, between a tenth and four tenths of the run, with an error from resampling the ions. A hop is a move of over 1.8 Å in 2 ps. A run counts if under a tenth of the other atoms ended over 2 Å from where they began, and either D is over three times its error with ten ions beyond 2 Å, or over twice its error with five beyond 6 Å.

| Time (ps) | 410 K (Å²) | 450 K (Å²) | 490 K (Å²) | 530 K (Å²) | 580 K (Å²) |
| --- | --- | --- | --- | --- | --- |
| 0.1 | 0.092 | 0.100 | 0.113 | 0.121 | 0.134 |
| 0.2 | 0.176 | 0.192 | 0.222 | 0.238 | 0.268 |
| 0.3 | 0.201 | 0.219 | 0.261 | 0.279 | 0.322 |
| 0.6 | 0.193 | 0.211 | 0.266 | 0.278 | 0.343 |
| 1.1 | 0.174 | 0.191 | 0.243 | 0.257 | 0.325 |
| 2.0 | 0.162 | 0.173 | 0.210 | 0.234 | 0.285 |
| 3.6 | 0.168 | 0.184 | 0.231 | 0.261 | 0.322 |
| 6.6 | 0.181 | 0.193 | 0.255 | 0.271 | 0.345 |
| 12.0 | 0.180 | 0.183 | 0.261 | 0.277 | 0.368 |
| 18.0 | 0.191 | 0.186 | 0.270 | 0.304 | 0.396 |
| 24.0 | 0.188 | 0.194 | 0.292 | 0.320 | 0.410 |
| 30.0 | 0.195 | 0.177 | 0.300 | 0.326 | 0.440 |
| 36.0 | 0.206 | 0.197 | 0.324 | 0.359 | 0.456 |
| 42.0 | 0.212 | 0.188 | 0.343 | 0.360 | 0.455 |
| 48.0 | 0.225 | 0.192 | 0.348 | 0.366 | 0.463 |

| T (K) | Hops | Ions beyond 2 Å | Beyond 6 Å | Other atoms moved (%) | D (cm²/s) |
| --- | --- | --- | --- | --- | --- |
| 410 | 1 | 1 | 0 | 1 | not resolved |
| 450 | 0 | 0 | 0 | 0 | not resolved |
| 490 | 3 | 3 | 0 | 2 | not resolved |
| 530 | 8 | 4 | 0 | 2 | not resolved |
| 580 | 15 | 5 | 0 | 11 | not given |

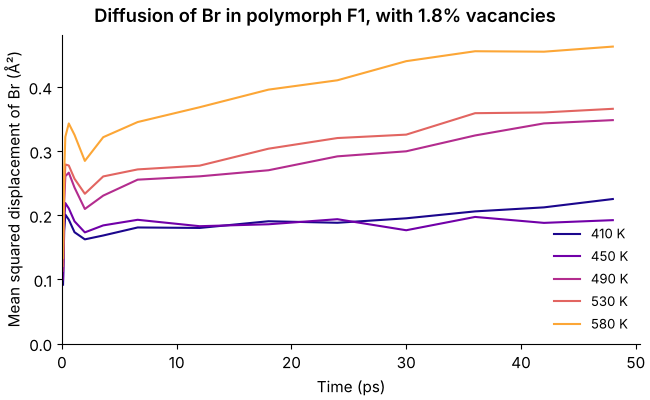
The mean squared displacement of Br in polymorph F1 with 1.8% of its sites empty.

With 3 vacancies on 168 Br sites (1.8%), no run gave a diffusion coefficient. At 410, 450, 490 and 530 K too little motion was seen in 120 ps. At 580 K a tenth or more of the other atoms moved too. The number of vacancies was chosen and not calculated, and an undoped crystal would usually have far fewer and conduct less.

## Field gradients and hyperfine fields at the nuclei of Li4Fe2SnBr14, polymorph F1

A nucleus with a spin above 1/2 isn't spherical, so its energy depends on its direction in the gradient of the electric field at its site. That gradient is a traceless tensor, zero at a cubic site, and comes mostly from the atom's own p and d electrons close to the nucleus. It is therefore a sensitive mark of how a site is bonded. Its principal values are ordered so that |Vxx| ≤ |Vyy| ≤ |Vzz|, and it is described by Vzz and the asymmetry η = |Vxx − Vyy|/|Vzz|. The sign of Vzz means little where η is near 1.

VASP finds the tensor from the all-electron density that the PAW method rebuilds inside each atom. The structures are held as they were relaxed in r²SCAN+rVV10, and the dispersion term, which hardly touches the density, is left out here. Each run is made in r²SCAN+U and again in LAK, a meta-GGA of another design, and the difference is the error bar. Each functional has its own zero of total energy, so the two energies can't be compared. The bar shows how far a value hangs on the functional, and leaves out the error of the structure, vibrations and spin–orbit coupling. Like atoms' values are averaged. A gradient under 0.005×10²¹ V/m² is within the numerical noise, and gets no η or coupling.

The coupling C_Q = eQVzz/h sets the levels of H = h C_Q [3Iz² − I(I + 1) + η(Ix² − Iy²)]/(4I(2I − 1)), whose transitions in no magnetic field are the lines of quadrupole resonance. Nuclear constants, which are inputs: ⁷Li, spin 3/2, Q = -40 mb; ⁷⁹Br, spin 3/2, Q = 308.7 mb; ⁵⁷Fe's excited level, Q = 160 mb, Eγ = 14.41 keV; ¹¹⁹Sn's excited level, Q = -132 mb, Eγ = 23.87 keV.

In a magnet, the spin density at and around a nucleus gives it a field. The contact part has a share from the valence electrons and one from the core, which their exchange polarises. VASP estimates the core's share afterwards, and in PBE whatever the valence's functional. The field at an ion with a large moment also hangs strongly on how exchange is treated, so it is far less sure than the change between two meta-GGAs says. The core here is only what the PAW file freezes, so a semicore s shell that the file treats as valence counts in the valence share. The two shares have opposite signs at an ion with a large moment. The dipolar part, from the spin density round the nucleus, is a traceless tensor, of which the principal value of largest size is given. The orbital part is left out.

Ordering of polymorph F1: F1-1, P-1, 21 atoms, standing for orderings with 100% of the polymorph's weight at 300 K.

Spins in F1-1 are parallel (ferromagnetic), the lowest order found in this cell; in FeBr3 are parallel (ferromagnetic), as relaxed, which need not be the lowest order. U − J is 2.2 eV on Fe (set by HSE06's moment), in r²SCAN and LAK alike. The orbitals' filling isn't controlled, so a shell that can be filled in several ways need not be in the lowest, or in the same one in every run.

For reference, Li2SnBr6, FeBr3 and LiBr are relaxed in the same way and put through the same calculation. They made up the lowest mixture of competing phases at 0 K in the learned potential of the structure search. DFT may favour another mixture, so a sample that split could hold other phases, with other spectra.

### Li4Fe2SnBr14, polymorph F1, ordering F1-1

Within 0.02 Å its space group is P-1, and its cell of 21 atoms has these vectors in Å, which fix x, y and z: a₁ = (6.5239, -0.0033, 0.0021); a₂ = (0.0033, 7.2932, 0.0055); a₃ = (3.2646, 0.2734, 11.3455). Each atom's number in VASP's tables for this cell (a supercell has its own), its site and its fractional coordinates are:

```
  1 Li1   0.92727 0.85354 0.64715
  2 Li1   0.07273 0.14646 0.35285
  3 Li2   0.35735 0.71162 0.78663
  4 Li2   0.64265 0.28838 0.21337
  5 Fe1   0.20942 0.41741 0.08135
  6 Fe1   0.79058 0.58259 0.91865
  7 Br1   0.62986 0.68664 0.56935
  8 Br1   0.37014 0.31336 0.43065
  9 Br2   0.49127 0.39897 0.86936
 10 Br2   0.50873 0.60103 0.13064
 11 Br3   0.96013 0.46877 0.27465
 12 Br3   0.03987 0.53123 0.72535
 13 Br4   0.20969 0.82438 0.42981
 14 Br5   0.76655 0.96791 0.28894
 15 Br5   0.23345 0.03209 0.71106
 16 Br6   0.33522 0.12131 0.13552
 17 Br6   0.66478 0.87869 0.86448
 18 Br7   0.07264 0.73010 0.00208
 19 Br7   0.92736 0.26990 0.99792
 20 Br4   0.79031 0.17562 0.57019
 21 Sn1   0.50000 0.00000 0.50000
```

| Site | Atoms in the cell | Neighbours (within 1.2 times either atom's nearest, as they are or scaled by covalent radii, with no atom but hydrogen between; a cation among anions lists only those) |
| --- | --- | --- |
| Li1 | 2 | 6 Br at 2.67–2.74 Å |
| Li2 | 2 | 6 Br at 2.69–2.73 Å |
| Fe1 | 2 | 6 Br at 2.44–2.69 Å |
| Br1 | 2 | 1 Sn at 2.63 Å; 2 Li at 2.67–2.70 Å |
| Br2 | 2 | 2 Fe at 2.57–2.67 Å; 1 Li at 2.70 Å |
| Br3 | 2 | 1 Fe at 2.45 Å; 2 Li at 2.68–2.72 Å |
| Br4 | 2 | 1 Sn at 2.61 Å; 2 Li at 2.73–2.74 Å |
| Br5 | 2 | 1 Sn at 2.63 Å; 2 Li at 2.67–2.69 Å |
| Br6 | 2 | 1 Fe at 2.44 Å; 2 Li at 2.67–2.73 Å |
| Br7 | 2 | 2 Fe at 2.56–2.69 Å; 1 Li at 2.71 Å |
| Sn1 | 1 | 6 Br at 2.61–2.63 Å |

The main run is in r²SCAN+U, on a 4×3×2 mesh of k-points. Its settings, its last cycles and its gradients are:

```
ENCUT = 600
LASPH = True
EDIFF = 4.2e-06
ISMEAR = 0
SIGMA = 0.03
ISPIN = 2
LDAU = True
LDAUL = -1 2 -1 -1
LDAUU = 0.0 2.2 0.0 0.0
METAGGA = R2SCAN
LEFG = True
LHYPERFINE = True
NGYROMAG = 1 1 1 1

       N       E                     dE             d eps       ncg     rms          rms(c)
DAV:  20    -0.279854446437E+03    0.77790E-05   -0.32443E-06  4635   0.311E-02    0.597E-03
DAV:  21    -0.279854438827E+03    0.76107E-05   -0.27094E-06  3840   0.266E-02    0.177E-03
DAV:  22    -0.279854435047E+03    0.37800E-05   -0.22156E-06  4080   0.324E-02
   1 F= -.27985444E+03 E0= -.27985444E+03  d E =-.240767E-13  mag=    10.0000

Electric field gradients (V/A^2)
---------------------------------------------------------------------
 ion       V_xx      V_yy      V_zz      V_xy      V_xz      V_yz
---------------------------------------------------------------------
   1       0.019     0.000    -0.019    -0.073    -0.047    -0.051
   2       0.019     0.000    -0.019    -0.073    -0.047    -0.051
   3       0.019    -0.010    -0.008    -0.020    -0.031     0.029
   4       0.019    -0.010    -0.008    -0.020    -0.031     0.029
   5       3.853    -1.914    -1.939     7.419     5.774    -4.009
   6       3.853    -1.914    -1.939     7.419     5.774    -4.009
   7     -85.789   194.973  -109.183  -179.471    64.111  -149.690
   8     -85.789   194.973  -109.183  -179.471    64.111  -149.690
   9      79.268  -103.793    24.525   106.997   -41.553    34.046
  10      79.268  -103.793    24.525   106.997   -41.553    34.046
  11     -38.906  -103.958   142.864    -6.366  -112.859    43.424
  12     -38.906  -103.958   142.864    -6.366  -112.859    43.424
  13     178.672   -52.439  -126.233   213.823   133.297    72.684
  14     -87.999  -169.440   257.439   -16.494  -181.238    31.792
  15     -87.999  -169.440   257.439   -16.494  -181.238    31.792
  16     -39.488   127.499   -88.011  -104.390    44.652   -74.869
  17     -39.488   127.499   -88.011  -104.390    44.652   -74.869
  18      80.402    27.055  -107.457    13.512   113.125   -26.430
  19      80.402    27.055  -107.457    13.512   113.125   -26.430
  20     178.672   -52.439  -126.233   213.823   133.297    72.684
  21      -4.973     0.608     4.365    -8.022    -6.830    -0.089
```

For an error bar it is repeated in LAK+U, on a 4×3×2 mesh of k-points. Its settings, its last cycles and its gradients are:

```
ENCUT = 600
LASPH = True
EDIFF = 4.2e-06
ISMEAR = 0
SIGMA = 0.03
ISPIN = 2
LDAU = True
LDAUL = -1 2 -1 -1
LDAUU = 0.0 2.2 0.0 0.0
METAGGA = LAK
LEFG = True
LHYPERFINE = True
NGYROMAG = 1 1 1 1

       N       E                     dE             d eps       ncg     rms          rms(c)
DAV:  20     0.237934033097E+03    0.34423E-04   -0.45483E-06  4770   0.317E-02    0.808E-03
DAV:  21     0.237934044160E+03    0.11064E-04   -0.25625E-06  3960   0.298E-02    0.312E-03
DAV:  22     0.237934041776E+03   -0.23842E-05   -0.14497E-06  4140   0.262E-02
   1 F= 0.23793404E+03 E0= 0.23793404E+03  d E =-.257335E-11  mag=    10.0000

Electric field gradients (V/A^2)
---------------------------------------------------------------------
 ion       V_xx      V_yy      V_zz      V_xy      V_xz      V_yz
---------------------------------------------------------------------
   1       0.035    -0.031    -0.003    -0.094    -0.051    -0.096
   2       0.035    -0.031    -0.003    -0.094    -0.051    -0.096
   3       0.063    -0.064     0.000    -0.005    -0.025    -0.008
   4       0.063    -0.064     0.000    -0.005    -0.025    -0.008
   5       0.638    -0.295    -0.342     4.891     4.623    -4.941
   6       0.638    -0.295    -0.342     4.891     4.623    -4.941
   7     -84.225   190.919  -106.694  -175.726    62.044  -146.747
   8     -84.225   190.919  -106.694  -175.726    62.044  -146.747
   9      78.212  -101.830    23.617   103.456   -41.343    32.429
  10      78.212  -101.830    23.617   103.456   -41.343    32.429
  11     -37.594  -102.162   139.756    -5.892  -109.946    41.160
  12     -37.594  -102.162   139.756    -5.892  -109.946    41.160
  13     174.288   -51.227  -123.061   209.283   130.464    70.883
  14     -86.064  -166.153   252.217   -16.291  -176.805    31.121
  15     -86.064  -166.153   252.217   -16.291  -176.805    31.121
  16     -38.215   123.744   -85.529  -101.291    43.951   -74.231
  17     -38.215   123.744   -85.529  -101.291    43.951   -74.231
  18      79.225    25.888  -105.113    12.079   109.914   -26.278
  19      79.225    25.888  -105.113    12.079   109.914   -26.278
  20     174.288   -51.227  -123.061   209.283   130.464    70.883
  21      -5.559     0.896     4.663    -8.245    -7.090     0.259
```

In r²SCAN, every nucleus was given a gyromagnetic ratio of 1 MHz/T, so a coupling in MHz, times half of the cell's moment of 10.000 μB, is a field in tesla.

```
Fermi contact (isotropic) hyperfine coupling parameter (MHz)
 -------------------------------------------------------------
  ion      A_pw      A_1PS     A_1AE     A_1c      A_tot
 -------------------------------------------------------------
   1       0.001     0.001     0.015     0.000     0.015
   2       0.001     0.001     0.015     0.000     0.015
   3       0.002     0.002     0.022     0.000     0.022
   4       0.002     0.002     0.022     0.000     0.022
   5      12.271    12.265    15.542   -20.748    15.548
   6      12.271    12.265    15.542   -20.748    15.548
   7      -0.002    -0.003     0.146    -0.001     0.146
   8      -0.002    -0.003     0.146    -0.001     0.146
   9      -0.077    -0.081     2.512    -0.057     2.516
  10      -0.077    -0.081     2.512    -0.057     2.516
  11      -0.064    -0.068     1.346    -0.050     1.350
  12      -0.064    -0.068     1.346    -0.050     1.350
  13      -0.002    -0.002     0.126    -0.001     0.126
  14      -0.003    -0.003     0.179    -0.002     0.179
  15      -0.003    -0.003     0.179    -0.002     0.179
  16      -0.066    -0.069     1.439    -0.051     1.443
  17      -0.066    -0.069     1.439    -0.051     1.443
  18      -0.076    -0.080     2.517    -0.056     2.521
  19      -0.076    -0.080     2.517    -0.056     2.521
  20      -0.002    -0.002     0.126    -0.001     0.126
  21       0.000     0.000    -0.064    -0.000    -0.064

Dipolar hyperfine coupling parameters (MHz)
 ---------------------------------------------------------------------
  ion      A_xx      A_yy      A_zz      A_xy      A_xz      A_yz
 ---------------------------------------------------------------------
   1      -0.024    -0.005     0.029    -0.002    -0.001    -0.019
   2      -0.024    -0.005     0.029    -0.002    -0.001    -0.019
   3       0.028    -0.021    -0.006     0.002     0.001    -0.020
   4       0.028    -0.021    -0.006     0.002     0.001    -0.020
   5       0.061    -0.013    -0.048    -0.019    -0.003    -0.006
   6       0.061    -0.013    -0.048    -0.019    -0.003    -0.006
   7      -0.012    -0.047     0.059     0.012    -0.013     0.011
   8      -0.012    -0.047     0.059     0.012    -0.013     0.011
   9       0.438    -0.718     0.280     0.833    -0.221     0.467
  10       0.438    -0.718     0.280     0.833    -0.221     0.467
  11      -0.281    -0.708     0.989    -0.120    -0.825     0.410
  12      -0.281    -0.708     0.989    -0.120    -0.825     0.410
  13      -0.056    -0.013     0.069    -0.002    -0.005    -0.010
  14      -0.008     0.030    -0.022     0.013     0.032    -0.001
  15      -0.008     0.030    -0.022     0.013     0.032    -0.001
  16      -0.285     0.999    -0.714    -0.781     0.280    -0.408
  17      -0.285     0.999    -0.714    -0.781     0.280    -0.408
  18       0.469     0.457    -0.925     0.191     0.853    -0.137
  19       0.469     0.457    -0.925     0.191     0.853    -0.137
  20      -0.056    -0.013     0.069    -0.002    -0.005    -0.010
  21      -0.011    -0.009     0.020     0.001    -0.002     0.000
```

In LAK, every nucleus was given a gyromagnetic ratio of 1 MHz/T, so a coupling in MHz, times half of the cell's moment of 10.000 μB, is a field in tesla.

```
Fermi contact (isotropic) hyperfine coupling parameter (MHz)
 -------------------------------------------------------------
  ion      A_pw      A_1PS     A_1AE     A_1c      A_tot
 -------------------------------------------------------------
   1       0.001     0.001     0.015     0.000     0.015
   2       0.001     0.001     0.015     0.000     0.015
   3       0.002     0.001     0.024     0.000     0.024
   4       0.002     0.001     0.024     0.000     0.024
   5      12.641    12.621    17.295   -21.256    17.315
   6      12.641    12.621    17.295   -21.256    17.315
   7      -0.003    -0.002     0.206    -0.001     0.206
   8      -0.003    -0.002     0.206    -0.001     0.206
   9      -0.090    -0.084     3.370    -0.052     3.363
  10      -0.090    -0.084     3.370    -0.052     3.363
  11      -0.075    -0.069     2.008    -0.045     2.002
  12      -0.075    -0.069     2.008    -0.045     2.002
  13      -0.002    -0.002     0.180    -0.001     0.180
  14      -0.003    -0.003     0.244    -0.001     0.243
  15      -0.003    -0.003     0.244    -0.001     0.243
  16      -0.077    -0.071     2.136    -0.046     2.130
  17      -0.077    -0.071     2.136    -0.046     2.130
  18      -0.089    -0.083     3.364    -0.051     3.358
  19      -0.089    -0.083     3.364    -0.051     3.358
  20      -0.002    -0.002     0.180    -0.001     0.180
  21       0.000     0.000    -0.122    -0.001    -0.122

Dipolar hyperfine coupling parameters (MHz)
 ---------------------------------------------------------------------
  ion      A_xx      A_yy      A_zz      A_xy      A_xz      A_yz
 ---------------------------------------------------------------------
   1      -0.024    -0.005     0.029    -0.002    -0.001    -0.019
   2      -0.024    -0.005     0.029    -0.002    -0.001    -0.019
   3       0.028    -0.021    -0.006     0.002     0.001    -0.020
   4       0.028    -0.021    -0.006     0.002     0.001    -0.020
   5       0.040     0.000    -0.040    -0.034    -0.012    -0.003
   6       0.040     0.000    -0.040    -0.034    -0.012    -0.003
   7      -0.012    -0.046     0.058     0.011    -0.017     0.011
   8      -0.012    -0.046     0.058     0.011    -0.017     0.011
   9       0.500    -0.773     0.273     0.859    -0.270     0.451
  10       0.500    -0.773     0.273     0.859    -0.270     0.451
  11      -0.298    -0.752     1.050    -0.120    -0.866     0.405
  12      -0.298    -0.752     1.050    -0.120    -0.866     0.405
  13      -0.059    -0.013     0.072    -0.002    -0.005    -0.010
  14      -0.007     0.025    -0.018     0.011     0.033     0.002
  15      -0.007     0.025    -0.018     0.011     0.033     0.002
  16      -0.303     1.035    -0.732    -0.818     0.298    -0.453
  17      -0.303     1.035    -0.732    -0.818     0.298    -0.453
  18       0.530     0.432    -0.962     0.163     0.899    -0.164
  19       0.530     0.432    -0.962     0.163     0.899    -0.164
  20      -0.059    -0.013     0.072    -0.002    -0.005    -0.010
  21      -0.010    -0.009     0.020     0.001    -0.002     0.000
```

At Br4, atom 13 of the table, the tensor's principal values are -170.77, -183.32 and 354.09 V/Å². As 1 V/Å² is 10²⁰ V/m², Vzz = 35.409×10²¹ V/m², and η = |-17.077 − (-18.332)|/35.409 = 0.04. Its coupling is C_Q = eQVzz/h = 0.02418 × (308.7) × (35.409) = 264.306 MHz. At Fe1 the Mössbauer line splits by (e|QVzz|/2)√(1 + η²/3) c/Eγ = (160×10⁻³¹ × 1.160×10²¹/2) × 1.070 × c/(14.41×10³) = 0.21 mm/s.

| Site | Atoms | Vzz (10²¹ V/m²) | η |
| --- | --- | --- | --- |
| Li1 | 2 | -0.011 ± 0.005 | 0.45 ± 0.21 |
| Li2 | 2 | +0.006 ± 0.002 | 0.43 ± 0.39 |
| Fe1 | 2 | -1.160 ± 0.195 | 0.66 ± 0.60 |
| Br1 | 2 | +34.120 ± 0.722 | 0.05 ± <0.01 |
| Br2 | 2 | -16.547 ± 0.460 | 0.62 ± 0.01 |
| Br3 | 2 | +20.262 ± 0.503 | 0.15 ± <0.01 |
| Br4 | 2 | +35.409 ± 0.792 | 0.04 ± <0.01 |
| Br5 | 2 | +33.759 ± 0.737 | 0.02 ± <0.01 |
| Br6 | 2 | +20.355 ± 0.508 | 0.14 ± <0.01 |
| Br7 | 2 | -16.514 ± 0.428 | 0.62 ± 0.01 |
| Sn1 | 1 | -1.263 ± 0.049 | 0.58 ± 0.03 |

| Site | Nucleus | C_Q (MHz) | Lines with no applied or hyperfine field (MHz) |
| --- | --- | --- | --- |
| Li1 | ⁷Li | +0.011 ± 0.005 | 0.006 |
| Li2 | ⁷Li | -0.005 ± 0.002 | 0.003 |
| Br1 | ⁷⁹Br | +254.7 ± 5.4 | 127.4 |
| Br2 | ⁷⁹Br | -123.5 ± 3.4 | 65.6 |
| Br3 | ⁷⁹Br | +151.2 ± 3.8 | 75.9 |
| Br4 | ⁷⁹Br | +264.3 ± 5.9 | 132.2 |
| Br5 | ⁷⁹Br | +252.0 ± 5.5 | 126.0 |
| Br6 | ⁷⁹Br | +151.9 ± 3.8 | 76.2 |
| Br7 | ⁷⁹Br | -123.3 ± 3.2 | 65.4 |

| Site | Nucleus | Quadrupole splitting (mm/s) |
| --- | --- | --- |
| Fe1 | ⁵⁷Fe | 0.21 ± 0.05 |
| Sn1 | ¹¹⁹Sn | 0.11 ± <0.01 |

A contact field is the valence coupling A_tot and the core's A_1c together. The table's values are r²SCAN's, but for its last column. At Fe1 the field is (15.548 + (-20.748)) × 5.000 = -26.00 T. A negative field opposes the cell's net magnetic moment. Moments are those inside a sphere round each atom.

| Site | Moment (μB) | Valence part (T) | Core part (T) | Contact field (T) | Largest dipolar part (T) | Contact field in LAK (T) |
| --- | --- | --- | --- | --- | --- | --- |
| Li1 | +0.002 | +0.08 | +0.00 | +0.08 ± <0.01 | +0.19 | +0.08 |
| Li2 | +0.004 | +0.11 | +0.00 | +0.11 ± 0.01 | -0.17 | +0.12 |
| Fe1 | +4.026 | +77.74 | -103.74 | -26.00 ± 6.30 | +0.33 | -19.71 |
| Br1 | +0.005 | +0.73 | -0.01 | +0.73 ± 0.30 | +0.31 | +1.03 |
| Br2 | +0.160 | +12.58 | -0.29 | +12.30 ± 4.26 | -6.60 | +16.56 |
| Br3 | +0.131 | +6.75 | -0.25 | +6.50 ± 3.29 | +7.38 | +9.79 |
| Br4 | +0.004 | +0.63 | -0.01 | +0.63 ± 0.27 | +0.35 | +0.90 |
| Br5 | +0.006 | +0.90 | -0.01 | +0.89 ± 0.33 | -0.24 | +1.21 |
| Br6 | +0.135 | +7.22 | -0.26 | +6.96 ± 3.46 | +7.39 | +10.42 |
| Br7 | +0.158 | +12.61 | -0.28 | +12.33 ± 4.21 | -6.76 | +16.54 |
| Sn1 | +0.000 | -0.32 | +0.00 | -0.32 ± 0.30 | +0.10 | -0.62 |

### Li2SnBr6, a competing phase

Within 0.02 Å its space group is P-31m, and its cell of 9 atoms has these vectors in Å, which fix x, y and z: a₁ = (0.0000, 0.0000, 6.3344); a₂ = (6.6529, 0.0000, 0.0000); a₃ = (-3.3265, 5.7616, 0.0000). Each atom's number in VASP's tables for this cell (a supercell has its own), its site and its fractional coordinates are:

```
  1 Li1   0.00000 0.66667 0.33333
  2 Li1   0.00000 0.33333 0.66667
  3 Br1   0.76140 0.67704 0.67704
  4 Br1   0.76140 0.32296 0.00000
  5 Br1   0.76140 0.00000 0.32296
  6 Br1   0.23860 0.32296 0.32296
  7 Br1   0.23860 0.67704 0.00000
  8 Br1   0.23860 0.00000 0.67704
  9 Sn1   0.00000 0.00000 0.00000
```

| Site | Atoms in the cell | Neighbours (within 1.2 times either atom's nearest, as they are or scaled by covalent radii, with no atom but hydrogen between; a cation among anions lists only those) |
| --- | --- | --- |
| Li1 | 2 | 6 Br at 2.71 Å |
| Br1 | 6 | 1 Sn at 2.63 Å; 2 Li at 2.71 Å |
| Sn1 | 1 | 6 Br at 2.63 Å |

The main run is in r²SCAN, on a 4×4×4 mesh of k-points. Its settings, its last cycles and its gradients are:

```
ENCUT = 600
LASPH = True
EDIFF = 1.8e-06
ISMEAR = 0
SIGMA = 0.03
METAGGA = R2SCAN
LEFG = True

       N       E                     dE             d eps       ncg     rms          rms(c)
DAV:   6    -0.123553196309E+03    0.66131E-05   -0.40042E-05  1680   0.108E-01    0.172E-02
DAV:   7    -0.123553171903E+03    0.24407E-04   -0.37798E-06   928   0.248E-02    0.223E-03
DAV:   8    -0.123553170576E+03    0.13264E-05   -0.71725E-07   808   0.239E-02
   1 F= -.12355317E+03 E0= -.12355317E+03  d E =-.125612E-10

Electric field gradients (V/A^2)
---------------------------------------------------------------------
 ion       V_xx      V_yy      V_zz      V_xy      V_xz      V_yz
---------------------------------------------------------------------
   1      -0.023    -0.008     0.031     0.000    -0.000    -0.000
   2      -0.023    -0.008     0.031     0.000    -0.000    -0.000
   3     -75.708   101.572   -25.864   153.529   122.596   212.342
   4     190.212  -164.349   -25.864    -0.000  -245.191     0.000
   5     -75.708   101.572   -25.864  -153.529   122.596  -212.342
   6     -75.708   101.572   -25.864   153.529   122.596   212.342
   7     190.212  -164.349   -25.864    -0.000  -245.191     0.000
   8     -75.708   101.572   -25.864  -153.529   122.596  -212.342
   9      -1.233    -1.232     2.465     0.000     0.000     0.000
```

For an error bar it is repeated in LAK, on a 4×4×4 mesh of k-points. Its settings, its last cycles and its gradients are:

```
ENCUT = 600
LASPH = True
EDIFF = 1.8e-06
ISMEAR = 0
SIGMA = 0.03
METAGGA = LAK
LEFG = True

       N       E                     dE             d eps       ncg     rms          rms(c)
DAV:   8     0.114004634177E+03    0.19839E-04   -0.31632E-06  1016   0.408E-02    0.232E-03
DAV:   9     0.114004613966E+03   -0.20211E-04   -0.93753E-07   880   0.212E-02    0.132E-03
DAV:  10     0.114004612319E+03   -0.16467E-05   -0.34776E-07   808   0.155E-02
   1 F= 0.11400461E+03 E0= 0.11400461E+03  d E =-.591969E-40

Electric field gradients (V/A^2)
---------------------------------------------------------------------
 ion       V_xx      V_yy      V_zz      V_xy      V_xz      V_yz
---------------------------------------------------------------------
   1       0.012     0.027    -0.039     0.000     0.000    -0.000
   2       0.012     0.027    -0.039     0.000     0.000    -0.000
   3     -74.057    99.018   -24.961   149.888   120.074   207.974
   4     185.555  -160.594   -24.961     0.001  -240.148    -0.000
   5     -74.058    99.018   -24.961  -149.887   120.074  -207.974
   6     -74.057    99.018   -24.961   149.888   120.074   207.974
   7     185.555  -160.594   -24.961     0.001  -240.148    -0.000
   8     -74.058    99.018   -24.961  -149.887   120.074  -207.974
   9      -1.547    -1.546     3.093     0.001    -0.000    -0.000
```

At Br1, atom 3 of the table, the tensor's principal values are -164.35, -185.76 and 350.11 V/Å². As 1 V/Å² is 10²⁰ V/m², Vzz = 35.011×10²¹ V/m², and η = |-16.435 − (-18.576)|/35.011 = 0.06. Its coupling is C_Q = eQVzz/h = 0.02418 × (308.7) × (35.011) = 261.336 MHz. At Sn1 the Mössbauer line splits by (e|QVzz|/2)√(1 + η²/3) c/Eγ = (132×10⁻³¹ × 0.246×10²¹/2) × 1.000 × c/(23.87×10³) = 0.02 mm/s.

| Site | Atoms | Vzz (10²¹ V/m²) | η |
| --- | --- | --- | --- |
| Li1 | 2 | +0.003 ± 0.007 | none |
| Br1 | 6 | +35.011 ± 0.761 | 0.06 ± <0.01 |
| Sn1 | 1 | +0.246 ± 0.063 | 0.00 ± <0.01 |

| Site | Nucleus | C_Q (MHz) | Lines with no applied or hyperfine field (MHz) |
| --- | --- | --- | --- |
| Br1 | ⁷⁹Br | +261.3 ± 5.7 | 130.7 |

| Site | Nucleus | Quadrupole splitting (mm/s) |
| --- | --- | --- |
| Sn1 | ¹¹⁹Sn | 0.02 ± 0.01 |

### FeBr3, a competing phase

Within 0.02 Å its space group is R-3, and its cell of 8 atoms has these vectors in Å, which fix x, y and z: a₁ = (-6.4105, 0.0000, 0.0000); a₂ = (3.2053, -5.5517, 0.0000); a₃ = (3.2053, 1.8506, 6.1429). Each atom's number in VASP's tables for this cell (a supercell has its own), its site and its fractional coordinates are:

```
  1 Fe1   0.66670 0.33335 0.00005
  2 Fe1   0.33330 0.66665 0.99995
  3 Br1   0.51155 0.07892 0.23835
  4 Br1   0.15942 0.43263 0.23835
  5 Br1   0.80572 0.72680 0.23835
  6 Br1   0.48845 0.92108 0.76165
  7 Br1   0.84057 0.56737 0.76165
  8 Br1   0.19428 0.27320 0.76165
```

| Site | Atoms in the cell | Neighbours (within 1.2 times either atom's nearest, as they are or scaled by covalent radii, with no atom but hydrogen between; a cation among anions lists only those) |
| --- | --- | --- |
| Fe1 | 2 | 6 Br at 2.54 Å |
| Br1 | 6 | 2 Fe at 2.54 Å |

The main run is in r²SCAN+U, on a 5×5×4 mesh of k-points. Its settings, its last cycles and its gradients are:

```
ENCUT = 600
LASPH = True
EDIFF = 1.6e-06
ISMEAR = 0
SIGMA = 0.03
ISPIN = 2
LDAU = True
LDAUL = 2 -1
LDAUU = 2.2 0.0
METAGGA = R2SCAN
LEFG = True
LHYPERFINE = True
NGYROMAG = 1 1

       N       E                     dE             d eps       ncg     rms          rms(c)
DAV:  21    -0.114521171649E+03    0.93332E-05   -0.13148E-06  6704   0.340E-02    0.353E-03
DAV:  22    -0.114521166008E+03    0.56406E-05   -0.25058E-06  7048   0.215E-02    0.102E-03
DAV:  23    -0.114521166877E+03   -0.86858E-06   -0.80462E-07  6550   0.317E-02
   1 F= -.11452117E+03 E0= -.11452117E+03  d E =-.242479E-11  mag=    10.0000

Electric field gradients (V/A^2)
---------------------------------------------------------------------
 ion       V_xx      V_yy      V_zz      V_xy      V_xz      V_yz
---------------------------------------------------------------------
   1       1.242     1.245    -2.487     0.001     0.000     0.001
   2       1.242     1.245    -2.487     0.001     0.000     0.001
   3    -127.773   140.035   -12.262     0.233   135.774    -0.773
   4      73.284   -61.023   -12.262   115.848   -67.217   117.971
   5      72.881   -60.620   -12.262  -116.081   -68.557  -117.198
   6    -127.773   140.035   -12.262     0.233   135.774    -0.773
   7      73.284   -61.023   -12.262   115.848   -67.218   117.971
   8      72.881   -60.620   -12.262  -116.081   -68.557  -117.198
```

For an error bar it is repeated in LAK+U, on a 5×5×4 mesh of k-points. Its settings, its last cycles and its gradients are:

```
ENCUT = 600
LASPH = True
EDIFF = 1.6e-06
ISMEAR = 0
SIGMA = 0.03
ISPIN = 2
LDAU = True
LDAUL = 2 -1
LDAUU = 2.2 0.0
METAGGA = LAK
LEFG = True
LHYPERFINE = True
NGYROMAG = 1 1

       N       E                     dE             d eps       ncg     rms          rms(c)
DAV:  23     0.104079661560E+03    0.97889E-05   -0.75209E-07  6888   0.211E-02    0.140E-03
DAV:  24     0.104079656638E+03   -0.49219E-05   -0.48613E-07  6240   0.227E-02    0.101E-03
DAV:  25     0.104079657705E+03    0.10672E-05   -0.32818E-07  6176   0.236E-02
   1 F= 0.10407966E+03 E0= 0.10407966E+03  d E =-.303249-106  mag=    10.0000

Electric field gradients (V/A^2)
---------------------------------------------------------------------
 ion       V_xx      V_yy      V_zz      V_xy      V_xz      V_yz
---------------------------------------------------------------------
   1       1.028     1.031    -2.060     0.001     0.000     0.001
   2       1.028     1.031    -2.060     0.001     0.000     0.001
   3    -124.824   137.102   -12.278     0.335   130.326    -0.447
   4      71.910   -59.632   -12.278   113.250   -64.776   113.089
   5      71.330   -59.052   -12.278  -113.584   -65.550  -112.643
   6    -124.824   137.102   -12.278     0.335   130.326    -0.447
   7      71.910   -59.632   -12.278   113.250   -64.776   113.090
   8      71.331   -59.053   -12.278  -113.584   -65.551  -112.643
```

In r²SCAN, every nucleus was given a gyromagnetic ratio of 1 MHz/T, so a coupling in MHz, times half of the cell's moment of 10.000 μB, is a field in tesla.

```
Fermi contact (isotropic) hyperfine coupling parameter (MHz)
 -------------------------------------------------------------
  ion      A_pw      A_1PS     A_1AE     A_1c      A_tot
 -------------------------------------------------------------
   1      12.265    12.260    15.391   -20.742    15.396
   2      12.265    12.260    15.391   -20.742    15.396
   3      -0.100    -0.105     2.834    -0.075     2.838
   4      -0.100    -0.105     2.834    -0.075     2.838
   5      -0.100    -0.105     2.834    -0.075     2.838
   6      -0.100    -0.105     2.834    -0.075     2.838
   7      -0.100    -0.105     2.834    -0.075     2.838
   8      -0.100    -0.105     2.834    -0.075     2.838

Dipolar hyperfine coupling parameters (MHz)
 ---------------------------------------------------------------------
  ion      A_xx      A_yy      A_zz      A_xy      A_xz      A_yz
 ---------------------------------------------------------------------
   1       0.039     0.039    -0.077     0.000     0.000     0.000
   2       0.039     0.039    -0.077     0.000     0.000     0.000
   3      -0.461     0.519    -0.058    -0.009     0.699    -0.024
   4       0.266    -0.208    -0.058     0.429    -0.329     0.617
   5       0.282    -0.224    -0.058    -0.420    -0.370    -0.593
   6      -0.461     0.519    -0.058    -0.009     0.699    -0.024
   7       0.266    -0.208    -0.058     0.429    -0.329     0.617
   8       0.282    -0.224    -0.058    -0.420    -0.370    -0.593
```

In LAK, every nucleus was given a gyromagnetic ratio of 1 MHz/T, so a coupling in MHz, times half of the cell's moment of 10.000 μB, is a field in tesla.

```
Fermi contact (isotropic) hyperfine coupling parameter (MHz)
 -------------------------------------------------------------
  ion      A_pw      A_1PS     A_1AE     A_1c      A_tot
 -------------------------------------------------------------
   1      12.637    12.618    16.964   -21.258    16.984
   2      12.637    12.618    16.964   -21.258    16.984
   3      -0.116    -0.107     3.901    -0.068     3.892
   4      -0.116    -0.107     3.901    -0.068     3.892
   5      -0.116    -0.107     3.901    -0.068     3.892
   6      -0.116    -0.107     3.901    -0.068     3.892
   7      -0.116    -0.107     3.901    -0.068     3.892
   8      -0.116    -0.107     3.901    -0.068     3.892

Dipolar hyperfine coupling parameters (MHz)
 ---------------------------------------------------------------------
  ion      A_xx      A_yy      A_zz      A_xy      A_xz      A_yz
 ---------------------------------------------------------------------
   1       0.034     0.034    -0.068     0.000     0.000     0.000
   2       0.034     0.034    -0.068     0.000     0.000     0.000
   3      -0.539     0.626    -0.087    -0.008     0.727    -0.023
   4       0.328    -0.241    -0.087     0.509    -0.344     0.641
   5       0.342    -0.255    -0.087    -0.501    -0.383    -0.618
   6      -0.539     0.626    -0.087    -0.008     0.727    -0.023
   7       0.328    -0.241    -0.087     0.509    -0.344     0.641
   8       0.342    -0.255    -0.087    -0.501    -0.383    -0.618
```

At Br1, atom 3 of the table, the tensor's principal values are 77.53, 140.04 and -217.57 V/Å². As 1 V/Å² is 10²⁰ V/m², Vzz = -21.757×10²¹ V/m², and η = |7.753 − (14.004)|/21.757 = 0.29. Its coupling is C_Q = eQVzz/h = 0.02418 × (308.7) × (-21.757) = -162.399 MHz. At Fe1 the Mössbauer line splits by (e|QVzz|/2)√(1 + η²/3) c/Eγ = (160×10⁻³¹ × 0.249×10²¹/2) × 1.000 × c/(14.41×10³) = 0.04 mm/s.

| Site | Atoms | Vzz (10²¹ V/m²) | η |
| --- | --- | --- | --- |
| Fe1 | 2 | -0.249 ± 0.043 | 0.00 ± <0.01 |
| Br1 | 6 | -21.757 ± 0.706 | 0.29 ± 0.02 |

| Site | Nucleus | C_Q (MHz) | Lines with no applied or hyperfine field (MHz) |
| --- | --- | --- | --- |
| Br1 | ⁷⁹Br | -162.4 ± 5.3 | 82.3 |

| Site | Nucleus | Quadrupole splitting (mm/s) |
| --- | --- | --- |
| Fe1 | ⁵⁷Fe | 0.04 ± 0.01 |

A contact field is the valence coupling A_tot and the core's A_1c together. The table's values are r²SCAN's, but for its last column. At Fe1 the field is (15.396 + (-20.742)) × 5.000 = -26.73 T. A negative field opposes the cell's net magnetic moment. Moments are those inside a sphere round each atom.

| Site | Moment (μB) | Valence part (T) | Core part (T) | Contact field (T) | Largest dipolar part (T) | Contact field in LAK (T) |
| --- | --- | --- | --- | --- | --- | --- |
| Fe1 | +4.049 | +76.98 | -103.71 | -26.73 ± 5.36 | -0.39 | -21.37 |
| Br1 | +0.215 | +14.19 | -0.38 | +13.82 ± 5.31 | -4.93 | +19.12 |

### LiBr, a competing phase

Within 0.02 Å its space group is Fm-3m, and its cell of 2 atoms has these vectors in Å, which fix x, y and z: a₁ = (0.0000, 2.7228, 2.7228); a₂ = (2.7228, 0.0000, 2.7228); a₃ = (2.7228, 2.7228, 0.0000). Each atom's number in VASP's tables for this cell (a supercell has its own), its site and its fractional coordinates are:

```
  1 Li1   0.00000 0.00000 0.00000
  2 Br1   0.50000 0.50000 0.50000
```

| Site | Atoms in the cell | Neighbours (within 1.2 times either atom's nearest, as they are or scaled by covalent radii, with no atom but hydrogen between; a cation among anions lists only those) |
| --- | --- | --- |
| Li1 | 1 | 6 Br at 2.72 Å |
| Br1 | 1 | 6 Li at 2.72 Å |

The main run is in r²SCAN, on a 7×7×7 mesh of k-points. Its settings, its last cycles and its gradients are:

```
ENCUT = 600
LASPH = True
EDIFF = 4e-07
ISMEAR = 0
SIGMA = 0.03
METAGGA = R2SCAN
LEFG = True

       N       E                     dE             d eps       ncg     rms          rms(c)
DAV:   6    -0.208933343648E+02    0.10259E-05   -0.43451E-07  1024   0.419E-03    0.374E-04
DAV:   7    -0.208933338689E+02    0.49591E-06   -0.14739E-08   416   0.943E-04    0.268E-04
DAV:   8    -0.208933342242E+02   -0.35531E-06   -0.44104E-09   464   0.760E-04
   1 F= -.20893334E+02 E0= -.20893334E+02  d E =-.676983E-16

Electric field gradients (V/A^2)
---------------------------------------------------------------------
 ion       V_xx      V_yy      V_zz      V_xy      V_xz      V_yz
---------------------------------------------------------------------
   1       0.000     0.000    -0.000    -0.003    -0.003    -0.003
   2       0.000     0.000    -0.000    -0.000    -0.000    -0.000
```

For an error bar it is repeated in LAK, on a 7×7×7 mesh of k-points. Its settings, its last cycles and its gradients are:

```
ENCUT = 600
LASPH = True
EDIFF = 4e-07
ISMEAR = 0
SIGMA = 0.03
METAGGA = LAK
LEFG = True

       N       E                     dE             d eps       ncg     rms          rms(c)
DAV:   8     0.992235356560E+01   -0.45518E-05   -0.33184E-08   496   0.184E-03    0.338E-04
DAV:   9     0.992235150501E+01   -0.20606E-05   -0.80627E-09   368   0.108E-03    0.858E-05
DAV:  10     0.992235135283E+01   -0.15219E-06   -0.13520E-09   416   0.260E-04
   1 F= 0.99223514E+01 E0= 0.99223514E+01  d E =-.200461E-28

Electric field gradients (V/A^2)
---------------------------------------------------------------------
 ion       V_xx      V_yy      V_zz      V_xy      V_xz      V_yz
---------------------------------------------------------------------
   1       0.000     0.000    -0.000    -0.003    -0.003    -0.003
   2       0.000     0.000    -0.000    -0.000    -0.000    -0.000
```

Every gradient is under 0.005×10²¹ V/m², which is the numerical noise.

| Site | Atoms | Vzz (10²¹ V/m²) | η |
| --- | --- | --- | --- |
| Li1 | 1 | -0.001 ± <0.001 | none |
| Br1 | 1 | +0.000 ± <0.001 | none |

### Mössbauer parameters from our DFT code

A Mössbauer spectrum senses three things at a nucleus. The electrons' density there moves the centre of the lines, which is the isomer shift. An electric field gradient splits them through the nucleus's quadrupole moment, and a magnetic field splits them through its magnetic moment.

The VASP runs don't give the electrons' total density at a nucleus, so a second plane-wave program, our DFT code, was given the same cell and atomic positions for F1-1, Li2SnBr6 and FeBr3. It was set to use r²SCAN and HSE06, a cutoff of 500 eV, Gaussian smearing and no spin–orbit coupling, with the atoms held still. Its PAW datasets are its own defaults, not VASP's. It was given no Hubbard U, since a value found for VASP doesn't carry over to it, so for F1-1 and FeBr3 the two programs also differ in that. Spins in F1-1 and FeBr3 were collinear and started from the same moments as in VASP's runs for the field gradients.

Our DFT code returns values at every nucleus. Those at Fe and Sn, which this study treats as Mössbauer elements, are listed below, rounded and with the atoms numbered as in VASP's tables. The column 'density' is the electrons' density at the nucleus in e/Å³. The column 'spin' is the density of spin-up minus spin-down electrons there, inner shells included, in the same unit, and 'moment' is the atom's spin moment in μB. The last six columns are the Cartesian components of the electric field gradient in 10²¹ V/m².

```
F1-1, r²SCAN, 3×3×2 k-points, smearing of 0.03 eV
warnings on these values: gradients_without_spin_orbit, stability_check_not_made
atom site       density      spin  moment       xx       yy       zz       xy       xz       yz
   5 Fe1     100466.159   -2.5688   3.901    0.485   -0.239   -0.246    0.733    0.557   -0.327
   6 Fe1     100466.159   -2.5688   3.901    0.485   -0.239   -0.246    0.733    0.557   -0.327
  21 Sn1    1235511.406   -0.0457   0.000   -0.442    0.033    0.408   -0.839   -0.701   -0.042

F1-1, HSE06, 3×3×2 k-points, smearing of 0.03 eV
warnings on these values: gradients_without_spin_orbit, stability_check_not_made
atom site       density      spin  moment       xx       yy       zz       xy       xz       yz
   5 Fe1     100460.825   -5.0618   4.030    0.478   -0.257   -0.222    0.873    0.654   -0.422
   6 Fe1     100460.825   -5.0618   4.030    0.478   -0.257   -0.222    0.873    0.654   -0.422
  21 Sn1    1234396.452   -0.0524   0.000   -0.463   -0.019    0.481   -0.933   -0.792   -0.096
```

```
Li2SnBr6, r²SCAN, 3×3×3 k-points, smearing of 0.03 eV
warnings on these values: gradients_without_spin_orbit
atom site       density       xx       yy       zz       xy       xz       yz
   9 Sn1    1235510.466   -0.099   -0.099    0.198    0.000    0.000    0.000

Li2SnBr6, HSE06, 3×3×3 k-points, smearing of 0.03 eV
warnings on these values: gradients_without_spin_orbit
atom site       density       xx       yy       zz       xy       xz       yz
   9 Sn1    1234395.817   -0.080   -0.080    0.159    0.000    0.000    0.000
```

```
FeBr3, r²SCAN, 4×4×3 k-points, smearing of 0.03 eV
warnings on these values: symmetry_narrowed_by_mesh, stability_check_not_made
atom site       density      spin  moment       xx       yy       zz       xy       xz       yz
   1 Fe1     100465.928   -2.5816   3.926    0.130    0.136   -0.266    0.001    0.000    0.000
   2 Fe1     100465.928   -2.5816   3.926    0.130    0.136   -0.266    0.001    0.000    0.000

FeBr3, HSE06, 4×4×3 k-points, smearing of 0.03 eV
warnings on these values: symmetry_narrowed_by_mesh, stability_check_not_made
atom site       density      spin  moment       xx       yy       zz       xy       xz       yz
   1 Fe1     100460.513   -5.0385   4.054    0.139    0.141   -0.280    0.001   -0.001    0.000
   2 Fe1     100460.513   -5.0385   4.054    0.139    0.141   -0.280    0.001   -0.001    0.000
```

The warning gradients_without_spin_orbit means that spin–orbit coupling, which was left out, can change the field gradients at and near heavy atoms. The warning stability_check_not_made means that the run didn't test whether a lower electronic state lies close to the one that it found. The warning symmetry_narrowed_by_mesh means that the k-mesh has less symmetry than the crystal and the electrons take the mesh's, so like atoms can differ and a gradient can gain parts that the crystal's symmetry forbids.

Where a site has several atoms, its value is their mean. Where r²SCAN gives a and HSE06 gives b, the result is (a + b)/2 ± |a − b|/2. That ± shows how much the choice of functional matters. It leaves out any error that both runs share, such as from the structure or from the atoms' vibrations.

The isomer shift between two sites of one isotope is δ = α Δρ, where Δρ is the difference between the electrons' densities at their nuclei. The factor α depends on how the nucleus's size changes when it is excited, and can have either sign. These runs don't give α, so no shift is stated in mm/s, and whether a spectrometer would resolve two sites is left open. The ratios between one element's differences in density are still those between its differences in isomer shift. A measured line also moves with the atoms' vibrations (the second-order Doppler shift), which isn't included.

Nearly all of the density at a nucleus comes from the innermost shells, which bonding hardly changes, and its total depends on the functional. So a difference is only taken within one functional, from a calculated site that serves as the element's zero. The zero for Fe is Fe1 of FeBr3. There r²SCAN's total minus HSE06's is 100465.928 − 100460.513 = +5.415 e/Å³. The zero for Sn is Sn1 of Li2SnBr6. There r²SCAN's total minus HSE06's is 1235510.466 − 1234395.817 = +1114.649 e/Å³.

| Phase | Site | Atoms | r²SCAN | HSE06 | Density difference Δρ (e/Å³) |
| --- | --- | --- | --- | --- | --- |
| F1-1 | Fe1 | 2 | 100466.159 − 100465.928 = +0.231 | 100460.825 − 100460.513 = +0.312 | +0.27 ± 0.04 |
| FeBr3 | Fe1 | 2 | 100465.928 − 100465.928 = +0.000 | 100460.513 − 100460.513 = +0.000 | 0 (by definition) |
| F1-1 | Sn1 | 1 | 1235511.406 − 1235510.466 = +0.940 | 1234396.452 − 1234395.817 = +0.635 | +0.79 ± 0.15 |
| Li2SnBr6 | Sn1 | 1 | 1235510.466 − 1235510.466 = +0.000 | 1234395.817 − 1234395.817 = +0.000 | 0 (by definition) |

The field gradient sets the quadrupole splitting, and our DFT code's is a second program's value to set beside VASP's. Each atom's tensor above is diagonalised by itself, and the site's eigenvalues are named so that |Vzz| ≥ |Vyy| ≥ |Vxx|. The asymmetry is η = (Vxx − Vyy)/Vzz. The eigenvalues are in 10²¹ V/m².

| Phase | Site | Functional | Vxx | Vyy | Vzz | η |
| --- | --- | --- | --- | --- | --- | --- |
| F1-1 | Fe1 | r²SCAN | +0.075 | +1.024 | -1.099 | (0.075 − 1.024)/(-1.099) = 0.864 |
| F1-1 | Fe1 | HSE06 | +0.173 | +1.145 | -1.319 | (0.173 − 1.145)/(-1.319) = 0.737 |
| FeBr3 | Fe1 | r²SCAN | +0.130 | +0.136 | -0.266 | (0.130 − 0.136)/(-0.266) = 0.023 |
| FeBr3 | Fe1 | HSE06 | +0.139 | +0.141 | -0.280 | (0.139 − 0.141)/(-0.280) = 0.007 |
| F1-1 | Sn1 | r²SCAN | +0.275 | +1.012 | -1.288 | (0.275 − 1.012)/(-1.288) = 0.572 |
| F1-1 | Sn1 | HSE06 | +0.334 | +1.116 | -1.450 | (0.334 − 1.116)/(-1.450) = 0.539 |
| Li2SnBr6 | Sn1 | r²SCAN | -0.099 | -0.099 | +0.198 | (-0.099 − (-0.099))/0.198 = 0.000 |
| Li2SnBr6 | Sn1 | HSE06 | -0.080 | -0.080 | +0.159 | (-0.080 − (-0.080))/0.159 = 0.000 |

Fe1 of FeBr3 lies on an axis of threefold or higher symmetry, so its η is 0. A run can give another value only because its k-mesh lacks that axis.

Taken together, the runs give these gradients.

| Phase | Site | Atoms | Vzz (10²¹ V/m²) | η |
| --- | --- | --- | --- | --- |
| F1-1 | Fe1 | 2 | -1.21 ± 0.11 | 0.80 ± 0.06 |
| FeBr3 | Fe1 | 2 | -0.27 ± 0.01 | 0 (by symmetry) |
| F1-1 | Sn1 | 1 | -1.37 ± 0.08 | 0.56 ± 0.02 |
| Li2SnBr6 | Sn1 | 1 | +0.18 ± 0.02 | 0.00 ± <0.01 |

A spin density s at the nucleus makes the Fermi contact field B = (2/3) μ₀ μB s, which splits the lines magnetically while the spins are ordered. With SciPy's physical constants, 1 e/Å³ gives (2/3) × 1.25664×10⁻⁶ T m/A × 9.27401×10⁻²⁴ A m² × 10³⁰ m⁻³ = 7.769 T. Where a site's atoms have moments of at least 0.5 μB in every run, s is multiplied by the sign of the atom's moment, so that a negative field opposes that moment. At other sites only the size of s is used, and the field is written with no sign.

| Phase | Site | Atoms | Cell's starting spins | r²SCAN | HSE06 | Contact field (T) |
| --- | --- | --- | --- | --- | --- | --- |
| F1-1 | Fe1 | 2 | parallel | 7.769 × (-2.5688) = -19.96 | 7.769 × (-5.0618) = -39.33 | -29.6 ± 9.7 |
| FeBr3 | Fe1 | 2 | parallel | 7.769 × (-2.5816) = -20.06 | 7.769 × (-5.0385) = -39.14 | -29.6 ± 9.5 |
| F1-1 | Sn1 | 1 | parallel | 7.769 × 0.0457 = 0.36 | 7.769 × 0.0524 = 0.41 | 0.4 ± <0.1 |

This is only the contact part of the hyperfine field. A measured splitting also holds the orbital and dipolar parts, which aren't included here. There is no row for Li2SnBr6, which ran without spin.

### Pictures

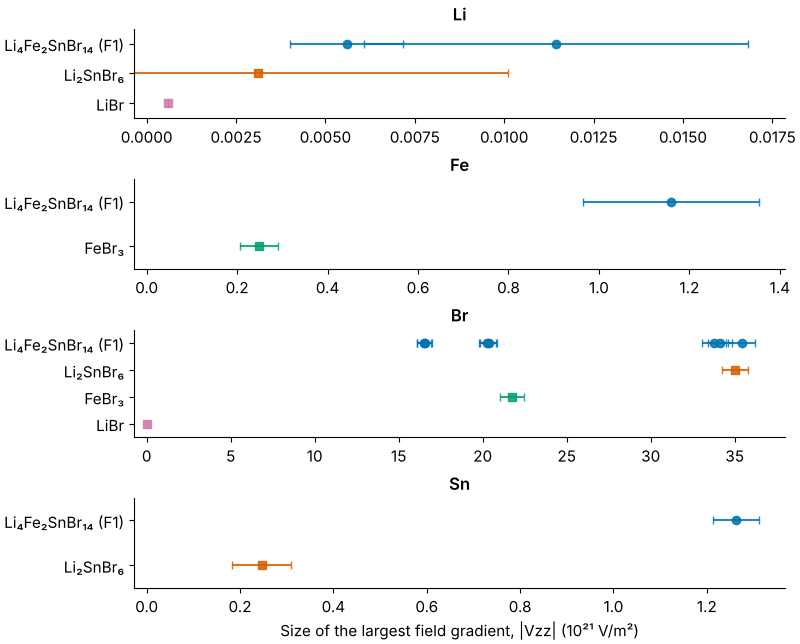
The size of the largest principal field gradient, |Vzz|, at each site of Li4Fe2SnBr14 (F1), as circles, and of its competing phases, as squares, in VASP's r²SCAN+U. A bar is the change to LAK. Each element has its own scale.

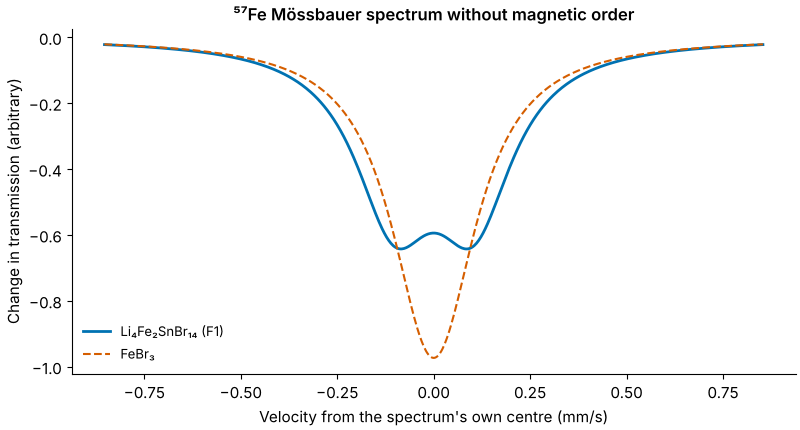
The ⁵⁷Fe Mössbauer spectrum of a powder with no static magnetic field, from VASP's gradients in r²SCAN+U. Lines are drawn 0.25 mm/s wide. Isomer shifts aren't drawn, so every site is centred on zero.

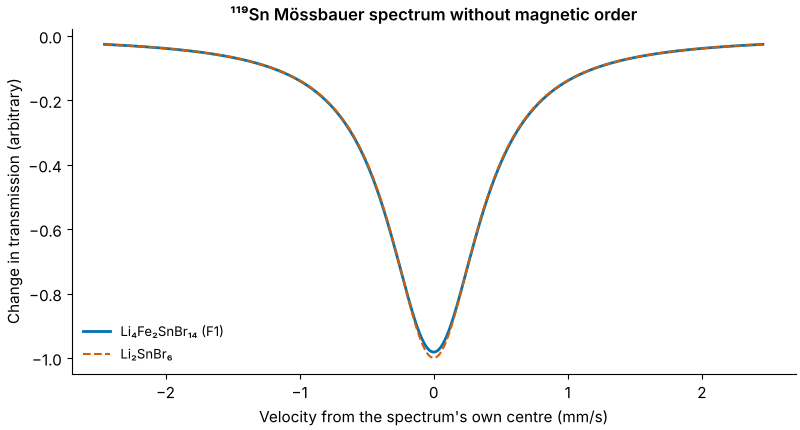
The ¹¹⁹Sn Mössbauer spectrum of a powder with no static magnetic field, from VASP's gradients in r²SCAN+U. Lines are drawn 0.8 mm/s wide. Isomer shifts aren't drawn, so every site is centred on zero.


Each is the whole time from the start to the converged result. Like runs can differ several times over from one machine to another.

```
Our DFT code, r²SCAN, densities at the nuclei, Li4Fe2SnBr14 (F1-1), 21 atoms, 500 eV, 3×3×2 k-points: 0.52 min on 16 virtual CPU cores (Intel(R) Xeon(R) Processor @ 2.30GHz)
Our DFT code, HSE06, densities at the nuclei, Li4Fe2SnBr14 (F1-1), 21 atoms, 500 eV, 3×3×2 k-points: 6.3 min on 16 virtual CPU cores (Intel(R) Xeon(R) Processor @ 2.30GHz)
Our DFT code, r²SCAN, densities at the nuclei, Li2SnBr6, 9 atoms, 500 eV, 3×3×3 k-points: 0.03 min on 16 virtual CPU cores (Intel(R) Xeon(R) Processor @ 2.30GHz)
Our DFT code, HSE06, densities at the nuclei, Li2SnBr6, 9 atoms, 500 eV, 3×3×3 k-points: 0.32 min on 16 virtual CPU cores (Intel(R) Xeon(R) Processor)
Our DFT code, r²SCAN, densities at the nuclei, FeBr3, 8 atoms, 500 eV, 4×4×3 k-points: 0.15 min on 16 virtual CPU cores (Intel(R) Xeon(R) Processor @ 2.30GHz)
Our DFT code, HSE06, densities at the nuclei, FeBr3, 8 atoms, 500 eV, 4×4×3 k-points: 1.3 min on 16 virtual CPU cores (Intel(R) Xeon(R) Processor)
```

Further known sources of error: the PAW files or their frozen cores.

## Valence photoemission of Li4Fe2SnBr14, polymorph F1

An X-ray ejects a valence electron from close to a nucleus, where its orbital is much as in the free atom. So the spectrum is the density of filled states, with each element's s, p, d and f parts weighted by that atomic shell's cross-section: I(E) = Σ (σ/s) × D(E), with s the share that is explained below. The weights fall at different rates as the photons harden, so two photon energies tell the orbitals apart.

The states are from r²SCAN+U, at a cutoff of 500 eV, on the structure that r²SCAN+rVV10 relaxed, and are repeated in LAK, a meta-GGA of another design, for an error bar. Their energies are Kohn–Sham levels, which put localised bands at too small a binding energy. Spin–orbit splitting, satellites, lifetimes and the angle of emission are left out. Spectra are broadened to 0.6 eV at half height.

A cross-section is for a whole electron, while D(E) counts only the part of each state that lies inside the atoms' spheres. So each cross-section is divided by the share of the free atom's orbital that lies inside the same sphere. That is rough where the share is small, as for a cation's empty outer shells.

Nothing bound by more than 34 eV is shown.

Ordering of polymorph F1: F1-1, P-1, 21 atoms, standing for orderings with 100% of the polymorph's weight at 300 K.

Spins in F1-1 are parallel (ferromagnetic), the lowest order found in this cell; in FeBr3 are parallel (ferromagnetic), as relaxed, which need not be the lowest order. U − J is 2.2 eV on Fe (set by HSE06's moment), in r²SCAN and LAK alike. The orbitals' filling isn't controlled, so a shell that can be filled in several ways need not be in the lowest, or in the same one in every run.

For reference, Li2SnBr6, FeBr3 and LiBr are relaxed in the same way and put through the same calculation. They made up the lowest mixture of competing phases at 0 K in the learned potential of the structure search. DFT may favour another mixture, so a sample that split could hold other phases, with other spectra.

The cross-sections are calculated for free atoms in their ground configurations, in the Hartree–Fock–Slater model, without relativity. For each electron of a shell l they are σ = (4π²αω/3)[l R(l − 1)² + (l + 1) R(l + 1)²]/(2l + 1), with R the radial dipole integral to the continuum. Each orbital is given the cross-section of the element's outermost shell of that kind. Where the filled s or p shell beneath is in the valence too, states within 6 eV of that deep band's peak are given the deep shell's cross-section instead. A d or f part with no such shell in the valence is mostly the neighbours' tails, and gets no weight.

| Shell | Level in the free atom (eV) | Barns per electron at 1.5 keV | Barns per electron at 6 keV | Radius set for the sphere (Å) | Share inside it |
| --- | --- | --- | --- | --- | --- |
| Li 2s | -5.5 | 10.7 | 0.123 | 1.28 | 0.203 |
| Li 2p | -3.5 | 0.0302 | 0.0000921 | 1.28 | 0.132 |
| Fe 4s | -7.4 | 330 | 16.4 | 1.32 | 0.387 |
| Fe 4p | -3.6 | 87.4 | 1.55 | 1.32 | 0.124 |
| Fe 3d | -13.1 | 379 | 1.48 | 1.32 | 0.974 |
| Br 4s | -23.4 | 1240 | 75.1 | 1.2 | 0.854 |
| Br 4p | -11.2 | 868 | 23.5 | 1.2 | 0.684 |
| Sn 5s | -12.5 | 621 | 42.6 | 1.39 | 0.665 |
| Sn 5p | -6.0 | 393 | 17.3 | 1.39 | 0.398 |
| Sn 4d | -34.4 | 3640 | 48 | 1.39 | 0.995 |

### Li4Fe2SnBr14, polymorph F1, ordering F1-1

In r²SCAN+U, on a 5×4×3 mesh, the highest filled level is at 0.0626 eV. The settings and the last cycles are below, and then, as a sample of VASP's projections, those of the highest filled band of spin up at the first k-point. The atoms are 4 Li, 2 Fe, 14 Br, 1 Sn, in that order.

```
ENCUT = 500
ISMEAR = 0
SIGMA = 0.03
ISPIN = 2
LDAU = True
LDAUL = -1 2 -1 -1
LDAUU = 0.0 2.2 0.0 0.0
METAGGA = R2SCAN
LORBIT = 1
RWIGS = 1.28 1.32 1.2 1.39

       N       E                     dE             d eps       ncg     rms          rms(c)
DAV:  18    -0.279711192746E+03   -0.32622E-04   -0.27116E-05 12540   0.658E-02    0.120E-02
DAV:  19    -0.279711205035E+03   -0.12289E-04   -0.16320E-05  9375   0.721E-02
   1 F= -.27971121E+03 E0= -.27971121E+03  d E =-.534733E-22  mag=     9.9999

band    83 # energy    0.01266955 # occ.  1.00000000
ion      s     py     pz     px    dxy    dyz    dz2    dxz  x2-y2  fy3x2   fxyz   fyz2    fz3   fxz2   fzx2    fx3    tot
    1  0.000  0.001  0.001  0.000  0.000  0.000  0.000  0.000  0.000  0.000  0.000  0.000  0.000  0.000  0.000  0.000  0.003
    2  0.000  0.001  0.001  0.000  0.000  0.000  0.000  0.000  0.000  0.000  0.000  0.000  0.000  0.000  0.000  0.000  0.003
    3  0.000  0.001  0.000  0.000  0.000  0.000  0.000  0.000  0.000  0.000  0.000  0.000  0.000  0.000  0.000  0.000  0.002
    4  0.000  0.001  0.000  0.000  0.000  0.000  0.000  0.000  0.000  0.000  0.000  0.000  0.000  0.000  0.000  0.000  0.002
    5  0.000  0.001  0.001  0.000  0.001  0.002  0.004  0.003  0.001  0.000  0.000  0.000  0.000  0.000  0.000  0.000  0.014
    6  0.000  0.001  0.001  0.000  0.001  0.002  0.004  0.003  0.001  0.000  0.000  0.000  0.000  0.000  0.000  0.000  0.014
    7  0.000  0.027  0.025  0.000  0.000  0.000  0.000  0.000  0.000  0.000  0.000  0.000  0.000  0.000  0.000  0.000  0.053
    8  0.000  0.027  0.025  0.000  0.000  0.000  0.000  0.000  0.000  0.000  0.000  0.000  0.000  0.000  0.000  0.000  0.053
    9  0.000  0.008  0.000  0.000  0.000  0.000  0.000  0.000  0.000  0.000  0.000  0.000  0.000  0.000  0.000  0.000  0.008
   10  0.000  0.008  0.000  0.000  0.000  0.000  0.000  0.000  0.000  0.000  0.000  0.000  0.000  0.000  0.000  0.000  0.008
   11  0.000  0.064  0.024  0.004  0.000  0.000  0.000  0.000  0.000  0.000  0.000  0.000  0.000  0.000  0.000  0.000  0.092
   12  0.000  0.064  0.024  0.004  0.000  0.000  0.000  0.000  0.000  0.000  0.000  0.000  0.000  0.000  0.000  0.000  0.092
   13  0.000  0.016  0.003  0.001  0.000  0.000  0.000  0.000  0.000  0.000  0.000  0.000  0.000  0.000  0.000  0.000  0.021
   14  0.000  0.032  0.002  0.006  0.000  0.000  0.000  0.000  0.000  0.000  0.000  0.000  0.000  0.000  0.000  0.000  0.040
   15  0.000  0.032  0.002  0.006  0.000  0.000  0.000  0.000  0.000  0.000  0.000  0.000  0.000  0.000  0.000  0.000  0.040
   16  0.000  0.051  0.038  0.009  0.000  0.000  0.000  0.000  0.000  0.000  0.000  0.000  0.000  0.000  0.000  0.000  0.098
   17  0.000  0.051  0.038  0.009  0.000  0.000  0.000  0.000  0.000  0.000  0.000  0.000  0.000  0.000  0.000  0.000  0.098
   18  0.000  0.001  0.009  0.000  0.000  0.000  0.000  0.000  0.000  0.000  0.000  0.000  0.000  0.000  0.000  0.000  0.010
   19  0.000  0.001  0.009  0.000  0.000  0.000  0.000  0.000  0.000  0.000  0.000  0.000  0.000  0.000  0.000  0.000  0.010
   20  0.000  0.016  0.003  0.001  0.000  0.000  0.000  0.000  0.000  0.000  0.000  0.000  0.000  0.000  0.000  0.000  0.021
   21  0.000  0.001  0.000  0.000  0.000  0.000  0.000  0.000  0.000  0.000  0.000  0.000  0.000  0.000  0.000  0.000  0.004
tot    0.001  0.405  0.208  0.042  0.001  0.003  0.008  0.007  0.003  0.000  0.001  0.000  0.001  0.001  0.001  0.001  0.684
```

In LAK+U, on a 5×4×3 mesh, the highest filled level is at 0.1340 eV. The settings and the last cycles are below, and then, as a sample of VASP's projections, those of the highest filled band of spin up at the first k-point. The atoms are 4 Li, 2 Fe, 14 Br, 1 Sn, in that order.

```
ENCUT = 500
ISMEAR = 0
SIGMA = 0.03
ISPIN = 2
LDAU = True
LDAUL = -1 2 -1 -1
LDAUU = 0.0 2.2 0.0 0.0
METAGGA = LAK
LORBIT = 1
RWIGS = 1.28 1.32 1.2 1.39

       N       E                     dE             d eps       ncg     rms          rms(c)
DAV:  18     0.238150644439E+03   -0.43948E-04   -0.40369E-05 11475   0.524E-02    0.146E-02
DAV:  19     0.238150663938E+03    0.19499E-04   -0.95859E-06  8955   0.563E-02
   1 F= 0.23815066E+03 E0= 0.23815066E+03  d E =-.401258E-31  mag=    10.0000

band    83 # energy    0.06093505 # occ.  1.00000000
ion      s     py     pz     px    dxy    dyz    dz2    dxz  x2-y2  fy3x2   fxyz   fyz2    fz3   fxz2   fzx2    fx3    tot
    1  0.000  0.001  0.001  0.000  0.000  0.000  0.000  0.000  0.000  0.000  0.000  0.000  0.000  0.000  0.000  0.000  0.003
    2  0.000  0.001  0.001  0.000  0.000  0.000  0.000  0.000  0.000  0.000  0.000  0.000  0.000  0.000  0.000  0.000  0.003
    3  0.000  0.001  0.000  0.000  0.000  0.000  0.000  0.000  0.000  0.000  0.000  0.000  0.000  0.000  0.000  0.000  0.002
    4  0.000  0.001  0.000  0.000  0.000  0.000  0.000  0.000  0.000  0.000  0.000  0.000  0.000  0.000  0.000  0.000  0.002
    5  0.000  0.001  0.001  0.000  0.001  0.001  0.003  0.002  0.001  0.000  0.000  0.000  0.000  0.000  0.000  0.000  0.011
    6  0.000  0.001  0.001  0.000  0.001  0.001  0.003  0.002  0.001  0.000  0.000  0.000  0.000  0.000  0.000  0.000  0.011
    7  0.000  0.029  0.026  0.001  0.000  0.000  0.000  0.000  0.000  0.000  0.000  0.000  0.000  0.000  0.000  0.000  0.055
    8  0.000  0.029  0.026  0.001  0.000  0.000  0.000  0.000  0.000  0.000  0.000  0.000  0.000  0.000  0.000  0.000  0.055
    9  0.000  0.008  0.001  0.000  0.000  0.000  0.000  0.000  0.000  0.000  0.000  0.000  0.000  0.000  0.000  0.000  0.008
   10  0.000  0.008  0.001  0.000  0.000  0.000  0.000  0.000  0.000  0.000  0.000  0.000  0.000  0.000  0.000  0.000  0.008
   11  0.000  0.064  0.021  0.004  0.000  0.000  0.000  0.000  0.000  0.000  0.000  0.000  0.000  0.000  0.000  0.000  0.089
   12  0.000  0.064  0.021  0.004  0.000  0.000  0.000  0.000  0.000  0.000  0.000  0.000  0.000  0.000  0.000  0.000  0.089
   13  0.000  0.019  0.004  0.002  0.000  0.000  0.000  0.000  0.000  0.000  0.000  0.000  0.000  0.000  0.000  0.000  0.025
   14  0.000  0.034  0.002  0.006  0.000  0.000  0.000  0.000  0.000  0.000  0.000  0.000  0.000  0.000  0.000  0.000  0.043
   15  0.000  0.034  0.002  0.006  0.000  0.000  0.000  0.000  0.000  0.000  0.000  0.000  0.000  0.000  0.000  0.000  0.043
   16  0.000  0.047  0.038  0.008  0.000  0.000  0.000  0.000  0.000  0.000  0.000  0.000  0.000  0.000  0.000  0.000  0.093
   17  0.000  0.047  0.038  0.008  0.000  0.000  0.000  0.000  0.000  0.000  0.000  0.000  0.000  0.000  0.000  0.000  0.093
   18  0.000  0.002  0.007  0.000  0.000  0.000  0.000  0.000  0.000  0.000  0.000  0.000  0.000  0.000  0.000  0.000  0.010
   19  0.000  0.002  0.007  0.000  0.000  0.000  0.000  0.000  0.000  0.000  0.000  0.000  0.000  0.000  0.000  0.000  0.010
   20  0.000  0.019  0.004  0.002  0.000  0.000  0.000  0.000  0.000  0.000  0.000  0.000  0.000  0.000  0.000  0.000  0.025
   21  0.000  0.001  0.000  0.000  0.000  0.000  0.000  0.000  0.000  0.000  0.000  0.000  0.001  0.000  0.000  0.000  0.004
tot    0.001  0.412  0.201  0.043  0.001  0.002  0.006  0.005  0.002  0.000  0.001  0.000  0.001  0.001  0.001  0.001  0.680
```

The filled states of r²SCAN+U, per eV and atom, summed from VASP's projections with a Gaussian of standard deviation 0.15 eV, and the two spectra in barns per eV and atom, are below. Rows with next to no filled states are left out.

| Binding energy (eV) | Li s | Li p | Li d | Fe s | Fe p | Fe d | Br s | Br p | Sn s | Sn p | Sn d | At 1.5 keV | At 6 keV |
| --- | --- | --- | --- | --- | --- | --- | --- | --- | --- | --- | --- | --- | --- |
| -0.4 | 0.000 | 0.000 | 0.000 | 0.000 | 0.000 | 0.000 | 0.000 | 0.002 | 0.000 | 0.000 | 0.000 | 47.9 | 1.28 |
| -0.2 | 0.000 | 0.000 | 0.000 | 0.000 | 0.000 | 0.003 | 0.000 | 0.046 | 0.000 | 0.000 | 0.000 | 203 | 5.42 |
| 0.0 | 0.000 | 0.002 | 0.002 | 0.000 | 0.001 | 0.019 | 0.000 | 0.344 | 0.000 | 0.000 | 0.000 | 534 | 14.3 |
| 0.2 | 0.000 | 0.005 | 0.006 | 0.000 | 0.003 | 0.039 | 0.001 | 0.839 | 0.000 | 0.001 | 0.001 | 925 | 24.8 |
| 0.4 | 0.000 | 0.008 | 0.007 | 0.000 | 0.003 | 0.035 | 0.001 | 1.010 | 0.000 | 0.001 | 0.002 | 1150 | 30.9 |
| 0.6 | 0.001 | 0.010 | 0.006 | 0.000 | 0.004 | 0.025 | 0.002 | 0.914 | 0.000 | 0.002 | 0.004 | 1160 | 31.1 |
| 0.8 | 0.001 | 0.012 | 0.004 | 0.001 | 0.004 | 0.022 | 0.002 | 0.790 | 0.000 | 0.002 | 0.006 | 1070 | 28.7 |
| 1.0 | 0.002 | 0.016 | 0.003 | 0.001 | 0.005 | 0.022 | 0.003 | 0.738 | 0.000 | 0.002 | 0.006 | 988 | 26.4 |
| 1.2 | 0.002 | 0.018 | 0.002 | 0.001 | 0.007 | 0.025 | 0.003 | 0.704 | 0.000 | 0.003 | 0.005 | 916 | 24.5 |
| 1.4 | 0.003 | 0.017 | 0.001 | 0.001 | 0.007 | 0.030 | 0.004 | 0.635 | 0.000 | 0.003 | 0.004 | 825 | 22 |
| 1.6 | 0.005 | 0.013 | 0.001 | 0.001 | 0.008 | 0.032 | 0.004 | 0.521 | 0.000 | 0.003 | 0.003 | 717 | 19.1 |
| 1.8 | 0.007 | 0.009 | 0.001 | 0.001 | 0.009 | 0.038 | 0.004 | 0.439 | 0.000 | 0.003 | 0.002 | 627 | 16.7 |
| 2.0 | 0.009 | 0.007 | 0.000 | 0.001 | 0.009 | 0.058 | 0.004 | 0.411 | 0.000 | 0.003 | 0.002 | 575 | 15.2 |
| 2.2 | 0.010 | 0.005 | 0.000 | 0.001 | 0.009 | 0.069 | 0.005 | 0.387 | 0.000 | 0.003 | 0.002 | 551 | 14.5 |
| 2.4 | 0.013 | 0.005 | 0.001 | 0.001 | 0.009 | 0.053 | 0.005 | 0.386 | 0.000 | 0.003 | 0.002 | 540 | 14.3 |
| 2.6 | 0.013 | 0.004 | 0.001 | 0.001 | 0.014 | 0.038 | 0.006 | 0.399 | 0.000 | 0.004 | 0.001 | 524 | 14.1 |
| 2.8 | 0.007 | 0.004 | 0.001 | 0.001 | 0.018 | 0.025 | 0.006 | 0.353 | 0.000 | 0.006 | 0.001 | 487 | 13.3 |
| 3.0 | 0.003 | 0.004 | 0.001 | 0.001 | 0.017 | 0.013 | 0.006 | 0.293 | 0.000 | 0.015 | 0.000 | 450 | 12.6 |
| 3.2 | 0.001 | 0.004 | 0.001 | 0.001 | 0.010 | 0.006 | 0.008 | 0.306 | 0.000 | 0.041 | 0.000 | 429 | 12.4 |
| 3.4 | 0.000 | 0.005 | 0.000 | 0.006 | 0.005 | 0.004 | 0.009 | 0.289 | 0.000 | 0.047 | 0.000 | 383 | 11.4 |
| 3.6 | 0.000 | 0.002 | 0.000 | 0.018 | 0.002 | 0.004 | 0.008 | 0.175 | 0.000 | 0.020 | 0.000 | 297 | 9.1 |
| 3.8 | 0.000 | 0.000 | 0.000 | 0.031 | 0.000 | 0.005 | 0.008 | 0.121 | 0.000 | 0.003 | 0.000 | 215 | 6.77 |
| 4.0 | 0.000 | 0.000 | 0.000 | 0.031 | 0.000 | 0.005 | 0.006 | 0.098 | 0.000 | 0.000 | 0.000 | 155 | 4.97 |
| 4.2 | 0.000 | 0.000 | 0.000 | 0.021 | 0.000 | 0.004 | 0.003 | 0.059 | 0.000 | 0.000 | 0.000 | 99.6 | 3.22 |
| 4.4 | 0.000 | 0.000 | 0.000 | 0.008 | 0.000 | 0.002 | 0.001 | 0.021 | 0.000 | 0.000 | 0.000 | 49.4 | 1.6 |
| 4.6 | 0.000 | 0.000 | 0.000 | 0.001 | 0.000 | 0.000 | 0.000 | 0.002 | 0.000 | 0.000 | 0.000 | 16.9 | 0.546 |
| 5.4 | 0.000 | 0.000 | 0.000 | 0.000 | 0.000 | 0.006 | 0.000 | 0.000 | 0.000 | 0.000 | 0.000 | 36.5 | 0.291 |
| 5.6 | 0.000 | 0.000 | 0.000 | 0.000 | 0.000 | 0.137 | 0.001 | 0.006 | 0.000 | 0.000 | 0.000 | 123 | 0.964 |
| 5.8 | 0.000 | 0.000 | 0.000 | 0.000 | 0.000 | 0.680 | 0.004 | 0.025 | 0.000 | 0.000 | 0.000 | 242 | 1.95 |
| 6.0 | 0.000 | 0.000 | 0.000 | 0.000 | 0.000 | 0.905 | 0.004 | 0.035 | 0.001 | 0.000 | 0.000 | 287 | 2.85 |
| 6.2 | 0.000 | 0.000 | 0.000 | 0.000 | 0.000 | 0.338 | 0.004 | 0.022 | 0.013 | 0.000 | 0.000 | 231 | 4.12 |
| 6.4 | 0.000 | 0.000 | 0.000 | 0.000 | 0.000 | 0.031 | 0.017 | 0.040 | 0.073 | 0.000 | 0.000 | 165 | 5.65 |
| 6.6 | 0.000 | 0.000 | 0.000 | 0.000 | 0.000 | 0.001 | 0.017 | 0.039 | 0.074 | 0.000 | 0.000 | 112 | 5.26 |
| 6.8 | 0.000 | 0.000 | 0.000 | 0.000 | 0.000 | 0.000 | 0.003 | 0.007 | 0.013 | 0.000 | 0.000 | 55 | 2.82 |
| 7.0 | 0.000 | 0.000 | 0.000 | 0.000 | 0.000 | 0.000 | 0.000 | 0.000 | 0.000 | 0.000 | 0.000 | 15.9 | 0.831 |
| 13.0 | 0.000 | 0.000 | 0.000 | 0.000 | 0.000 | 0.000 | 0.002 | 0.000 | 0.000 | 0.000 | 0.000 | 83 | 4.93 |
| 13.2 | 0.000 | 0.000 | 0.000 | 0.000 | 0.000 | 0.000 | 0.075 | 0.000 | 0.000 | 0.000 | 0.000 | 333 | 19.8 |
| 13.4 | 0.000 | 0.001 | 0.001 | 0.000 | 0.002 | 0.003 | 0.518 | 0.001 | 0.000 | 0.000 | 0.004 | 817 | 48.6 |
| 13.6 | 0.001 | 0.002 | 0.001 | 0.001 | 0.003 | 0.006 | 1.048 | 0.002 | 0.000 | 0.002 | 0.006 | 1310 | 78.4 |
| 13.8 | 0.001 | 0.003 | 0.001 | 0.002 | 0.004 | 0.006 | 1.216 | 0.002 | 0.000 | 0.006 | 0.002 | 1490 | 89 |
| 14.0 | 0.001 | 0.002 | 0.000 | 0.002 | 0.004 | 0.004 | 0.915 | 0.002 | 0.000 | 0.005 | 0.000 | 1250 | 74.9 |
| 14.2 | 0.001 | 0.001 | 0.000 | 0.002 | 0.002 | 0.002 | 0.463 | 0.001 | 0.002 | 0.001 | 0.000 | 848 | 50.9 |
| 14.4 | 0.001 | 0.001 | 0.000 | 0.003 | 0.001 | 0.000 | 0.332 | 0.002 | 0.009 | 0.000 | 0.000 | 544 | 32.7 |
| 14.6 | 0.001 | 0.000 | 0.000 | 0.003 | 0.000 | 0.000 | 0.242 | 0.002 | 0.008 | 0.000 | 0.000 | 340 | 20.5 |
| 14.8 | 0.000 | 0.000 | 0.000 | 0.002 | 0.000 | 0.000 | 0.079 | 0.000 | 0.002 | 0.000 | 0.000 | 171 | 10.3 |
| 15.0 | 0.000 | 0.000 | 0.000 | 0.000 | 0.000 | 0.000 | 0.010 | 0.000 | 0.000 | 0.000 | 0.000 | 58.6 | 3.53 |
| 21.0 | 0.000 | 0.000 | 0.000 | 0.000 | 0.000 | 0.000 | 0.000 | 0.000 | 0.000 | 0.000 | 0.001 | 171 | 2.25 |
| 21.2 | 0.000 | 0.000 | 0.000 | 0.000 | 0.000 | 0.000 | 0.000 | 0.000 | 0.000 | 0.000 | 0.043 | 765 | 10.1 |
| 21.4 | 0.000 | 0.000 | 0.000 | 0.000 | 0.000 | 0.000 | 0.000 | 0.000 | 0.000 | 0.000 | 0.501 | 1900 | 25 |
| 21.6 | 0.000 | 0.000 | 0.000 | 0.000 | 0.000 | 0.000 | 0.002 | 0.001 | 0.000 | 0.000 | 1.154 | 2610 | 34.4 |
| 21.8 | 0.000 | 0.000 | 0.000 | 0.000 | 0.000 | 0.000 | 0.002 | 0.001 | 0.000 | 0.000 | 0.568 | 1990 | 26.3 |
| 22.0 | 0.000 | 0.000 | 0.000 | 0.000 | 0.000 | 0.000 | 0.000 | 0.000 | 0.000 | 0.000 | 0.060 | 848 | 11.2 |
| 22.2 | 0.000 | 0.000 | 0.000 | 0.000 | 0.000 | 0.000 | 0.000 | 0.000 | 0.000 | 0.000 | 0.001 | 201 | 2.66 |

The peaks at 1.5 keV are below. A peak's place in LAK is the energy that has the same share of the electrons above it.

| Phase | Binding energy (eV) | In LAK (eV) | Height (b/eV per atom) | Made of |
| --- | --- | --- | --- | --- |
| F1-1 | 0.5 ± <0.1 | 0.5 | 1180 | Br p 98% |
| F1-1 | 6.0 ± 0.3 | 6.3 | 287 | Fe d 82%, Br p 12% |
| F1-1 | 13.8 ± <0.1 | 13.8 | 1490 | Br s 99% |
| F1-1 | 21.6 ± 0.1 | 21.7 | 2610 | Sn d 100% |

### Li2SnBr6, a competing phase

In r²SCAN, on a 5×5×5 mesh, the highest filled level is at -0.3914 eV. The settings and the last cycles are below, and then, as a sample of VASP's projections, those of the highest filled band at the first k-point. The atoms are 2 Li, 6 Br, 1 Sn, in that order.

```
ENCUT = 500
ISMEAR = 0
SIGMA = 0.03
METAGGA = R2SCAN
LORBIT = 1
RWIGS = 1.28 1.2 1.39

       N       E                     dE             d eps       ncg     rms          rms(c)
DAV:   5    -0.123541070227E+03    0.86139E-04   -0.45206E-04  2224   0.277E-01    0.277E-02
DAV:   6    -0.123541072366E+03   -0.21386E-05   -0.33835E-05  1832   0.107E-01
   1 F= -.12354107E+03 E0= -.12354107E+03  d E =-.113260E-10

band    31 # energy   -0.39135633 # occ.  1.99999999
ion      s     py     pz     px    dxy    dyz    dz2    dxz  x2-y2  fy3x2   fxyz   fyz2    fz3   fxz2   fzx2    fx3    tot
    1  0.000  0.000  0.004  0.000  0.000  0.000  0.000  0.000  0.000  0.000  0.000  0.000  0.000  0.000  0.000  0.001  0.005
    2  0.000  0.000  0.004  0.000  0.000  0.000  0.000  0.000  0.000  0.000  0.000  0.000  0.000  0.000  0.000  0.001  0.005
    3  0.000  0.002  0.105  0.001  0.000  0.000  0.000  0.000  0.000  0.000  0.000  0.000  0.000  0.000  0.000  0.000  0.108
    4  0.000  0.000  0.105  0.003  0.000  0.000  0.000  0.000  0.000  0.000  0.000  0.000  0.000  0.000  0.000  0.000  0.108
    5  0.000  0.002  0.105  0.001  0.000  0.000  0.000  0.000  0.000  0.000  0.000  0.000  0.000  0.000  0.000  0.000  0.108
    6  0.000  0.002  0.105  0.001  0.000  0.000  0.000  0.000  0.000  0.000  0.000  0.000  0.000  0.000  0.000  0.000  0.108
    7  0.000  0.000  0.105  0.003  0.000  0.000  0.000  0.000  0.000  0.000  0.000  0.000  0.000  0.000  0.000  0.000  0.108
    8  0.000  0.002  0.105  0.001  0.000  0.000  0.000  0.000  0.000  0.000  0.000  0.000  0.000  0.000  0.000  0.000  0.108
    9  0.000  0.000  0.003  0.000  0.000  0.000  0.000  0.000  0.000  0.000  0.000  0.000  0.002  0.000  0.000  0.003  0.008
tot    0.001  0.009  0.641  0.009  0.000  0.000  0.000  0.000  0.000  0.000  0.000  0.000  0.003  0.000  0.000  0.004  0.668
```

In LAK, on a 5×5×5 mesh, the highest filled level is at -0.3484 eV. The settings and the last cycles are below, and then, as a sample of VASP's projections, those of the highest filled band at the first k-point. The atoms are 2 Li, 6 Br, 1 Sn, in that order.

```
ENCUT = 500
ISMEAR = 0
SIGMA = 0.03
METAGGA = LAK
LORBIT = 1
RWIGS = 1.28 1.2 1.39

       N       E                     dE             d eps       ncg     rms          rms(c)
DAV:   9     0.114037707910E+03   -0.11672E-04   -0.28230E-06  1208   0.267E-02    0.744E-04
DAV:  10     0.114037703712E+03   -0.41980E-05   -0.16399E-06  1192   0.418E-02
   1 F= 0.11403770E+03 E0= 0.11403770E+03  d E =-.708837E-40

band    31 # energy   -0.34842464 # occ.  2.00000000
ion      s     py     pz     px    dxy    dyz    dz2    dxz  x2-y2  fy3x2   fxyz   fyz2    fz3   fxz2   fzx2    fx3    tot
    1  0.000  0.000  0.004  0.000  0.000  0.000  0.000  0.000  0.000  0.000  0.000  0.000  0.000  0.000  0.000  0.001  0.005
    2  0.000  0.000  0.004  0.000  0.000  0.000  0.000  0.000  0.000  0.000  0.000  0.000  0.000  0.000  0.000  0.001  0.005
    3  0.000  0.002  0.104  0.001  0.000  0.000  0.000  0.000  0.000  0.000  0.000  0.000  0.000  0.000  0.000  0.000  0.108
    4  0.000  0.000  0.104  0.003  0.000  0.000  0.000  0.000  0.000  0.000  0.000  0.000  0.000  0.000  0.000  0.000  0.108
    5  0.000  0.002  0.104  0.001  0.000  0.000  0.000  0.000  0.000  0.000  0.000  0.000  0.000  0.000  0.000  0.000  0.108
    6  0.000  0.002  0.104  0.001  0.000  0.000  0.000  0.000  0.000  0.000  0.000  0.000  0.000  0.000  0.000  0.000  0.108
    7  0.000  0.000  0.104  0.003  0.000  0.000  0.000  0.000  0.000  0.000  0.000  0.000  0.000  0.000  0.000  0.000  0.108
    8  0.000  0.002  0.104  0.001  0.000  0.000  0.000  0.000  0.000  0.000  0.000  0.000  0.000  0.000  0.000  0.000  0.108
    9  0.000  0.000  0.003  0.000  0.000  0.000  0.000  0.000  0.000  0.000  0.000  0.000  0.002  0.000  0.000  0.003  0.008
tot    0.001  0.010  0.638  0.010  0.000  0.000  0.000  0.000  0.000  0.000  0.000  0.000  0.003  0.000  0.000  0.004  0.666
```

The filled states of r²SCAN, per eV and atom, summed from VASP's projections with a Gaussian of standard deviation 0.15 eV, and the two spectra in barns per eV and atom, are below. Rows with next to no filled states are left out.

| Binding energy (eV) | Li s | Li p | Li d | Br s | Br p | Br d | Sn s | Sn p | Sn d | At 1.5 keV | At 6 keV |
| --- | --- | --- | --- | --- | --- | --- | --- | --- | --- | --- | --- |
| -0.4 | 0.000 | 0.000 | 0.000 | 0.000 | 0.002 | 0.000 | 0.000 | 0.000 | 0.000 | 72.2 | 1.95 |
| -0.2 | 0.000 | 0.001 | 0.001 | 0.000 | 0.075 | 0.000 | 0.000 | 0.000 | 0.000 | 291 | 7.86 |
| 0.0 | 0.000 | 0.004 | 0.005 | 0.000 | 0.532 | 0.000 | 0.000 | 0.001 | 0.001 | 707 | 19.1 |
| 0.2 | 0.000 | 0.009 | 0.010 | 0.001 | 1.079 | 0.001 | 0.000 | 0.002 | 0.002 | 1110 | 30.1 |
| 0.4 | 0.001 | 0.011 | 0.008 | 0.001 | 1.028 | 0.001 | 0.000 | 0.002 | 0.005 | 1310 | 35.2 |
| 0.6 | 0.001 | 0.014 | 0.006 | 0.002 | 1.042 | 0.002 | 0.001 | 0.004 | 0.014 | 1340 | 35.7 |
| 0.8 | 0.002 | 0.018 | 0.004 | 0.002 | 0.995 | 0.002 | 0.001 | 0.004 | 0.018 | 1270 | 33.8 |
| 1.0 | 0.002 | 0.021 | 0.002 | 0.002 | 0.837 | 0.002 | 0.001 | 0.006 | 0.013 | 1120 | 30 |
| 1.2 | 0.003 | 0.021 | 0.001 | 0.003 | 0.720 | 0.002 | 0.001 | 0.007 | 0.008 | 950 | 25.5 |
| 1.4 | 0.005 | 0.016 | 0.001 | 0.003 | 0.564 | 0.001 | 0.001 | 0.007 | 0.006 | 785 | 21.2 |
| 1.6 | 0.006 | 0.014 | 0.001 | 0.003 | 0.481 | 0.001 | 0.000 | 0.007 | 0.006 | 651 | 17.6 |
| 1.8 | 0.009 | 0.010 | 0.001 | 0.004 | 0.397 | 0.001 | 0.000 | 0.006 | 0.005 | 545 | 14.7 |
| 2.0 | 0.013 | 0.006 | 0.001 | 0.003 | 0.323 | 0.001 | 0.000 | 0.005 | 0.004 | 465 | 12.6 |
| 2.2 | 0.017 | 0.004 | 0.001 | 0.003 | 0.308 | 0.001 | 0.000 | 0.003 | 0.004 | 413 | 11.2 |
| 2.4 | 0.019 | 0.004 | 0.000 | 0.003 | 0.307 | 0.001 | 0.000 | 0.002 | 0.004 | 356 | 9.74 |
| 2.6 | 0.007 | 0.001 | 0.000 | 0.002 | 0.136 | 0.001 | 0.000 | 0.007 | 0.001 | 320 | 9.16 |
| 2.8 | 0.001 | 0.001 | 0.001 | 0.008 | 0.201 | 0.002 | 0.000 | 0.045 | 0.000 | 407 | 12.3 |
| 3.0 | 0.001 | 0.005 | 0.001 | 0.016 | 0.457 | 0.004 | 0.000 | 0.106 | 0.000 | 553 | 16.9 |
| 3.2 | 0.001 | 0.007 | 0.001 | 0.014 | 0.451 | 0.004 | 0.000 | 0.101 | 0.000 | 551 | 16.8 |
| 3.4 | 0.000 | 0.005 | 0.000 | 0.007 | 0.234 | 0.002 | 0.000 | 0.051 | 0.000 | 371 | 11.3 |
| 3.6 | 0.000 | 0.001 | 0.000 | 0.002 | 0.056 | 0.000 | 0.000 | 0.012 | 0.000 | 166 | 5.05 |
| 3.8 | 0.000 | 0.000 | 0.000 | 0.000 | 0.004 | 0.000 | 0.000 | 0.001 | 0.000 | 48.3 | 1.47 |
| 5.8 | 0.000 | 0.000 | 0.000 | 0.000 | 0.000 | 0.000 | 0.000 | 0.000 | 0.000 | 25.2 | 1.33 |
| 6.0 | 0.000 | 0.000 | 0.000 | 0.004 | 0.009 | 0.000 | 0.016 | 0.000 | 0.000 | 97.6 | 5.17 |
| 6.2 | 0.000 | 0.000 | 0.000 | 0.030 | 0.069 | 0.003 | 0.133 | 0.000 | 0.000 | 207 | 10.9 |
| 6.4 | 0.000 | 0.000 | 0.000 | 0.045 | 0.104 | 0.004 | 0.200 | 0.000 | 0.000 | 240 | 12.7 |
| 6.6 | 0.000 | 0.000 | 0.000 | 0.013 | 0.030 | 0.001 | 0.058 | 0.000 | 0.000 | 152 | 8.06 |
| 6.8 | 0.000 | 0.000 | 0.000 | 0.001 | 0.002 | 0.000 | 0.003 | 0.000 | 0.000 | 53.2 | 2.81 |
| 13.0 | 0.000 | 0.000 | 0.000 | 0.030 | 0.000 | 0.000 | 0.000 | 0.000 | 0.000 | 268 | 15.7 |
| 13.2 | 0.000 | 0.001 | 0.001 | 0.393 | 0.000 | 0.000 | 0.000 | 0.000 | 0.006 | 754 | 44.4 |
| 13.4 | 0.001 | 0.002 | 0.001 | 1.068 | 0.001 | 0.000 | 0.000 | 0.003 | 0.014 | 1330 | 78.5 |
| 13.6 | 0.001 | 0.003 | 0.001 | 1.283 | 0.003 | 0.000 | 0.001 | 0.013 | 0.006 | 1580 | 93.9 |
| 13.8 | 0.002 | 0.003 | 0.001 | 1.060 | 0.003 | 0.000 | 0.001 | 0.014 | 0.001 | 1320 | 79 |
| 14.0 | 0.001 | 0.001 | 0.000 | 0.343 | 0.001 | 0.000 | 0.004 | 0.004 | 0.000 | 836 | 50.2 |
| 14.2 | 0.001 | 0.001 | 0.000 | 0.298 | 0.003 | 0.000 | 0.019 | 0.000 | 0.000 | 525 | 31.6 |
| 14.4 | 0.001 | 0.001 | 0.000 | 0.307 | 0.003 | 0.000 | 0.021 | 0.000 | 0.000 | 364 | 22 |
| 14.6 | 0.000 | 0.000 | 0.000 | 0.086 | 0.001 | 0.000 | 0.006 | 0.000 | 0.000 | 197 | 11.9 |
| 14.8 | 0.000 | 0.000 | 0.000 | 0.006 | 0.000 | 0.000 | 0.000 | 0.000 | 0.000 | 65.8 | 3.98 |
| 21.0 | 0.000 | 0.000 | 0.000 | 0.000 | 0.000 | 0.000 | 0.000 | 0.000 | 0.021 | 1020 | 13.5 |
| 21.2 | 0.000 | 0.000 | 0.000 | 0.000 | 0.000 | 0.000 | 0.000 | 0.000 | 0.510 | 3250 | 42.9 |
| 21.4 | 0.000 | 0.000 | 0.000 | 0.003 | 0.001 | 0.000 | 0.000 | 0.000 | 2.304 | 5720 | 75.6 |
| 21.6 | 0.000 | 0.000 | 0.000 | 0.005 | 0.002 | 0.000 | 0.000 | 0.000 | 2.149 | 5590 | 73.8 |
| 21.8 | 0.000 | 0.000 | 0.000 | 0.002 | 0.001 | 0.000 | 0.000 | 0.000 | 0.431 | 3040 | 40.2 |
| 22.0 | 0.000 | 0.000 | 0.000 | 0.000 | 0.000 | 0.000 | 0.000 | 0.000 | 0.018 | 918 | 12.2 |

The peaks at 1.5 keV are below. A peak's place in LAK is the energy that has the same share of the electrons above it.

| Phase | Binding energy (eV) | In LAK (eV) | Height (b/eV per atom) | Made of |
| --- | --- | --- | --- | --- |
| Li2SnBr6 | 0.5 ± <0.1 | 0.5 | 1340 | Br p 97% |
| Li2SnBr6 | 3.1 ± 0.1 | 3.0 | 579 | Br p 82%, Sn p 14% |
| Li2SnBr6 | 6.3 ± 0.1 | 6.2 | 240 | Sn s 49%, Br p 34%, Br s 17% |
| Li2SnBr6 | 13.6 ± <0.1 | 13.6 | 1580 | Br s 98% |
| Li2SnBr6 | 21.5 ± 0.1 | 21.6 | 6090 | Sn d 100% |

### FeBr3, a competing phase

In r²SCAN+U, on a 6×5×5 mesh, the highest filled level is at 0.4937 eV. The settings and the last cycles are below, and then, as a sample of VASP's projections, those of the highest filled band of spin up at the first k-point. The atoms are 2 Fe, 6 Br, in that order.

```
ENCUT = 500
ISMEAR = 0
SIGMA = 0.03
ISPIN = 2
LDAU = True
LDAUL = 2 -1
LDAUU = 2.2 0.0
METAGGA = R2SCAN
LORBIT = 1
RWIGS = 1.32 1.2

       N       E                     dE             d eps       ncg     rms          rms(c)
DAV:  19    -0.114399731381E+03   -0.16321E-04   -0.53262E-06 11704   0.580E-02    0.400E-03
DAV:  20    -0.114399730786E+03    0.59565E-06   -0.28451E-06 11352   0.505E-02
   1 F= -.11439973E+03 E0= -.11439973E+03  d E =-.248831E-39  mag=    10.0000

band    42 # energy    0.39783690 # occ.  1.00000000
ion      s     py     pz     px    dxy    dyz    dz2    dxz  x2-y2  fy3x2   fxyz   fyz2    fz3   fxz2   fzx2    fx3    tot
    1  0.000  0.000  0.000  0.000  0.021  0.015  0.000  0.006  0.009  0.000  0.000  0.000  0.000  0.000  0.000  0.000  0.050
    2  0.000  0.000  0.000  0.000  0.021  0.015  0.000  0.006  0.009  0.000  0.000  0.000  0.000  0.000  0.000  0.000  0.050
    3  0.000  0.090  0.000  0.025  0.000  0.000  0.000  0.000  0.000  0.000  0.000  0.000  0.000  0.000  0.000  0.000  0.115
    4  0.000  0.054  0.001  0.023  0.000  0.000  0.000  0.000  0.000  0.000  0.000  0.000  0.000  0.000  0.000  0.000  0.079
    5  0.000  0.068  0.000  0.045  0.000  0.000  0.000  0.000  0.000  0.000  0.000  0.000  0.000  0.000  0.000  0.000  0.114
    6  0.000  0.089  0.000  0.025  0.000  0.000  0.000  0.000  0.000  0.000  0.000  0.000  0.000  0.000  0.000  0.000  0.115
    7  0.000  0.054  0.001  0.023  0.000  0.000  0.000  0.000  0.000  0.000  0.000  0.000  0.000  0.000  0.000  0.000  0.078
    8  0.000  0.068  0.000  0.045  0.000  0.000  0.000  0.000  0.000  0.000  0.000  0.000  0.000  0.000  0.000  0.000  0.114
tot    0.000  0.424  0.003  0.188  0.042  0.029  0.000  0.012  0.018  0.000  0.000  0.000  0.000  0.000  0.000  0.000  0.715
```

In LAK+U, on a 6×5×5 mesh, the highest filled level is at 0.5703 eV. The settings and the last cycles are below, and then, as a sample of VASP's projections, those of the highest filled band of spin up at the first k-point. The atoms are 2 Fe, 6 Br, in that order.

```
ENCUT = 500
ISMEAR = 0
SIGMA = 0.03
ISPIN = 2
LDAU = True
LDAUL = 2 -1
LDAUU = 2.2 0.0
METAGGA = LAK
LORBIT = 1
RWIGS = 1.32 1.2

       N       E                     dE             d eps       ncg     rms          rms(c)
DAV:  22     0.104241214097E+03    0.14522E-04   -0.53283E-06 10920   0.357E-02    0.215E-03
DAV:  23     0.104241216518E+03    0.24204E-05   -0.20950E-06 11080   0.505E-02
   1 F= 0.10424122E+03 E0= 0.10424122E+03  d E =-.676299E-44  mag=    10.0000

band    42 # energy    0.40672261 # occ.  1.00000000
ion      s     py     pz     px    dxy    dyz    dz2    dxz  x2-y2  fy3x2   fxyz   fyz2    fz3   fxz2   fzx2    fx3    tot
    1  0.000  0.000  0.000  0.000  0.026  0.017  0.000  0.000  0.000  0.000  0.000  0.000  0.000  0.000  0.000  0.000  0.044
    2  0.000  0.000  0.000  0.000  0.026  0.017  0.000  0.000  0.000  0.000  0.000  0.000  0.000  0.000  0.000  0.000  0.044
    3  0.000  0.122  0.000  0.000  0.000  0.000  0.000  0.000  0.000  0.000  0.000  0.000  0.000  0.000  0.000  0.000  0.122
    4  0.000  0.097  0.000  0.001  0.000  0.000  0.000  0.000  0.000  0.000  0.000  0.000  0.000  0.000  0.000  0.000  0.098
    5  0.000  0.090  0.000  0.000  0.000  0.000  0.000  0.000  0.000  0.000  0.000  0.000  0.000  0.000  0.000  0.000  0.091
    6  0.000  0.122  0.000  0.000  0.000  0.000  0.000  0.000  0.000  0.000  0.000  0.000  0.000  0.000  0.000  0.000  0.122
    7  0.000  0.096  0.000  0.001  0.000  0.000  0.000  0.000  0.000  0.000  0.000  0.000  0.000  0.000  0.000  0.000  0.097
    8  0.000  0.090  0.000  0.000  0.000  0.000  0.000  0.000  0.000  0.000  0.000  0.000  0.000  0.000  0.000  0.000  0.090
tot    0.000  0.616  0.001  0.003  0.053  0.035  0.000  0.000  0.000  0.000  0.000  0.000  0.000  0.000  0.000  0.000  0.708
```

The filled states of r²SCAN+U, per eV and atom, summed from VASP's projections with a Gaussian of standard deviation 0.15 eV, and the two spectra in barns per eV and atom, are below. Rows with next to no filled states are left out.

| Binding energy (eV) | Fe s | Fe p | Fe d | Fe f | Br s | Br p | Br d | At 1.5 keV | At 6 keV |
| --- | --- | --- | --- | --- | --- | --- | --- | --- | --- |
| -0.4 | 0.000 | 0.000 | 0.000 | 0.000 | 0.000 | 0.001 | 0.000 | 43.4 | 1.14 |
| -0.2 | 0.000 | 0.000 | 0.004 | 0.000 | 0.000 | 0.039 | 0.000 | 192 | 5.05 |
| 0.0 | 0.000 | 0.002 | 0.034 | 0.001 | 0.000 | 0.306 | 0.000 | 530 | 14 |
| 0.2 | 0.000 | 0.005 | 0.091 | 0.003 | 0.001 | 0.849 | 0.001 | 957 | 25.3 |
| 0.4 | 0.001 | 0.007 | 0.109 | 0.004 | 0.002 | 1.089 | 0.002 | 1200 | 31.9 |
| 0.6 | 0.002 | 0.010 | 0.076 | 0.004 | 0.003 | 0.922 | 0.002 | 1180 | 31.2 |
| 0.8 | 0.002 | 0.011 | 0.053 | 0.003 | 0.003 | 0.744 | 0.002 | 1030 | 27.4 |
| 1.0 | 0.002 | 0.013 | 0.054 | 0.003 | 0.004 | 0.667 | 0.002 | 900 | 24 |
| 1.2 | 0.002 | 0.015 | 0.061 | 0.003 | 0.005 | 0.599 | 0.002 | 815 | 21.7 |
| 1.4 | 0.002 | 0.018 | 0.062 | 0.003 | 0.006 | 0.541 | 0.002 | 768 | 20.4 |
| 1.6 | 0.002 | 0.022 | 0.074 | 0.003 | 0.006 | 0.557 | 0.002 | 749 | 19.7 |
| 1.8 | 0.002 | 0.022 | 0.098 | 0.003 | 0.006 | 0.545 | 0.002 | 723 | 18.9 |
| 2.0 | 0.002 | 0.020 | 0.106 | 0.002 | 0.005 | 0.460 | 0.002 | 683 | 17.6 |
| 2.2 | 0.002 | 0.020 | 0.146 | 0.001 | 0.005 | 0.448 | 0.003 | 661 | 16.8 |
| 2.4 | 0.002 | 0.023 | 0.164 | 0.001 | 0.005 | 0.468 | 0.004 | 654 | 16.6 |
| 2.6 | 0.002 | 0.029 | 0.110 | 0.001 | 0.006 | 0.436 | 0.003 | 637 | 16.3 |
| 2.8 | 0.002 | 0.032 | 0.077 | 0.001 | 0.006 | 0.424 | 0.003 | 628 | 16.3 |
| 3.0 | 0.001 | 0.040 | 0.068 | 0.001 | 0.007 | 0.473 | 0.003 | 626 | 16.4 |
| 3.2 | 0.001 | 0.043 | 0.048 | 0.000 | 0.006 | 0.449 | 0.002 | 580 | 15.5 |
| 3.4 | 0.006 | 0.033 | 0.025 | 0.000 | 0.007 | 0.335 | 0.002 | 484 | 13.3 |
| 3.6 | 0.026 | 0.015 | 0.014 | 0.000 | 0.012 | 0.229 | 0.001 | 396 | 11.5 |
| 3.8 | 0.052 | 0.004 | 0.018 | 0.000 | 0.018 | 0.211 | 0.001 | 356 | 11 |
| 4.0 | 0.061 | 0.001 | 0.021 | 0.000 | 0.017 | 0.204 | 0.002 | 347 | 11.1 |
| 4.2 | 0.071 | 0.000 | 0.024 | 0.000 | 0.013 | 0.218 | 0.002 | 328 | 10.5 |
| 4.4 | 0.066 | 0.000 | 0.027 | 0.000 | 0.008 | 0.183 | 0.002 | 256 | 8.13 |
| 4.6 | 0.023 | 0.000 | 0.012 | 0.000 | 0.002 | 0.059 | 0.001 | 141 | 4.45 |
| 4.8 | 0.002 | 0.000 | 0.001 | 0.000 | 0.000 | 0.006 | 0.000 | 49.1 | 1.54 |
| 5.4 | 0.000 | 0.000 | 0.006 | 0.000 | 0.000 | 0.000 | 0.000 | 49.6 | 0.419 |
| 5.6 | 0.000 | 0.000 | 0.162 | 0.000 | 0.002 | 0.006 | 0.000 | 189 | 1.54 |
| 5.8 | 0.001 | 0.001 | 0.955 | 0.000 | 0.009 | 0.035 | 0.002 | 445 | 3.52 |
| 6.0 | 0.003 | 0.001 | 1.932 | 0.000 | 0.010 | 0.078 | 0.004 | 660 | 5.16 |
| 6.2 | 0.003 | 0.001 | 1.783 | 0.000 | 0.006 | 0.090 | 0.005 | 620 | 4.86 |
| 6.4 | 0.001 | 0.000 | 0.566 | 0.000 | 0.002 | 0.033 | 0.002 | 360 | 2.86 |
| 6.6 | 0.000 | 0.000 | 0.043 | 0.000 | 0.000 | 0.003 | 0.000 | 125 | 1.01 |
| 6.8 | 0.000 | 0.000 | 0.001 | 0.000 | 0.000 | 0.000 | 0.000 | 25.4 | 0.207 |
| 13.2 | 0.000 | 0.000 | 0.000 | 0.000 | 0.001 | 0.000 | 0.000 | 56.2 | 3.37 |
| 13.4 | 0.000 | 0.000 | 0.001 | 0.000 | 0.041 | 0.000 | 0.000 | 250 | 15 |
| 13.6 | 0.000 | 0.002 | 0.006 | 0.000 | 0.383 | 0.001 | 0.000 | 678 | 40.6 |
| 13.8 | 0.001 | 0.008 | 0.011 | 0.001 | 0.930 | 0.002 | 0.000 | 1210 | 72.6 |
| 14.0 | 0.002 | 0.011 | 0.015 | 0.001 | 1.192 | 0.003 | 0.000 | 1580 | 94.5 |
| 14.2 | 0.004 | 0.012 | 0.016 | 0.002 | 1.280 | 0.004 | 0.000 | 1570 | 94.2 |
| 14.4 | 0.008 | 0.008 | 0.006 | 0.001 | 0.817 | 0.003 | 0.000 | 1220 | 72.8 |
| 14.6 | 0.010 | 0.003 | 0.001 | 0.000 | 0.430 | 0.002 | 0.000 | 772 | 46.2 |
| 14.8 | 0.009 | 0.001 | 0.000 | 0.000 | 0.269 | 0.002 | 0.000 | 446 | 26.7 |
| 15.0 | 0.005 | 0.000 | 0.000 | 0.000 | 0.139 | 0.001 | 0.000 | 236 | 14.1 |
| 15.2 | 0.001 | 0.000 | 0.000 | 0.000 | 0.036 | 0.000 | 0.000 | 99.8 | 5.98 |
| 15.4 | 0.000 | 0.000 | 0.000 | 0.000 | 0.003 | 0.000 | 0.000 | 29.4 | 1.76 |

The peaks at 1.5 keV are below. A peak's place in LAK is the energy that has the same share of the electrons above it.

| Phase | Binding energy (eV) | In LAK (eV) | Height (b/eV per atom) | Made of |
| --- | --- | --- | --- | --- |
| FeBr3 | 0.5 ± <0.1 | 0.5 | 1220 | Br p 96% |
| FeBr3 | 6.1 ± 0.3 | 6.4 | 678 | Fe d 85%, Br p 13% |
| FeBr3 | 14.1 ± <0.1 | 14.1 | 1630 | Br s 99% |

### LiBr, a competing phase

In r²SCAN, on a 9×9×9 mesh, the highest filled level is at -0.0656 eV. The settings and the last cycles are below, and then, as a sample of VASP's projections, those of the highest filled band at the first k-point. The atoms are 1 Li, 1 Br, in that order.

```
ENCUT = 500
ISMEAR = 0
SIGMA = 0.03
METAGGA = R2SCAN
LORBIT = 1
RWIGS = 1.28 1.2

       N       E                     dE             d eps       ncg     rms          rms(c)
DAV:   5    -0.208882400334E+02    0.12559E-04   -0.91506E-06  1312   0.183E-02    0.375E-03
DAV:   6    -0.208882380379E+02    0.19955E-05   -0.44392E-07  1216   0.384E-03
   1 F= -.20888238E+02 E0= -.20888238E+02  d E =-.166322E-21

band     5 # energy   -0.06558329 # occ.  2.00000000
ion      s     py     pz     px    dxy    dyz    dz2    dxz  x2-y2    tot
    1  0.000  0.012  0.000  0.012  0.000  0.000  0.000  0.000  0.000  0.023
    2  0.000  0.322  0.000  0.322  0.000  0.000  0.000  0.000  0.000  0.644
tot    0.000  0.334  0.000  0.334  0.000  0.000  0.000  0.000  0.000  0.667
```

In LAK, on a 9×9×9 mesh, the highest filled level is at -0.0171 eV. The settings and the last cycles are below, and then, as a sample of VASP's projections, those of the highest filled band at the first k-point. The atoms are 1 Li, 1 Br, in that order.

```
ENCUT = 500
ISMEAR = 0
SIGMA = 0.03
METAGGA = LAK
LORBIT = 1
RWIGS = 1.28 1.2

       N       E                     dE             d eps       ncg     rms          rms(c)
DAV:   7     0.993083961111E+01   -0.22322E-05   -0.25520E-07   704   0.369E-03    0.306E-04
DAV:   8     0.993083893299E+01   -0.67812E-06   -0.30225E-08   608   0.111E-03
   1 F= 0.99308389E+01 E0= 0.99308389E+01  d E =-.548539E-42

band     5 # energy   -0.01710145 # occ.  2.00000000
ion      s     py     pz     px    dxy    dyz    dz2    dxz  x2-y2    tot
    1  0.000  0.011  0.000  0.011  0.000  0.000  0.000  0.000  0.000  0.023
    2  0.000  0.320  0.000  0.320  0.000  0.000  0.000  0.000  0.000  0.641
tot    0.000  0.332  0.000  0.332  0.000  0.000  0.000  0.000  0.000  0.663
```

The filled states of r²SCAN, per eV and atom, summed from VASP's projections with a Gaussian of standard deviation 0.15 eV, and the two spectra in barns per eV and atom, are below. Rows with next to no filled states are left out.

| Binding energy (eV) | Li s | Li p | Li d | Br s | Br p | At 1.5 keV | At 6 keV |
| --- | --- | --- | --- | --- | --- | --- | --- |
| -0.4 | 0.000 | 0.000 | 0.000 | 0.000 | 0.002 | 36.2 | 0.98 |
| -0.2 | 0.000 | 0.001 | 0.000 | 0.000 | 0.042 | 146 | 3.94 |
| 0.0 | 0.000 | 0.004 | 0.003 | 0.000 | 0.243 | 381 | 10.3 |
| 0.2 | 0.000 | 0.011 | 0.010 | 0.000 | 0.589 | 691 | 18.7 |
| 0.4 | 0.002 | 0.018 | 0.015 | 0.001 | 0.829 | 932 | 25.3 |
| 0.6 | 0.003 | 0.026 | 0.015 | 0.001 | 0.847 | 1020 | 27.6 |
| 0.8 | 0.005 | 0.032 | 0.011 | 0.001 | 0.792 | 989 | 26.8 |
| 1.0 | 0.009 | 0.035 | 0.008 | 0.002 | 0.715 | 904 | 24.6 |
| 1.2 | 0.009 | 0.037 | 0.006 | 0.003 | 0.665 | 767 | 20.9 |
| 1.4 | 0.006 | 0.025 | 0.004 | 0.003 | 0.404 | 599 | 16.3 |
| 1.6 | 0.007 | 0.023 | 0.003 | 0.003 | 0.340 | 484 | 13.2 |
| 1.8 | 0.012 | 0.022 | 0.003 | 0.004 | 0.353 | 439 | 12 |
| 2.0 | 0.013 | 0.018 | 0.003 | 0.004 | 0.309 | 426 | 11.7 |
| 2.2 | 0.019 | 0.014 | 0.003 | 0.005 | 0.300 | 466 | 12.8 |
| 2.4 | 0.030 | 0.024 | 0.004 | 0.005 | 0.464 | 555 | 15.2 |
| 2.6 | 0.035 | 0.034 | 0.004 | 0.004 | 0.558 | 581 | 15.9 |
| 2.8 | 0.026 | 0.025 | 0.003 | 0.002 | 0.398 | 456 | 12.4 |
| 3.0 | 0.011 | 0.009 | 0.001 | 0.000 | 0.150 | 250 | 6.8 |
| 3.2 | 0.002 | 0.001 | 0.000 | 0.000 | 0.024 | 92.4 | 2.51 |
| 3.4 | 0.000 | 0.000 | 0.000 | 0.000 | 0.001 | 22.1 | 0.599 |
| 12.8 | 0.000 | 0.000 | 0.000 | 0.003 | 0.000 | 109 | 6.57 |
| 13.0 | 0.000 | 0.000 | 0.000 | 0.095 | 0.000 | 439 | 26.5 |
| 13.2 | 0.001 | 0.004 | 0.003 | 0.730 | 0.000 | 1020 | 61.7 |
| 13.4 | 0.003 | 0.010 | 0.004 | 1.394 | 0.000 | 1420 | 85.9 |
| 13.6 | 0.005 | 0.007 | 0.002 | 0.951 | 0.000 | 1250 | 75.1 |
| 13.8 | 0.004 | 0.003 | 0.000 | 0.402 | 0.000 | 734 | 44.3 |
| 14.0 | 0.002 | 0.000 | 0.000 | 0.124 | 0.000 | 311 | 18.8 |
| 14.2 | 0.000 | 0.000 | 0.000 | 0.016 | 0.000 | 95.9 | 5.78 |
| 14.4 | 0.000 | 0.000 | 0.000 | 0.001 | 0.000 | 20.3 | 1.22 |

The peaks at 1.5 keV are below. A peak's place in LAK is the energy that has the same share of the electrons above it.

| Phase | Binding energy (eV) | In LAK (eV) | Height (b/eV per atom) | Made of |
| --- | --- | --- | --- | --- |
| LiBr | 0.6 ± <0.1 | 0.6 | 1020 | Br p 100% |
| LiBr | 2.5 ± 0.1 | 2.4 | 585 | Br p 99% |
| LiBr | 13.4 ± <0.1 | 13.4 | 1420 | Br s 100% |

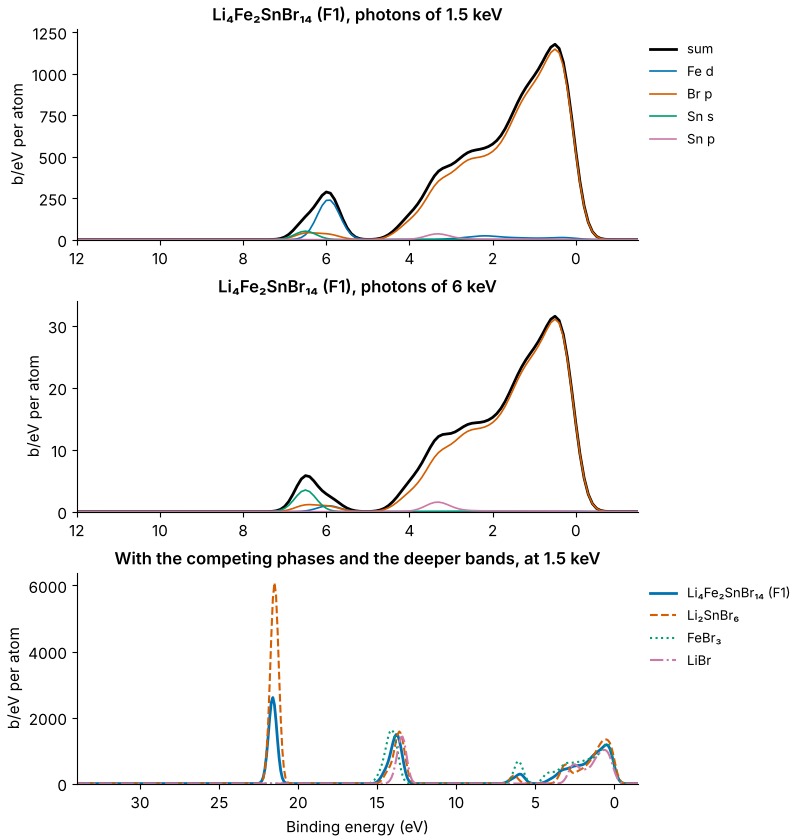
The valence photoemission of Li4Fe2SnBr14 (F1) in r²SCAN+U without spin–orbit coupling, by orbital at two photon energies, and beside its competing phases. Each crystal's energies are counted from its own valence top, or Fermi level if it has no gap, and lines are drawn 0.6 eV wide. The first two panels are scaled to the upper band, so a deeper peak may run off them.


Each is the whole time from the start to the converged result. Like runs can differ several times over from one machine to another.

```
```

